# Simulated properties of CsRbZn3AuH9, polymorph S15 (part 1 of 4)

The nominal charges in CsRbZn3AuH9 are Cs +1, Rb +1, Zn +2, Au +1 and H -1. A structure search gave the polymorphs and their orderings their names. “The learned potential” is the interatomic potential of that search. PET-MAD and PET-OMat are open learned potentials, and are named wherever they're used. Our DFT code, like VASP, is a plane-wave DFT code. These logs supplement a report on the compound, whose other calculations supply the inputs that aren't derived here.

S15, an ordered state, as relaxed in r²SCAN+rVV10 with no U, in fractional coordinates:
P1; a 7.076, b 7.803, c 17.865, α 91.6, β 97.6, γ 93.1
Cs 0.553 0.720 0.441
Cs 0.005 0.686 0.204
Cs 0.640 0.215 0.513
Cs 0.674 0.242 0.239
Rb 0.050 0.730 0.949
Rb 0.513 0.695 0.705
Rb 0.082 0.214 0.987
Rb 0.136 0.255 0.742
Zn 0.224 0.945 0.587
Zn 0.996 0.696 0.600
Zn 0.199 0.485 0.540
Zn 0.410 0.993 0.861
Zn 0.450 0.453 0.907
Zn 0.636 0.239 0.841
Zn 0.718 0.950 0.072
Zn 0.493 0.702 0.092
Zn 0.679 0.490 0.026
Zn 0.974 0.987 0.367
Zn 0.996 0.448 0.414
Zn 0.198 0.239 0.354
H 0.762 0.405 0.668
H 0.949 0.658 0.773
H 0.778 0.022 0.718
H 0.899 0.588 0.792
H 0.718 0.343 0.693
H 0.832 0.972 0.692
H 0.127 0.855 0.661
H 0.108 0.516 0.629
H 0.451 0.952 0.600
H 0.497 0.080 0.783
H 0.521 0.419 0.815
H 0.182 0.988 0.852
H 0.134 0.160 0.586
H 0.774 0.686 0.603
H 0.425 0.498 0.565
H 0.493 0.777 0.857
H 0.857 0.246 0.836
H 0.221 0.449 0.888
H 0.258 0.352 0.148
H 0.455 0.598 0.255
H 0.352 0.951 0.264
H 0.409 0.537 0.280
H 0.207 0.282 0.167
H 0.405 0.904 0.237
H 0.631 0.862 0.150
H 0.606 0.522 0.118
H 0.946 0.966 0.085
H 0.071 0.079 0.293
H 0.088 0.418 0.326
H 0.748 0.964 0.346
H 0.623 0.163 0.076
H 0.273 0.699 0.096
H 0.908 0.491 0.046
H 0.076 0.776 0.369
H 0.421 0.246 0.354
H 0.770 0.440 0.388
Au 0.573 0.170 0.978
Au 0.556 0.773 0.955
Au 0.109 0.166 0.488
Au 0.084 0.767 0.466
Cs has 6 to 14 H at 2.87–3.51 Å; Rb has 7 to 14 H at 2.75–3.30 Å (uncounted ones from 3.33); Zn has 2 or 3 H at 1.57–1.83 Å; Au has 1 H at 1.73–1.75 Å; H–H contacts of 0.75 Å.
By those neighbours, the Cs polyhedra share corners, edges and faces with one another and form sheets; the Rb polyhedra share corners, edges and faces with one another and form sheets; the Zn polyhedra share corners with one another and form isolated groups; no two Au share an anion. All the bonds between cations and anions together form a three-dimensional network.

A calculation below may use another cell or other axes, or relax the structure again.

## Charges and bonding of CsRbZn3AuH9 in polymorph S15

It is one ordered structure, in space group P1.

Bader's analysis divides space at the surfaces across which the electron density has no gradient, so that each nucleus has a basin. The basins were found in the density of all electrons, rebuilt from the projector-augmented waves, with the weights of Yu and Trinkle in critic2. The smooth valence density was then added up in them, since a grid can't resolve the cusps at the nuclei.

The cell has 60 atoms, and these vectors in Å, which fix the axes x, y and z and all fractional coordinates: a₁ = (7.0762, 0.0077, -0.0127); a₂ = (-0.4307, 7.7908, 0.0282); a₃ = (-2.3427, -0.7036, 17.6972). The density is that of r²SCAN+rVV10 in VASP at 600 eV, on a 3×2×1 mesh of k-points, and is tabulated on a grid of 120×144×300 points.

```
       N       E                     dE             d eps       ncg     rms          rms(c)
DAV:   1    -0.604689286132E+03   -0.60469E+03   -0.25739E+01  2800   0.125E+02    0.370E+01
DAV:   2    -0.598837337952E+03    0.58519E+01   -0.11717E+01  2856   0.667E+01    0.283E+01
DAV:   3    -0.599012209900E+03   -0.17487E+00   -0.50643E+00  3144   0.279E+01    0.116E+01
DAV:   4    -0.598958935079E+03    0.53275E-01   -0.11704E+00  2944   0.265E+01    0.299E+00
DAV:   5    -0.598962089588E+03   -0.31545E-02   -0.28856E-01  2896   0.105E+01    0.232E+00
DAV:   6    -0.598972242216E+03   -0.10153E-01   -0.12447E-01  3016   0.373E+00    0.239E+00
DAV:   7    -0.598972446425E+03   -0.20421E-03   -0.25478E-02  3096   0.222E+00    0.182E+00
DAV:   8    -0.598973622565E+03   -0.11761E-02   -0.12155E-02  3232   0.223E+00    0.143E+00
DAV:   9    -0.598973742957E+03   -0.12039E-03   -0.66605E-03  3280   0.133E+00    0.753E-01
DAV:  10    -0.598973898402E+03   -0.15545E-03   -0.29260E-03  3408   0.521E-01    0.195E-01
DAV:  11    -0.598973879379E+03    0.19023E-04   -0.96410E-04  3384   0.388E-01    0.201E-01
DAV:  12    -0.598973873663E+03    0.57159E-05   -0.48374E-04  3056   0.246E-01    0.647E-02
DAV:  13    -0.598973861904E+03    0.11759E-04   -0.16985E-04  2216   0.124E-01
   1 F= -.59897386E+03 E0= -.59897386E+03  d E =-.672045E-17
```

This is critic2's table, with the atoms in order of atomic number. Volumes are in bohr³, each of 0.14818 Å³. The last column has the valence electrons in each basin, and the columns cp, ncp and mult, which label the sites, aren't used. Nor are Pop and Lap, the sums of the whole density and its Laplacian, which the cusps spoil.

```
* Integrated atomic properties
# Integrable properties 1 to 4
# Id   cp   ncp   Name  Z   mult     Volume            Pop             Lap          electrons
  1    1    1      H    1   --   5.46588019E+01  1.02346883E+00  2.17945542E-02  1.02356056E+00
  2    2    2      H    1   --   7.15807187E+01  9.98578142E-01 -2.11391200E-01  9.98566770E-01
  3    3    3      H    1   --   6.22382907E+01  1.01718566E+00  5.96577914E-02  1.01720871E+00
  4    4    4      H    1   --   6.28277663E+01  1.02097851E+00 -7.55873948E-02  1.02102092E+00
  5    5    5      H    1   --   6.21413965E+01  1.00658111E+00 -4.80013965E-02  1.00656303E+00
  6    6    6      H    1   --   6.23109741E+01  1.01438044E+00  1.17769624E-01  1.01441943E+00
  7    7    7      H    1   --   7.70620791E+01  1.43891692E+00  5.65176329E-01  1.43788069E+00
  8    8    8      H    1   --   7.59005150E+01  1.47728263E+00  6.11541542E-02  1.47625292E+00
  9    9    9      H    1   --   8.83417328E+01  1.46144845E+00  1.51759822E+00  1.46056852E+00
  10   10   10     H    1   --   7.64588274E+01  1.44135853E+00 -4.76152468E-02  1.44030427E+00
  11   11   11     H    1   --   7.52474779E+01  1.47593944E+00 -2.85923476E-01  1.47489880E+00
  12   12   12     H    1   --   9.85834644E+01  1.47254488E+00  5.30192671E-01  1.47169962E+00
  13   13   13     H    1   --   6.53613557E+01  1.30690137E+00  7.15615187E-01  1.30648630E+00
  14   14   14     H    1   --   8.25879251E+01  1.44846572E+00  4.49804751E-03  1.44756442E+00
  15   15   15     H    1   --   8.12068651E+01  1.47739269E+00 -2.33203310E-01  1.47654356E+00
  16   16   16     H    1   --   6.65057135E+01  1.29963888E+00  7.56333490E-02  1.29922481E+00
  17   17   17     H    1   --   8.79120315E+01  1.45251037E+00 -5.11606515E-01  1.45157364E+00
  18   18   18     H    1   --   8.50406984E+01  1.48828476E+00 -4.21395469E-01  1.48744099E+00
  19   19   19     H    1   --   6.41549799E+01  1.01637190E+00  1.28040070E-02  1.01643586E+00
  20   20   20     H    1   --   6.48777422E+01  1.02858258E+00  9.81533430E-02  1.02869311E+00
  21   21   21     H    1   --   6.19637587E+01  1.01107303E+00  2.78963717E-02  1.01111483E+00
  22   22   22     H    1   --   5.56270836E+01  9.97425124E-01 -2.15272463E-02  9.97415130E-01
  23   23   23     H    1   --   7.77402347E+01  1.00202883E+00  3.64876471E-01  1.00200955E+00
  24   24   24     H    1   --   6.11945696E+01  1.02031334E+00 -3.13789254E-02  1.02034951E+00
  25   25   25     H    1   --   7.33655021E+01  1.44447614E+00  9.69397297E-03  1.44340165E+00
  26   26   26     H    1   --   7.05068531E+01  1.46716543E+00 -1.70822741E-01  1.46609075E+00
  27   27   27     H    1   --   1.03860178E+02  1.47142359E+00  9.76691087E-02  1.47057610E+00
  28   28   28     H    1   --   7.60964237E+01  1.44247343E+00 -1.29609816E-01  1.44143443E+00
  29   29   29     H    1   --   7.13790771E+01  1.46892718E+00  3.78191665E-02  1.46786503E+00
  30   30   30     H    1   --   9.20394929E+01  1.45977721E+00 -6.78534222E-01  1.45890973E+00
  31   31   31     H    1   --   6.46464922E+01  1.29361642E+00 -6.73468234E-02  1.29320695E+00
  32   32   32     H    1   --   9.06192129E+01  1.45064418E+00  6.27933025E-01  1.44968879E+00
  33   33   33     H    1   --   8.63957769E+01  1.48663560E+00  6.13836504E-02  1.48579487E+00
  34   34   34     H    1   --   6.19110246E+01  1.30272498E+00  8.25912320E-01  1.30233273E+00
  35   35   35     H    1   --   8.35738401E+01  1.44592554E+00  4.74903910E-01  1.44503004E+00
  36   36   36     H    1   --   8.17684641E+01  1.47531786E+00  7.70233169E-03  1.47447889E+00
  37   37   37     Zn   30  --   1.08495594E+02  3.29063049E+01 -1.54609941E+00  1.14283161E+01
  38   38   38     Zn   30  --   1.12085048E+02  2.87346704E+01  5.19718648E-01  1.14219562E+01
  39   39   39     Zn   30  --   1.08165464E+02  3.20502940E+01  2.98947898E-01  1.14947541E+01
  40   40   40     Zn   30  --   1.09936407E+02  2.99710610E+01 -1.33252936E+00  1.14339410E+01
  41   41   41     Zn   30  --   1.09888849E+02  3.20164484E+01  7.21609947E-01  1.14956712E+01
  42   42   42     Zn   30  --   1.12712712E+02  2.81954636E+01 -8.46646864E-02  1.14115047E+01
  43   43   43     Zn   30  --   1.08243466E+02  2.88384696E+01  2.21787789E-03  1.14368448E+01
  44   44   44     Zn   30  --   1.13458725E+02  2.88309536E+01 -2.43921937E-01  1.14091309E+01
  45   45   45     Zn   30  --   1.09627694E+02  2.83099462E+01 -7.86813849E-03  1.14942630E+01
  46   46   46     Zn   30  --   1.05994139E+02  3.16336319E+01  7.16640889E-01  1.14337579E+01
  47   47   47     Zn   30  --   1.07234456E+02  2.82492500E+01  1.11393729E-01  1.14944009E+01
  48   48   48     Zn   30  --   1.12925389E+02  2.87349995E+01 -5.44012718E-02  1.14201342E+01
  49   49   49     Rb   37  --   1.98510972E+02  3.64761732E+01 -1.76310288E-01  8.17387650E+00
  50   50   50     Rb   37  --   1.95208355E+02  3.47259205E+01 -7.77160064E-02  8.16667723E+00
  51   51   51     Rb   37  --   1.99468485E+02  4.28295650E+01  6.56628524E-02  8.17386243E+00
  52   52   52     Rb   37  --   1.95862718E+02  3.51053906E+01  5.62325919E-01  8.16669822E+00
  53   53   53     Cs   55  --   2.59020664E+02  5.22608967E+01 -2.78533958E-01  8.18429417E+00
  54   54   54     Cs   55  --   2.61209773E+02  5.26225532E+01 -4.54262682E-01  8.17912953E+00
  55   55   55     Cs   55  --   2.59327039E+02  5.52420224E+01 -1.68681293E-01  8.18408269E+00
  56   56   56     Cs   55  --   2.59576698E+02  5.27183072E+01  1.38019630E-02  8.18008597E+00
  57   57   57     Au   79  --   1.95149644E+02  7.47632600E+01 -9.78947983E-02  1.96590178E+01
  58   58   58     Au   79  --   1.96920715E+02  7.56028280E+01  2.06928979E-01  1.96611842E+01
  59   59   59     Au   79  --   1.84150709E+02  7.97634086E+01 -1.10614300E+00  1.96566280E+01
  60   60   60     Au   79  --   1.82713531E+02  8.02626993E+01 -9.72115690E-01  1.96531837E+01
------------------------------------------------------------------------------------------------
  Sum                            6.58357459E+03  1.07745128E+03 -1.79563031E-11  3.28000001E+02
```

critic2 took 23.7 s, reading the grids included, with 16 threads (Intel(R) Xeon(R) Processor).

The basins hold 328.000 of the cell's 328 valence electrons, and fill 975.59 of its 975.59 Å³. An atom's charge is the valence count that the calculation gives it, less the electrons N in its basin. Its radius is that of a sphere of the basin's volume.

| Site | Atoms | Fractional position | Valence | N | Charge (e) | Volume (Å³) | Radius (Å) |
| --- | --- | --- | --- | --- | --- | --- | --- |
| Cs1 | 1 | 0.553 0.720 0.441 | 9 | 8.184 | +0.816 | 38.38 | 2.09 |
| Cs2 | 1 | 0.005 0.686 0.204 | 9 | 8.179 | +0.821 | 38.71 | 2.10 |
| Cs3 | 1 | 0.640 0.215 0.513 | 9 | 8.184 | +0.816 | 38.43 | 2.09 |
| Cs4 | 1 | 0.674 0.242 0.239 | 9 | 8.180 | +0.820 | 38.47 | 2.09 |
| Rb1 | 1 | 0.050 0.730 0.949 | 9 | 8.174 | +0.826 | 29.42 | 1.91 |
| Rb2 | 1 | 0.513 0.695 0.705 | 9 | 8.167 | +0.833 | 28.93 | 1.90 |
| Rb3 | 1 | 0.082 0.214 0.987 | 9 | 8.174 | +0.826 | 29.56 | 1.92 |
| Rb4 | 1 | 0.136 0.255 0.742 | 9 | 8.167 | +0.833 | 29.02 | 1.91 |
| Zn1 | 1 | 0.224 0.946 0.587 | 12 | 11.428 | +0.572 | 16.08 | 1.57 |
| Zn2 | 1 | 0.996 0.696 0.600 | 12 | 11.422 | +0.578 | 16.61 | 1.58 |
| Zn3 | 1 | 0.199 0.485 0.540 | 12 | 11.495 | +0.505 | 16.03 | 1.56 |
| Zn4 | 1 | 0.410 0.993 0.861 | 12 | 11.434 | +0.566 | 16.29 | 1.57 |
| Zn5 | 1 | 0.450 0.453 0.907 | 12 | 11.496 | +0.504 | 16.28 | 1.57 |
| Zn6 | 1 | 0.636 0.239 0.841 | 12 | 11.412 | +0.588 | 16.70 | 1.59 |
| Zn7 | 1 | 0.718 0.950 0.072 | 12 | 11.437 | +0.563 | 16.04 | 1.56 |
| Zn8 | 1 | 0.493 0.702 0.092 | 12 | 11.409 | +0.591 | 16.81 | 1.59 |
| Zn9 | 1 | 0.679 0.490 0.026 | 12 | 11.494 | +0.506 | 16.25 | 1.57 |
| Zn10 | 1 | 0.974 0.987 0.367 | 12 | 11.434 | +0.566 | 15.71 | 1.55 |
| Zn11 | 1 | 0.996 0.448 0.414 | 12 | 11.494 | +0.506 | 15.89 | 1.56 |
| Zn12 | 1 | 0.198 0.239 0.354 | 12 | 11.420 | +0.580 | 16.73 | 1.59 |
| H1 | 1 | 0.762 0.405 0.668 | 1 | 1.024 | -0.024 | 8.10 | 1.25 |
| H2 | 1 | 0.949 0.658 0.773 | 1 | 0.999 | +0.001 | 10.61 | 1.36 |
| H3 | 1 | 0.778 0.022 0.718 | 1 | 1.017 | -0.017 | 9.22 | 1.30 |
| H4 | 1 | 0.899 0.588 0.792 | 1 | 1.021 | -0.021 | 9.31 | 1.31 |
| H5 | 1 | 0.718 0.343 0.693 | 1 | 1.007 | -0.007 | 9.21 | 1.30 |
| H6 | 1 | 0.832 0.972 0.692 | 1 | 1.014 | -0.014 | 9.23 | 1.30 |
| H7 | 1 | 0.127 0.855 0.661 | 1 | 1.438 | -0.438 | 11.42 | 1.40 |
| H8 | 1 | 0.108 0.516 0.629 | 1 | 1.476 | -0.476 | 11.25 | 1.39 |
| H9 | 1 | 0.451 0.952 0.600 | 1 | 1.461 | -0.461 | 13.09 | 1.46 |
| H10 | 1 | 0.497 0.080 0.783 | 1 | 1.440 | -0.440 | 11.33 | 1.39 |
| H11 | 1 | 0.521 0.419 0.815 | 1 | 1.475 | -0.475 | 11.15 | 1.39 |
| H12 | 1 | 0.182 0.988 0.852 | 1 | 1.472 | -0.472 | 14.61 | 1.52 |
| H13 | 1 | 0.134 0.160 0.586 | 1 | 1.306 | -0.306 | 9.69 | 1.32 |
| H14 | 1 | 0.774 0.686 0.603 | 1 | 1.448 | -0.448 | 12.24 | 1.43 |
| H15 | 1 | 0.425 0.498 0.565 | 1 | 1.476 | -0.476 | 12.03 | 1.42 |
| H16 | 1 | 0.493 0.777 0.857 | 1 | 1.299 | -0.299 | 9.86 | 1.33 |
| H17 | 1 | 0.857 0.246 0.836 | 1 | 1.452 | -0.452 | 13.03 | 1.46 |
| H18 | 1 | 0.221 0.449 0.888 | 1 | 1.487 | -0.487 | 12.60 | 1.44 |
| H19 | 1 | 0.258 0.352 0.148 | 1 | 1.016 | -0.016 | 9.51 | 1.31 |
| H20 | 1 | 0.455 0.598 0.255 | 1 | 1.029 | -0.029 | 9.61 | 1.32 |
| H21 | 1 | 0.352 0.951 0.264 | 1 | 1.011 | -0.011 | 9.18 | 1.30 |
| H22 | 1 | 0.409 0.537 0.280 | 1 | 0.997 | +0.003 | 8.24 | 1.25 |
| H23 | 1 | 0.207 0.282 0.167 | 1 | 1.002 | -0.002 | 11.52 | 1.40 |
| H24 | 1 | 0.405 0.904 0.237 | 1 | 1.020 | -0.020 | 9.07 | 1.29 |
| H25 | 1 | 0.631 0.862 0.150 | 1 | 1.443 | -0.443 | 10.87 | 1.37 |
| H26 | 1 | 0.606 0.522 0.118 | 1 | 1.466 | -0.466 | 10.45 | 1.36 |
| H27 | 1 | 0.946 0.966 0.085 | 1 | 1.471 | -0.471 | 15.39 | 1.54 |
| H28 | 1 | 0.071 0.079 0.293 | 1 | 1.441 | -0.441 | 11.28 | 1.39 |
| H29 | 1 | 0.088 0.418 0.326 | 1 | 1.468 | -0.468 | 10.58 | 1.36 |
| H30 | 1 | 0.748 0.964 0.346 | 1 | 1.459 | -0.459 | 13.64 | 1.48 |
| H31 | 1 | 0.624 0.163 0.076 | 1 | 1.293 | -0.293 | 9.58 | 1.32 |
| H32 | 1 | 0.273 0.699 0.096 | 1 | 1.450 | -0.450 | 13.43 | 1.47 |
| H33 | 1 | 0.908 0.491 0.046 | 1 | 1.486 | -0.486 | 12.80 | 1.45 |
| H34 | 1 | 0.076 0.776 0.369 | 1 | 1.302 | -0.302 | 9.17 | 1.30 |
| H35 | 1 | 0.421 0.246 0.354 | 1 | 1.445 | -0.445 | 12.38 | 1.44 |
| H36 | 1 | 0.770 0.440 0.388 | 1 | 1.474 | -0.474 | 12.12 | 1.42 |
| Au1 | 1 | 0.573 0.170 0.978 | 19 | 19.659 | -0.659 | 28.92 | 1.90 |
| Au2 | 1 | 0.556 0.773 0.955 | 19 | 19.661 | -0.661 | 29.18 | 1.91 |
| Au3 | 1 | 0.109 0.166 0.488 | 19 | 19.657 | -0.657 | 27.29 | 1.87 |
| Au4 | 1 | 0.084 0.767 0.466 | 19 | 19.653 | -0.653 | 27.08 | 1.86 |

For an error bar the charges were found again in r²SCAN with lighter settings: 500 eV, a 2×2×1 mesh, a grid of 100×108×250 points and no rVV10.

```
* Integrated atomic properties
# Integrable properties 1 to 4
# Id   cp   ncp   Name  Z   mult     Volume            Pop             Lap          electrons
  1    1    1      H    1   --   5.41783717E+01  1.01164586E+00 -1.10431459E-01  1.01152208E+00
  2    2    2      H    1   --   7.13828548E+01  9.93372444E-01 -2.88679778E-02  9.93128702E-01
  3    3    3      H    1   --   6.21143530E+01  1.01859450E+00  4.12161935E-02  1.01845190E+00
  4    4    4      H    1   --   6.35720785E+01  1.02599241E+00 -5.97509174E-02  1.02595620E+00
  5    5    5      H    1   --   6.23357289E+01  1.01625411E+00 -3.48302183E-02  1.01615685E+00
  6    6    6      H    1   --   6.18643583E+01  1.01041316E+00  2.98451669E-03  1.01023523E+00
  7    7    7      H    1   --   7.75881578E+01  1.43994315E+00 -9.63981552E-02  1.43900884E+00
  8    8    8      H    1   --   7.57235983E+01  1.47527547E+00 -9.60880456E-02  1.47415467E+00
  9    9    9      H    1   --   8.86571319E+01  1.46200168E+00 -1.90882818E-02  1.46135231E+00
  10   10   10     H    1   --   7.69460676E+01  1.44198416E+00  1.90298914E-01  1.44106563E+00
  11   11   11     H    1   --   7.50434528E+01  1.47371928E+00  2.80494564E-01  1.47279203E+00
  12   12   12     H    1   --   9.85552167E+01  1.47382604E+00  8.01632893E-01  1.47312438E+00
  13   13   13     H    1   --   6.50131167E+01  1.30650924E+00  2.55791445E+01  1.30669568E+00
  14   14   14     H    1   --   8.32468380E+01  1.45087263E+00  4.32327664E-01  1.44991019E+00
  15   15   15     H    1   --   8.13887735E+01  1.47764833E+00  4.04829122E-01  1.47678905E+00
  16   16   16     H    1   --   6.62151428E+01  1.29919404E+00  2.19429924E-01  1.29928144E+00
  17   17   17     H    1   --   8.89959870E+01  1.45555274E+00 -1.00827294E-01  1.45488955E+00
  18   18   18     H    1   --   8.50436842E+01  1.48856844E+00  1.78021999E+00  1.48783860E+00
  19   19   19     H    1   --   6.39060420E+01  1.00040635E+00 -1.77498884E-01  1.00003231E+00
  20   20   20     H    1   --   6.35769676E+01  1.00716901E+00  2.04194137E-01  1.00684230E+00
  21   21   21     H    1   --   6.06087860E+01  9.87164430E-01 -4.28380659E-03  9.86777827E-01
  22   22   22     H    1   --   5.66241999E+01  1.01695323E+00  2.42441073E-02  1.01669323E+00
  23   23   23     H    1   --   7.87149358E+01  1.01824695E+00 -5.41311035E-01  1.01787532E+00
  24   24   24     H    1   --   6.23443040E+01  1.04253949E+00  1.94580316E-02  1.04241113E+00
  25   25   25     H    1   --   7.35411824E+01  1.44469851E+00 -1.12072681E-02  1.44382062E+00
  26   26   26     H    1   --   7.03571879E+01  1.46505417E+00  1.11377342E-01  1.46426113E+00
  27   27   27     H    1   --   1.03756787E+02  1.47279996E+00 -1.82403490E-01  1.47216190E+00
  28   28   28     H    1   --   7.62377421E+01  1.44304432E+00 -1.57404984E+00  1.44224726E+00
  29   29   29     H    1   --   7.12399911E+01  1.46675027E+00 -4.21686870E-02  1.46600934E+00
  30   30   30     H    1   --   9.23179571E+01  1.46085510E+00 -4.64726601E-02  1.46022914E+00
  31   31   31     H    1   --   6.44234587E+01  1.29392733E+00  2.65860272E-01  1.29401487E+00
  32   32   32     H    1   --   9.15457111E+01  1.45287102E+00 -8.55754589E-01  1.45214021E+00
  33   33   33     H    1   --   8.64126438E+01  1.48736902E+00  2.42137330E-01  1.48679794E+00
  34   34   34     H    1   --   6.17576918E+01  1.30312913E+00  2.94180557E-01  1.30327261E+00
  35   35   35     H    1   --   8.42495179E+01  1.44879008E+00  9.41116019E-01  1.44808989E+00
  36   36   36     H    1   --   8.19210758E+01  1.47534535E+00  4.41454506E-02  1.47470349E+00
  37   37   37     Zn   30  --   1.07875107E+02  2.83277604E+01 -3.83746331E-01  1.14261976E+01
  38   38   38     Zn   30  --   1.12165431E+02  2.88221550E+01  4.58978374E-01  1.14243025E+01
  39   39   39     Zn   30  --   1.07611473E+02  2.86402332E+01  4.61592731E+00  1.14922262E+01
  40   40   40     Zn   30  --   1.09347841E+02  3.10014336E+01 -4.06095924E-01  1.14316233E+01
  41   41   41     Zn   30  --   1.09263414E+02  3.46312456E+01 -1.66366699E+00  1.14935143E+01
  42   42   42     Zn   30  --   1.12851361E+02  2.81945463E+01  4.21710740E-01  1.14133657E+01
  43   43   43     Zn   30  --   1.07603844E+02  2.87567734E+01  1.89483527E-01  1.14348422E+01
  44   44   44     Zn   30  --   1.13757238E+02  2.99793999E+01  8.14931725E-01  1.14112067E+01
  45   45   45     Zn   30  --   1.09065061E+02  2.86966734E+01 -3.80028839E-01  1.14920347E+01
  46   46   46     Zn   30  --   1.05401122E+02  2.80107346E+01 -1.17397833E-02  1.14314315E+01
  47   47   47     Zn   30  --   1.06807292E+02  2.79438631E+01  1.27807603E-01  1.14925074E+01
  48   48   48     Zn   30  --   1.12970714E+02  2.84097183E+01  1.66127285E+01  1.14215126E+01
  49   49   49     Rb   37  --   1.98919017E+02  3.84740195E+01 -9.08815320E-01  8.17314427E+00
  50   50   50     Rb   37  --   1.95466401E+02  3.70784799E+01 -3.02650326E-01  8.16564380E+00
  51   51   51     Rb   37  --   1.99830448E+02  3.50027178E+01  7.14790320E-01  8.17306047E+00
  52   52   52     Rb   37  --   1.96353447E+02  3.45358493E+01 -4.56196340E+00  8.16636494E+00
  53   53   53     Cs   55  --   2.59233029E+02  5.20631207E+01 -6.66896957E-01  8.18334645E+00
  54   54   54     Cs   55  --   2.61699402E+02  5.30920433E+01 -2.41171224E-01  8.17829759E+00
  55   55   55     Cs   55  --   2.59627129E+02  5.68959536E+01  2.34955504E+00  8.18345009E+00
  56   56   56     Cs   55  --   2.59762542E+02  5.21753297E+01 -8.69266555E-01  8.17893378E+00
  57   57   57     Au   79  --   1.94517612E+02  7.28488072E+01  3.65487232E-02  1.96616902E+01
  58   58   58     Au   79  --   1.96249994E+02  7.29943732E+01  1.96471941E-01  1.96637889E+01
  59   59   59     Au   79  --   1.83606956E+02  1.73277005E+02 -3.91419050E+01  1.96600982E+01
  60   60   60     Au   79  --   1.82187616E+02  7.34906742E+01 -4.89884603E+00  1.96566867E+01
------------------------------------------------------------------------------------------------
  Sum                            6.58357459E+03  1.14995139E+03 -1.72732939E-11  3.28000004E+02
```

critic2 took 11.1 s, reading the grids included, with 16 threads (Intel(R) Xeon(R) Processor).

Then they were found with those settings in the hybrid HSE06.

```
       N       E                     dE             d eps       ncg     rms          rms(c)
DAV:   1    -0.189403889242E+03   -0.18940E+03   -0.46442E+00  2536   0.484E+01    0.205E+01
DAV:   2    -0.189647522708E+03   -0.24363E+00   -0.25643E+00  2456   0.920E+00    0.222E+01
DAV:   3    -0.189641330532E+03    0.61922E-02   -0.16138E-01  2260   0.500E+00    0.186E+01
DAV:   4    -0.189641035215E+03    0.29532E-03   -0.39770E-02  2228   0.223E+00    0.144E+01
DAV:   5    -0.189641493299E+03   -0.45808E-03   -0.77547E-03  1780   0.713E-01    0.109E+01
DAV:   6    -0.189641378616E+03    0.11468E-03   -0.14465E-03  1012   0.319E-01    0.829E+00
DAV:   7    -0.189641309852E+03    0.68764E-04   -0.10179E-03   912   0.221E-01    0.628E+00
DAV:   8    -0.189641295043E+03    0.14809E-04   -0.73328E-04   868   0.304E-01    0.481E+00
DAV:   9    -0.189641316195E+03   -0.21152E-04   -0.69071E-04   860   0.222E-01    0.367E+00
DAV:  10    -0.189641352538E+03   -0.36343E-04   -0.57064E-04   820   0.273E-01    0.282E+00
DAV:  11    -0.189641386534E+03   -0.33995E-04   -0.43034E-04   820   0.223E-01    0.217E+00
DAV:  12    -0.189641423384E+03   -0.36851E-04   -0.37751E-04   820   0.195E-01    0.168E+00
DAV:  13    -0.189641451571E+03   -0.28187E-04   -0.27766E-04   816   0.209E-01    0.129E+00
DAV:  14    -0.189641476659E+03   -0.25088E-04   -0.22732E-04   800   0.147E-01
   1 F= -.18964148E+03 E0= -.18964148E+03  d E =-.528678E-75
```

```
* Integrated atomic properties
# Integrable properties 1 to 4
# Id   cp   ncp   Name  Z   mult     Volume            Pop             Lap          electrons
  1    1    1      H    1   --   5.41108268E+01  1.01009516E+00 -1.08491650E-01  1.01016050E+00
  2    2    2      H    1   --   7.16636360E+01  9.93975817E-01 -1.24161333E-01  9.94057979E-01
  3    3    3      H    1   --   6.21612043E+01  1.01811302E+00  4.89732516E-02  1.01822469E+00
  4    4    4      H    1   --   6.35588352E+01  1.02456690E+00 -5.60806305E-02  1.02474428E+00
  5    5    5      H    1   --   6.24819280E+01  1.01608791E+00 -5.02314408E-02  1.01618971E+00
  6    6    6      H    1   --   6.19095503E+01  1.00991483E+00 -1.48082555E-02  1.00997222E+00
  7    7    7      H    1   --   7.80073604E+01  1.44286555E+00 -5.09080656E-02  1.44182992E+00
  8    8    8      H    1   --   7.59760461E+01  1.47726538E+00 -7.88022344E-02  1.47616148E+00
  9    9    9      H    1   --   8.92996618E+01  1.46762671E+00 -3.17271417E-02  1.46661602E+00
  10   10   10     H    1   --   7.73762054E+01  1.44497845E+00  2.00019254E-01  1.44393817E+00
  11   11   11     H    1   --   7.53087486E+01  1.47588540E+00  3.11036060E-01  1.47479622E+00
  12   12   12     H    1   --   9.90927810E+01  1.47908621E+00  8.37122387E-01  1.47815423E+00
  13   13   13     H    1   --   6.52634112E+01  1.30595011E+00  2.48650596E+01  1.30554445E+00
  14   14   14     H    1   --   8.39034479E+01  1.45643543E+00  4.50683009E-01  1.45540861E+00
  15   15   15     H    1   --   8.18969224E+01  1.48211698E+00  4.15747488E-01  1.48107816E+00
  16   16   16     H    1   --   6.65359140E+01  1.29933443E+00  2.41358927E-01  1.29893093E+00
  17   17   17     H    1   --   8.95900347E+01  1.46084979E+00 -1.00849660E-01  1.45987691E+00
  18   18   18     H    1   --   8.53805558E+01  1.49266251E+00  1.84575115E+00  1.49168324E+00
  19   19   19     H    1   --   6.39958731E+01  1.00002406E+00 -1.52491910E-01  1.00010086E+00
  20   20   20     H    1   --   6.37977614E+01  1.00727562E+00  1.93725086E-01  1.00737363E+00
  21   21   21     H    1   --   6.07214914E+01  9.87164602E-01 -3.65581605E-03  9.87161694E-01
  22   22   22     H    1   --   5.66168312E+01  1.01543940E+00  2.15145488E-02  1.01553651E+00
  23   23   23     H    1   --   7.90934750E+01  1.01808726E+00 -6.35201801E-01  1.01834406E+00
  24   24   24     H    1   --   6.24244240E+01  1.04159081E+00  1.87282175E-02  1.04181769E+00
  25   25   25     H    1   --   7.39824166E+01  1.44718093E+00 -6.35352894E-03  1.44608471E+00
  26   26   26     H    1   --   7.08302487E+01  1.46805949E+00  1.08453529E-01  1.46692346E+00
  27   27   27     H    1   --   1.04366205E+02  1.47807170E+00 -1.55695600E-01  1.47715634E+00
  28   28   28     H    1   --   7.66665780E+01  1.44559597E+00 -1.54613367E+00  1.44451669E+00
  29   29   29     H    1   --   7.17020126E+01  1.46965483E+00 -4.52292743E-02  1.46850510E+00
  30   30   30     H    1   --   9.29987963E+01  1.46629186E+00 -4.74248325E-02  1.46527960E+00
  31   31   31     H    1   --   6.47821708E+01  1.29411370E+00  2.46158204E-01  1.29370124E+00
  32   32   32     H    1   --   9.22589664E+01  1.45831689E+00 -8.18217665E-01  1.45731806E+00
  33   33   33     H    1   --   8.68048517E+01  1.49161421E+00  2.59348122E-01  1.49062111E+00
  34   34   34     H    1   --   6.20283560E+01  1.30240987E+00  2.67099394E-01  1.30197179E+00
  35   35   35     H    1   --   8.50157907E+01  1.45446810E+00  9.92186635E-01  1.45343509E+00
  36   36   36     H    1   --   8.24859345E+01  1.48021340E+00  5.62102865E-02  1.47915458E+00
  37   37   37     Zn   30  --   1.06705221E+02  2.83145162E+01 -3.59890783E-01  1.14134926E+01
  38   38   38     Zn   30  --   1.10791435E+02  2.88082834E+01  5.30551986E-01  1.14098795E+01
  39   39   39     Zn   30  --   1.06596892E+02  2.86265722E+01  3.31795760E+00  1.14783136E+01
  40   40   40     Zn   30  --   1.08050280E+02  3.09875104E+01 -4.73886457E-01  1.14182382E+01
  41   41   41     Zn   30  --   1.08216469E+02  3.46171818E+01 -1.76359498E+00  1.14796728E+01
  42   42   42     Zn   30  --   1.11475717E+02  2.81809067E+01  4.08488485E-01  1.14001232E+01
  43   43   43     Zn   30  --   1.06427904E+02  2.87432274E+01  1.66491045E-01  1.14217449E+01
  44   44   44     Zn   30  --   1.12233054E+02  2.99657009E+01  8.06577622E-01  1.13977846E+01
  45   45   45     Zn   30  --   1.08036119E+02  2.86825363E+01 -4.11465201E-01  1.14783108E+01
  46   46   46     Zn   30  --   1.04367651E+02  2.79983368E+01 -2.04255124E-02  1.14191237E+01
  47   47   47     Zn   30  --   1.05816724E+02  2.79296825E+01 -1.19967288E-01  1.14785975E+01
  48   48   48     Zn   30  --   1.11467863E+02  2.83955305E+01  1.38812105E+01  1.14075314E+01
  49   49   49     Rb   37  --   1.99146875E+02  3.84786000E+01 -1.07168131E+00  8.17670421E+00
  50   50   50     Rb   37  --   1.95585625E+02  3.70829485E+01 -3.42664856E-01  8.17006070E+00
  51   51   51     Rb   37  --   2.00055054E+02  3.50073167E+01  8.80946972E-01  8.17662983E+00
  52   52   52     Rb   37  --   1.96488760E+02  3.45402231E+01 -4.78588600E+00  8.17056147E+00
  53   53   53     Cs   55  --   2.58695344E+02  5.20656348E+01 -6.62643131E-01  8.18466332E+00
  54   54   54     Cs   55  --   2.61087241E+02  5.30943942E+01 -2.33680684E-01  8.18072410E+00
  55   55   55     Cs   55  --   2.59094725E+02  5.68985732E+01  3.41336237E+00  8.18482925E+00
  56   56   56     Cs   55  --   2.59146541E+02  5.21777791E+01 -8.58903045E-01  8.18159988E+00
  57   57   57     Au   79  --   1.95193226E+02  7.28636549E+01  1.97181965E-02  1.96774365E+01
  58   58   58     Au   79  --   1.96900793E+02  7.30086783E+01  3.16508592E-01  1.96792086E+01
  59   59   59     Au   79  --   1.84662204E+02  1.73292036E+02 -3.51762425E+01  1.96777005E+01
  60   60   60     Au   79  --   1.83243618E+02  7.35073165E+01 -4.81359232E+00  1.96747029E+01
------------------------------------------------------------------------------------------------
  Sum                            6.58357459E+03  1.14995052E+03 -4.45332660E-12  3.28000004E+02
```

The error bar is the root of the sum of the squares of the two changes in each element's mean. It covers the settings and the choice between these two functionals, and not the choice of how to divide space.

| Element | First run (e) | Lighter settings (e) | HSE06 (e) | ± |
| --- | --- | --- | --- | --- |
| Cs | +0.818 | +0.819 | +0.817 | 0.002 |
| Rb | +0.830 | +0.830 | +0.826 | 0.004 |
| Zn | +0.552 | +0.553 | +0.566 | 0.014 |
| H | -0.294 | -0.294 | -0.296 | 0.002 |
| Au | -0.657 | -0.661 | -0.677 | 0.017 |

Hirshfeld's rule divides space otherwise. It shares the density at each point among the atoms in proportion to their free, neutral densities, and usually gives smaller charges. Here it was applied to the smooth valence density of the first run.

```
* Integrated atomic properties
# Integrable properties 1 to 4
# Id   cp   ncp   Name  Z   mult     Volume            Pop             Lap          electrons
  1    1    1      H    1   --   5.56178641E+01  1.00785412E+00  1.23622008E-02  1.00740768E+00
  2    2    2      H    1   --   6.59954517E+01  9.86271815E-01 -3.00232620E-02  9.86047839E-01
  3    3    3      H    1   --   6.04334138E+01  1.00794039E+00 -6.02336552E-03  1.00764221E+00
  4    4    4      H    1   --   6.17332291E+01  9.96095755E-01 -1.71405563E-02  9.95804461E-01
  5    5    5      H    1   --   5.82908382E+01  1.00005745E+00 -1.43473092E-02  9.99694505E-01
  6    6    6      H    1   --   6.04001120E+01  1.00745281E+00 -1.38333397E-03  1.00715851E+00
  7    7    7      H    1   --   4.83911351E+01  1.12737613E+00  2.90685106E-01  1.12145777E+00
  8    8    8      H    1   --   4.58952032E+01  1.14676991E+00  2.86910925E-01  1.14073955E+00
  9    9    9      H    1   --   5.52444375E+01  1.17874035E+00  2.21465005E-01  1.17360963E+00
  10   10   10     H    1   --   4.79166562E+01  1.13000882E+00  2.88138698E-01  1.12405600E+00
  11   11   11     H    1   --   4.59157195E+01  1.14812581E+00  2.89697022E-01  1.14209859E+00
  12   12   12     H    1   --   5.83695617E+01  1.17628576E+00  1.87499718E-01  1.17143714E+00
  13   13   13     H    1   --   4.37749281E+01  1.12461730E+00  4.92211755E-01  1.11847300E+00
  14   14   14     H    1   --   5.24068079E+01  1.16784440E+00  2.19982831E-01  1.16265221E+00
  15   15   15     H    1   --   5.15127998E+01  1.18902748E+00  2.05037497E-01  1.18387025E+00
  16   16   16     H    1   --   4.44304389E+01  1.12544634E+00  5.03632087E-01  1.11921677E+00
  17   17   17     H    1   --   5.41435738E+01  1.17044406E+00  2.20357341E-01  1.16528620E+00
  18   18   18     H    1   --   5.25892432E+01  1.18814936E+00  1.97716098E-01  1.18320609E+00
  19   19   19     H    1   --   6.39531721E+01  9.94228876E-01 -1.96123760E-02  9.93939400E-01
  20   20   20     H    1   --   5.98175133E+01  9.97913009E-01 -2.94633726E-02  9.97569134E-01
  21   21   21     H    1   --   6.03356874E+01  1.01008410E+00 -2.04948018E-04  1.00970206E+00
  22   22   22     H    1   --   5.74797441E+01  1.00458482E+00  4.84635219E-03  1.00412496E+00
  23   23   23     H    1   --   7.00772811E+01  9.85675848E-01 -4.79533131E-02  9.85458076E-01
  24   24   24     H    1   --   6.01993534E+01  1.01120967E+00 -1.32181376E-02  1.01083998E+00
  25   25   25     H    1   --   4.64918789E+01  1.13477384E+00  2.85799348E-01  1.12867454E+00
  26   26   26     H    1   --   4.51345647E+01  1.14907047E+00  2.93288074E-01  1.14287577E+00
  27   27   27     H    1   --   5.98159435E+01  1.17571895E+00  1.76471681E-01  1.17083017E+00
  28   28   28     H    1   --   4.77917469E+01  1.13134540E+00  2.85759202E-01  1.12534664E+00
  29   29   29     H    1   --   4.51426365E+01  1.14750160E+00  2.89108396E-01  1.14132121E+00
  30   30   30     H    1   --   5.61754811E+01  1.17727204E+00  2.04400297E-01  1.17210825E+00
  31   31   31     H    1   --   4.43000690E+01  1.12738771E+00  5.01228827E-01  1.12105445E+00
  32   32   32     H    1   --   5.52448464E+01  1.17475139E+00  2.29666750E-01  1.16939140E+00
  33   33   33     H    1   --   5.32504066E+01  1.18884775E+00  1.82115984E-01  1.18386059E+00
  34   34   34     H    1   --   4.31058507E+01  1.12708798E+00  4.86606646E-01  1.12091167E+00
  35   35   35     H    1   --   5.31507634E+01  1.17104891E+00  2.21137021E-01  1.16571713E+00
  36   36   36     H    1   --   5.20151796E+01  1.18979883E+00  1.88115365E-01  1.18459208E+00
  37   37   37     Zn   30  --   1.34026616E+02  3.33738106E+01 -7.13707130E-01  1.19054447E+01
  38   38   38     Zn   30  --   1.36114200E+02  2.91735472E+01 -8.25552276E-01  1.18709230E+01
  39   39   39     Zn   30  --   1.29511548E+02  3.24681714E+01 -4.80001885E-01  1.19200172E+01
  40   40   40     Zn   30  --   1.35528002E+02  3.04352043E+01 -6.50106832E-01  1.19076451E+01
  41   41   41     Zn   30  --   1.30979711E+02  3.24334285E+01 -4.51334128E-01  1.19199830E+01
  42   42   42     Zn   30  --   1.37333917E+02  2.86421613E+01 -8.09894167E-01  1.18682912E+01
  43   43   43     Zn   30  --   1.34629526E+02  2.93050039E+01 -6.31506092E-01  1.19127024E+01
  44   44   44     Zn   30  --   1.38357723E+02  2.92808236E+01 -8.44733150E-01  1.18691346E+01
  45   45   45     Zn   30  --   1.31090958E+02  2.87280126E+01 -3.98918215E-01  1.19195983E+01
  46   46   46     Zn   30  --   1.32417739E+02  3.21018268E+01 -6.88679910E-01  1.19112887E+01
  47   47   47     Zn   30  --   1.29084564E+02  2.86684608E+01 -4.23531160E-01  1.19209158E+01
  48   48   48     Zn   30  --   1.36735162E+02  2.91760865E+01 -8.55823105E-01  1.18713986E+01
  49   49   49     Rb   37  --   2.78314255E+02  3.70270427E+01  9.95169010E-01  8.72165000E+00
  50   50   50     Rb   37  --   2.75229594E+02  3.52497000E+01  7.81654470E-01  8.68940308E+00
  51   51   51     Rb   37  --   2.80018537E+02  4.33802081E+01  9.89834059E-01  8.72145252E+00
  52   52   52     Rb   37  --   2.75350956E+02  3.56278724E+01  7.87429528E-01  8.68816021E+00
  53   53   53     Cs   55  --   3.22020962E+02  5.27980280E+01  1.11165820E+00  8.71914637E+00
  54   54   54     Cs   55  --   3.35518829E+02  5.31150842E+01  8.56234026E-01  8.67187932E+00
  55   55   55     Cs   55  --   3.22669680E+02  5.57775999E+01  1.11457840E+00  8.71751592E+00
  56   56   56     Cs   55  --   3.34345690E+02  5.32116146E+01  8.47396357E-01  8.67360365E+00
  57   57   57     Au   79  --   1.56700507E+02  7.40869562E+01 -1.57334925E+00  1.89886473E+01
  58   58   58     Au   79  --   1.57317285E+02  7.49248429E+01 -1.56559032E+00  1.89890323E+01
  59   59   59     Au   79  --   1.52293570E+02  7.90937726E+01 -1.57520951E+00  1.89926033E+01
  60   60   60     Au   79  --   1.51441523E+02  7.95952090E+01 -1.58088717E+00  1.89913889E+01
------------------------------------------------------------------------------------------------
  Sum                            6.58357459E+03  1.07745128E+03 -2.92283309E-10  3.28000001E+02
```

critic2 took 62.6 s, reading the grids included, with 16 threads (Intel(R) Xeon(R) Processor).

| Element | Valence | Mean N | Hirshfeld charge (e) | Bader charge (e) |
| --- | --- | --- | --- | --- |
| Cs | 9 | 8.696 | +0.304 | +0.818 |
| Rb | 9 | 8.705 | +0.295 | +0.830 |
| Zn | 12 | 11.900 | +0.100 | +0.552 |
| H | 1 | 1.101 | -0.101 | -0.294 |
| Au | 19 | 18.990 | +0.010 | -0.657 |

The nominal charges are oxidation states that were assumed with the composition, and not calculated, so they need not be this structure's. Against them the mean Bader charges are Cs +0.82 for +1 (82%), Rb +0.83 for +1 (83%), Zn +0.55 for +2 (28%), H -0.29 for -1 (29%) and Au -0.66 for +1 (the opposite sign).

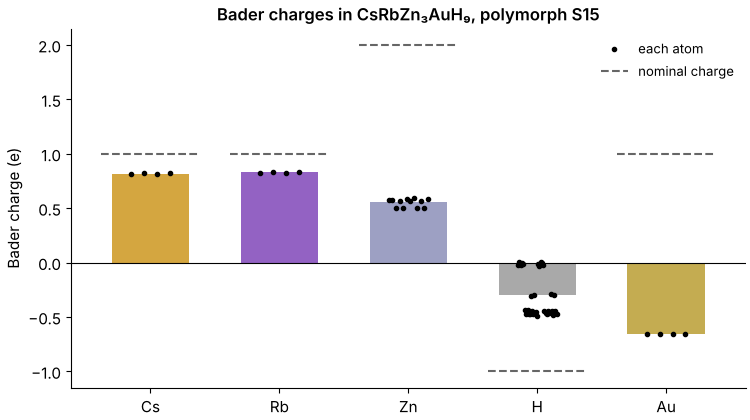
The Bader charge of each atom (dots) and each element's mean (bars), with the assumed nominal charges (dashed).

Neighbours are pairs with no third atom in the sphere that they span, and within 1.2 times either atom's nearest distance, with each distance scaled by the two covalent radii. A contact with under a fifth of the density of the densest one between the same elements is left out, as is one whose line dips twice. Along each pair's straight line the density of all electrons was interpolated, and its least value found. That lies close to the bond critical point of an unbent bond. It is low where closed shells touch, and higher where electrons are shared. Its place divides the distance into two radii.

| Pair | Distance (Å) | In the cell | Least density (e/Å³) | First radius (Å) | Second radius (Å) |
| --- | --- | --- | --- | --- | --- |
| H2–H4 | 0.750 | 1 | 1.820 | 0.38 | 0.38 |
| H19–H23 | 0.751 | 1 | 1.812 | 0.38 | 0.38 |
| H20–H22 | 0.751 | 1 | 1.813 | 0.38 | 0.38 |
| H21–H24 | 0.751 | 1 | 1.815 | 0.38 | 0.38 |
| H1–H5 | 0.752 | 1 | 1.814 | 0.38 | 0.38 |
| H3–H6 | 0.752 | 1 | 1.814 | 0.38 | 0.38 |
| H31–Au1 | 1.735 | 1 | 0.743 | 0.57 | 1.16 |
| H16–Au2 | 1.742 | 1 | 0.730 | 0.57 | 1.17 |
| H34–Au4 | 1.745 | 1 | 0.726 | 0.58 | 1.17 |
| H13–Au3 | 1.750 | 1 | 0.718 | 0.58 | 1.17 |
| Zn8–H32 | 1.572 | 1 | 0.731 | 0.97 | 0.60 |
| Zn6–H17 | 1.574 | 1 | 0.725 | 0.96 | 0.61 |
| Zn12–H35 | 1.574 | 1 | 0.728 | 0.98 | 0.60 |
| Zn2–H14 | 1.575 | 1 | 0.727 | 0.98 | 0.60 |
| Zn1–H9 | 1.591 | 1 | 0.703 | 0.97 | 0.62 |
| Zn10–H30 | 1.592 | 1 | 0.703 | 0.97 | 0.62 |
| Zn7–H27 | 1.601 | 1 | 0.688 | 0.98 | 0.62 |
| Zn4–H12 | 1.602 | 1 | 0.685 | 0.98 | 0.62 |
| Zn3–H15 | 1.604 | 1 | 0.682 | 0.98 | 0.63 |
| Zn11–H36 | 1.604 | 1 | 0.682 | 0.98 | 0.63 |
| Zn5–H18 | 1.610 | 1 | 0.671 | 0.98 | 0.63 |
| Zn9–H33 | 1.611 | 1 | 0.671 | 0.98 | 0.63 |
| Zn8–H26 | 1.697 | 1 | 0.555 | 1.04 | 0.66 |
| Zn12–H29 | 1.698 | 1 | 0.553 | 1.04 | 0.66 |
| Zn6–H11 | 1.708 | 1 | 0.543 | 1.02 | 0.68 |
| Zn2–H8 | 1.710 | 1 | 0.539 | 1.03 | 0.68 |
| Zn1–H7 | 1.726 | 1 | 0.527 | 1.04 | 0.69 |
| Zn4–H10 | 1.733 | 1 | 0.519 | 1.04 | 0.69 |
| Zn10–H28 | 1.735 | 1 | 0.517 | 1.04 | 0.69 |
| Zn7–H25 | 1.738 | 1 | 0.515 | 1.04 | 0.70 |
| Zn8–H25 | 1.760 | 1 | 0.489 | 1.06 | 0.70 |
| Zn12–H28 | 1.763 | 1 | 0.487 | 1.06 | 0.71 |
| Zn6–H10 | 1.766 | 1 | 0.485 | 1.06 | 0.71 |
| Zn2–H7 | 1.770 | 1 | 0.480 | 1.06 | 0.71 |
| Zn3–H8 | 1.792 | 1 | 0.454 | 1.06 | 0.73 |
| Zn11–H29 | 1.796 | 1 | 0.451 | 1.06 | 0.74 |
| Zn5–H11 | 1.797 | 1 | 0.450 | 1.06 | 0.74 |
| Zn9–H26 | 1.798 | 1 | 0.449 | 1.06 | 0.74 |
| Zn4–H16 | 1.817 | 1 | 0.441 | 1.09 | 0.73 |
| Zn1–H13 | 1.819 | 1 | 0.439 | 1.09 | 0.73 |
| Zn7–H31 | 1.829 | 1 | 0.433 | 1.08 | 0.75 |
| Zn10–H34 | 1.834 | 1 | 0.428 | 1.08 | 0.75 |
| Zn7–Au2 | 2.575 | 1 | 0.371 | 1.16 | 1.42 |
| Zn10–Au3 | 2.579 | 1 | 0.366 | 1.16 | 1.42 |
| Zn1–Au4 | 2.580 | 1 | 0.361 | 1.16 | 1.42 |
| Zn4–Au1 | 2.580 | 1 | 0.365 | 1.16 | 1.42 |
| Zn6–Au1 | 2.611 | 1 | 0.358 | 1.15 | 1.46 |
| Zn2–Au4 | 2.612 | 1 | 0.362 | 1.15 | 1.46 |
| Zn8–Au2 | 2.620 | 1 | 0.349 | 1.15 | 1.47 |
| Zn12–Au3 | 2.620 | 1 | 0.353 | 1.15 | 1.47 |
| Zn11–Au4 | 2.645 | 1 | 0.331 | 1.16 | 1.48 |
| Zn9–Au1 | 2.649 | 1 | 0.329 | 1.17 | 1.48 |
| Zn5–Au2 | 2.651 | 1 | 0.328 | 1.17 | 1.48 |
| Zn3–Au3 | 2.652 | 1 | 0.328 | 1.17 | 1.49 |
| Zn11–Au3 | 2.699 | 1 | 0.313 | 1.19 | 1.51 |
| Zn3–Au4 | 2.702 | 1 | 0.311 | 1.19 | 1.51 |
| Zn5–Au1 | 2.706 | 1 | 0.312 | 1.19 | 1.52 |
| Zn9–Au2 | 2.708 | 1 | 0.312 | 1.19 | 1.52 |
| Zn5–Zn9 | 2.494 | 1 | 0.297 | 1.25 | 1.25 |
| Zn11–Zn3 | 2.508 | 1 | 0.291 | 1.25 | 1.25 |
| Au1–Au2 | 3.109 | 1 | 0.237 | 1.55 | 1.55 |
| Cs1–Au4 | 3.448 | 1 | 0.098 | 1.72 | 1.72 |
| Cs3–Au3 | 3.450 | 1 | 0.097 | 1.73 | 1.73 |
| Cs1–Au4 | 3.718 | 1 | 0.059 | 1.86 | 1.86 |
| Cs3–Au3 | 3.718 | 1 | 0.059 | 1.86 | 1.86 |
| Rb3–Au1 | 3.533 | 1 | 0.061 | 1.70 | 1.84 |
| Rb1–Au2 | 3.545 | 1 | 0.060 | 1.70 | 1.84 |
| Rb1–Au2 | 3.565 | 1 | 0.056 | 1.71 | 1.85 |
| Rb3–Au1 | 3.582 | 1 | 0.054 | 1.68 | 1.90 |
| Cs2–H32 | 2.871 | 1 | 0.085 | 1.75 | 1.12 |
| Cs4–H35 | 2.901 | 1 | 0.081 | 1.77 | 1.13 |
| Cs4–H31 | 2.927 | 1 | 0.077 | 1.79 | 1.14 |
| Cs1–H36 | 2.943 | 1 | 0.081 | 1.77 | 1.18 |
| Cs3–H15 | 2.947 | 1 | 0.080 | 1.77 | 1.18 |
| Cs4–H30 | 2.956 | 1 | 0.083 | 1.77 | 1.18 |
| Cs2–H34 | 2.981 | 1 | 0.071 | 1.82 | 1.16 |
| Cs3–H9 | 2.982 | 1 | 0.075 | 1.79 | 1.19 |
| Cs1–H30 | 2.990 | 1 | 0.074 | 1.79 | 1.20 |
| Cs4–H36 | 3.025 | 1 | 0.071 | 1.81 | 1.21 |
| Cs1–H15 | 3.056 | 1 | 0.072 | 1.80 | 1.25 |
| Cs3–H35 | 3.068 | 1 | 0.063 | 1.81 | 1.26 |
| Cs3–H36 | 3.076 | 1 | 0.070 | 1.81 | 1.26 |
| Cs2–H27 | 3.085 | 1 | 0.067 | 1.82 | 1.26 |
| Cs2–H29 | 3.088 | 1 | 0.059 | 1.85 | 1.24 |
| Cs2–H25 | 3.095 | 1 | 0.064 | 1.83 | 1.27 |
| Cs3–H1 | 3.102 | 1 | 0.045 | 1.89 | 1.21 |
| Cs1–H14 | 3.125 | 1 | 0.058 | 1.84 | 1.28 |
| Cs4–H26 | 3.130 | 1 | 0.055 | 1.88 | 1.25 |
| Cs2–H33 | 3.131 | 1 | 0.060 | 1.85 | 1.28 |
| Cs4–H24 | 3.164 | 1 | 0.044 | 1.90 | 1.27 |
| Cs4–H22 | 3.177 | 1 | 0.042 | 1.91 | 1.27 |
| Cs2–H21 | 3.178 | 1 | 0.045 | 1.91 | 1.27 |
| Cs1–H22 | 3.194 | 1 | 0.037 | 1.95 | 1.25 |
| Cs4–H28 | 3.195 | 1 | 0.055 | 1.85 | 1.34 |
| Cs2–H24 | 3.201 | 1 | 0.045 | 1.89 | 1.31 |
| Cs2–H26 | 3.207 | 1 | 0.054 | 1.86 | 1.35 |
| Cs4–H21 | 3.213 | 1 | 0.043 | 1.90 | 1.32 |
| Cs2–H22 | 3.290 | 1 | 0.036 | 1.94 | 1.35 |
| Cs4–H25 | 3.301 | 1 | 0.043 | 1.95 | 1.35 |
| Cs2–H20 | 3.308 | 1 | 0.036 | 1.95 | 1.36 |
| Cs4–H19 | 3.334 | 1 | 0.031 | 2.00 | 1.33 |
| Cs4–H29 | 3.337 | 1 | 0.044 | 1.94 | 1.40 |
| Cs2–H28 | 3.396 | 1 | 0.038 | 1.97 | 1.43 |
| Cs4–H23 | 3.411 | 1 | 0.030 | 1.98 | 1.43 |
| Cs2–H19 | 3.439 | 1 | 0.024 | 2.06 | 1.38 |
| Rb4–H17 | 2.750 | 1 | 0.077 | 1.62 | 1.13 |
| Rb2–H14 | 2.760 | 1 | 0.076 | 1.63 | 1.13 |
| Rb2–H9 | 2.792 | 1 | 0.082 | 1.62 | 1.17 |
| Rb3–H33 | 2.798 | 1 | 0.078 | 1.62 | 1.18 |
| Rb3–H18 | 2.801 | 1 | 0.081 | 1.62 | 1.18 |
| Rb2–H16 | 2.803 | 1 | 0.069 | 1.65 | 1.15 |
| Rb1–H18 | 2.816 | 1 | 0.075 | 1.63 | 1.18 |
| Rb1–H33 | 2.821 | 1 | 0.079 | 1.61 | 1.21 |
| Rb4–H13 | 2.861 | 1 | 0.063 | 1.66 | 1.20 |
| Rb2–H15 | 2.865 | 1 | 0.069 | 1.63 | 1.23 |
| Rb3–H27 | 2.872 | 1 | 0.070 | 1.64 | 1.23 |
| Rb1–H12 | 2.883 | 1 | 0.069 | 1.64 | 1.24 |
| Rb1–H32 | 2.902 | 1 | 0.062 | 1.65 | 1.25 |
| Rb4–H12 | 2.909 | 1 | 0.068 | 1.66 | 1.25 |
| Rb4–H8 | 2.909 | 1 | 0.059 | 1.69 | 1.22 |
| Rb4–H18 | 2.951 | 1 | 0.060 | 1.68 | 1.27 |
| Rb2–H11 | 2.954 | 1 | 0.054 | 1.71 | 1.24 |
| Rb3–H17 | 2.967 | 1 | 0.056 | 1.69 | 1.28 |
| Rb4–H10 | 2.981 | 1 | 0.059 | 1.67 | 1.31 |
| Rb4–H3 | 3.011 | 1 | 0.044 | 1.72 | 1.29 |
| Rb1–H4 | 3.021 | 1 | 0.038 | 1.75 | 1.27 |
| Rb4–H6 | 3.030 | 1 | 0.044 | 1.73 | 1.30 |
| Rb2–H1 | 3.048 | 1 | 0.036 | 1.77 | 1.28 |
| Rb4–H11 | 3.056 | 1 | 0.051 | 1.71 | 1.34 |
| Rb2–H3 | 3.072 | 1 | 0.038 | 1.75 | 1.32 |
| Rb2–H6 | 3.079 | 1 | 0.038 | 1.76 | 1.32 |
| Rb2–H7 | 3.079 | 1 | 0.050 | 1.72 | 1.35 |
| Rb4–H5 | 3.087 | 1 | 0.038 | 1.76 | 1.33 |
| Rb4–H1 | 3.102 | 1 | 0.037 | 1.77 | 1.33 |
| Rb3–H12 | 3.115 | 1 | 0.046 | 1.74 | 1.37 |
| Rb3–H19 | 3.118 | 1 | 0.031 | 1.81 | 1.31 |
| Rb2–H4 | 3.123 | 1 | 0.033 | 1.78 | 1.34 |
| Rb2–H2 | 3.193 | 1 | 0.032 | 1.79 | 1.40 |
| Rb2–H8 | 3.227 | 1 | 0.039 | 1.77 | 1.45 |
| Rb2–H10 | 3.295 | 1 | 0.031 | 1.81 | 1.48 |
| Rb4–H4 | 3.330 | 1 | 0.019 | 1.90 | 1.43 |
| Cs1–Zn11 | 4.339 | 1 | 0.036 | 2.08 | 2.26 |
| Cs3–Zn3 | 4.343 | 1 | 0.036 | 2.08 | 2.26 |
| Cs1–Cs3 | 4.020 | 1 | 0.030 | 2.01 | 2.01 |
| Cs2–Cs4 | 4.184 | 1 | 0.023 | 2.09 | 2.09 |
| Cs1–Cs3 | 4.229 | 1 | 0.021 | 2.11 | 2.11 |
| Rb1–Rb3 | 3.806 | 1 | 0.021 | 1.90 | 1.90 |

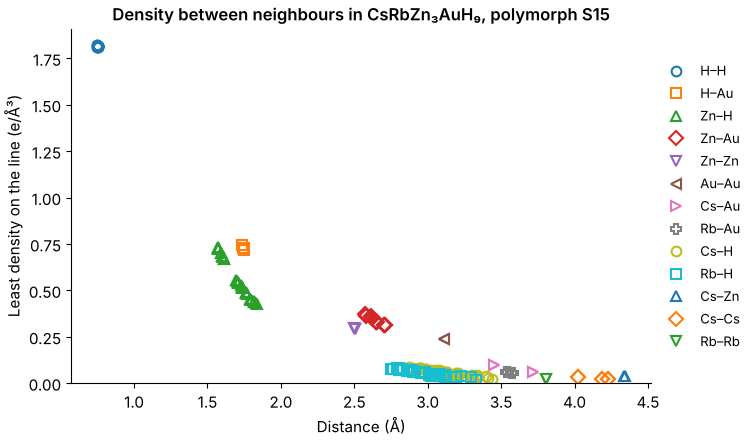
The least electron density on the straight line between each pair of neighbours, against their distance.

This is the density in e/Å³ along the densest contact of each pair of elements, against the share of the way from the first atom to the second.

| Share | H–H, 0.75 Å | H–Au, 1.73 Å | Zn–H, 1.57 Å | Zn–Au, 2.58 Å | Zn–Zn, 2.49 Å | Au–Au, 3.11 Å | Cs–Au, 3.45 Å | Rb–Au, 3.53 Å | Cs–H, 2.87 Å | Rb–H, 2.79 Å | Cs–Zn, 4.34 Å | Cs–Cs, 4.02 Å | Rb–Rb, 3.81 Å |
| --- | --- | --- | --- | --- | --- | --- | --- | --- | --- | --- | --- | --- | --- |
| 0.15 | 2.35 | 1.19 | 58.9 | 21.3 | 23.5 | 15.4 | 9.38 | 4 | 20.9 | 10.5 | 3.21 | 4.49 | 3.25 |
| 0.20 | 2.19 | 0.974 | 37.7 | 6.81 | 7.83 | 6.12 | 2.56 | 1.98 | 5.66 | 3.45 | 1.25 | 1.57 | 1.64 |
| 0.25 | 2.06 | 0.83 | 20.2 | 2.32 | 2.71 | 2.43 | 1.28 | 1.01 | 2.22 | 2.04 | 0.598 | 0.807 | 0.77 |
| 0.30 | 1.96 | 0.753 | 9.99 | 0.969 | 1.12 | 1.06 | 0.719 | 0.472 | 1.28 | 1.21 | 0.263 | 0.391 | 0.329 |
| 0.35 | 1.9 | 0.753 | 4.97 | 0.54 | 0.586 | 0.54 | 0.385 | 0.213 | 0.788 | 0.674 | 0.114 | 0.179 | 0.137 |
| 0.40 | 1.85 | 0.846 | 2.61 | 0.401 | 0.394 | 0.337 | 0.206 | 0.103 | 0.468 | 0.36 | 0.0557 | 0.0813 | 0.0579 |
| 0.45 | 1.83 | 1.07 | 1.52 | 0.371 | 0.317 | 0.258 | 0.122 | 0.065 | 0.272 | 0.195 | 0.038 | 0.0411 | 0.0284 |
| 0.50 | 1.82 | 1.53 | 1.02 | 0.408 | 0.297 | 0.237 | 0.0977 | 0.0643 | 0.161 | 0.116 | 0.0374 | 0.0305 | 0.0212 |
| 0.55 | 1.83 | 2.39 | 0.807 | 0.519 | 0.318 | 0.259 | 0.117 | 0.0918 | 0.105 | 0.0851 | 0.0455 | 0.0411 | 0.0284 |
| 0.60 | 1.85 | 3.94 | 0.735 | 0.769 | 0.394 | 0.338 | 0.186 | 0.158 | 0.0854 | 0.0846 | 0.0604 | 0.0812 | 0.0579 |
| 0.65 | 1.9 | 6.66 | 0.742 | 1.32 | 0.586 | 0.541 | 0.341 | 0.298 | 0.0925 | 0.107 | 0.0848 | 0.179 | 0.137 |
| 0.70 | 1.97 | 11.2 | 0.809 | 2.56 | 1.12 | 1.06 | 0.709 | 0.625 | 0.126 | 0.154 | 0.128 | 0.391 | 0.329 |
| 0.75 | 2.07 | 19.1 | 0.93 | 5.38 | 2.71 | 2.43 | 1.65 | 1.47 | 0.19 | 0.233 | 0.226 | 0.807 | 0.77 |
| 0.80 | 2.2 | 42.9 | 1.1 | 11.5 | 7.84 | 6.12 | 4.24 | 3.84 | 0.304 | 0.364 | 0.543 | 1.57 | 1.64 |
| 0.85 | 2.36 | 152 | 1.34 | 27.9 | 23.5 | 15.4 | 11.3 | 10.5 | 0.514 | 0.592 | 2.19 | 4.49 | 3.25 |

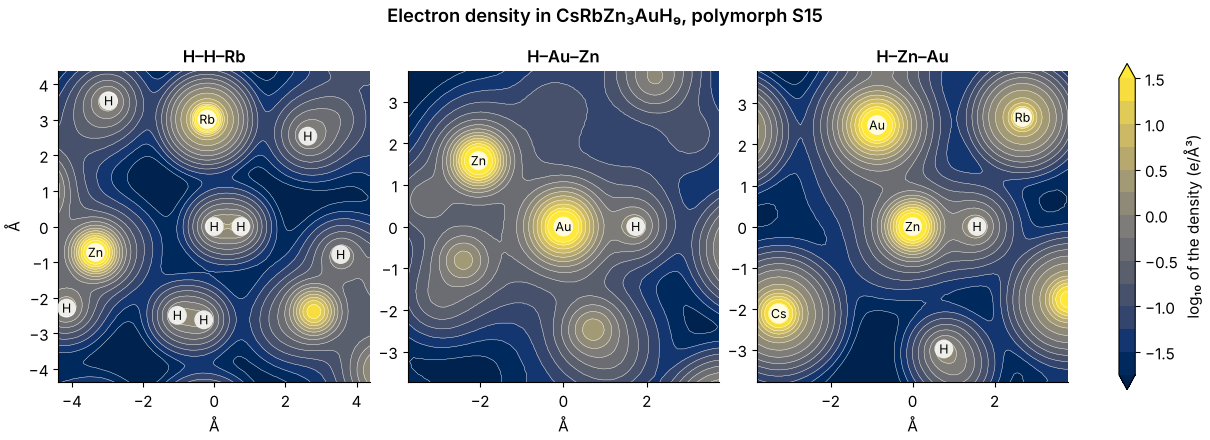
The density of all electrons in planes through H–H–Rb, H–Au–Zn and H–Zn–Au, with contours a quarter of a decade apart. Atoms within 0.35 Å of a plane are labelled.

The electron localisation function, ELF, is near 1 where electrons pair, 0.5 in a uniform gas, and near 0 between closed shells. It was found from the smooth valence orbitals on a grid of 42×48×108 points, so it is only qualitative near a nucleus, and means nothing inside the cores. These are its values along the same lines.

| Share | H–H | H–Au | Zn–H | Zn–Au | Zn–Zn | Au–Au | Cs–Au | Rb–Au | Cs–H | Rb–H | Cs–Zn | Cs–Cs | Rb–Rb |
| --- | --- | --- | --- | --- | --- | --- | --- | --- | --- | --- | --- | --- | --- |
| 0.25 | 1.00 | 0.78 | 0.01 | 0.14 | 0.12 | 0.47 | 0.90 | 0.88 | 0.88 | 0.89 | 0.87 | 0.90 | 0.87 |
| 0.30 | 1.00 | 0.57 | 0.04 | 0.20 | 0.20 | 0.34 | 0.88 | 0.80 | 0.90 | 0.89 | 0.74 | 0.85 | 0.77 |
| 0.35 | 1.00 | 0.39 | 0.09 | 0.20 | 0.22 | 0.26 | 0.78 | 0.51 | 0.89 | 0.84 | 0.35 | 0.73 | 0.55 |
| 0.40 | 1.00 | 0.29 | 0.15 | 0.22 | 0.22 | 0.26 | 0.45 | 0.14 | 0.83 | 0.69 | 0.07 | 0.36 | 0.18 |
| 0.45 | 1.00 | 0.28 | 0.22 | 0.30 | 0.28 | 0.29 | 0.13 | 0.03 | 0.67 | 0.37 | 0.03 | 0.04 | 0.01 |
| 0.50 | 1.00 | 0.34 | 0.29 | 0.35 | 0.32 | 0.31 | 0.06 | 0.04 | 0.35 | 0.11 | 0.06 | 0.01 | 0.01 |
| 0.55 | 1.00 | 0.43 | 0.36 | 0.34 | 0.28 | 0.29 | 0.11 | 0.14 | 0.11 | 0.05 | 0.13 | 0.04 | 0.02 |
| 0.60 | 1.00 | 0.51 | 0.47 | 0.34 | 0.22 | 0.26 | 0.24 | 0.26 | 0.07 | 0.08 | 0.21 | 0.36 | 0.17 |
| 0.65 | 1.00 | 0.58 | 0.64 | 0.40 | 0.22 | 0.26 | 0.34 | 0.34 | 0.15 | 0.37 | 0.23 | 0.72 | 0.55 |
| 0.70 | 1.00 | 0.62 | 0.83 | 0.49 | 0.20 | 0.34 | 0.41 | 0.40 | 0.53 | 0.82 | 0.22 | 0.85 | 0.77 |
| 0.75 | 1.00 | 0.63 | 0.96 | 0.58 | 0.12 | 0.47 | 0.49 | 0.47 | 0.92 | 0.98 | 0.18 | 0.90 | 0.87 |

| Pair | Mean ELF where the density is least |
| --- | --- |
| H–H | 1.00 |
| H–Au | 0.45 |
| Zn–H | 0.42 |
| Zn–Au | 0.30 |
| Zn–Zn | 0.32 |
| Au–Au | 0.31 |
| Cs–Au | 0.05 |
| Rb–Au | 0.03 |
| Cs–H | 0.04 |
| Rb–H | 0.03 |
| Cs–Zn | 0.04 |
| Cs–Cs | 0.01 |
| Rb–Rb | 0.01 |

Its maxima above 0.6 that lie over 0.45 Å from every nucleus mark bonding pairs, lone pairs, or the closed outer shell of an anion or a cation. One this close to a heavy atom can lie inside its core. In a void with almost no density the function is unreliable. Those over 0.5 Å beyond the nearest atom's covalent radius aren't listed. This is the highest beside each site.

| Nearest site | ELF | Fractional position | Distance (Å) | Next nearest | Its distance (Å) |
| --- | --- | --- | --- | --- | --- |
| H23 | 1.00 | 0.214 0.292 0.139 | 0.52 | H19 | 0.55 |
| H19 | 1.00 | 0.238 0.292 0.139 | 0.50 | H23 | 0.58 |
| Cs4 | 0.91 | 0.690 0.229 0.287 | 0.87 | H30 | 2.38 |
| Cs2 | 0.91 | 0.952 0.708 0.157 | 0.88 | H27 | 2.41 |
| Cs3 | 0.91 | 0.619 0.312 0.491 | 0.88 | H36 | 2.45 |
| Cs1 | 0.91 | 0.571 0.625 0.463 | 0.85 | H15 | 2.43 |
| Rb3 | 0.90 | 0.071 0.292 0.963 | 0.75 | H18 | 2.17 |
| Rb2 | 0.90 | 0.524 0.729 0.667 | 0.75 | H9 | 2.18 |
| Rb4 | 0.90 | 0.143 0.208 0.778 | 0.74 | H12 | 2.21 |
| Rb1 | 0.90 | 0.071 0.667 0.981 | 0.78 | H33 | 2.20 |
| Au1 | 0.64 | 0.595 0.125 0.963 | 0.48 | H31 | 2.01 |
| Au3 | 0.64 | 0.143 0.125 0.472 | 0.51 | H13 | 2.06 |
| Au2 | 0.64 | 0.524 0.812 0.972 | 0.52 | H16 | 2.05 |
| Au4 | 0.64 | 0.048 0.812 0.481 | 0.54 | H34 | 2.07 |

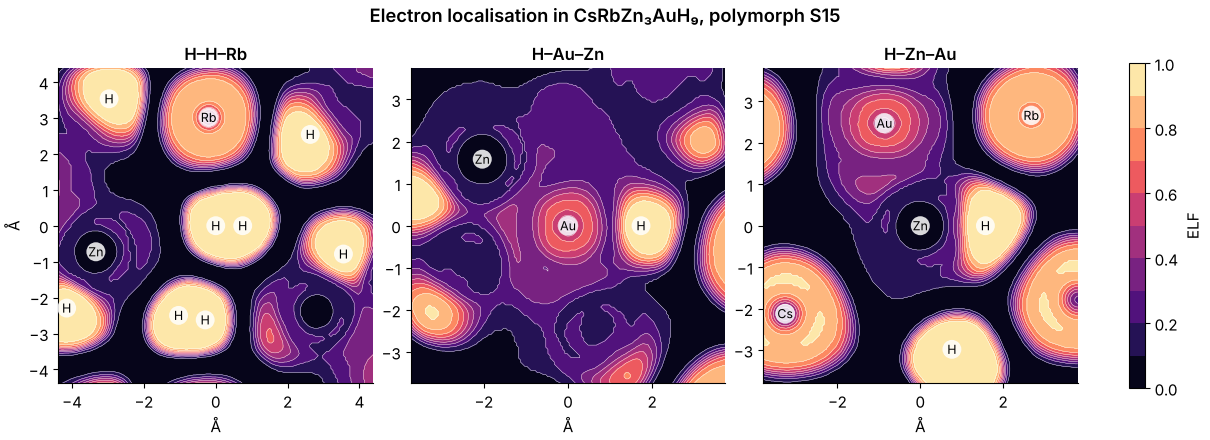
The electron localisation function of the valence electrons in planes through H–H–Rb, H–Au–Zn and H–Zn–Au. Atoms within 0.35 Å of a plane are labelled, and values inside their cores mean nothing. Any specks or ragged edges where the density is low are numerical noise.

VASP averages an electron's electrostatic energy in the smooth density over a small sphere round each nucleus. Between atoms of one element, a lower energy tends to bind the core electrons more tightly. It isn't a core level, which also feels exchange and correlation, and the true shape of the atom's own shells inside its sphere. So calculated core levels can split by more or less. These are VASP's values in eV, with the atoms in order of atomic number.

```
 average (electrostatic) potential at core
       1 -36.4156       2 -36.3961       3 -36.0447       4 -36.4252       5 -36.3882
       6 -36.0434       7 -34.0255       8 -33.9048       9 -33.1877      10 -34.0816
      11 -33.9509      12 -33.3098      13 -34.5374      14 -33.2685      15 -33.0654
      16 -34.5831      17 -33.3300      18 -33.1856      19 -36.4319      20 -36.4438
      21 -36.0724      22 -36.4663      23 -36.4110      24 -36.0761      25 -34.1313
      26 -33.9664      27 -33.3500      28 -34.0723      29 -33.9294      30 -33.2338
      31 -34.5441      32 -33.3693      33 -33.1948      34 -34.4811      35 -33.3012
      36 -33.0839      37 -72.1112      38 -72.1200      39 -71.9416      40 -72.1819
      41 -72.0077      42 -72.1889      43 -72.1988      44 -72.2183      45 -72.0113
      46 -72.1311      47 -71.9510      48 -72.1591      49 -60.2162      50 -60.0479
      51 -60.2047      52 -60.1250      53 -77.2878      54 -77.3602      55 -77.3097
      56 -77.2930      57 -98.5116      58 -98.5265      59 -98.4844      60 -98.4678
```

| Site | Energy at the core (eV) | Below the element's mean (eV) | Madelung potential of the Bader charges (V) | Of the nominal charges (V) |
| --- | --- | --- | --- | --- |
| Cs1 | -77.288 | -0.02 | -5.55 | -4.59 |
| Cs2 | -77.360 | +0.05 | -5.81 | -16.39 |
| Cs3 | -77.310 | 0.00 | -5.52 | -4.34 |
| Cs4 | -77.293 | -0.02 | -5.89 | -16.82 |
| Rb1 | -60.216 | +0.07 | -5.73 | -3.47 |
| Rb2 | -60.048 | -0.10 | -6.48 | -16.57 |
| Rb3 | -60.205 | +0.06 | -5.74 | -3.43 |
| Rb4 | -60.125 | -0.02 | -6.35 | -16.03 |
| Zn1 | -72.111 | +0.01 | -8.07 | -13.60 |
| Zn2 | -72.120 | +0.02 | -7.57 | -17.04 |
| Zn3 | -71.942 | -0.16 | -6.13 | -6.32 |
| Zn4 | -72.182 | +0.08 | -7.85 | -12.62 |
| Zn5 | -72.008 | -0.09 | -6.00 | -5.84 |
| Zn6 | -72.189 | +0.09 | -7.59 | -16.60 |
| Zn7 | -72.199 | +0.10 | -7.76 | -12.68 |
| Zn8 | -72.218 | +0.12 | -7.61 | -16.91 |
| Zn9 | -72.011 | -0.09 | -5.96 | -5.90 |
| Zn10 | -72.131 | +0.03 | -7.93 | -14.04 |
| Zn11 | -71.951 | -0.15 | -6.07 | -6.43 |
| Zn12 | -72.159 | +0.06 | -7.55 | -17.45 |
| H1 | -36.416 | +1.84 | +0.15 | -17.25 |
| H2 | -36.396 | +1.82 | -0.38 | -17.03 |
| H3 | -36.045 | +1.47 | -0.57 | -18.05 |
| H4 | -36.425 | +1.85 | +0.25 | -16.10 |
| H5 | -36.388 | +1.81 | -0.25 | -18.28 |
| H6 | -36.043 | +1.47 | -0.64 | -17.26 |
| H7 | -34.026 | -0.55 | +4.68 | +11.10 |
| H8 | -33.905 | -0.67 | +5.40 | +14.56 |
| H9 | -33.188 | -1.39 | +4.78 | +12.40 |
| H10 | -34.082 | -0.49 | +4.83 | +12.11 |
| H11 | -33.951 | -0.62 | +5.48 | +14.91 |
| H12 | -33.310 | -1.27 | +5.11 | +13.65 |
| H13 | -34.537 | -0.04 | +1.15 | +17.65 |
| H14 | -33.269 | -1.31 | +4.77 | +8.22 |
| H15 | -33.065 | -1.51 | +5.20 | +15.79 |
| H16 | -34.583 | +0.01 | +1.04 | +18.05 |
| H17 | -33.330 | -1.25 | +4.98 | +8.71 |
| H18 | -33.186 | -1.39 | +5.60 | +16.66 |
| H19 | -36.432 | +1.86 | +0.16 | -16.54 |
| H20 | -36.444 | +1.87 | +0.28 | -19.88 |
| H21 | -36.072 | +1.50 | -0.77 | -18.38 |
| H22 | -36.466 | +1.89 | -0.30 | -18.47 |
| H23 | -36.411 | +1.84 | -0.22 | -17.45 |
| H24 | -36.076 | +1.50 | -0.58 | -19.76 |
| H25 | -34.131 | -0.44 | +4.94 | +10.93 |
| H26 | -33.966 | -0.61 | +5.41 | +14.13 |
| H27 | -33.350 | -1.23 | +5.10 | +13.51 |
| H28 | -34.072 | -0.50 | +4.82 | +9.97 |
| H29 | -33.929 | -0.65 | +5.36 | +13.75 |
| H30 | -33.234 | -1.34 | +4.76 | +11.19 |
| H31 | -34.544 | -0.03 | +0.94 | +17.55 |
| H32 | -33.369 | -1.21 | +4.98 | +9.60 |
| H33 | -33.195 | -1.38 | +5.59 | +16.83 |
| H34 | -34.481 | -0.09 | +1.06 | +16.57 |
| H35 | -33.301 | -1.27 | +4.78 | +8.84 |
| H36 | -33.084 | -1.49 | +5.21 | +15.79 |
| Au1 | -98.512 | +0.01 | +4.25 | +8.04 |
| Au2 | -98.526 | +0.03 | +4.27 | +8.10 |
| Au3 | -98.484 | -0.01 | +4.18 | +7.68 |
| Au4 | -98.468 | -0.03 | +4.14 | +7.50 |

The Madelung potentials are Ewald sums over point charges at the other nuclei. A higher one binds electrons more tightly, but it leaves out the atom's own charge and the shapes of its neighbours, so it need not follow small shifts. Their energy, E = ½ Σ qV, is -1.22 eV per atom with the Bader charges and -3.74 with the nominal ones.

## Elastic constants of CsRbZn3AuH9, polymorph S15

The elastic tensor says how hard the crystal is to deform in each way, and so whether it is mechanically stable, how stiff a polycrystal or a film of it would be, and how fast sound travels in it. It is found here by straining the cell a little, relaxing the atoms and reading the stress.

### The set-up

The calculations are in VASP, with the projector augmented-wave method, plane waves up to 600 eV and r²SCAN+rVV10. The cell has 60 atoms, and its k-mesh is 3×3×1, centred on Γ. There is no spin polarisation or spin–orbit coupling. Every distorted cell keeps that mesh and the same Fourier grids, of which the finer is 144×160×360, so that the errors of the grids cancel between cells. VASP calculates one fixed geometry at a time, which is called a point, and a quasi-Newton optimiser outside it moves the atoms between points, with a first guess at the curvatures that it corrects as it goes. The first point of a run starts from rough orbitals in PBE.

These settings move the minimum a little, so the cell was relaxed again, from where an earlier relaxation had ended, and then the atoms alone. The points' volumes were 975.59, 956.20, 971.94, 969.42, 972.49, 971.99, 972.10, 972.35, 972.35, 972.35, 972.35, 972.35, 972.35, 972.35, 972.35, 972.35, 972.35, 972.35, 972.35, 972.35, 972.35, 972.35, 972.35, 972.35, 972.35 and 972.35 Å³. The second is a deliberate change, which tests the stress against the energy. A soft crystal's stress depends strongly on where its atoms sit, so the limit on forces is 3 meV/Å, or 6 after eight points. VASP's input for the last of these points was:

```
ENCUT = 600
PREC = Normal
LASPH = True
GGA_COMPAT = False
LMAXMIX = 6
LREAL = False
ISIF = 2
ALGO = Normal
EDIFF = 3e-06
NELM = 100
NELMIN = 14
NBANDS = 218
ISMEAR = 0
SIGMA = 0.03
NGXF = 144
NGYF = 160
NGZF = 360
NGX = 48
NGY = 50
NGZ = 120
AMIX = 0.4
AMIX_MAG = 0.6
BMIX_MAG = 0.3
AMIN = 0.1
METAGGA = R2SCAN
LUSE_VDW = True
IVDW_NL = 2
BPARAM = 11.95
CPARAM = 0.0093
```

At the first point the electrons settled in these cycles, whose columns are the step, the energy in eV, its change, the change of the band energy, the number of evaluations, and the residuals of the orbitals and of the density:

```
DAV:   1    -0.602065859127E+03   -0.60207E+03   -0.20158E+01  3795   0.778E+01    0.467E+01
DAV:   2    -0.599346851433E+03    0.27190E+01   -0.73486E+00  3675   0.499E+01    0.310E+01
DAV:   3    -0.599570188992E+03   -0.22334E+00   -0.44237E+00  3900   0.271E+01    0.550E+00
DAV:   4    -0.599375231123E+03    0.19496E+00   -0.14588E+00  3600   0.302E+01    0.463E+00
DAV:   5    -0.599388020771E+03   -0.12790E-01   -0.30126E-01  3765   0.842E+00    0.972E-01
DAV:   6    -0.599392967120E+03   -0.49463E-02   -0.91676E-02  4230   0.278E+00    0.280E+00
DAV:   7    -0.599394979646E+03   -0.20125E-02   -0.24460E-02  4035   0.126E+00    0.216E+00
DAV:   8    -0.599396869855E+03   -0.18902E-02   -0.86848E-03  4125   0.276E+00    0.394E+00
DAV:   9    -0.599400696750E+03   -0.38269E-02   -0.14235E-02  3930   0.320E+00    0.163E+00
DAV:  10    -0.599397877695E+03    0.28191E-02   -0.76345E-03  4125   0.252E+00    0.724E-01
DAV:  11    -0.599396151315E+03    0.17264E-02   -0.35594E-03  4035   0.159E+00    0.438E-01
DAV:  12    -0.599395958064E+03    0.19325E-03   -0.17334E-03  4500   0.307E-01    0.348E-01
DAV:  13    -0.599395726604E+03    0.23146E-03   -0.26326E-04  4395   0.210E-01    0.315E-01
DAV:  14    -0.599395363363E+03    0.36324E-03   -0.27829E-04  3540   0.519E-01    0.224E-01
DAV:  15    -0.599394958885E+03    0.40448E-03   -0.10509E-03  3495   0.892E-01    0.828E-02
DAV:  16    -0.599395006744E+03   -0.47858E-04   -0.51111E-04  3810   0.134E-01    0.507E-02
DAV:  17    -0.599395015114E+03   -0.83705E-05   -0.10417E-05  2130   0.485E-02    0.535E-02
DAV:  18    -0.599395005032E+03    0.10082E-04   -0.37063E-05  2790   0.949E-02    0.565E-02
DAV:  19    -0.599394996638E+03    0.83945E-05   -0.12998E-05  2340   0.750E-02    0.320E-02
DAV:  20    -0.599394994254E+03    0.23841E-05   -0.16230E-06  1665   0.421E-02
```

For each point the next listing has VASP's last cycle, its energy in eV and its stress, and then the largest force. The stress is in kbar, in the order xx, yy, zz, xy, yz, zx, and is positive in compression. Below, stresses are multiplied by −0.1, to be in GPa and positive in tension, and are put in the order xx, yy, zz, yz, xz, xy.

```
point 1
DAV:  20    -0.599394994254E+03    0.23841E-05   -0.16230E-06  1665   0.421E-02
   1 F= -.59939499E+03 E0= -.59939499E+03  d E =-.282142E-20
  in kB      -1.97113    -2.04300    -1.85562     0.03252     0.04570    -0.01925
  largest force 37.5 meV/Å
point 2
DAV:  12    -0.599373888149E+03   -0.17264E-05   -0.11220E-05  2790   0.171E-02
   1 F= -.59937389E+03 E0= -.59937389E+03  d E =-.115648E-25
  in kB       3.25983     3.36495     3.19946    -0.03163    -0.10997    -0.21107
  largest force 37.9 meV/Å
point 3
DAV:  21    -0.599394619453E+03    0.69473E-06   -0.45679E-06  1500   0.161E-02
   1 F= -.59939462E+03 E0= -.59939462E+03  d E =-.135019E-17
  in kB      -1.23255    -1.29040    -1.21261    -0.02878     0.05039     0.04214
  largest force 46.9 meV/Å
point 4
DAV:  16    -0.599393141593E+03    0.13634E-05   -0.11316E-05  1830   0.535E-02
   1 F= -.59939314E+03 E0= -.59939314E+03  d E =-.983667E-18
  in kB       1.62669     1.74138     1.70950    -0.05415    -0.01160     0.04987
  largest force 25.3 meV/Å
point 5
DAV:  15    -0.599394915231E+03   -0.77736E-07   -0.12763E-06  1350   0.854E-03
   1 F= -.59939492E+03 E0= -.59939492E+03  d E =-.120270E-15
  in kB      -1.11735    -1.01206    -1.12203    -0.00587    -0.03517    -0.00057
  largest force 22.1 meV/Å
point 6
DAV:   6    -0.599395168236E+03   -0.17544E-06   -0.24032E-05  3315   0.717E-02
   1 F= -.59939517E+03 E0= -.59939517E+03  d E =-.189763E-16
  in kB      -0.72054    -0.24870    -0.66592    -0.02046    -0.04279    -0.02755
  largest force 34.2 meV/Å
point 7
DAV:   8    -0.599394577840E+03    0.11953E-05   -0.18499E-05  2685   0.911E-02
   1 F= -.59939458E+03 E0= -.59939458E+03  d E =-.119201E-17
  in kB      -0.94601    -1.37294    -0.95158     0.00445     0.09099     0.01971
  largest force 36.7 meV/Å
point 8
DAV:   7    -0.599395060077E+03    0.25885E-05   -0.21370E-05  3030   0.673E-02
   1 F= -.59939506E+03 E0= -.59939506E+03  d E =-.675640E-17
  in kB      -1.11612    -1.74139    -1.06985     0.04890     0.05678     0.00418
  largest force 11.6 meV/Å
point 9
DAV:   7    -0.599395105820E+03    0.79041E-06   -0.28393E-05  3135   0.892E-02
   1 F= -.59939511E+03 E0= -.59939511E+03  d E =-.558901E-16
  in kB      -1.08164    -1.26389    -1.13591    -0.01074    -0.00054     0.00723
  largest force 10.5 meV/Å
point 10
DAV:   5    -0.599395108382E+03    0.24287E-07   -0.13231E-06  1350   0.234E-02
   1 F= -.59939511E+03 E0= -.59939511E+03  d E =-.606625E-16
  in kB      -1.13000    -1.21347    -1.20163    -0.00631    -0.01313     0.00628
  largest force 13.6 meV/Å
point 11
DAV:  11    -0.599395061221E+03   -0.10392E-06   -0.48406E-06  1950   0.107E-02
   1 F= -.59939506E+03 E0= -.59939506E+03  d E =-.208031E-16
  in kB      -1.05518    -1.04348    -0.97514     0.04380    -0.02072     0.00578
  largest force 24.0 meV/Å
point 12
DAV:  32    -0.599377492097E+03    0.33743E-05   -0.85021E-05  2730   0.788E-02
   1 F= -.59937749E+03 E0= -.59937749E+03  d E =-.781847E-27
  in kB      -1.74676    -1.40484    -1.01663     0.21335    -0.07030     0.03600
  largest force 144.8 meV/Å
point 13
DAV:  15    -0.599394383619E+03    0.32636E-06   -0.65310E-06  1830   0.251E-02
   1 F= -.59939438E+03 E0= -.59939438E+03  d E =-.960911E-22
  in kB      -1.15107    -1.07126    -0.95256     0.03206    -0.03843     0.03835
  largest force 34.6 meV/Å
point 14
DAV:  14    -0.599394977419E+03    0.28552E-06   -0.18403E-06  1350   0.116E-02
   1 F= -.59939498E+03 E0= -.59939498E+03  d E =-.122102E-20
  in kB      -1.18355    -1.14627    -1.09662     0.03017    -0.02415     0.01684
  largest force 15.3 meV/Å
point 15
DAV:  14    -0.599394843055E+03    0.52823E-08   -0.66463E-07  1365   0.104E-02
   1 F= -.59939484E+03 E0= -.59939484E+03  d E =-.102378E-20
  in kB      -1.19035    -1.10948    -1.05975    -0.01693    -0.02096     0.05383
  largest force 30.5 meV/Å
point 16
DAV:  14    -0.599395040243E+03   -0.28830E-06   -0.52268E-07  1350   0.109E-02
   1 F= -.59939504E+03 E0= -.59939504E+03  d E =-.537106E-20
  in kB      -1.18176    -1.14042    -1.09034     0.01689    -0.02132     0.02422
  largest force 20.2 meV/Å
point 17
DAV:  14    -0.599395131505E+03    0.51441E-08   -0.30986E-07  1350   0.505E-03
   1 F= -.59939513E+03 E0= -.59939513E+03  d E =-.984106E-20
  in kB      -1.18791    -1.14928    -1.09099     0.00253    -0.01653     0.03095
  largest force 8.4 meV/Å
point 18
DAV:  14    -0.599395193926E+03   -0.39603E-07   -0.50276E-07  1350   0.893E-03
   1 F= -.59939519E+03 E0= -.59939519E+03  d E =-.212987E-19
  in kB      -1.20389    -1.18690    -1.12061    -0.02526     0.00112     0.02995
  largest force 8.3 meV/Å
point 19
DAV:  14    -0.599395221658E+03   -0.28813E-07   -0.30013E-07  1350   0.595E-03
   1 F= -.59939522E+03 E0= -.59939522E+03  d E =-.403547E-19
  in kB      -1.19410    -1.17188    -1.11674    -0.02351     0.01330     0.03301
  largest force 9.4 meV/Å
point 20
DAV:  14    -0.599395237610E+03   -0.28289E-07   -0.92974E-07  1350   0.531E-03
   1 F= -.59939524E+03 E0= -.59939524E+03  d E =-.658304E-19
  in kB      -1.20908    -1.18491    -1.13120    -0.01713     0.00961     0.03572
  largest force 8.2 meV/Å
point 21
DAV:  14    -0.599395240197E+03   -0.58390E-07   -0.76446E-07  1350   0.557E-03
   1 F= -.59939524E+03 E0= -.59939524E+03  d E =-.169086E-18
  in kB      -1.21029    -1.19195    -1.12149    -0.02431     0.00926     0.03536
  largest force 12.1 meV/Å
point 22
DAV:  14    -0.599395249027E+03   -0.74797E-08   -0.35393E-07  1350   0.546E-03
   1 F= -.59939525E+03 E0= -.59939525E+03  d E =-.253101E-18
  in kB      -1.20284    -1.17776    -1.11166    -0.02158     0.00979     0.03656
  largest force 8.1 meV/Å
point 23
DAV:  14    -0.599395250643E+03   -0.30828E-07   -0.45262E-07  1350   0.617E-03
   1 F= -.59939525E+03 E0= -.59939525E+03  d E =-.517288E-18
  in kB      -1.20525    -1.18797    -1.12601    -0.02111     0.01031     0.03679
  largest force 8.7 meV/Å
point 24
DAV:  14    -0.599395250286E+03   -0.32560E-07   -0.41689E-07  1350   0.540E-03
   1 F= -.59939525E+03 E0= -.59939525E+03  d E =-.100569E-17
  in kB      -1.18244    -1.16571    -1.10297    -0.01998     0.01267     0.03691
  largest force 8.9 meV/Å
point 25
DAV:  14    -0.599395256950E+03    0.31432E-08   -0.16816E-07  1350   0.479E-03
   1 F= -.59939526E+03 E0= -.59939526E+03  d E =-.158743E-17
  in kB      -1.20065    -1.17804    -1.11248    -0.02109     0.00884     0.03666
  largest force 4.1 meV/Å
point 26
DAV:  14    -0.599395256762E+03   -0.45839E-08   -0.39716E-08  1350   0.169E-03
   1 F= -.59939526E+03 E0= -.59939526E+03  d E =-.267643E-17
  in kB      -1.19334    -1.17155    -1.10512    -0.02166     0.00919     0.03631
  largest force 2.8 meV/Å
```

The last point's cell, and its atoms' positions in Å and forces in eV/Å, follow. The atoms are in the order 36 H, 12 Zn, 4 Rb, 4 Cs and 4 Au.

```
  volume of cell :      972.35
      direct lattice vectors                 reciprocal lattice vectors
     7.061037569 -0.001856159  0.000980419     0.141621600  0.007695160  0.019222179
    -0.423355530  7.781718873  0.003886921     0.000033147  0.128505834  0.004567957
    -2.367671949 -0.628411522 17.695664135    -0.000007854 -0.000028653  0.056508950

 POSITION                                       TOTAL-FORCE (eV/Angst)
 -----------------------------------------------------------------------------------
      3.63093      2.72935     11.82383        -0.000917     -0.000995      0.000282
      4.55230      4.64241     13.69052        -0.000696     -0.001000      0.000169
      3.78644     -0.28595     12.70605        -0.000190     -0.000097      0.000138
      4.18608      4.07686     14.02135         0.000617      0.001115      0.000189
      3.28113      2.22888     12.26257         0.001032      0.000977     -0.000126
      3.82570      7.12386     12.24869         0.000147      0.000136     -0.000012
     -1.03653      6.24068     11.70626        -0.000034     -0.000038      0.000084
     -0.94882      3.61644     11.12536         0.000003      0.000081      0.000116
      1.35639      7.03810     10.63228         0.000019     -0.000009      0.000027
      1.64131      0.12979     13.86015         0.000062     -0.000024      0.000065
      1.58501      2.75059     14.42748        -0.000016     -0.000060      0.000187
     -1.13789      7.13592     15.07791        -0.000085      0.000131      0.000018
     -0.52294      0.87529     10.37245         0.000030      0.000009      0.000006
      3.73845      4.96191     10.67493        -0.000058     -0.000012      0.000154
      1.45270      3.51876     10.00906        -0.000047     -0.000027      0.000112
      1.16435      5.50532     15.17355        -0.000193     -0.000164      0.000114
      3.98691      1.39539     14.80201         0.000040     -0.000013      0.000311
     -0.72856      2.93709     15.71278         0.000044     -0.000179      0.000217
      1.31556      2.64796      2.62676        -0.000028      0.000023     -0.000048
      2.36215      4.50092      4.50507        -0.000027     -0.000007     -0.000114
      1.45347      7.23861      4.67101         0.000598     -0.000211      0.000208
      2.00539      4.01312      4.95127        -0.000055      0.000025      0.000223
      0.94913      2.08599      2.96326         0.000060     -0.000032      0.000170
      1.91639      6.88908      4.19342        -0.000723      0.000260     -0.000055
      3.72108      6.60864      2.65999         0.000025     -0.000047      0.000050
      3.76414      3.98472      2.08968        -0.000054     -0.000065      0.000126
      6.06172      7.46605      1.52783         0.000082     -0.000051      0.000058
     -0.21091      0.43360      5.17536         0.000025      0.000062     -0.000049
     -0.32030      3.05671      5.76681        -0.000008      0.000120      0.000026
      4.06170      7.27342      6.10424        -0.000035      0.000073      0.000064
      4.12586      1.21732      1.34305        -0.000181     -0.000017      0.000258
      1.38297      5.37501      1.69949         0.000094     -0.000039      0.000257
      6.09147      3.78362      0.83629         0.000036     -0.000029      0.000155
     -0.65463      5.80577      6.52678         0.000027      0.000022      0.000237
      2.04276      1.69447      6.26523        -0.000073      0.000004      0.000005
      4.33190      3.18144      6.86091        -0.000021     -0.000009     -0.000037
     -0.21515      6.99260     10.38855         0.000116     -0.000235      0.000875
      5.30977      5.03730     10.62126        -0.000012     -0.000004     -0.000234
     -0.08594      3.43848      9.56501        -0.000344     -0.000388      0.000142
      0.45552      7.17685     15.23495        -0.000009     -0.000362     -0.000473
      0.84569      2.95188     16.05247        -0.000109      0.000674     -0.000406
      2.41731      1.33377     14.89361        -0.000153      0.000098     -0.000412
      4.48419      7.34626      1.28474         0.000334      0.000552     -0.000139
      2.95247      5.40438      1.63197         0.000651      0.000347      0.000050
      4.52209      3.78744      0.47349         0.000236     -0.000115     -0.000548
      5.59424      7.44693      6.49590         0.000625     -0.000403     -0.000598
      5.86599      3.22652      7.32677        -0.000963     -0.000455      0.000808
      0.47033      1.63880      6.26366        -0.000235      0.000319      0.000324
     -2.20713      5.07749     16.78962         0.000138      0.000169     -0.000033
      1.64878      4.95804     12.47162        -0.000495     -0.000348      0.000377
     -1.83616      1.04575     17.46840         0.000403      0.000233     -0.000918
     -0.89819      1.51624     13.13634         0.000319     -0.000588     -0.000632
      2.56001      5.33088      7.80716         0.000132     -0.000076      0.000223
     -0.74875      5.21206      3.61079         0.000164     -0.000161      0.000090
      3.21047      1.35560      9.07614        -0.000060      0.000085      0.000078
      4.09617      1.73334      4.21983         0.000057     -0.000034      0.000007
      1.66123      0.70443     17.31066        -0.001756      0.000534     -0.002061
      1.34616      5.40814     16.90323         0.000022      0.001581     -0.001724
     -0.45592      0.98588      8.62637         0.000115     -0.001116      0.000641
     -0.83609      5.67691      8.25827         0.001330     -0.000219      0.000976
 -----------------------------------------------------------------------------------
    total drift:                                0.002967      0.000660     -0.010573
```

This is the unstrained structure of polymorph S15. Reduced by its symmetry, with the conventional cell in Å and degrees and one atom of each site, it is:

```
P1; a 7.061, b 7.793, c 17.864, α 91.6, β 97.6, γ 93.1
Cs 0.554 0.721 0.441
Cs 0.003 0.686 0.204
Cs 0.640 0.216 0.513
Cs 0.675 0.242 0.238
Rb 0.049 0.729 0.949
Rb 0.511 0.694 0.705
Rb 0.084 0.214 0.987
Rb 0.137 0.255 0.742
Zn 0.223 0.946 0.587
Zn 0.995 0.696 0.600
Zn 0.198 0.486 0.540
Zn 0.413 0.992 0.861
Zn 0.451 0.453 0.907
Zn 0.639 0.240 0.842
Zn 0.716 0.950 0.072
Zn 0.491 0.702 0.092
Zn 0.679 0.489 0.027
Zn 0.974 0.987 0.367
Zn 0.996 0.448 0.414
Zn 0.200 0.239 0.354
H 0.763 0.405 0.668
H 0.944 0.659 0.773
H 0.778 0.021 0.718
H 0.894 0.588 0.792
H 0.718 0.343 0.693
H 0.832 0.972 0.692
H 0.126 0.855 0.661
H 0.107 0.516 0.629
H 0.451 0.953 0.601
H 0.500 0.080 0.783
H 0.523 0.419 0.815
H 0.184 0.986 0.852
H 0.132 0.160 0.586
H 0.773 0.687 0.603
H 0.425 0.498 0.565
H 0.499 0.777 0.857
H 0.860 0.247 0.836
H 0.221 0.449 0.888
H 0.257 0.352 0.148
H 0.456 0.599 0.254
H 0.351 0.952 0.264
H 0.410 0.538 0.280
H 0.207 0.282 0.167
H 0.405 0.905 0.237
H 0.629 0.862 0.150
H 0.604 0.522 0.118
H 0.945 0.967 0.086
H 0.073 0.079 0.292
H 0.089 0.419 0.326
H 0.749 0.963 0.345
H 0.619 0.163 0.076
H 0.270 0.699 0.096
H 0.908 0.490 0.047
H 0.077 0.776 0.369
H 0.423 0.246 0.354
H 0.770 0.440 0.388
Au 0.573 0.170 0.978
Au 0.557 0.772 0.955
Au 0.109 0.166 0.487
Au 0.084 0.767 0.467
Cs has 6 to 14 H at 2.87–3.51 Å; Rb has 7 to 14 H at 2.74–3.29 Å; Zn has 2 or 3 H at 1.57–1.83 Å; Au has 1 H at 1.73–1.75 Å; H–H contacts of 0.75 Å.
```

Tensors and directions refer to the frame that has x along a and y in the plane of a and b. In it the conventional cell's vectors, in Å, are:

```
a = 7.0610 -0.0019 0.0010
b = -0.4234 7.7817 0.0039
c = -2.3677 -0.6284 17.6957
```

### The strained cells

Hooke's law in Voigt's notation is σ = C ε, where the indices 1 to 6 stand for xx, yy, zz, yz, xz and xy, and a shear is the engineering strain, twice the tensor's entry. The symmetry of this cell leaves 21 independent constants. Each strain gives six stresses, and 6 strains fix them all. Each is taken with both signs, and half the difference of the two stresses is used, which cancels the stress at rest and the term of second order. In each run the first point has the atoms carried along by the strain, and the later ones relax them at a fixed cell. Where a strain needed many points, the run of its opposite may take the atoms' whole moves in it, reversed, as its first step. The last geometry is calculated again, from its own orbitals, since the stress settles later than the energy. The forces' change between such repeats is their noise, and can take them a little over the limit.

Strain 1 is ε₁ = 1%.

```
point 1
DAV:  13    -0.599372902781E+03    0.67012E-07   -0.14975E-05  2056   0.390E-02
   1 F= -.59937290E+03 E0= -.59937290E+03  d E =-.525929E-33
  in kB     -12.73507    -6.18348    -6.06980    -0.12807     0.15032     0.00385
  largest force 163.7 meV/Å
point 2
DAV:  10    -0.599390288121E+03    0.14476E-05   -0.78631E-06  1896   0.214E-02
   1 F= -.59939029E+03 E0= -.59939029E+03  d E =-.893533E-31
  in kB      -3.67417    -1.62599    -2.10712     0.01784    -0.01422     0.20387
  largest force 10.8 meV/Å
point 3
DAV:   8    -0.599390384360E+03   -0.14695E-05   -0.22471E-05  2584   0.419E-02
   1 F= -.59939038E+03 E0= -.59939038E+03  d E =-.291734E-28
  in kB      -3.83004    -1.78773    -2.10473     0.04236    -0.03423     0.16042
  largest force 8.1 meV/Å
point 4
DAV:   7    -0.599390456806E+03   -0.34327E-06   -0.15607E-05  2352   0.590E-02
   1 F= -.59939046E+03 E0= -.59939046E+03  d E =-.864536E-27
  in kB      -3.70067    -1.56774    -1.90381     0.06633    -0.06234     0.15768
  largest force 12.8 meV/Å
point 5
DAV:  14    -0.599390441501E+03   -0.22999E-07   -0.51989E-07  1296   0.712E-03
   1 F= -.59939044E+03 E0= -.59939044E+03  d E =-.913240E-25
  in kB      -3.87052    -1.67422    -2.13871     0.09411    -0.11569     0.13272
  largest force 20.1 meV/Å
point 6
DAV:  14    -0.599390565876E+03    0.44582E-06   -0.57613E-07  1280   0.214E-02
   1 F= -.59939057E+03 E0= -.59939057E+03  d E =-.136611E-23
  in kB      -3.82482    -1.69460    -2.15543     0.07340    -0.10191     0.13528
  largest force 10.0 meV/Å
point 7
DAV:  14    -0.599390545851E+03   -0.11391E-06   -0.32492E-07  1280   0.121E-02
   1 F= -.59939055E+03 E0= -.59939055E+03  d E =-.380936E-22
  in kB      -3.82048    -1.77170    -2.24087     0.06121    -0.10189     0.12642
  largest force 4.6 meV/Å
point 8
DAV:  14    -0.599390507348E+03   -0.78748E-07   -0.84577E-07  1280   0.121E-02
   1 F= -.59939051E+03 E0= -.59939051E+03  d E =-.931112E-21
  in kB      -3.77546    -1.73392    -2.21286     0.07108    -0.09800     0.11303
  largest force 17.7 meV/Å
point 9
DAV:  14    -0.599390561617E+03    0.28794E-06   -0.69721E-07  1232   0.166E-02
   1 F= -.59939056E+03 E0= -.59939056E+03  d E =-.537469E-20
  in kB      -3.81103    -1.72420    -2.20652     0.07436    -0.09943     0.11849
  largest force 8.8 meV/Å
point 10
DAV:  14    -0.599390571295E+03   -0.52387E-09   -0.29874E-07  1272   0.470E-03
   1 F= -.59939057E+03 E0= -.59939057E+03  d E =-.316533E-19
  in kB      -3.83976    -1.77481    -2.26071     0.07259    -0.10741     0.11191
  largest force 8.7 meV/Å
point 11
DAV:  14    -0.599390319331E+03   -0.86744E-07   -0.81714E-07  1368   0.106E-02
   1 F= -.59939032E+03 E0= -.59939032E+03  d E =-.949314E-19
  in kB      -3.70231    -1.68864    -2.18259     0.07405    -0.12879     0.10548
  largest force 20.5 meV/Å
point 12
DAV:  14    -0.599390575257E+03   -0.85274E-07   -0.46322E-07  1296   0.768E-03
   1 F= -.59939058E+03 E0= -.59939058E+03  d E =-.298304E-18
  in kB      -3.75677    -1.70598    -2.18747     0.08058    -0.10927     0.11553
  largest force 6.4 meV/Å
point 13
DAV:  14    -0.599390520752E+03   -0.46937E-07   -0.24271E-07  1280   0.486E-03
   1 F= -.59939052E+03 E0= -.59939052E+03  d E =-.554196E-18
  in kB      -3.76602    -1.71305    -2.18386     0.08340    -0.11224     0.12197
  largest force 7.2 meV/Å
point 14
DAV:  14    -0.599390509219E+03   -0.51034E-07   -0.53144E-07  1280   0.438E-03
   1 F= -.59939051E+03 E0= -.59939051E+03  d E =-.884987E-18
  in kB      -3.72667    -1.70709    -2.17709     0.09636    -0.11574     0.11774
  largest force 9.9 meV/Å
point 15
DAV:  14    -0.599390563770E+03    0.38630E-06   -0.31741E-07  1280   0.902E-03
   1 F= -.59939056E+03 E0= -.59939056E+03  d E =-.154086E-17
  in kB      -3.75168    -1.70687    -2.15826     0.09185    -0.11148     0.12292
  largest force 9.4 meV/Å
point 16
DAV:  14    -0.599390547363E+03   -0.51480E-06   -0.71315E-07  1280   0.340E-02
   1 F= -.59939055E+03 E0= -.59939055E+03  d E =-.191650E-17
  in kB      -3.88736    -1.82824    -2.26567     0.07952    -0.10579     0.12183
  largest force 11.9 meV/Å
point 17
DAV:  14    -0.599390159467E+03   -0.10840E-06   -0.95466E-07  1304   0.628E-03
   1 F= -.59939016E+03 E0= -.59939016E+03  d E =-.282125E-17
  in kB      -3.78371    -1.67957    -2.15152     0.07394    -0.10524     0.12275
  largest force 35.2 meV/Å
point 18
DAV:  14    -0.599390576716E+03   -0.17557E-07   -0.46303E-07  1304   0.785E-03
   1 F= -.59939058E+03 E0= -.59939058E+03  d E =-.278311E-17
  in kB      -3.75818    -1.69119    -2.15318     0.08426    -0.10663     0.12285
  largest force 4.2 meV/Å
point 19
DAV:  14    -0.599390576864E+03    0.34197E-09   -0.73715E-08  1160   0.219E-03
   1 F= -.59939058E+03 E0= -.59939058E+03  d E =-.302811E-17
  in kB      -3.74866    -1.68152    -2.14339     0.08418    -0.10671     0.12311
  largest force 7.5 meV/Å
```

The last point's cell, positions and forces are:

```
  volume of cell :      982.07
      direct lattice vectors                 reciprocal lattice vectors
     7.131648000 -0.001856200  0.000980400     0.140219405  0.007695160  0.019222178
    -0.427589100  7.781718900  0.003886900     0.000032819  0.128505834  0.004567957
    -2.391348600 -0.628411500 17.695664100    -0.000007776 -0.000028653  0.056508950

 POSITION                                       TOTAL-FORCE (eV/Angst)
 -----------------------------------------------------------------------------------
      3.67832      2.73524     11.82321        -0.000174     -0.000058     -0.000058
      4.58012      4.64560     13.70591         0.000319     -0.000176      0.000076
      3.82647     -0.28266     12.69634         0.000149      0.000008     -0.000039
      4.21020      4.08311     14.03768        -0.000559      0.000169      0.000573
      3.32962      2.23384     12.26175        -0.000094     -0.000015      0.000265
      3.85923      7.12400     12.23927        -0.000183      0.000166     -0.000182
     -1.03986      6.23890     11.70667        -0.000097      0.000003     -0.000109
     -0.95268      3.61555     11.12668        -0.000230      0.000046     -0.000197
      1.35403      7.03381     10.62010        -0.000243      0.000260      0.000099
      1.64590      0.12973     13.86005         0.000186      0.000131      0.000283
      1.59011      2.75103     14.42629         0.000085     -0.000057      0.000269
     -1.13483      7.14429     15.09192         0.000427      0.000104      0.000236
     -0.52697      0.87133     10.37615        -0.000035      0.000075     -0.000324
      3.79868      4.95865     10.68092        -0.000161      0.000598     -0.000204
      1.44763      3.51287     10.00063        -0.000482      0.000085     -0.000242
      1.15997      5.50525     15.17427         0.000319      0.000022      0.000717
      3.99919      1.39597     14.78878        -0.000127      0.000037      0.000173
     -0.71889      2.93842     15.72342         0.000240      0.000012      0.000173
      1.34810      2.64679      2.60775         0.000071      0.000064      0.000259
      2.36976      4.49020      4.50866        -0.000148      0.000266      0.000112
      1.46815      7.23939      4.67999        -0.000282     -0.000001     -0.000052
      2.01245      4.00120      4.95307        -0.000120      0.000115     -0.000024
      0.97570      2.08652      2.94035        -0.000123     -0.000142      0.000321
      1.92827      6.88670      4.20218        -0.000282      0.000036      0.000079
      3.79368      6.61519      2.66072         0.000216     -0.000029      0.000308
      3.83864      3.98980      2.08882         0.000246      0.000089      0.000204
      6.13277      7.45614      1.50282         0.000096      0.000100      0.000110
     -0.24008      0.42785      5.17740        -0.000178      0.000070     -0.000079
     -0.35333      3.05076      5.76657        -0.000212      0.000118     -0.000138
      4.09243      7.28167      6.13078        -0.000129      0.000024     -0.000228
      4.21176      1.22506      1.34254         0.000150     -0.000026      0.000664
      1.44804      5.37492      1.71937         0.000445     -0.000168      0.000119
      6.15648      3.78999      0.81366         0.000077     -0.000033      0.000092
     -0.68802      5.80356      6.52433        -0.000336      0.000189     -0.000302
      2.01989      1.69768      6.25848        -0.000442      0.000047     -0.000040
      4.37137      3.17935      6.87615        -0.000190     -0.000080     -0.000102
     -0.22048      6.98904     10.38549         0.001968      0.001195      0.000573
      5.37231      5.03457     10.62337        -0.000156      0.001907      0.001674
     -0.09498      3.43641      9.56154         0.000420      0.002048      0.001476
      0.46121      7.18024     15.24067        -0.000935     -0.000840     -0.001165
      0.85828      2.95185     16.05744        -0.000764     -0.002300     -0.000977
      2.42752      1.33615     14.88718        -0.000832     -0.001478     -0.000486
      4.54988      7.34934      1.27793        -0.001972     -0.001455     -0.000474
      3.01937      5.40784      1.63963        -0.001385     -0.001063     -0.001207
      4.58305      3.79405      0.46225        -0.000647     -0.002059     -0.001103
      5.63207      7.44532      6.50165         0.000854      0.001116      0.000975
      5.91023      3.22312      7.33120         0.001412      0.001749      0.000281
      0.44545      1.63591      6.26402         0.001738      0.000949      0.000794
     -2.19988      5.08256     16.80652         0.000346     -0.000994      0.000827
      1.66862      4.95848     12.46571        -0.000350      0.000335     -0.000529
     -1.86218      1.04924     17.44825         0.000448     -0.000798      0.000264
     -0.91265      1.51354     13.14222         0.000249     -0.000314      0.000384
      2.57079      5.32459      7.81384         0.000237     -0.000437     -0.001101
     -0.73479      5.21127      3.59917         0.000369     -0.000313     -0.000297
      3.23615      1.35460      9.07246        -0.000600     -0.001004     -0.000755
      4.11955      1.73157      4.22979        -0.000910      0.000227      0.000109
      1.68692      0.70643     17.31085         0.005946      0.003544      0.001331
      1.36794      5.41051     16.90199        -0.001857      0.007081      0.001683
     -0.47161      0.98408      8.63024        -0.000083     -0.004876     -0.000502
     -0.85145      5.67473      8.25743        -0.001695     -0.004270     -0.004590
 -----------------------------------------------------------------------------------
    total drift:                               -0.001997      0.009964     -0.018138
```

Strain 1 reversed is ε₁ = −1%.

```
point 1
DAV:  15    -0.599366565924E+03    0.27906E-05   -0.25427E-05  3128   0.479E-02
   1 F= -.59936657E+03 E0= -.59936657E+03  d E =-.811523E-73
  in kB       7.36854     0.43669     0.42388     0.09344    -0.13064     0.13406
  largest force 176.6 meV/Å
point 2
DAV:  10    -0.599382526738E+03    0.29120E-06   -0.13453E-05  2296   0.662E-02
   1 F= -.59938253E+03 E0= -.59938253E+03  d E =-.761255E-51
  in kB       1.69412    -0.68060    -0.02672    -0.02877     0.03934    -0.09199
  largest force 11.9 meV/Å
point 3
DAV:   8    -0.599382493293E+03   -0.51445E-06   -0.16634E-05  2528   0.438E-02
   1 F= -.59938249E+03 E0= -.59938249E+03  d E =-.248455E-45
  in kB       1.48166    -0.65744    -0.14082    -0.08262     0.11123    -0.10668
  largest force 14.1 meV/Å
point 4
DAV:   7    -0.599382935140E+03   -0.27311E-05   -0.20388E-05  2504   0.709E-02
   1 F= -.59938294E+03 E0= -.59938294E+03  d E =-.998043E-44
  in kB       1.67356    -0.52758    -0.00788    -0.10113     0.08457    -0.12807
  largest force 15.8 meV/Å
point 5
DAV:  14    -0.599382763133E+03   -0.64727E-07   -0.60601E-07  1304   0.525E-03
   1 F= -.59938276E+03 E0= -.59938276E+03  d E =-.842984E-43
  in kB       1.62664    -0.63926    -0.10664    -0.09759     0.10211    -0.08240
  largest force 28.4 meV/Å
point 6
DAV:  14    -0.599382989495E+03   -0.97156E-07   -0.71534E-07  1280   0.652E-03
   1 F= -.59938299E+03 E0= -.59938299E+03  d E =-.112995E-42
  in kB       1.59176    -0.67453    -0.11319    -0.09617     0.10477    -0.10013
  largest force 5.8 meV/Å
point 7
DAV:  14    -0.599382967447E+03   -0.14767E-05   -0.12322E-06  1280   0.274E-02
   1 F= -.59938297E+03 E0= -.59938297E+03  d E =-.857609E-43
  in kB       1.46176    -0.76998    -0.21894    -0.11540     0.10929    -0.11072
  largest force 17.2 meV/Å
point 8
DAV:  14    -0.599382994778E+03   -0.54701E-07   -0.52881E-07  1240   0.501E-03
   1 F= -.59938299E+03 E0= -.59938299E+03  d E =-.131338E-42
  in kB       1.58142    -0.67367    -0.11359    -0.11076     0.10949    -0.10102
  largest force 9.1 meV/Å
point 9
DAV:  14    -0.599382995170E+03   -0.13017E-07   -0.34717E-07  1256   0.816E-03
   1 F= -.59938300E+03 E0= -.59938300E+03  d E =-.989800E-43
  in kB       1.57188    -0.67272    -0.10064    -0.09790     0.11049    -0.09859
  largest force 2.6 meV/Å
point 10
DAV:  14    -0.599382995185E+03   -0.96625E-08   -0.10125E-07  1160   0.228E-03
   1 F= -.59938300E+03 E0= -.59938300E+03  d E =-.104776E-42
  in kB       1.56740    -0.67871    -0.10711    -0.09758     0.11032    -0.09875
  largest force 1.9 meV/Å
```

The last point's cell, positions and forces are:

```
  volume of cell :      962.62
      direct lattice vectors                 reciprocal lattice vectors
     6.990427200 -0.001856200  0.000980400     0.143052121  0.007695159  0.019222178
    -0.419121900  7.781718900  0.003886900     0.000033482  0.128505834  0.004567957
    -2.343995200 -0.628411500 17.695664100    -0.000007933 -0.000028653  0.056508950

 POSITION                                       TOTAL-FORCE (eV/Angst)
 -----------------------------------------------------------------------------------
      3.58446      2.72476     11.82408         0.001268     -0.000486      0.000272
      4.52331      4.64190     13.67661        -0.000112      0.000639      0.000408
      3.74618     -0.28996     12.71218         0.000392     -0.000100      0.000419
      4.16230      4.07481     14.01050         0.000107     -0.000897     -0.000758
      3.23832      2.22513     12.26661        -0.001235      0.000471     -0.000256
      3.79329      7.12211     12.25661        -0.000205      0.000291     -0.000042
     -1.03199      6.24002     11.71014         0.000165     -0.000070     -0.000101
     -0.94743      3.61558     11.12662        -0.000199      0.000001      0.000035
      1.36035      7.03794     10.64731         0.000321     -0.000055     -0.000181
      1.63906      0.12900     13.85571         0.000058      0.000032      0.000071
      1.58149      2.75005     14.42427        -0.000001     -0.000148     -0.000083
     -1.13801      7.12542     15.05702        -0.000165      0.000361      0.000374
     -0.51586      0.87628     10.37399        -0.000043      0.000090     -0.000074
      3.67721      4.96710     10.67239        -0.000434     -0.001131     -0.000393
      1.45369      3.52313     10.01837         0.000182      0.000011      0.000343
      1.17114      5.50480     15.17170        -0.000125      0.000102      0.000039
      3.97569      1.39378     14.81083         0.000341      0.000337     -0.000204
     -0.73625      2.93849     15.69757        -0.000270      0.000086     -0.000119
      1.28584      2.64995      2.63633        -0.000295     -0.000298      0.000570
      2.35389      4.50947      4.50245         0.000342     -0.000192      0.000132
      1.44068      7.23800      4.66621         0.000330      0.000473      0.000500
      1.99959      4.02270      4.95176        -0.000423      0.000171     -0.000390
      0.92606      2.08502      2.97519         0.000030      0.000265     -0.000204
      1.90240      6.89190      4.18489        -0.000606     -0.000192     -0.000412
      3.65535      6.60489      2.65900        -0.000162      0.000020     -0.000015
      3.70041      3.98067      2.08805        -0.000129     -0.000081      0.000107
      5.99214      7.48361      1.55173        -0.000030     -0.000083     -0.000579
     -0.19127      0.43832      5.17867         0.000168     -0.000183      0.000022
     -0.28997      3.06188      5.77252         0.000111     -0.000066     -0.000026
      4.01695      7.27513      6.08992        -0.000182     -0.000214     -0.000403
      4.03781      1.21207      1.33845        -0.000060     -0.000032      0.000124
      1.32804      5.37527      1.68305        -0.000328     -0.000313      0.000352
      6.03219      3.77760      0.85137         0.000138     -0.000089     -0.000032
     -0.63896      5.80676      6.53151         0.000134      0.000091     -0.000001
      2.06175      1.68405      6.27331        -0.000050      0.000872      0.000024
      4.28634      3.17952      6.84813        -0.000103      0.000471     -0.000173
     -0.20821      6.99278     10.39562        -0.000437      0.000316     -0.000141
      5.24615      5.03905     10.62338         0.000170     -0.000259     -0.000084
     -0.08146      3.43950      9.56998        -0.000270     -0.000725     -0.000234
      0.45248      7.17222     15.22397         0.000580     -0.000415     -0.000108
      0.83502      2.95352     16.04250         0.000685      0.001081      0.000627
      2.40826      1.33124     14.89525        -0.000835      0.000045      0.000488
      4.42005      7.34862      1.28974         0.001067      0.001042      0.001016
      2.89612      5.40165      1.62583         0.001123      0.000593     -0.000094
      4.46697      3.78245      0.47786         0.000824      0.000021     -0.000068
      5.54431      7.45065      6.49536        -0.000729     -0.000455     -0.000208
      5.81483      3.22836      7.32549        -0.000375     -0.000333      0.000069
      0.49141      1.63931      6.26864        -0.001273     -0.000609      0.000304
     -2.20339      5.07681     16.77489         0.000745      0.000047      0.000371
      1.62860      4.95417     12.47936         0.000606     -0.000829     -0.000890
     -1.81332      1.04319     17.47793        -0.000553      0.000281     -0.000321
     -0.88194      1.51759     13.12665        -0.001145      0.000065      0.001540
      2.54392      5.33512      7.80447        -0.000001     -0.000126      0.000069
     -0.75780      5.21470      3.62156         0.000393     -0.000388     -0.000355
      3.18238      1.35373      9.08407         0.000012      0.001007     -0.000133
      4.07082      1.73558      4.20838         0.000083      0.000224     -0.000089
      1.63465      0.70315     17.30504         0.001052     -0.000363     -0.000293
      1.32826      5.40663     16.90292        -0.000778     -0.000553     -0.000452
     -0.44241      0.98614      8.62791         0.000568     -0.000169     -0.000246
     -0.82566      5.67983      8.26261        -0.000442      0.000348     -0.000116
 -----------------------------------------------------------------------------------
    total drift:                                0.003622     -0.001940      0.000361
```

Strain 2 is ε₂ = 1%.

```
point 1
DAV:  17    -0.599376011111E+03    0.26743E-05   -0.45378E-06  1656   0.298E-02
   1 F= -.59937601E+03 E0= -.59937601E+03  d E =-.877257E-58
  in kB      -2.82072    -8.08715    -3.65882     0.04044     0.56164     0.02832
  largest force 146.8 meV/Å
point 2
DAV:  10    -0.599386694497E+03    0.21336E-05   -0.21168E-05  2616   0.127E-01
   1 F= -.59938669E+03 E0= -.59938669E+03  d E =-.371512E-46
  in kB      -1.73876    -4.20559    -2.41481     0.42255     0.45548     0.17879
  largest force 27.2 meV/Å
point 3
DAV:   9    -0.599387273457E+03    0.21105E-06   -0.68697E-06  1888   0.338E-02
   1 F= -.59938727E+03 E0= -.59938727E+03  d E =-.119969E-37
  in kB      -1.74775    -4.67663    -2.36736     0.23861     0.28967     0.08461
  largest force 28.8 meV/Å
point 4
DAV:   9    -0.599387552124E+03   -0.11682E-06   -0.38679E-06  1672   0.219E-02
   1 F= -.59938755E+03 E0= -.59938755E+03  d E =-.305667E-33
  in kB      -1.78296    -4.69649    -2.42096     0.31808     0.33753     0.09151
  largest force 3.9 meV/Å
point 5
DAV:  14    -0.599387610765E+03   -0.15185E-07   -0.40474E-07  1280   0.725E-03
   1 F= -.59938761E+03 E0= -.59938761E+03  d E =-.650957E-30
  in kB      -1.76860    -4.61177    -2.45925     0.31837     0.34033     0.09235
  largest force 9.4 meV/Å
point 6
DAV:  14    -0.599387193083E+03   -0.27132E-07   -0.18617E-06  1400   0.201E-02
   1 F= -.59938719E+03 E0= -.59938719E+03  d E =-.135249E-28
  in kB      -1.59662    -4.22178    -2.43943     0.31545     0.35021     0.10492
  largest force 32.4 meV/Å
point 7
DAV:  14    -0.599387637325E+03   -0.20177E-06   -0.15818E-06  1328   0.130E-02
   1 F= -.59938764E+03 E0= -.59938764E+03  d E =-.191672E-28
  in kB      -1.68643    -4.50510    -2.39001     0.31285     0.33874     0.09651
  largest force 10.0 meV/Å
point 8
DAV:  14    -0.599387555505E+03    0.32785E-06   -0.18251E-06  1280   0.516E-02
   1 F= -.59938756E+03 E0= -.59938756E+03  d E =-.381298E-28
  in kB      -1.77967    -4.56635    -2.49058     0.30281     0.33491     0.10924
  largest force 23.2 meV/Å
point 9
DAV:  14    -0.599387622179E+03   -0.51696E-07   -0.45001E-07  1280   0.581E-03
   1 F= -.59938762E+03 E0= -.59938762E+03  d E =-.992815E-28
  in kB      -1.68744    -4.44977    -2.41777     0.31058     0.33049     0.09132
  largest force 10.6 meV/Å
point 10
DAV:  14    -0.599387612846E+03   -0.80669E-07   -0.79090E-07  1288   0.635E-03
   1 F= -.59938761E+03 E0= -.59938761E+03  d E =-.222570E-28
  in kB      -1.77357    -4.64467    -2.41915     0.31870     0.34432     0.09633
  largest force 6.2 meV/Å
point 11
DAV:  14    -0.599387649268E+03   -0.50764E-07   -0.42558E-07  1232   0.556E-03
   1 F= -.59938765E+03 E0= -.59938765E+03  d E =-.554194E-28
  in kB      -1.71106    -4.55786    -2.39446     0.31619     0.33517     0.08686
  largest force 3.6 meV/Å
point 12
DAV:  14    -0.599387649310E+03    0.92477E-08   -0.16169E-07  1160   0.126E-02
   1 F= -.59938765E+03 E0= -.59938765E+03  d E =-.593420E-28
  in kB      -1.70418    -4.55163    -2.38847     0.31574     0.33471     0.08640
  largest force 3.1 meV/Å
```

The last point's cell, positions and forces are:

```
  volume of cell :      982.07
      direct lattice vectors                 reciprocal lattice vectors
     7.061037600 -0.001874800  0.000980400     0.141621599  0.007618970  0.019222178
    -0.423355500  7.859536100  0.003886900     0.000033148  0.127233499  0.004567957
    -2.367671900 -0.634695600 17.695664100    -0.000007854 -0.000028369  0.056508950

 POSITION                                       TOTAL-FORCE (eV/Angst)
 -----------------------------------------------------------------------------------
      3.63435      2.76304     11.81919        -0.000154     -0.000140      0.000059
      4.54811      4.68095     13.69229        -0.000073      0.000005      0.000009
      3.78696     -0.28931     12.69846         0.000144     -0.000088     -0.000167
      4.18269      4.11848     14.02891        -0.000030      0.000027     -0.000139
      3.28834      2.26493     12.26351         0.000126      0.000170     -0.000218
      3.82970      7.19803     12.24493        -0.000242      0.000180     -0.000119
     -1.03056      6.29205     11.69532         0.000102     -0.000096      0.000170
     -0.93644      3.66294     11.12323        -0.000088     -0.000059      0.000295
      1.35352      7.09724     10.61265         0.000011     -0.000128     -0.000027
      1.63777      0.13835     13.86825        -0.000077      0.000031     -0.000132
      1.58049      2.76538     14.42884        -0.000026     -0.000029     -0.000190
     -1.13205      7.21306     15.09304        -0.000099     -0.000014     -0.000122
     -0.53269      0.85854     10.38377         0.000128     -0.000173      0.000350
      3.74741      5.00281     10.67900        -0.000026      0.000824      0.000613
      1.45866      3.55361      9.99828         0.000053     -0.000081     -0.000120
      1.17590      5.58318     15.16215        -0.000091      0.000176     -0.000423
      3.98049      1.41077     14.79709        -0.000078     -0.000034     -0.000048
     -0.73182      2.96642     15.71745        -0.000028      0.000113     -0.000095
      1.31227      2.69137      2.62230         0.000041     -0.000004     -0.000104
      2.36275      4.53945      4.50780         0.000067     -0.000134      0.000096
      1.45517      7.30747      4.67890         0.000038      0.000057      0.000497
      2.01021      4.05273      4.95838         0.000002      0.000024     -0.000006
      0.94885      2.13207      2.96624        -0.000016      0.000035     -0.000038
      1.91776      6.95841      4.20077        -0.000073     -0.000090     -0.000431
      3.72158      6.66564      2.64663         0.000087     -0.000047     -0.000294
      3.77622      4.03431      2.08160         0.000008      0.000114     -0.000362
      6.05139      7.53649      1.50674        -0.000084     -0.000016     -0.000230
     -0.21716      0.44218      5.19238        -0.000190      0.000030      0.000208
     -0.33014      3.07179      5.77163         0.000043     -0.000196      0.000171
      4.06013      7.36629      6.13647         0.000119      0.000025      0.000043
      4.10724      1.20587      1.34809         0.000110     -0.000054     -0.000322
      1.39108      5.41571      1.70142         0.000167      0.000072     -0.000166
      6.09615      3.82191      0.82115        -0.000038     -0.000102     -0.000292
     -0.65028      5.88521      6.52155        -0.000715      0.000043      0.000224
      2.03495      1.71662      6.26387        -0.000098     -0.000276      0.000005
      4.32591      3.21316      6.87164        -0.000078      0.000038      0.000079
     -0.22083      7.05465     10.37349        -0.000640      0.000591      0.000432
      5.31866      5.08292     10.61857        -0.000069      0.000061     -0.000094
     -0.08213      3.47758      9.55966        -0.000171      0.000164     -0.000430
      0.46332      7.25136     15.24587         0.000730      0.000010     -0.000030
      0.84367      2.97602     16.05129         0.000613     -0.000343      0.000119
      2.41078      1.34483     14.89690         0.000604     -0.000209     -0.000024
      4.47052      7.41779      1.26951         0.000272     -0.000645      0.000581
      2.96094      5.45271      1.62273        -0.000502     -0.000330      0.000262
      4.52595      3.82759      0.46185        -0.000008     -0.000005      0.000090
      5.59867      7.52539      6.51757        -0.000731      0.001172     -0.000339
      5.86250      3.25443      7.33028        -0.000385      0.000029      0.000642
      0.46241      1.65256      6.27465        -0.000061      0.000774     -0.000317
     -2.19679      5.13161     16.79546        -0.000510      0.000096     -0.000679
      1.64716      5.00957     12.46329        -0.000575      0.000245      0.000485
     -1.84596      1.05666     17.45971         0.000614     -0.000124      0.001125
     -0.89642      1.52654     13.13861         0.000390     -0.000287     -0.000762
      2.57132      5.38830      7.81815         0.000153     -0.000423     -0.000063
     -0.75005      5.27252      3.60738        -0.000136      0.000254      0.000041
      3.20054      1.36567      9.07086        -0.000151     -0.001291     -0.000304
      4.09801      1.74440      4.22570        -0.000066     -0.000137      0.000307
      1.65779      0.72263     17.31694         0.001278     -0.000006      0.002323
      1.34606      5.44955     16.89047        -0.000034      0.000109      0.003130
     -0.45675      1.00799      8.64194         0.000570     -0.000633     -0.002946
     -0.83437      5.71935      8.24961        -0.000130      0.000727     -0.002324
 -----------------------------------------------------------------------------------
    total drift:                               -0.003867     -0.023884     -0.012155
```

Strain 2 reversed is ε₂ = −1%.

```
point 1
DAV:  16    -0.599370914497E+03   -0.72514E-06   -0.13284E-05  1960   0.566E-02
   1 F= -.59937091E+03 E0= -.59937091E+03  d E =-.101549E-58
  in kB       0.69111     6.44045     1.81723    -0.10348    -0.55557     0.07172
  largest force 148.7 meV/Å
point 2
DAV:   9    -0.599380420442E+03    0.56087E-06   -0.20218E-05  2576   0.613E-02
   1 F= -.59938042E+03 E0= -.59938042E+03  d E =-.572216E-50
  in kB      -0.70561     2.55921     0.13420    -0.36724    -0.27938    -0.01700
  largest force 31.0 meV/Å
point 3
DAV:  10    -0.599380612434E+03   -0.17955E-05   -0.30940E-06  1760   0.251E-02
   1 F= -.59938061E+03 E0= -.59938061E+03  d E =-.797894E-43
  in kB      -0.89767     2.52727    -0.14958    -0.36126    -0.34607    -0.05696
  largest force 17.5 meV/Å
point 4
DAV:   9    -0.599380236173E+03   -0.24270E-05   -0.26397E-05  3080   0.388E-02
   1 F= -.59938024E+03 E0= -.59938024E+03  d E =-.211188E-37
  in kB      -0.73165     2.56742     0.01303    -0.43329    -0.39574    -0.10654
  largest force 27.1 meV/Å
point 5
DAV:  14    -0.599380805153E+03    0.17937E-06   -0.71645E-07  1336   0.129E-02
   1 F= -.59938081E+03 E0= -.59938081E+03  d E =-.148720E-31
  in kB      -0.58657     2.70709     0.16786    -0.38523    -0.34193    -0.07781
  largest force 13.4 meV/Å
point 6
DAV:  14    -0.599380840052E+03   -0.90253E-06   -0.35333E-06  1392   0.764E-02
   1 F= -.59938084E+03 E0= -.59938084E+03  d E =-.360558E-30
  in kB      -0.68648     2.43301     0.10605    -0.41180    -0.34399    -0.10931
  largest force 32.0 meV/Å
point 7
DAV:  14    -0.599380878170E+03   -0.55246E-07   -0.83172E-07  1280   0.620E-03
   1 F= -.59938088E+03 E0= -.59938088E+03  d E =-.120411E-29
  in kB      -0.66893     2.54904     0.11025    -0.40960    -0.35983    -0.07812
  largest force 16.9 meV/Å
point 8
DAV:  14    -0.599380871561E+03    0.34583E-07   -0.39012E-07  1280   0.127E-02
   1 F= -.59938087E+03 E0= -.59938087E+03  d E =-.370191E-29
  in kB      -0.60378     2.61300     0.13911    -0.39123    -0.34869    -0.08848
  largest force 12.0 meV/Å
point 9
DAV:  14    -0.599380901505E+03   -0.60747E-07   -0.74157E-07  1280   0.944E-03
   1 F= -.59938090E+03 E0= -.59938090E+03  d E =-.424378E-29
  in kB      -0.67126     2.47175     0.10352    -0.40315    -0.34147    -0.09198
  largest force 5.9 meV/Å
point 10
DAV:  14    -0.599380897050E+03    0.26318E-06   -0.81733E-07  1280   0.266E-02
   1 F= -.59938090E+03 E0= -.59938090E+03  d E =-.112164E-28
  in kB      -0.76212     2.41564     0.03139    -0.40105    -0.35335    -0.07956
  largest force 6.7 meV/Å
point 11
DAV:  14    -0.599380908878E+03    0.90469E-07   -0.37325E-07  1256   0.202E-02
   1 F= -.59938091E+03 E0= -.59938091E+03  d E =-.112394E-28
  in kB      -0.66861     2.52726     0.10946    -0.39443    -0.35018    -0.08231
  largest force 4.8 meV/Å
point 12
DAV:  14    -0.599380908811E+03   -0.77926E-08   -0.42667E-08  1160   0.158E-03
   1 F= -.59938091E+03 E0= -.59938091E+03  d E =-.151363E-28
  in kB      -0.66014     2.53551     0.11776    -0.39404    -0.35082    -0.08224
  largest force 4.4 meV/Å
```

The last point's cell, positions and forces are:

```
  volume of cell :      962.62
      direct lattice vectors                 reciprocal lattice vectors
     7.061037600 -0.001837600  0.000980400     0.141621599  0.007772888  0.019222178
    -0.423355500  7.703901700  0.003886900     0.000033147  0.129803873  0.004567957
    -2.367671900 -0.622127400 17.695664100    -0.000007854 -0.000028942  0.056508950

 POSITION                                       TOTAL-FORCE (eV/Angst)
 -----------------------------------------------------------------------------------
      3.62636      2.70103     11.83080         0.002274     -0.000931      0.000943
      4.55381      4.61051     13.69243         0.000484      0.000230      0.000077
      3.78444     -0.28217     12.71094         0.000179     -0.000174     -0.000211
      4.18778      4.04275     14.01981        -0.000605     -0.000182     -0.000207
      3.27984      2.19833     12.26968        -0.002585      0.001029     -0.000494
      3.82377      7.04996     12.25344        -0.000296      0.000415     -0.000225
     -1.04641      6.18396     11.72478        -0.000303     -0.000288     -0.000150
     -0.96135      3.56640     11.13442         0.000038     -0.000186     -0.000223
      1.35531      6.98070     10.66117        -0.000509     -0.000376     -0.000362
      1.64030      0.12081     13.84279        -0.000168      0.000144      0.000196
      1.58462      2.73611     14.41548        -0.000346     -0.000128      0.000321
     -1.14857      7.05801     15.05323        -0.000070      0.000209      0.000404
     -0.52090      0.88619     10.36891        -0.000354      0.000046     -0.000319
      3.72819      4.91469     10.67337        -0.000051     -0.000348     -0.000353
      1.44686      3.47931     10.02715         0.000044      0.000311     -0.000251
      1.14949      5.42917     15.17898        -0.000309     -0.000086      0.000088
      3.98721      1.37988     14.80010        -0.000178      0.000244      0.000114
     -0.73024      2.91436     15.69920        -0.000218     -0.000297      0.000299
      1.32646      2.60612      2.62720         0.000332      0.000463      0.000056
      2.36266      4.46342      4.50361         0.001640     -0.000749     -0.000051
      1.45717      7.17026      4.66091         0.000009     -0.000151     -0.000117
      2.00472      3.97298      4.94602        -0.001793      0.000637     -0.000003
      0.95663      2.04206      2.95656        -0.000497     -0.000385     -0.000076
      1.91716      6.82251      4.17908        -0.000233      0.000033      0.000200
      3.71935      6.55625      2.66701        -0.000153     -0.000168     -0.000045
      3.75600      3.93797      2.09108        -0.000207      0.000089      0.000163
      6.06528      7.40858      1.54543        -0.000249     -0.000111     -0.000076
     -0.19578      0.41915      5.16928        -0.000023      0.000059     -0.000064
     -0.30334      3.03568      5.76885        -0.000223     -0.000210     -0.000198
      4.07266      7.17071      6.07309         0.000283      0.000146      0.000064
      4.13209      1.23498      1.32877        -0.000189     -0.000013      0.000162
      1.37672      5.33528      1.69587         0.000008     -0.000096      0.000065
      6.08519      3.74798      0.84043        -0.000090     -0.000108      0.000169
     -0.64959      5.71925      6.54108        -0.000015      0.000096     -0.000213
      2.05748      1.66703      6.27778        -0.000165      0.000365     -0.000126
      4.34106      3.14568      6.85383        -0.000151     -0.000064      0.000136
     -0.21338      6.92727     10.41384         0.000999      0.000922      0.001470
      5.29935      4.98598     10.63029        -0.000065     -0.000033      0.000129
     -0.08959      3.39563      9.57761         0.000014      0.000033     -0.000296
      0.44249      7.10140     15.21375        -0.000957     -0.000067     -0.000785
      0.84324      2.93005     16.04130        -0.000648      0.000326     -0.000325
      2.41764      1.32224     14.87976        -0.000370      0.000311     -0.000499
      4.49103      7.28512      1.29400         0.000310      0.000161      0.001195
      2.94619      5.35704      1.63712        -0.000193      0.000161      0.000105
      4.51688      3.75185      0.47238        -0.000681     -0.000314     -0.000104
      5.59737      7.35965      6.48250        -0.000107     -0.000418     -0.001158
      5.87230      3.19297      7.32709         0.000296      0.000524     -0.000024
      0.48508      1.61931      6.26529         0.000779      0.000024     -0.001366
     -2.21632      5.03142     16.78498        -0.000069     -0.000388      0.000113
      1.65256      4.90492     12.48077        -0.000109     -0.000284     -0.000093
     -1.83112      1.04046     17.46713         0.000770     -0.000290      0.001518
     -0.90484      1.50896     13.13268        -0.000396     -0.000137      0.000168
      2.55054      5.27050      7.80075         0.000668      0.000129     -0.000859
     -0.74789      5.15573      3.61167         0.000129     -0.000482      0.000069
      3.22346      1.34362      9.09276        -0.000201      0.000192     -0.000587
      4.10171      1.71871      4.21732        -0.000467      0.000174      0.000056
      1.65597      0.69157     17.29405         0.002036     -0.003095     -0.001287
      1.34393      5.36935     16.90941         0.002974     -0.000024      0.003099
     -0.45479      0.96034      8.61993         0.000706      0.000240     -0.003455
     -0.83436      5.62654      8.27552        -0.000730      0.002868      0.003219
 -----------------------------------------------------------------------------------
    total drift:                               -0.001768      0.010425     -0.009369
```

Strain 3 is ε₃ = 1%.

```
point 1
DAV:  14    -0.599371163221E+03    0.24427E-05   -0.28127E-05  2696   0.114E-01
   1 F= -.59937116E+03 E0= -.59937116E+03  d E =-.835002E-27
  in kB      -3.16711    -4.16275   -10.24434    -0.10247     0.41575     0.13132
  largest force 136.7 meV/Å
point 2
DAV:  10    -0.599387694354E+03   -0.16516E-05   -0.14997E-05  2280   0.191E-02
   1 F= -.59938769E+03 E0= -.59938769E+03  d E =-.315123E-26
  in kB      -2.00938    -1.93592    -3.65148     0.16544    -0.19284     0.06552
  largest force 49.7 meV/Å
point 3
DAV:   9    -0.599388476812E+03    0.31760E-06   -0.85392E-06  2216   0.369E-02
   1 F= -.59938848E+03 E0= -.59938848E+03  d E =-.278401E-23
  in kB      -2.22849    -2.65866    -4.03663     0.04863    -0.10756    -0.05541
  largest force 38.4 meV/Å
point 4
DAV:   8    -0.599389012106E+03   -0.75968E-06   -0.23740E-05  2824   0.378E-02
   1 F= -.59938901E+03 E0= -.59938901E+03  d E =-.513184E-23
  in kB      -2.32887    -2.60054    -4.45932     0.07782    -0.06655     0.02014
  largest force 5.2 meV/Å
point 5
DAV:  14    -0.599389092014E+03   -0.11061E-06   -0.70879E-07  1280   0.736E-03
   1 F= -.59938909E+03 E0= -.59938909E+03  d E =-.911052E-22
  in kB      -2.17404    -2.44521    -4.29825     0.08086    -0.06323     0.01717
  largest force 7.6 meV/Å
point 6
DAV:  14    -0.599389112140E+03   -0.10586E-06   -0.37672E-07  1280   0.929E-03
   1 F= -.59938911E+03 E0= -.59938911E+03  d E =-.498409E-21
  in kB      -2.19220    -2.48948    -4.24839     0.07420    -0.06520     0.00754
  largest force 7.0 meV/Å
point 7
DAV:  14    -0.599389128545E+03   -0.31367E-07   -0.42325E-07  1216   0.392E-03
   1 F= -.59938913E+03 E0= -.59938913E+03  d E =-.209206E-20
  in kB      -2.18870    -2.48722    -4.23772     0.07336    -0.06091     0.00520
  largest force 3.4 meV/Å
point 8
DAV:  14    -0.599389142063E+03    0.45766E-08   -0.23501E-07  1160   0.434E-03
   1 F= -.59938914E+03 E0= -.59938914E+03  d E =-.587453E-20
  in kB      -2.17932    -2.47723    -4.24223     0.07691    -0.05600     0.00764
  largest force 2.6 meV/Å
point 9
DAV:  14    -0.599389142299E+03   -0.91604E-08   -0.56772E-08  1160   0.159E-03
   1 F= -.59938914E+03 E0= -.59938914E+03  d E =-.131811E-19
  in kB      -2.19548    -2.49258    -4.25853     0.07723    -0.05614     0.00778
  largest force 3.7 meV/Å
```

The last point's cell, positions and forces are:

```
  volume of cell :      982.07
      direct lattice vectors                 reciprocal lattice vectors
     7.061037600 -0.001856200  0.000990200     0.141621599  0.007695159  0.019031860
    -0.423355500  7.781718900  0.003925800     0.000033147  0.128505834  0.004522729
    -2.367671900 -0.628411500 17.872620700    -0.000007854 -0.000028653  0.055949456

 POSITION                                       TOTAL-FORCE (eV/Angst)
 -----------------------------------------------------------------------------------
      3.62531      2.71809     11.94701         0.000257      0.000032     -0.000069
      4.54495      4.65107     13.83424         0.000002      0.000313     -0.000038
      3.78820     -0.29586     12.84970        -0.000119      0.000163      0.000323
      4.17784      4.08419     14.16153        -0.000116     -0.000308      0.000107
      3.27622      2.21861     12.38723        -0.000403     -0.000149     -0.000006
      3.82105      7.11856     12.38245         0.000236     -0.000280      0.000240
     -1.04660      6.24062     11.79811         0.000121      0.000158      0.000197
     -0.96192      3.61066     11.21564        -0.000180      0.000139      0.000136
      1.34493      7.04541     10.73599        -0.000040     -0.000027      0.000156
      1.65559      0.12765     14.02329        -0.000070      0.000162      0.000012
      1.59813      2.75300     14.58983        -0.000005      0.000156      0.000213
     -1.12008      7.12585     15.23389        -0.000229     -0.000287     -0.000108
     -0.53756      0.87511     10.45629        -0.000123      0.000145      0.000305
      3.72692      4.96559     10.77277        -0.000148     -0.000415     -0.000233
      1.44198      3.52196     10.10479        -0.000190     -0.000098      0.000174
      1.19537      5.50528     15.34586         0.000003     -0.000043     -0.000250
      4.00025      1.39421     14.95793         0.000032     -0.000038      0.000063
     -0.71712      2.93730     15.87072        -0.000106     -0.000039      0.000097
      1.31540      2.64788      2.65012         0.000465      0.000764     -0.000020
      2.36404      4.50727      4.55536         0.000095      0.000137      0.000122
      1.45550      7.24743      4.69494        -0.000667      0.000643      0.000529
      2.00714      4.01937      5.00119        -0.000029      0.000161      0.000109
      0.94975      2.08282      2.98198        -0.000440     -0.000559      0.000287
      1.90768      6.90191      4.20433         0.000211     -0.000141     -0.001111
      3.71628      6.61479      2.66363         0.000025      0.000092      0.000124
      3.76316      3.98694      2.09333        -0.000079      0.000021     -0.000093
      6.05679      7.47370      1.53649        -0.000002      0.000145      0.000060
     -0.20705      0.42819      5.25678        -0.000121     -0.000141      0.000006
     -0.30964      3.05516      5.84646        -0.000092     -0.000095      0.000057
      4.05940      7.27670      6.17594         0.000031     -0.000003      0.000249
      4.11870      1.22560      1.33691         0.000071      0.000023      0.000220
      1.37994      5.37727      1.70953        -0.000142      0.000111      0.000157
      6.09175      3.78774      0.84110        -0.000036      0.000105      0.000071
     -0.66914      5.79490      6.61186        -0.000318     -0.000077     -0.000166
      2.05030      1.68245      6.34033         0.000016      0.000198     -0.000194
      4.33419      3.17344      6.93062        -0.000098      0.000101      0.000133
     -0.22534      6.99251     10.47930         0.000218     -0.000063     -0.000495
      5.29937      5.03458     10.71530        -0.000290      0.000279      0.000737
     -0.09488      3.43754      9.65203         0.000013     -0.000203      0.000143
      0.47286      7.17291     15.39856        -0.000049      0.000283     -0.000431
      0.85673      2.95344     16.21710         0.000429      0.000475     -0.000320
      2.42999      1.33540     15.05616        -0.000018      0.000158     -0.000136
      4.47889      7.35430      1.28939         0.000121      0.000256      0.000013
      2.95031      5.40685      1.63439        -0.000454      0.000032     -0.000501
      4.52241      3.79015      0.47422        -0.000381      0.000215     -0.000192
      5.59263      7.44265      6.57335         0.000476     -0.000114      0.000311
      5.86698      3.22387      7.40241         0.000580      0.000243      0.000485
      0.47688      1.63338      6.34914         0.000060     -0.000257      0.000236
     -2.20447      5.07385     16.95779        -0.000355      0.000386     -0.000491
      1.63377      4.96378     12.58952         0.000078     -0.001244      0.001228
     -1.83003      1.04988     17.63820        -0.000424      0.000559     -0.000570
     -0.88474      1.50381     13.27085        -0.000005     -0.000722     -0.001099
      2.55541      5.32583      7.88800         0.000293      0.000041      0.000276
     -0.75264      5.22340      3.64378        -0.000165      0.000011     -0.000164
      3.20946      1.36172      9.16860        -0.000054      0.000572      0.000844
      4.10277      1.72767      4.26518         0.000182      0.000207      0.000214
      1.66753      0.70686     17.47700         0.001134     -0.000632     -0.002903
      1.35136      5.41002     17.08072         0.000528     -0.000033     -0.002057
     -0.45817      0.98253      8.70832         0.000200     -0.000388     -0.000474
     -0.84482      5.67537      8.34706         0.000071     -0.001129      0.003488
 -----------------------------------------------------------------------------------
    total drift:                                0.015194     -0.002517     -0.006522
```

Strain 3 reversed is ε₃ = −1%.

```
point 1
DAV:  17    -0.599365044927E+03    0.82273E-06   -0.65155E-06  1616   0.215E-02
   1 F= -.59936504E+03 E0= -.59936504E+03  d E =-.324193E-68
  in kB       0.24314     1.36855     8.02492     0.09023    -0.40783    -0.07552
  largest force 149.7 meV/Å
point 2
DAV:  10    -0.599382196770E+03    0.34813E-06   -0.10115E-05  1992   0.494E-02
   1 F= -.59938220E+03 E0= -.59938220E+03  d E =-.295657E-51
  in kB      -0.26780     0.13246     2.09668    -0.09421     0.06629     0.06082
  largest force 22.9 meV/Å
point 3
DAV:   9    -0.599382546183E+03   -0.24229E-05   -0.28540E-05  3096   0.374E-02
   1 F= -.59938255E+03 E0= -.59938255E+03  d E =-.111161E-46
  in kB      -0.33559    -0.18715     1.82832    -0.10380     0.02149     0.03685
  largest force 10.8 meV/Å
point 4
DAV:   9    -0.599382445422E+03   -0.27073E-06   -0.12458E-05  2152   0.324E-02
   1 F= -.59938245E+03 E0= -.59938245E+03  d E =-.237111E-43
  in kB      -0.21103    -0.10116     1.90305    -0.11268     0.01122     0.02021
  largest force 8.8 meV/Å
point 5
DAV:  14    -0.599382745374E+03    0.27792E-05   -0.11793E-06  1304   0.422E-02
   1 F= -.59938275E+03 E0= -.59938275E+03  d E =-.668198E-42
  in kB      -0.13568     0.06575     1.96577    -0.08385     0.03519     0.02652
  largest force 16.6 meV/Å
point 6
DAV:  14    -0.599382733922E+03    0.68452E-07   -0.27833E-07  1304   0.520E-03
   1 F= -.59938273E+03 E0= -.59938273E+03  d E =-.572239E-41
  in kB      -0.10140     0.07552     2.02716    -0.09190     0.02243     0.02999
  largest force 13.7 meV/Å
point 7
DAV:  14    -0.599382804699E+03   -0.48065E-07   -0.77453E-07  1280   0.323E-02
   1 F= -.59938280E+03 E0= -.59938280E+03  d E =-.120176E-40
  in kB      -0.09740     0.07186     2.01746    -0.09560     0.00862     0.02618
  largest force 10.4 meV/Å
point 8
DAV:  14    -0.599382771299E+03   -0.52438E-07   -0.39154E-07  1304   0.926E-03
   1 F= -.59938277E+03 E0= -.59938277E+03  d E =-.998437E-41
  in kB      -0.09487     0.08906     2.01521    -0.09546     0.01096     0.03311
  largest force 14.1 meV/Å
point 9
DAV:  14    -0.599382843330E+03   -0.47279E-07   -0.47870E-07  1296   0.529E-03
   1 F= -.59938284E+03 E0= -.59938284E+03  d E =-.334018E-40
  in kB      -0.08766     0.10686     2.01034    -0.09593     0.00793     0.03281
  largest force 4.4 meV/Å
point 10
DAV:  14    -0.599382847700E+03    0.46688E-06   -0.61036E-07  1280   0.105E-02
   1 F= -.59938285E+03 E0= -.59938285E+03  d E =-.778295E-40
  in kB      -0.07827     0.11081     2.01464    -0.09427     0.00355     0.03607
  largest force 12.7 meV/Å
point 11
DAV:  14    -0.599382846925E+03    0.43510E-08   -0.43492E-07  1232   0.237E-02
   1 F= -.59938285E+03 E0= -.59938285E+03  d E =-.608137E-40
  in kB      -0.09758     0.10353     2.00386    -0.08966     0.00875     0.03381
  largest force 2.6 meV/Å
point 12
DAV:  14    -0.599382846942E+03   -0.31199E-07   -0.86157E-08  1160   0.790E-03
   1 F= -.59938285E+03 E0= -.59938285E+03  d E =-.793126E-40
  in kB      -0.08992     0.11010     2.01093    -0.08960     0.00859     0.03365
  largest force 5.1 meV/Å
```

The last point's cell, positions and forces are:

```
  volume of cell :      962.62
      direct lattice vectors                 reciprocal lattice vectors
     7.061037600 -0.001856200  0.000970600     0.141621599  0.007695160  0.019416342
    -0.423355500  7.781718900  0.003848000     0.000033147  0.128505834  0.004614098
    -2.367671900 -0.628411500 17.518707500    -0.000007854 -0.000028653  0.057079747

 POSITION                                       TOTAL-FORCE (eV/Angst)
 -----------------------------------------------------------------------------------
      3.63365      2.74483     11.69795         0.000866     -0.000590      0.000860
      4.55632      4.63370     13.55061         0.000240      0.000385     -0.000443
      3.78279     -0.27329     12.55342        -0.000212      0.000482     -0.000602
      4.19039      4.07124     13.88707        -0.000100     -0.000304      0.000587
      3.28920      2.24349     12.14015        -0.001060      0.000777     -0.000658
      3.83035      7.13255     12.10780        -0.000082     -0.000146     -0.000186
     -1.02541      6.23584     11.62332        -0.000114     -0.000074      0.000148
     -0.93120      3.61956     11.03976         0.000050     -0.000040     -0.000047
      1.36782      7.02878     10.53342        -0.000177     -0.000116      0.000162
      1.61830      0.13205     13.68743         0.000027      0.000348     -0.000020
      1.56333      2.75057     14.25689        -0.000105      0.000211      0.000129
     -1.16367      7.14947     14.91596         0.000100      0.000132      0.000093
     -0.51222      0.86917     10.29625         0.000172      0.000057     -0.000013
      3.75213      4.95371     10.58206         0.000021      0.000082      0.000025
      1.46536      3.51186      9.91406        -0.000038     -0.000234      0.000096
      1.11975      5.50574     14.99884        -0.000093      0.000072      0.000099
      3.96421      1.39731     14.63489        -0.000124      0.000062      0.000179
     -0.74445      2.94307     15.55182        -0.000041      0.000117      0.000010
      1.32163      2.64583      2.59351        -0.000071     -0.000188      0.000704
      2.35653      4.48901      4.45342         0.002228     -0.001170     -0.000043
      1.45601      7.22379      4.65527        -0.000549     -0.000225      0.000289
      2.00421      4.00047      4.90245        -0.002264      0.000960     -0.000043
      0.95339      2.08692      2.93330         0.000017      0.000209     -0.000569
      1.92769      6.87178      4.18828         0.000599      0.000184     -0.000055
      3.73052      6.60958      2.65387        -0.000095     -0.000175      0.000011
      3.76917      3.98698      2.08143        -0.000236      0.000096     -0.000104
      6.06911      7.46328      1.51495         0.000006     -0.000040     -0.000124
     -0.20733      0.43704      5.10319         0.000147      0.000159      0.000009
     -0.32456      3.05456      5.69640        -0.000033     -0.000092      0.000042
      4.06836      7.26714      6.03414        -0.000063     -0.000348     -0.000222
      4.13877      1.21645      1.34041        -0.000047     -0.000037     -0.000353
      1.39031      5.37951      1.69167        -0.000114     -0.000033      0.000267
      6.09071      3.78271      0.82222        -0.000071      0.000146     -0.000140
     -0.63819      5.81313      6.44877         0.000301     -0.000007      0.000145
      2.04063      1.70297      6.20263        -0.000081      0.000233     -0.000022
      4.33156      3.18571      6.79400        -0.000063     -0.000227      0.000092
     -0.20528      6.98902     10.30715        -0.000113      0.000196      0.000121
      5.32212      5.03593     10.53612         0.000081      0.000486     -0.000402
     -0.07555      3.43601      9.48052        -0.000057      0.000200     -0.000240
      0.43003      7.18206     15.06319        -0.000091     -0.000853     -0.000543
      0.83100      2.95479     15.88179        -0.000266      0.000032      0.000338
      2.39517      1.33344     14.71767        -0.000115     -0.000487      0.000299
      4.49158      7.34530      1.27567         0.000705     -0.000027      0.000494
      2.95903      5.40781      1.63078         0.000123      0.000007     -0.000810
      4.52101      3.78986      0.46361         0.000744     -0.000672      0.000280
      5.59969      7.44730      6.42229         0.000381      0.000001     -0.000844
      5.86597      3.22665      7.25564        -0.001215      0.000508      0.000263
      0.46935      1.64079      6.19474        -0.000271      0.000514     -0.000239
     -2.20715      5.08819     16.62417         0.000351     -0.000534      0.000468
      1.66758      4.95063     12.35364         0.000539      0.000193      0.000335
     -1.84897      1.04512     17.28610        -0.000681     -0.000871      0.000407
     -0.91892      1.53313     13.00111        -0.000579      0.000106      0.001138
      2.56650      5.33247      7.72858         0.000271      0.000245     -0.000055
     -0.74346      5.20103      3.57566        -0.000004      0.000215     -0.000328
      3.21370      1.34422      8.98988         0.000312     -0.000107      0.000703
      4.09161      1.73568      4.17770         0.000049      0.000043      0.000042
      1.65204      0.70521     17.13479        -0.004398     -0.002621     -0.000191
      1.33864      5.41262     16.72229         0.000434     -0.001133     -0.000075
     -0.45450      0.98361      8.55270         0.002295      0.002058     -0.001157
     -0.82643      5.67577      8.17703         0.002563      0.001837     -0.000307
 -----------------------------------------------------------------------------------
    total drift:                               -0.013052      0.004854      0.002396
```

Strain 4 is ε₄ = 1.5%.

```
point 1
DAV:  16    -0.599374357982E+03    0.17293E-05   -0.15702E-05  2240   0.657E-02
   1 F= -.59937436E+03 E0= -.59937436E+03  d E =-.179240E-50
  in kB      -1.12049    -0.37798    -0.52816    -0.02940    -4.57551    -0.17543
  largest force 152.0 meV/Å
point 2
DAV:  10    -0.599386494810E+03   -0.11556E-05   -0.12985E-05  2288   0.571E-02
   1 F= -.59938649E+03 E0= -.59938649E+03  d E =-.306273E-36
  in kB      -1.20259    -0.45085    -1.29096     0.00940    -1.24384     0.26906
  largest force 48.2 meV/Å
point 3
DAV:   9    -0.599381615292E+03   -0.88410E-07   -0.17193E-05  2536   0.323E-02
   1 F= -.59938162E+03 E0= -.59938162E+03  d E =-.236315E-31
  in kB      -1.57919    -0.93894    -1.43018    -0.36915    -1.00882     0.43840
  largest force 208.3 meV/Å
point 4
DAV:   8    -0.599387899270E+03   -0.80711E-06   -0.18084E-05  2632   0.661E-02
   1 F= -.59938790E+03 E0= -.59938790E+03  d E =-.182913E-30
  in kB      -1.20936    -0.48358    -1.05164    -0.03440    -1.65572     0.16964
  largest force 56.9 meV/Å
point 5
DAV:  14    -0.599387935484E+03    0.63141E-07   -0.38545E-07  1328   0.726E-03
   1 F= -.59938794E+03 E0= -.59938794E+03  d E =-.118570E-29
  in kB      -1.28803    -0.54140    -1.08157    -0.07108    -1.67418     0.19301
  largest force 41.4 meV/Å
point 6
DAV:  14    -0.599388345203E+03   -0.51274E-07   -0.51538E-07  1328   0.437E-03
   1 F= -.59938835E+03 E0= -.59938835E+03  d E =-.123480E-28
  in kB      -1.32455    -0.57423    -1.14404    -0.11052    -1.56499     0.19586
  largest force 8.0 meV/Å
point 7
DAV:  14    -0.599388365246E+03   -0.98087E-07   -0.63841E-07  1296   0.107E-02
   1 F= -.59938837E+03 E0= -.59938837E+03  d E =-.242681E-28
  in kB      -1.32041    -0.60671    -1.15534    -0.15877    -1.51966     0.20170
  largest force 9.7 meV/Å
point 8
DAV:  14    -0.599388437970E+03   -0.49047E-07   -0.63694E-07  1280   0.514E-03
   1 F= -.59938844E+03 E0= -.59938844E+03  d E =-.295639E-28
  in kB      -1.32653    -0.57423    -1.11680    -0.14723    -1.53450     0.20894
  largest force 4.4 meV/Å
point 9
DAV:  14    -0.599388447398E+03    0.32785E-07   -0.30659E-07  1240   0.148E-02
   1 F= -.59938845E+03 E0= -.59938845E+03  d E =-.519452E-28
  in kB      -1.33038    -0.57475    -1.13422    -0.13317    -1.54153     0.19836
  largest force 4.4 meV/Å
point 10
DAV:  14    -0.599388447347E+03   -0.87457E-08   -0.36166E-08  1160   0.160E-03
   1 F= -.59938845E+03 E0= -.59938845E+03  d E =-.631458E-28
  in kB      -1.30698    -0.55076    -1.11124    -0.13357    -1.54159     0.19897
  largest force 4.8 meV/Å
```

The last point's cell, positions and forces are:

```
  volume of cell :      972.29
      direct lattice vectors                 reciprocal lattice vectors
     7.061037600 -0.001848800  0.000966500     0.141621599  0.007551418  0.019165543
    -0.423355500  7.781748100  0.062249800     0.000033146  0.128478801  0.003604365
    -2.367671900 -0.495694000 17.690951000    -0.000007854 -0.000452496  0.056512344

 POSITION                                       TOTAL-FORCE (eV/Angst)
 -----------------------------------------------------------------------------------
      3.62173      2.80695     11.83642        -0.001273      0.000056     -0.001067
      4.55502      4.73613     13.70545        -0.000206     -0.000215      0.000038
      3.78807     -0.20244     12.70736         0.000926     -0.000904      0.000175
      4.19491      4.17204     14.04564         0.000227      0.000138      0.000464
      3.27374      2.30587     12.27602         0.001528     -0.000337      0.000968
      3.83692      7.20898     12.31682        -0.000519      0.000452      0.000946
     -1.04358      6.28379     11.75623        -0.000199     -0.000284     -0.000143
     -0.96818      3.66726     11.14897         0.000088     -0.000206      0.000180
      1.34537      7.10592     10.69064         0.000231     -0.000040     -0.000287
      1.65673      0.27619     13.85749        -0.000028      0.000197     -0.000113
      1.59428      2.88823     14.44621         0.000032      0.000295     -0.000025
     -1.11973      7.25714     15.12731        -0.000195     -0.000195     -0.000102
     -0.54814      0.92462     10.37950        -0.000081     -0.000165      0.000028
      3.72840      5.03512     10.70647         0.000050     -0.002868     -0.001198
      1.44274      3.56908     10.05183        -0.000091      0.000278      0.000215
      1.20411      5.64788     15.21258         0.000179      0.000169     -0.000256
      3.99727      1.53214     14.81944        -0.000140     -0.000272      0.000197
     -0.72117      3.07640     15.72319        -0.000008      0.000188     -0.000037
      1.29662      2.67274      2.66093         0.000926      0.000769     -0.002247
      2.37389      4.55241      4.52767         0.000891     -0.001992      0.001190
      1.44200      7.28918      4.71028         0.000165      0.000025     -0.000382
      2.02744      4.06258      4.98006        -0.000487      0.001973     -0.000994
      0.94088      2.10900      3.00599        -0.000831     -0.000967      0.001529
      1.90738      6.93966      4.23497        -0.000150      0.000306     -0.000315
      3.70257      6.59068      2.71137         0.000351     -0.000176     -0.000184
      3.75517      3.97202      2.11860         0.000136      0.000083      0.000015
      6.04125      7.47578      1.59017         0.000088     -0.000110     -0.000375
     -0.20155      0.51255      5.17953        -0.000071     -0.000115     -0.000146
     -0.30245      3.13089      5.79648         0.000189     -0.000244     -0.000156
      4.07462      7.33066      6.16084         0.000376     -0.000269     -0.000647
      4.08235      1.19990      1.35098         0.000195     -0.000080     -0.000218
      1.37344      5.36148      1.73112         0.000174     -0.000012      0.000305
      6.08502      3.76940      0.87757         0.000069     -0.000055     -0.000189
     -0.63087      5.87977      6.57401        -0.000385      0.000033      0.000098
      2.05366      1.75231      6.28186         0.000646      0.000886      0.000607
      4.34152      3.25139      6.86813         0.000144      0.000341     -0.000064
     -0.22535      7.04977     10.44570        -0.000174      0.000258     -0.000297
      5.30024      5.09524     10.65663        -0.000950     -0.000154      0.000428
     -0.09322      3.49502      9.59688        -0.000611     -0.000501     -0.000627
      0.47334      7.30825     15.28349         0.000876      0.000786      0.000250
      0.85210      3.08709     16.06787         0.000421     -0.000383      0.000344
      2.42729      1.47108     14.90514         0.001620      0.000140      0.000555
      4.46523      7.34203      1.34396        -0.000395     -0.000590     -0.000287
      2.94372      5.39184      1.66826        -0.001582     -0.000102     -0.000533
      4.51768      3.77939      0.50524        -0.000142      0.000381      0.000190
      5.60650      7.51362      6.55094        -0.000773      0.000023      0.000339
      5.87128      3.29208      7.34942         0.000348      0.000136     -0.000346
      0.48089      1.70710      6.28178         0.000078     -0.000344      0.000365
     -2.21249      5.20349     16.81649        -0.000505     -0.000004     -0.001172
      1.65099      5.03401     12.51159         0.000421      0.000472      0.000140
     -1.82987      1.17850     17.48532         0.000579     -0.000384      0.000968
     -0.89784      1.62475     13.14535         0.000814     -0.000459     -0.000629
      2.56043      5.38826      7.84048         0.000844     -0.001419     -0.000996
     -0.75085      5.23877      3.65947        -0.000079     -0.000200      0.000350
      3.21031      1.41386      9.09345         0.000320      0.003627      0.000183
      4.09959      1.77499      4.22356         0.000566     -0.000171      0.000285
      1.65469      0.83658     17.31288        -0.003643     -0.001193     -0.002157
      1.35361      5.53614     16.94462         0.001048      0.000661      0.000667
     -0.45928      1.04760      8.63418        -0.002600     -0.000129      0.000355
     -0.83051      5.73751      8.30360         0.000575      0.002865      0.003817
 -----------------------------------------------------------------------------------
    total drift:                                0.005741      0.000676      0.001277
```

Strain 4 reversed is ε₄ = −1.5%.

```
point 1
DAV:  19    -0.599374462441E+03   -0.68467E-07   -0.53851E-06  1544   0.237E-02
   1 F= -.59937446E+03 E0= -.59937446E+03  d E =-.584183E-32
  in kB      -1.22743    -1.74682    -1.46739    -0.03408     4.56228     0.27849
  largest force 150.0 meV/Å
point 2
DAV:   9    -0.599388374620E+03   -0.16438E-05   -0.27452E-05  2648   0.790E-02
   1 F= -.59938837E+03 E0= -.59938837E+03  d E =-.378834E-32
  in kB      -1.14838    -1.72164    -1.04067     0.07280     1.49937    -0.11514
  largest force 9.5 meV/Å
point 3
DAV:   9    -0.599388540865E+03   -0.17748E-06   -0.77480E-06  1856   0.226E-02
   1 F= -.59938854E+03 E0= -.59938854E+03  d E =-.776190E-30
  in kB      -1.18056    -1.79302    -1.11453     0.08155     1.50137    -0.11752
  largest force 6.1 meV/Å
point 4
DAV:   8    -0.599388608708E+03   -0.16841E-05   -0.16663E-05  2336   0.482E-02
   1 F= -.59938861E+03 E0= -.59938861E+03  d E =-.126623E-29
  in kB      -0.98879    -1.58260    -0.96063     0.09759     1.43588    -0.12310
  largest force 15.2 meV/Å
point 5
DAV:  14    -0.599368485313E+03   -0.77234E-07   -0.14260E-06  1656   0.175E-02
   1 F= -.59936849E+03 E0= -.59936849E+03  d E =-.457191E-27
  in kB      -0.01294    -0.09580    -0.39150     0.30707     0.45620    -0.24272
  largest force 100.6 meV/Å
point 6
DAV:  14    -0.599388497995E+03   -0.12911E-06   -0.21018E-06  1632   0.236E-02
   1 F= -.59938850E+03 E0= -.59938850E+03  d E =-.299112E-29
  in kB      -1.22433    -1.79216    -1.25485     0.12508     1.35429    -0.13314
  largest force 29.7 meV/Å
point 7
DAV:  14    -0.599388622151E+03    0.38708E-07   -0.57924E-07  1304   0.102E-02
   1 F= -.59938862E+03 E0= -.59938862E+03  d E =-.705967E-29
  in kB      -1.10446    -1.68925    -1.10392     0.10847     1.40074    -0.13349
  largest force 5.9 meV/Å
point 8
DAV:  14    -0.599388591290E+03    0.76310E-07   -0.53929E-07  1280   0.112E-02
   1 F= -.59938859E+03 E0= -.59938859E+03  d E =-.245407E-28
  in kB      -1.03825    -1.68964    -1.07300     0.10445     1.41144    -0.14678
  largest force 3.9 meV/Å
point 9
DAV:  14    -0.599388619495E+03   -0.85929E-08   -0.31503E-07  1184   0.133E-02
   1 F= -.59938862E+03 E0= -.59938862E+03  d E =-.258806E-28
  in kB      -1.02923    -1.65476    -1.03412     0.10940     1.41422    -0.13540
  largest force 10.1 meV/Å
point 10
DAV:  14    -0.599388450386E+03   -0.22716E-06   -0.65846E-07  1304   0.851E-03
   1 F= -.59938845E+03 E0= -.59938845E+03  d E =-.147088E-28
  in kB      -0.99439    -1.52471    -0.93637     0.14339     1.40944    -0.11526
  largest force 28.5 meV/Å
point 11
DAV:  14    -0.599388637492E+03   -0.76550E-07   -0.45336E-07  1280   0.657E-03
   1 F= -.59938864E+03 E0= -.59938864E+03  d E =-.275813E-28
  in kB      -1.01036    -1.62872    -1.00996     0.11467     1.41326    -0.13525
  largest force 7.2 meV/Å
point 12
DAV:  14    -0.599388644314E+03   -0.29338E-06   -0.53048E-07  1240   0.201E-02
   1 F= -.59938864E+03 E0= -.59938864E+03  d E =-.294013E-28
  in kB      -1.01563    -1.64424    -1.00765     0.10757     1.41100    -0.12821
  largest force 9.5 meV/Å
point 13
DAV:  14    -0.599388644457E+03   -0.17419E-07   -0.54683E-07  1160   0.276E-02
   1 F= -.59938864E+03 E0= -.59938864E+03  d E =-.288179E-28
  in kB      -0.99352    -1.60897    -0.99126     0.11161     1.40955    -0.13075
  largest force 10.8 meV/Å
point 14
DAV:  14    -0.599388649998E+03    0.12439E-06   -0.76695E-07  1168   0.272E-02
   1 F= -.59938865E+03 E0= -.59938865E+03  d E =-.370941E-28
  in kB      -1.01878    -1.65971    -1.03500     0.10867     1.41328    -0.13750
  largest force 5.6 meV/Å
point 15
DAV:  14    -0.599388650210E+03   -0.29249E-08   -0.51658E-08  1148   0.182E-03
   1 F= -.59938865E+03 E0= -.59938865E+03  d E =-.386317E-28
  in kB      -1.01238    -1.65146    -1.02650     0.10877     1.41256    -0.13676
  largest force 2.3 meV/Å
```

The last point's cell, positions and forces are:

```
  volume of cell :      972.29
      direct lattice vectors                 reciprocal lattice vectors
     7.061037600 -0.001863600  0.000994300     0.141621600  0.007839767  0.019280976
    -0.423355500  7.781689700 -0.054476000     0.000033148  0.128547325  0.005532062
    -2.367671900 -0.761129000 17.700377200    -0.000007853  0.000395186  0.056511914

 POSITION                                       TOTAL-FORCE (eV/Angst)
 -----------------------------------------------------------------------------------
      3.64142      2.65413     11.81241        -0.000001      0.000169     -0.000037
      4.54960      4.55652     13.67794        -0.000050     -0.000100      0.000038
      3.78032     -0.36182     12.69223         0.000048      0.002329      0.000146
      4.17724      3.99068     14.00093        -0.000055      0.000056     -0.000022
      3.28769      2.15676     12.25130        -0.000059      0.000073      0.000028
      3.81183      7.04826     12.16873        -0.000198     -0.002013     -0.000822
     -1.02810      6.19217     11.65888        -0.000056      0.000052      0.000017
     -0.93695      3.56102     11.10276        -0.000063      0.000055     -0.000094
      1.36780      6.96448     10.57480        -0.000074      0.000076      0.000080
      1.62245     -0.01315     13.85981         0.000012     -0.000078     -0.000008
      1.57375      2.61600     14.40585         0.000034     -0.000044      0.000082
     -1.15803      7.01754     15.02566         0.000130     -0.000119     -0.000016
     -0.49712      0.82011     10.36930        -0.000170     -0.000075      0.000034
      3.74638      4.89495     10.64483        -0.000010      0.000072     -0.000079
      1.45919      3.46153      9.97295        -0.000052     -0.000055      0.000042
      1.12211      5.36640     15.13292         0.000037     -0.000011     -0.000037
      3.97295      1.26077     14.78186         0.000040     -0.000132     -0.000021
     -0.73655      2.80499     15.69971         0.000057      0.000022     -0.000007
      1.33945      2.62367      2.58911         0.000243      0.000389     -0.000187
      2.34799      4.44548      4.48477         0.000034      0.000084      0.000027
      1.47027      7.18090      4.64005         0.000284      0.000536     -0.000286
      1.98265      3.95795      4.92397         0.000036      0.000024      0.000048
      0.96112      2.06232      2.91292        -0.000353     -0.000306      0.000177
      1.92629      6.83353      4.15448        -0.000330     -0.000449      0.000121
      3.74601      6.63076      2.60663         0.000144     -0.000026      0.000023
      3.77776      4.00132      2.05515         0.000113     -0.000027     -0.000083
      6.08620      7.46453      1.46464         0.000176      0.000053      0.000067
     -0.22349      0.34903      5.17569        -0.000245     -0.000062     -0.000034
     -0.33492      2.97643      5.74307        -0.000091     -0.000062     -0.000075
      4.04329      7.21476      6.05555         0.000011      0.000219      0.000264
      4.17249      1.24076      1.33149         0.000102      0.000036     -0.000039
      1.39932      5.39559      1.66771         0.000158      0.000029     -0.000085
      6.10034      3.80172      0.78802         0.000040     -0.000036      0.000000
     -0.68357      5.72586      6.48134        -0.000428     -0.000072     -0.000250
      2.03237      1.62442      6.25222        -0.000097      0.000021     -0.000101
      4.32202      3.10331      6.85655        -0.000099     -0.000027      0.000059
     -0.20442      6.92947     10.33358         0.000243      0.000223     -0.000361
      5.31723      4.97716     10.58793         0.000636      0.000173     -0.000555
     -0.08173      3.37607      9.53807         0.000697      0.000439      0.000055
      0.43516      7.04825     15.18377        -0.000319      0.000028      0.001086
      0.83891      2.82365     16.03246        -0.000534     -0.000666      0.000303
      2.40355      1.19883     14.87810        -0.000292     -0.000178      0.000272
      4.50713      7.35799      1.22413        -0.000285     -0.000452     -0.000834
      2.96843      5.42194      1.59360        -0.000140     -0.000307      0.000297
      4.52921      3.79972      0.43383        -0.000370      0.000169      0.000061
      5.57758      7.37492      6.44434        -0.000060      0.000543      0.000580
      5.86003      3.15384      7.30749         0.000442      0.000404     -0.000043
      0.46039      1.56217      6.25121         0.000754      0.000382     -0.000068
     -2.19658      4.95877     16.76540        -0.000692     -0.000154     -0.000703
      1.64948      4.88258     12.43260        -0.000720     -0.000075      0.000049
     -1.84375      0.91845     17.44444        -0.000145     -0.000343      0.001351
     -0.90240      1.40997     13.12759         0.000260     -0.000876     -0.000319
      2.55740      5.26537      7.77702         0.000137      0.000089     -0.000432
     -0.74209      5.18498      3.55922         0.000054     -0.000044      0.000221
      3.21061      1.28859      9.06351        -0.000154     -0.000247      0.000174
      4.09130      1.68817      4.21813        -0.000067      0.000064      0.000090
      1.66720      0.57666     17.30488         0.000426     -0.000719      0.001174
      1.34117      5.28690     16.85936        -0.000267     -0.001371      0.000830
     -0.45252      0.91765      8.62280         0.000128      0.001267     -0.000684
     -0.84293      5.60982      8.21481         0.000999      0.001047     -0.001511
 -----------------------------------------------------------------------------------
    total drift:                               -0.006268     -0.002904     -0.022082
```

Strain 5 is ε₅ = 1.5%.

```
point 1
DAV:  16    -0.599380670192E+03   -0.18232E-05   -0.13413E-05  2120   0.296E-02
   1 F= -.59938067E+03 E0= -.59938067E+03  d E =-.364639E-54
  in kB      -1.27070    -1.17174    -0.88218     0.18044    -0.22152    -3.19194
  largest force 151.7 meV/Å
point 2
DAV:  10    -0.599389786993E+03   -0.16413E-05   -0.15520E-05  2272   0.244E-02
   1 F= -.59938979E+03 E0= -.59938979E+03  d E =-.491145E-43
  in kB      -0.99174    -0.95932    -1.11871     0.05548     0.21814    -0.93068
  largest force 29.3 meV/Å
point 3
DAV:   8    -0.599388211604E+03   -0.29666E-06   -0.21703E-05  2944   0.612E-02
   1 F= -.59938821E+03 E0= -.59938821E+03  d E =-.109443E-39
  in kB      -0.85732    -1.06872    -1.13182    -0.00257     0.27728    -0.81394
  largest force 48.8 meV/Å
point 4
DAV:   8    -0.599390364609E+03    0.28950E-06   -0.15868E-05  2464   0.837E-02
   1 F= -.59939036E+03 E0= -.59939036E+03  d E =-.164059E-35
  in kB      -0.93558    -0.97752    -1.10197     0.08679     0.15066    -1.05045
  largest force 20.3 meV/Å
point 5
DAV:  14    -0.599390461257E+03   -0.40316E-07   -0.43638E-07  1304   0.703E-03
   1 F= -.59939046E+03 E0= -.59939046E+03  d E =-.306497E-34
  in kB      -0.98129    -1.01568    -1.10511     0.10634     0.16489    -1.12531
  largest force 16.0 meV/Å
point 6
DAV:  14    -0.599390619397E+03   -0.35048E-07   -0.35199E-07  1280   0.454E-03
   1 F= -.59939062E+03 E0= -.59939062E+03  d E =-.328727E-33
  in kB      -0.99811    -1.06789    -1.12923     0.05425     0.18452    -1.07553
  largest force 10.4 meV/Å
point 7
DAV:  14    -0.599390638746E+03   -0.16757E-07   -0.30044E-07  1304   0.708E-03
   1 F= -.59939064E+03 E0= -.59939064E+03  d E =-.331200E-32
  in kB      -1.01177    -1.11034    -1.16679     0.02075     0.21036    -0.99141
  largest force 18.9 meV/Å
point 8
DAV:  14    -0.599390729634E+03   -0.17935E-07   -0.23652E-07  1288   0.489E-03
   1 F= -.59939073E+03 E0= -.59939073E+03  d E =-.508543E-32
  in kB      -1.00465    -1.07534    -1.14508     0.04814     0.19320    -1.00967
  largest force 6.3 meV/Å
point 9
DAV:  14    -0.599390744454E+03   -0.39319E-07   -0.26068E-07  1280   0.386E-03
   1 F= -.59939074E+03 E0= -.59939074E+03  d E =-.181122E-31
  in kB      -0.99607    -1.06397    -1.13982     0.05600     0.17379    -1.03230
  largest force 5.9 meV/Å
point 10
DAV:  14    -0.599390744613E+03   -0.60172E-08   -0.77947E-08  1160   0.192E-03
   1 F= -.59939074E+03 E0= -.59939074E+03  d E =-.310246E-31
  in kB      -0.99489    -1.06285    -1.13892     0.05622     0.17405    -1.03218
  largest force 5.9 meV/Å
```

The last point's cell, positions and forces are:

```
  volume of cell :      972.29
      direct lattice vectors                 reciprocal lattice vectors
     7.061045000 -0.001856200  0.053938200     0.141485391  0.007695159  0.018161037
    -0.423326300  7.781718900  0.000711700    -0.000001112  0.128505834  0.004567965
    -2.234954400 -0.628411500 17.677906600    -0.000431695 -0.000028653  0.056512188

 POSITION                                       TOTAL-FORCE (eV/Angst)
 -----------------------------------------------------------------------------------
      3.73778      2.73104     11.85319         0.001699      0.000609     -0.002645
      4.62114      4.65665     13.73642         0.003652      0.002681     -0.003686
      3.86668     -0.26604     12.70402         0.001665      0.001697     -0.003151
      4.25009      4.09202     14.06314        -0.002981     -0.002364      0.004468
      3.38330      2.23169     12.28935        -0.001749      0.000001      0.002376
      3.91069      7.14916     12.24377        -0.002268     -0.000658      0.000800
     -0.97849      6.23423     11.69598        -0.000279      0.000139      0.000157
     -0.89911      3.61290     11.11389        -0.000127      0.000227      0.000320
      1.41683      7.03221     10.63570        -0.000069      0.000094      0.000297
      1.77078      0.13288     13.87345        -0.000188      0.000011     -0.000111
      1.71934      2.75247     14.44162         0.000062     -0.000014     -0.000090
     -1.00806      7.13703     15.07462        -0.000190     -0.000090      0.000001
     -0.45772      0.87031     10.37026         0.000351     -0.000200      0.000268
      3.79559      4.96666     10.69363        -0.000219     -0.000166      0.000361
      1.50770      3.51717     10.01564         0.000044     -0.000159      0.000005
      1.28991      5.50766     15.18513        -0.000950     -0.000159      0.000130
      4.11588      1.39023     14.83441        -0.000287      0.000058      0.000155
     -0.59590      2.94265     15.71196         0.000106     -0.000557      0.000385
      1.36298      2.63469      2.62899         0.001024      0.001023     -0.002040
      2.39306      4.48585      4.51292        -0.002435     -0.000347     -0.000944
      1.50121      7.21311      4.72076        -0.001452     -0.000978      0.000823
      2.02546      4.00643      4.95965         0.002342     -0.000096      0.001799
      0.99128      2.07593      2.96508        -0.001211     -0.001145      0.001399
      1.96559      6.86422      4.24417         0.001778      0.000685     -0.000161
      3.72144      6.60824      2.68945         0.000293     -0.000002      0.000286
      3.75743      3.98586      2.12009         0.000091     -0.000289     -0.000317
      6.06057      7.46836      1.57125         0.000284      0.000083      0.000119
     -0.14335      0.43902      5.17339        -0.000170     -0.000105     -0.000134
     -0.24803      3.05794      5.76449         0.000155      0.000057      0.000086
      4.12723      7.27648      6.13442         0.000082     -0.000399     -0.000735
      4.12725      1.21785      1.37519         0.000865      0.000499     -0.000328
      1.38304      5.38527      1.71115         0.000228      0.000526     -0.000901
      6.08542      3.78068      0.87923         0.000015      0.000175     -0.000527
     -0.59536      5.80807      6.51585        -0.000769      0.000111     -0.000469
      2.10872      1.68969      6.28820         0.000268     -0.000445      0.000063
      4.39813      3.18159      6.89318        -0.000155      0.000101      0.000037
     -0.15277      6.98566     10.38074        -0.001007     -0.000022     -0.000527
      5.36689      5.03551     10.65937         0.000823      0.000290     -0.000880
     -0.02740      3.43684      9.55846        -0.000515      0.000383      0.000045
      0.58377      7.17969     15.24390         0.000547      0.000186      0.000063
      0.97593      2.95411     16.06492        -0.000242      0.000400     -0.000756
      2.54584      1.33461     14.91026         0.000744     -0.000200      0.000557
      4.48531      7.34678      1.31527        -0.000746     -0.000937      0.001161
      2.95285      5.40749      1.65955        -0.001065      0.000152      0.000348
      4.51826      3.78770      0.50515        -0.000793      0.000287      0.001278
      5.65593      7.45175      6.53959         0.000452      0.000458      0.000283
      5.92845      3.22618      7.37126         0.001592     -0.000115     -0.000161
      0.53697      1.63943      6.26715        -0.000723      0.000139      0.000456
     -2.07136      5.07997     16.77794        -0.001017      0.000114     -0.000311
      1.71776      4.96080     12.47912         0.000493     -0.000529     -0.001233
     -1.71177      1.04489     17.45040         0.000566      0.000465      0.001125
     -0.77732      1.51117     13.13135         0.000348     -0.001142     -0.000465
      2.62213      5.33162      7.81946        -0.000264     -0.000793     -0.000644
     -0.74146      5.21813      3.60755        -0.001015      0.000253      0.000990
      3.27095      1.35562      9.10565         0.000521     -0.000127      0.000567
      4.15225      1.72899      4.25042         0.000377      0.000119      0.000266
      1.78729      0.70384     17.32553        -0.000968     -0.000217      0.001195
      1.47986      5.41169     16.91394         0.001819     -0.000136     -0.000654
     -0.39649      0.98298      8.62492        -0.000273      0.000595     -0.000800
     -0.77291      5.67746      8.24673         0.000842     -0.000226      0.000001
 -----------------------------------------------------------------------------------
    total drift:                                0.004325      0.000133     -0.003958
```

Strain 5 reversed is ε₅ = −1.5%.

```
point 1
DAV:  14    -0.599380044032E+03   -0.21181E-05   -0.20020E-05  2608   0.760E-02
   1 F= -.59938004E+03 E0= -.59938004E+03  d E =-.260089E-43
  in kB      -1.66155    -1.71345    -1.81870    -0.22544     0.23482     3.26215
  largest force 149.3 meV/Å
point 2
DAV:  11    -0.599389826315E+03    0.50633E-07   -0.61832E-06  1776   0.165E-02
   1 F= -.59938983E+03 E0= -.59938983E+03  d E =-.451505E-36
  in kB      -1.21952    -1.09230    -0.84639    -0.08872    -0.16607     1.09379
  largest force 15.9 meV/Å
point 3
DAV:   9    -0.599390005321E+03   -0.55152E-07   -0.17345E-05  2656   0.287E-02
   1 F= -.59939001E+03 E0= -.59939001E+03  d E =-.159307E-31
  in kB      -1.55585    -1.51734    -1.30029    -0.07971    -0.14103     1.05698
  largest force 7.6 meV/Å
point 4
DAV:   9    -0.599389954526E+03   -0.82146E-07   -0.62427E-06  1864   0.213E-02
   1 F= -.59938995E+03 E0= -.59938995E+03  d E =-.151369E-29
  in kB      -1.45264    -1.47613    -1.28140    -0.06751    -0.13824     1.04081
  largest force 10.6 meV/Å
point 5
DAV:  14    -0.599390074579E+03    0.12729E-06   -0.42709E-07  1296   0.209E-02
   1 F= -.59939007E+03 E0= -.59939007E+03  d E =-.872607E-28
  in kB      -1.42127    -1.43509    -1.23690    -0.07844    -0.14666     1.03669
  largest force 3.5 meV/Å
point 6
DAV:  14    -0.599390088463E+03   -0.34437E-07   -0.43008E-07  1256   0.404E-03
   1 F= -.59939009E+03 E0= -.59939009E+03  d E =-.122458E-26
  in kB      -1.36904    -1.37237    -1.17400    -0.08006    -0.16216     1.03039
  largest force 4.4 meV/Å
point 7
DAV:  14    -0.599390111880E+03   -0.14267E-06   -0.12008E-06  1216   0.429E-02
   1 F= -.59939011E+03 E0= -.59939011E+03  d E =-.455819E-26
  in kB      -1.34666    -1.33015    -1.12626    -0.07446    -0.17044     1.03617
  largest force 5.0 meV/Å
point 8
DAV:  14    -0.599390131042E+03   -0.47003E-07   -0.45709E-07  1264   0.532E-03
   1 F= -.59939013E+03 E0= -.59939013E+03  d E =-.571112E-26
  in kB      -1.34336    -1.35360    -1.14651    -0.06928    -0.16970     1.03149
  largest force 3.1 meV/Å
point 9
DAV:  14    -0.599390128868E+03   -0.21690E-07   -0.21676E-07  1160   0.559E-03
   1 F= -.59939013E+03 E0= -.59939013E+03  d E =-.760684E-26
  in kB      -1.35677    -1.37669    -1.16762    -0.07391    -0.16692     1.03024
  largest force 4.4 meV/Å
point 10
DAV:  14    -0.599390024856E+03   -0.63359E-07   -0.54328E-07  1280   0.423E-03
   1 F= -.59939002E+03 E0= -.59939002E+03  d E =-.278527E-26
  in kB      -1.32133    -1.38028    -1.16267    -0.09068    -0.16730     1.01082
  largest force 14.1 meV/Å
point 11
DAV:  14    -0.599390140576E+03   -0.28020E-07   -0.49511E-07  1280   0.552E-03
   1 F= -.59939014E+03 E0= -.59939014E+03  d E =-.605667E-26
  in kB      -1.34631    -1.36158    -1.15217    -0.07631    -0.16977     1.02341
  largest force 3.5 meV/Å
point 12
DAV:  14    -0.599390140961E+03   -0.94806E-08   -0.76100E-08  1160   0.470E-03
   1 F= -.59939014E+03 E0= -.59939014E+03  d E =-.603683E-26
  in kB      -1.36369    -1.37940    -1.17046    -0.07647    -0.16958     1.02373
  largest force 3.8 meV/Å
```

The last point's cell, positions and forces are:

```
  volume of cell :      972.29
      direct lattice vectors                 reciprocal lattice vectors
     7.061030200 -0.001856200 -0.051977400     0.141773742  0.007695160  0.020285482
    -0.423384700  7.781718900  0.007062100     0.000067411  0.128505834  0.004568462
    -2.500389400 -0.628411500 17.713421600     0.000415987 -0.000028653  0.056512070

 POSITION                                       TOTAL-FORCE (eV/Angst)
 -----------------------------------------------------------------------------------
      3.51680      2.72190     11.79481         0.000603      0.001277     -0.001137
      4.47510      4.63083     13.64898         0.000373      0.000593     -0.000462
      3.70893     -0.32085     12.72962         0.000283     -0.000461     -0.000145
      4.11710      4.06217     13.98323        -0.000504     -0.000443      0.000324
      3.17498      2.21832     12.23603        -0.000555     -0.001327      0.001160
      3.74429      7.08838     12.27210        -0.000388      0.000149      0.000411
     -1.09971      6.24177     11.72187        -0.000193     -0.000081      0.000036
     -1.00251      3.61672     11.13890         0.000098     -0.000029     -0.000160
      1.29188      7.04201     10.63657        -0.000433      0.000041      0.000105
      1.50906      0.12838     13.84096        -0.000076     -0.000170     -0.000038
      1.44736      2.75067     14.40864        -0.000103      0.000023     -0.000120
     -1.26833      7.13562     15.07604        -0.000275     -0.000132     -0.000057
     -0.59377      0.87546     10.38031         0.000161     -0.000095      0.000065
      3.67629      4.95263     10.65763        -0.000158      0.000244      0.000055
      1.39391      3.51771     10.00544         0.000072      0.000053     -0.000215
      1.03747      5.50471     15.15876        -0.000221     -0.000042     -0.000004
      3.85385      1.40246     14.76459         0.000017     -0.000012     -0.000054
     -0.86139      2.93677     15.71031        -0.000096      0.000033      0.000036
      1.27125      2.66042      2.62024         0.000109      0.000338     -0.000006
      2.34172      4.52413      4.49953        -0.000230     -0.000847      0.000611
      1.40689      7.27509      4.60660        -0.000726      0.000683      0.000817
      1.99187      4.02717      4.94082         0.000117      0.000644     -0.000824
      0.91081      2.09347      2.95463        -0.000333     -0.000320      0.000150
      1.85996      6.92517      4.12002         0.000672     -0.000544     -0.000917
      3.73345      6.61294      2.62795         0.000025     -0.000151     -0.000100
      3.78315      3.98564      2.05423         0.000027      0.000072     -0.000139
      6.07311      7.46610      1.47882        -0.000068     -0.000020     -0.000294
     -0.28226      0.42697      5.18354        -0.000184     -0.000008     -0.000060
     -0.39235      3.05399      5.77559        -0.000167     -0.000028     -0.000036
      3.98742      7.27757      6.08349        -0.000154      0.000196     -0.000202
      4.13441      1.22052      1.30570         0.000029     -0.000090     -0.000233
      1.39607      5.36761      1.69162        -0.000157      0.000019      0.000031
      6.10374      3.78784      0.78377         0.000050      0.000101     -0.000273
     -0.72465      5.80169      6.54121        -0.000158      0.000008      0.000025
      1.97641      1.69625      6.24458         0.000172     -0.000074      0.000019
      4.26283      3.17677      6.83150        -0.000038     -0.000147     -0.000035
     -0.28169      6.99546     10.40407        -0.000326      0.001029     -0.000149
      5.24709      5.03501     10.58658        -0.000010      0.000565      0.000424
     -0.14800      3.43776      9.57411        -0.001374     -0.000050     -0.000267
      0.32629      7.17469     15.22000         0.000660      0.000107     -0.000118
      0.71534      2.95320     16.03547         0.000929     -0.000305      0.001099
      2.28459      1.33461     14.87027         0.000363      0.000160     -0.000144
      4.49270      7.35074      1.25035         0.000608     -0.000596     -0.000235
      2.96545      5.40418      1.60379         0.000747     -0.000195     -0.000938
      4.53214      3.78921      0.43218         0.000532      0.000381     -0.000183
      5.52568      7.44224      6.45637        -0.000927      0.000347     -0.000962
      5.80008      3.22515      7.28591        -0.000809      0.000970     -0.000649
      0.40387      1.63571      6.26812        -0.001132      0.000273     -0.000098
     -2.33481      5.08053     16.80430         0.000763     -0.000946      0.000224
      1.57647      4.95044     12.46662        -0.000772      0.000222     -0.000662
     -1.96086      1.04842     17.47530         0.000766     -0.000930      0.000409
     -1.02286      1.52295     13.13911         0.000359     -0.000531     -0.000320
      2.49350      5.32617      7.79886         0.000261      0.000598     -0.000332
     -0.74856      5.20501      3.61253        -0.000013      0.000083     -0.000042
      3.14751      1.35121      9.04928        -0.000662     -0.000068     -0.000862
      4.04194      1.73963      4.18788         0.000158      0.000153      0.000067
      1.53650      0.70595     17.28976        -0.000484      0.001346      0.002225
      1.21635      5.40896     16.88909         0.002152      0.000528      0.003135
     -0.51771      0.98507      8.63374         0.001631     -0.000667      0.000202
     -0.90375      5.67584      8.27441        -0.001013     -0.001928     -0.000160
 -----------------------------------------------------------------------------------
    total drift:                                0.002564      0.002421     -0.010725
```

Strain 6 is ε₆ = 1.5%.

```
point 1
DAV:  21    -0.599378573530E+03    0.60182E-06   -0.19049E-05  2216   0.382E-02
   1 F= -.59937857E+03 E0= -.59937857E+03  d E =-.245105E-41
  in kB      -2.24659    -1.90155    -2.10619    -3.60484    -0.00778     0.23274
  largest force 142.0 meV/Å
point 2
DAV:  10    -0.599388811893E+03   -0.23659E-05   -0.13124E-05  2216   0.593E-02
   1 F= -.59938881E+03 E0= -.59938881E+03  d E =-.694844E-38
  in kB      -1.28729    -0.72863    -1.01743    -1.31883     0.01169     0.11434
  largest force 17.6 meV/Å
point 3
DAV:   8    -0.599389052938E+03    0.10096E-05   -0.78620E-06  1960   0.431E-02
   1 F= -.59938905E+03 E0= -.59938905E+03  d E =-.632019E-38
  in kB      -0.92367    -0.52425    -0.74350    -1.26284    -0.11067     0.14531
  largest force 29.3 meV/Å
point 4
DAV:   8    -0.599389353043E+03   -0.23364E-05   -0.20716E-05  2328   0.290E-02
   1 F= -.59938935E+03 E0= -.59938935E+03  d E =-.384212E-37
  in kB      -1.12953    -0.67016    -0.94875    -1.27496    -0.10231     0.14689
  largest force 9.9 meV/Å
point 5
DAV:  14    -0.599389444907E+03   -0.93823E-07   -0.35585E-07  1280   0.579E-03
   1 F= -.59938944E+03 E0= -.59938944E+03  d E =-.106013E-35
  in kB      -1.09030    -0.63156    -0.95291    -1.24066    -0.08469     0.11493
  largest force 11.0 meV/Å
point 6
DAV:  14    -0.599389526164E+03   -0.14123E-07   -0.24121E-07  1280   0.723E-03
   1 F= -.59938953E+03 E0= -.59938953E+03  d E =-.372250E-35
  in kB      -1.12122    -0.66111    -0.99539    -1.21094    -0.09784     0.11652
  largest force 6.8 meV/Å
point 7
DAV:  14    -0.599389542558E+03   -0.70271E-07   -0.43610E-07  1280   0.627E-03
   1 F= -.59938954E+03 E0= -.59938954E+03  d E =-.119897E-34
  in kB      -1.07812    -0.61999    -0.98892    -1.17259    -0.12613     0.12487
  largest force 10.8 meV/Å
point 8
DAV:  14    -0.599389581001E+03    0.74702E-07   -0.33257E-07  1256   0.184E-02
   1 F= -.59938958E+03 E0= -.59938958E+03  d E =-.754155E-34
  in kB      -1.08372    -0.64484    -0.98612    -1.18929    -0.11974     0.12183
  largest force 7.4 meV/Å
point 9
DAV:  14    -0.599389553196E+03    0.27236E-06   -0.55050E-07  1280   0.117E-02
   1 F= -.59938955E+03 E0= -.59938955E+03  d E =-.422486E-33
  in kB      -1.05004    -0.65504    -0.97890    -1.21525    -0.11775     0.09492
  largest force 16.4 meV/Å
point 10
DAV:  14    -0.599389594016E+03   -0.27663E-07   -0.31358E-07  1224   0.572E-03
   1 F= -.59938959E+03 E0= -.59938959E+03  d E =-.211670E-32
  in kB      -1.06701    -0.64291    -0.97784    -1.20690    -0.11125     0.10455
  largest force 2.7 meV/Å
point 11
DAV:  14    -0.599389594188E+03   -0.39363E-08   -0.57869E-08  1156   0.141E-03
   1 F= -.59938959E+03 E0= -.59938959E+03  d E =-.852631E-32
  in kB      -1.06286    -0.63925    -0.97405    -1.20697    -0.11113     0.10448
  largest force 2.8 meV/Å
```

The last point's cell, positions and forces are:

```
  volume of cell :      972.29
      direct lattice vectors                 reciprocal lattice vectors
     7.061023700  0.051101600  0.000980400     0.141571849  0.006633371  0.019222178
    -0.364992600  7.778543700  0.003886900    -0.000930699  0.128512815  0.004567956
    -2.372385000 -0.646169000 17.695664100    -0.000007639 -0.000028596  0.056508950

 POSITION                                       TOTAL-FORCE (eV/Angst)
 -----------------------------------------------------------------------------------
      3.66139      2.75968     11.80901        -0.000050     -0.000331      0.000244
      4.57774      4.66723     13.69189        -0.000449     -0.000616      0.000384
      3.78383     -0.24924     12.70865        -0.000527     -0.000188      0.000094
      4.21355      4.10738     14.03432         0.000474      0.000490     -0.000423
      3.31370      2.26226     12.25273         0.000177      0.000355     -0.000434
      3.87395      7.15754     12.24375         0.000581      0.000275     -0.000341
     -0.97964      6.23782     11.70738         0.000008      0.000033      0.000037
     -0.90364      3.61472     11.13010        -0.000001     -0.000025     -0.000038
      1.41323      7.02497     10.61752        -0.000084     -0.000014      0.000033
      1.63953      0.13872     13.85889        -0.000019      0.000035      0.000006
      1.58743      2.75986     14.42306        -0.000021      0.000191      0.000061
     -1.08045      7.14378     15.08469         0.000040     -0.000320     -0.000411
     -0.51512      0.87341     10.37242        -0.000091     -0.000019      0.000386
      3.78369      5.01969     10.68931        -0.000234      0.000191     -0.000187
      1.48998      3.51841      9.99993        -0.000073     -0.000011      0.000080
      1.21516      5.51274     15.17507         0.000061     -0.000057     -0.000144
      3.99014      1.40464     14.79088        -0.000110     -0.000130      0.000033
     -0.71773      2.94362     15.72359        -0.000116     -0.000141     -0.000052
      1.34739      2.65613      2.61413        -0.000313     -0.000339      0.000107
      2.37633      4.51504      4.52848         0.000045     -0.000279      0.000210
      1.51473      7.25113      4.65863        -0.000561      0.000072      0.000481
      2.01905      4.02588      4.97258        -0.000014      0.000056     -0.000010
      0.98039      2.09965      2.95890         0.000196      0.000420     -0.000238
      1.96731      6.90599      4.16803         0.000514      0.000088     -0.000702
      3.77301      6.64312      2.65983         0.000026     -0.000001     -0.000032
      3.80347      4.01918      2.09341         0.000148      0.000037     -0.000119
      6.11237      7.49838      1.51885        -0.000039     -0.000154     -0.000108
     -0.21715      0.42148      5.17700        -0.000203     -0.000066      0.000127
     -0.30541      3.04393      5.76471        -0.000275      0.000018     -0.000187
      4.10926      7.32925      6.12915        -0.000016      0.000633      0.000666
      4.12203      1.25272      1.34024         0.000256      0.000102     -0.000072
      1.42529      5.41990      1.71011         0.000107      0.000033     -0.000323
      6.12533      3.82085      0.82842        -0.000024     -0.000001     -0.000216
     -0.61433      5.79314      6.52874        -0.000617     -0.000151     -0.000177
      2.05379      1.66633      6.25345        -0.000101      0.000072     -0.000161
      4.35026      3.21840      6.86816        -0.000113     -0.000140      0.000014
     -0.16057      6.98305     10.38653         0.000303     -0.000554     -0.000684
      5.35476      5.08741     10.62685         0.000510      0.000103     -0.001046
     -0.05102      3.43210      9.56275        -0.000611     -0.001442     -0.000293
      0.51354      7.18659     15.23462         0.000077      0.000494      0.000898
      0.85845      2.96496     16.05483         0.000288      0.001328      0.000461
      2.42078      1.34456     14.88893         0.000358     -0.000176      0.000555
      4.53367      7.37652      1.28381         0.000275      0.000383      0.000841
      2.99448      5.43936      1.63540         0.000506      0.000597      0.000910
      4.55426      3.81803      0.47112         0.000579      0.000455      0.000101
      5.64816      7.49310      6.50057        -0.000430     -0.000540     -0.001514
      5.88626      3.27126      7.32864        -0.000263     -0.000396      0.000234
      0.48135      1.62425      6.26187        -0.000505     -0.000845     -0.001621
     -2.17872      5.07663     16.79779         0.000055      0.000584      0.000742
      1.68930      4.96273     12.47348         0.001165     -0.000491      0.000549
     -1.82280      1.01990     17.46034        -0.000487      0.000273     -0.000531
     -0.89229      1.51688     13.13475        -0.000477     -0.000212     -0.000610
      2.59514      5.36574      7.81833        -0.000056      0.000647      0.000212
     -0.70482      5.19985      3.61227        -0.000630      0.000412      0.000765
      3.23049      1.35402      9.06786         0.000536      0.000053     -0.000524
      4.10788      1.76913      4.21795         0.000549     -0.000072     -0.000229
      1.66760      0.72151     17.30727        -0.000435     -0.001065     -0.000927
      1.38228      5.41737     16.90573         0.000565     -0.001464     -0.001025
     -0.43999      0.98216      8.62674         0.000448      0.001357      0.002447
     -0.79818      5.66608      8.26002        -0.000906      0.000451      0.001701
 -----------------------------------------------------------------------------------
    total drift:                               -0.001971     -0.002312     -0.014915
```

Strain 6 reversed is ε₆ = −1.5%.

```
point 1
DAV:  20    -0.599378922306E+03    0.19868E-05   -0.12127E-05  2144   0.157E-02
   1 F= -.59937892E+03 E0= -.59937892E+03  d E =-.188355E-42
  in kB      -1.78135    -2.00160    -1.74595     3.56318    -0.00115    -0.17654
  largest force 144.1 meV/Å
point 2
DAV:  10    -0.599389908646E+03   -0.16028E-05   -0.18087E-05  2416   0.473E-02
   1 F= -.59938991E+03 E0= -.59938991E+03  d E =-.262904E-34
  in kB      -1.35361    -1.74751    -1.33706     1.17623     0.12630    -0.04283
  largest force 17.3 meV/Å
point 3
DAV:   9    -0.599389767165E+03   -0.14061E-05   -0.17532E-05  2400   0.328E-02
   1 F= -.59938977E+03 E0= -.59938977E+03  d E =-.143385E-30
  in kB      -1.33381    -1.71519    -1.27019     1.25470     0.15159    -0.07831
  largest force 10.2 meV/Å
point 4
DAV:   7    -0.599389786052E+03   -0.11989E-05   -0.19371E-05  2632   0.102E-01
   1 F= -.59938979E+03 E0= -.59938979E+03  d E =-.170433E-29
  in kB      -1.19157    -1.61577    -1.10364     1.16972     0.13864    -0.07898
  largest force 24.1 meV/Å
point 5
DAV:  14    -0.599387849516E+03    0.14759E-06   -0.87763E-07  1424   0.175E-02
   1 F= -.59938785E+03 E0= -.59938785E+03  d E =-.828534E-29
  in kB      -1.42615    -2.01786    -1.37758     0.86828     0.17786    -0.01355
  largest force 51.6 meV/Å
point 6
DAV:  14    -0.599389900262E+03    0.21624E-07   -0.71655E-07  1408   0.134E-02
   1 F= -.59938990E+03 E0= -.59938990E+03  d E =-.184650E-28
  in kB      -1.30961    -1.78248    -1.29298     1.09086     0.14193    -0.05014
  largest force 14.9 meV/Å
point 7
DAV:  14    -0.599390001344E+03    0.11372E-07   -0.29068E-07  1280   0.756E-03
   1 F= -.59939000E+03 E0= -.59939000E+03  d E =-.205517E-28
  in kB      -1.32809    -1.78909    -1.30596     1.09797     0.16109    -0.04679
  largest force 12.3 meV/Å
point 8
DAV:  14    -0.599389207328E+03    0.40825E-07   -0.12737E-06  1424   0.183E-02
   1 F= -.59938921E+03 E0= -.59938921E+03  d E =-.868209E-29
  in kB      -1.22672    -1.60546    -1.17481     1.11771     0.21095    -0.00901
  largest force 38.8 meV/Å
point 9
DAV:  14    -0.599390062576E+03   -0.24171E-07   -0.81723E-07  1376   0.152E-02
   1 F= -.59939006E+03 E0= -.59939006E+03  d E =-.208063E-28
  in kB      -1.29583    -1.72883    -1.24087     1.11961     0.16424    -0.03980
  largest force 4.0 meV/Å
point 10
DAV:  14    -0.599390035744E+03   -0.44769E-07   -0.48790E-07  1280   0.575E-03
   1 F= -.59939004E+03 E0= -.59939004E+03  d E =-.198248E-28
  in kB      -1.29463    -1.68388    -1.21715     1.13183     0.18054    -0.02513
  largest force 9.6 meV/Å
point 11
DAV:  14    -0.599390077713E+03    0.32031E-06   -0.29826E-07  1280   0.112E-02
   1 F= -.59939008E+03 E0= -.59939008E+03  d E =-.214709E-28
  in kB      -1.33791    -1.75290    -1.27285     1.11424     0.16564    -0.03354
  largest force 7.8 meV/Å
point 12
DAV:  14    -0.599390052774E+03    0.24629E-06   -0.13821E-06  1280   0.229E-02
   1 F= -.59939005E+03 E0= -.59939005E+03  d E =-.251775E-28
  in kB      -1.28246    -1.71001    -1.20740     1.09218     0.16593    -0.03012
  largest force 21.8 meV/Å
point 13
DAV:  14    -0.599390085629E+03   -0.78478E-07   -0.28919E-07  1224   0.676E-03
   1 F= -.59939009E+03 E0= -.59939009E+03  d E =-.198766E-28
  in kB      -1.32929    -1.74513    -1.25924     1.10248     0.16387    -0.02914
  largest force 7.5 meV/Å
point 14
DAV:  14    -0.599390049150E+03    0.16111E-06   -0.85480E-07  1240   0.176E-02
   1 F= -.59939005E+03 E0= -.59939005E+03  d E =-.333746E-28
  in kB      -1.33392    -1.74226    -1.25413     1.10703     0.16847    -0.02516
  largest force 11.5 meV/Å
point 15
DAV:  14    -0.599390077389E+03   -0.30668E-07   -0.32982E-07  1216   0.348E-03
   1 F= -.59939008E+03 E0= -.59939008E+03  d E =-.230422E-28
  in kB      -1.32031    -1.73591    -1.24874     1.11143     0.16606    -0.02851
  largest force 2.9 meV/Å
point 16
DAV:  14    -0.599390077447E+03   -0.57480E-08   -0.34714E-08  1148   0.124E-03
   1 F= -.59939008E+03 E0= -.59939008E+03  d E =-.230433E-28
  in kB      -1.30559    -1.72076    -1.23380     1.11111     0.16609    -0.02866
  largest force 4.2 meV/Å
```

The last point's cell, positions and forces are:

```
  volume of cell :      972.29
      direct lattice vectors                 reciprocal lattice vectors
     7.061051500 -0.054814000  0.000980400     0.141687283  0.008757814  0.019222178
    -0.481718400  7.784894100  0.003886900     0.000996997  0.128513311  0.004567957
    -2.362958800 -0.610654000 17.695664100    -0.000008069 -0.000028714  0.056508950

 POSITION                                       TOTAL-FORCE (eV/Angst)
 -----------------------------------------------------------------------------------
      3.59928      2.70035     11.84051        -0.000819      0.000543      0.000297
      4.52400      4.62225     13.68562         0.000611      0.000227      0.000306
      3.78698     -0.31944     12.69937         0.000355     -0.000391     -0.000447
      4.15716      4.05243     14.00836        -0.000604     -0.000295     -0.000493
      3.24847      2.19878     12.27724         0.000876     -0.000270     -0.000395
      3.77680      7.09222     12.25223        -0.000498      0.000808     -0.000233
     -1.09932      6.24254     11.70807         0.000084      0.000066      0.000078
     -0.99551      3.61794     11.12217        -0.000254      0.000070      0.000000
      1.29354      7.05688     10.65527         0.000109     -0.000202      0.000085
      1.64284      0.12139     13.85789         0.000055      0.000142     -0.000152
      1.58168      2.74226     14.42761         0.000015      0.000050      0.000063
     -1.19619      7.12863     15.06585        -0.000004      0.000153     -0.000024
     -0.53986      0.87556     10.37385        -0.000111      0.000002      0.000270
      3.69080      4.90138     10.65959        -0.000472     -0.000313     -0.000316
      1.41412      3.51864     10.01991        -0.000048     -0.000068      0.000195
      1.11287      5.49887     15.16946         0.000038      0.000160     -0.000084
      3.98228      1.38793     14.81110        -0.000005      0.000245      0.000069
     -0.74042      2.93287     15.69742        -0.000105      0.000177     -0.000062
      1.28570      2.63682      2.63771        -0.000052      0.000170     -0.000011
      2.34921      4.48068      4.47772         0.000640     -0.000113     -0.000325
      1.39886      7.21490      4.70236        -0.000021     -0.000015     -0.000056
      1.99352      3.99548      4.92776        -0.000576      0.000070      0.000375
      0.91915      2.06949      2.96510         0.000049     -0.000087     -0.000003
      1.87269      6.86067      4.23935         0.000085      0.000052      0.000058
      3.66446      6.57481      2.65781         0.000006      0.000110      0.000006
      3.72326      3.95066      2.08229         0.000022      0.000074     -0.000064
      6.00484      7.44021      1.53825        -0.000000      0.000184     -0.000133
     -0.19310      0.44638      5.17698        -0.000056      0.000042     -0.000016
     -0.32821      3.06919      5.77233        -0.000140      0.000000     -0.000020
      4.02677      7.20757      6.06987        -0.000050     -0.000056      0.000142
      4.11978      1.18280      1.34252         0.000125      0.000228     -0.000062
      1.33811      5.32876      1.68559         0.000101      0.000102     -0.000122
      6.05519      3.74794      0.84100        -0.000013      0.000147     -0.000116
     -0.68149      5.81852      6.52864        -0.000247     -0.000112     -0.000061
      2.03862      1.72426      6.28600        -0.000047      0.000073     -0.000136
      4.31719      3.14401      6.85153        -0.000107     -0.000134      0.000133
     -0.27483      7.00307     10.39586        -0.000041      0.001053     -0.000850
      5.26214      4.98620     10.61673         0.000425      0.000632      0.000003
     -0.12214      3.44466      9.56934         0.000697      0.001479      0.000396
      0.39631      7.16739     15.23101         0.000457     -0.001043      0.000285
      0.83202      2.94139     16.04440        -0.000349     -0.001541     -0.000122
      2.41238      1.32348     14.89495        -0.000158     -0.000710      0.000393
      4.42914      7.31905      1.28416         0.000375     -0.000703      0.000160
      2.90798      5.36925      1.62585        -0.000257     -0.000581      0.000368
      4.48803      3.75823      0.47075        -0.000376     -0.001403      0.000151
      5.54906      7.39864      6.49082        -0.000045      0.001085     -0.000253
      5.84808      3.18117      7.32553         0.000718      0.001369      0.000581
      0.46647      1.65359      6.27239         0.000052      0.000925     -0.000474
     -2.23745      5.08071     16.77808        -0.000359     -0.001047      0.000856
      1.60600      4.95398     12.46930         0.000744      0.000538      0.000189
     -1.85036      1.07551     17.47461        -0.000692     -0.000817      0.000205
     -0.90473      1.51740     13.13670         0.000044     -0.000475     -0.000342
      2.52708      5.29319      7.79157        -0.000188     -0.000227      0.000326
     -0.79415      5.22621      3.60800        -0.000162      0.000206      0.000262
      3.19168      1.35808      9.09232         0.000396      0.000884      0.000121
      4.08702      1.69370      4.22224         0.000091     -0.000461      0.000345
      1.65103      0.68883     17.30998        -0.000317      0.001113     -0.000055
      1.30823      5.40071     16.89832        -0.000854      0.002898     -0.002895
     -0.47261      0.98869      8.62761         0.000278     -0.003035      0.001958
     -0.87052      5.68758      8.25964         0.000581     -0.001978     -0.000357
 -----------------------------------------------------------------------------------
    total drift:                                0.001551      0.001681      0.008443
```

### From the stresses to their changes

With a finite basis, VASP's normal stresses carry an offset, which its energies don't, and which falls as one over the volume. It can be read from any strain that changes the volume, provided that both its cells settled and stayed in the same state. Between the two signs, Simpson's rule gives the work per volume as (σ₊ + 4σ₀ + σ₋)·ε/3, and the excess of that over the rise in energy per volume, divided by the change in relative volume, is the offset.

| strain | work (MPa) | rise in energy (MPa) | change in relative volume | offset (GPa) |
| --- | --- | --- | --- | --- |
| 1 | 2.32 | -1.25 | 0.020 | 0.178 |
| 2 | 2.23 | -1.11 | 0.020 | 0.167 |
| 3 | 2.22 | -1.04 | 0.020 | 0.163 |

Their median, 0.167 GPa, times the unstrained volume over the cell's own, is taken off every normal stress from here on. The values span 0.015 GPa. That leaves the unstrained cell with a stress of -0.048 -0.050 -0.057 -0.001 -0.004 0.002 GPa.

Strain 1. Less the offset, the relaxed stress is 0.209 0.003 0.049 0.011 -0.012 -0.008 GPa, and the opposite strain's -0.326 -0.101 -0.158 -0.011 0.010 0.010. Half their difference is 0.267 0.052 0.103 0.011 -0.011 -0.009 GPa. From the first points, with the atoms clamped, it is 1.007 0.333 0.326 -0.014 0.007 0.011 GPa. The atoms relaxed away from where the strain put them. Taking half the difference between the two signs, the root mean square and the largest shift of each element are, in mÅ: H 23.3 and 49.6; Zn 16.9 and 33.0; Rb 17.8 and 28.7; Cs 16.9 and 22.1; Au 8.4 and 10.2.

Strain 2. Less the offset, the relaxed stress is 0.005 0.290 0.073 -0.033 -0.009 -0.032 GPa, and the opposite strain's -0.103 -0.422 -0.181 0.035 0.008 0.039. Half their difference is 0.054 0.356 0.127 -0.034 -0.008 -0.035 GPa. From the first points, with the atoms clamped, it is 0.177 0.728 0.275 -0.056 0.002 -0.007 GPa. The atoms relaxed away from where the strain put them. Taking half the difference between the two signs, the root mean square and the largest shift of each element are, in mÅ: H 17.9 and 40.9; Zn 13.9 and 21.4; Rb 9.4 and 11.1; Cs 11.8 and 16.1; Au 16.4 and 17.8.

Strain 3. Less the offset, the relaxed stress is 0.054 0.084 0.260 0.006 -0.001 -0.008 GPa, and the opposite strain's -0.160 -0.180 -0.370 -0.001 -0.003 0.009. Half their difference is 0.107 0.132 0.315 0.003 0.001 -0.008 GPa. From the first points, with the atoms clamped, it is 0.172 0.278 0.915 -0.041 -0.010 0.010 GPa. The atoms relaxed away from where the strain put them. Taking half the difference between the two signs, the root mean square and the largest shift of each element are, in mÅ: H 21.0 and 43.6; Zn 16.7 and 26.8; Rb 16.2 and 22.8; Cs 9.0 and 12.3; Au 9.7 and 12.1.

Strain 4. Less the offset, the relaxed stress is -0.037 -0.112 -0.056 0.154 -0.020 0.013 GPa, and the opposite strain's -0.066 -0.002 -0.065 -0.141 0.014 -0.011. Half their difference is 0.015 -0.055 0.004 0.148 -0.017 0.012 GPa. From the first points, with the atoms clamped, it is -0.005 -0.068 -0.047 0.457 0.023 0.000 GPa. The atoms relaxed away from where the strain put them. Taking half the difference between the two signs, the root mean square and the largest shift of each element are, in mÅ: H 31.3 and 54.4; Zn 22.9 and 30.1; Rb 14.6 and 18.0; Cs 11.5 and 16.2; Au 6.1 and 6.9.

Strain 5. Less the offset, the relaxed stress is -0.068 -0.061 -0.053 -0.017 0.103 -0.006 GPa, and the opposite strain's -0.031 -0.029 -0.050 0.017 -0.102 0.008. Half their difference is -0.018 -0.016 -0.002 -0.017 0.103 -0.007 GPa. From the first points, with the atoms clamped, it is -0.020 -0.027 -0.047 0.023 0.323 -0.020 GPa. The atoms relaxed away from where the strain put them. Taking half the difference between the two signs, the root mean square and the largest shift of each element are, in mÅ: H 29.2 and 60.5; Zn 16.3 and 20.1; Rb 18.1 and 25.1; Cs 18.5 and 24.6; Au 6.5 and 8.4.

Strain 6. Less the offset, the relaxed stress is -0.061 -0.103 -0.070 0.011 -0.010 0.121 GPa, and the opposite strain's -0.037 0.005 -0.044 -0.017 0.003 -0.111. Half their difference is -0.012 -0.054 -0.013 0.014 -0.007 0.116 GPa. From the first points, with the atoms clamped, it is 0.023 -0.005 0.018 0.000 -0.020 0.358 GPa. The atoms relaxed away from where the strain put them. Taking half the difference between the two signs, the root mean square and the largest shift of each element are, in mÅ: H 22.5 and 47.5; Zn 11.3 and 19.6; Rb 14.4 and 19.6; Cs 19.8 and 30.3; Au 7.0 and 8.9.

### Checks

The energies give a second estimate of each strain's stiffness, ε·Cε/|ε|², which owes nothing to the stresses. It can be much noisier, since the number of plane waves changes in steps with the cell, and so is only a check against gross errors. The sag is the work done on a cell, by the trapezoid rule, less its rise in energy, as a mean over the two signs. It is near zero if the response is linear, and large if the atoms or electrons fell into another state.

| strain | stiffness from the stresses (GPa) | from the energies (GPa) | mean sag (meV/atom) | largest shift of an atom (mÅ) | largest stress that the fit misses (GPa) |
| --- | --- | --- | --- | --- | --- |
| 1 | 26.7 | 27.9 | -0.006 | 55.0 | 0.002 |
| 2 | 35.6 | 36.2 | -0.003 | 44.6 | 0.002 |
| 3 | 31.5 | 30.5 | 0.005 | 50.2 | 0.002 |
| 4 | 9.8 | 9.8 | 0.000 | 57.5 | 0.001 |
| 5 | 6.9 | 7.1 | -0.002 | 73.6 | 0.001 |
| 6 | 7.7 | 7.9 | -0.002 | 53.1 | 0.001 |

To test the k-mesh, strain 1's relaxed cells were calculated again on a 4×4×2 mesh, without relaxing further. Less the offset, the stress came out, in GPa, as:

```
strain 1          0.2163 0.0102 0.1623 0.0909 0.0046 0.0062
strain 1 reversed -0.3202 -0.0940 -0.0441 0.0704 0.0253 0.0224
```

Divided by the strain's smallest component, 1%, the change in half their difference moves a constant by at most 0.10 GPa.

To test the strain's size, strain 6 was repeated at half of it.

For ε₆ = 0.75%, the points were:

```
point 1
DAV:  16    -0.599391049875E+03   -0.16228E-05   -0.10903E-05  1816   0.541E-02
   1 F= -.59939105E+03 E0= -.59939105E+03  d E =-.426483E-52
  in kB      -1.42725    -1.25275    -1.31456    -1.81113     0.00554     0.13441
  largest force 72.0 meV/Å
point 2
DAV:   8    -0.599393610463E+03   -0.12521E-05   -0.22823E-05  2584   0.646E-02
   1 F= -.59939361E+03 E0= -.59939361E+03  d E =-.413860E-44
  in kB      -1.13615    -0.82327    -0.96367    -0.65493     0.00981     0.08025
  largest force 9.1 meV/Å
point 3
DAV:   7    -0.599393662929E+03   -0.23525E-05   -0.13158E-05  2312   0.704E-02
   1 F= -.59939366E+03 E0= -.59939366E+03  d E =-.570606E-39
  in kB      -1.01617    -0.75789    -0.86046    -0.56689    -0.06998     0.06107
  largest force 12.3 meV/Å
point 4
DAV:   5    -0.599393746183E+03    0.26341E-05   -0.26473E-05  3328   0.824E-02
   1 F= -.59939375E+03 E0= -.59939375E+03  d E =-.403432E-37
  in kB      -0.98317    -0.73572    -0.85239    -0.59838    -0.05188     0.08535
  largest force 10.6 meV/Å
point 5
DAV:  14    -0.599393730212E+03    0.71457E-07   -0.79408E-07  1304   0.102E-02
   1 F= -.59939373E+03 E0= -.59939373E+03  d E =-.581963E-36
  in kB      -1.18476    -0.97389    -1.08783    -0.67302    -0.04111     0.10539
  largest force 12.1 meV/Å
point 6
DAV:  14    -0.599393766514E+03    0.13890E-07   -0.51180E-07  1280   0.234E-02
   1 F= -.59939377E+03 E0= -.59939377E+03  d E =-.972944E-35
  in kB      -1.14806    -0.89922    -1.02489    -0.62497    -0.04675     0.08185
  largest force 19.3 meV/Å
point 7
DAV:  14    -0.599393769006E+03   -0.19754E-07   -0.43493E-07  1304   0.555E-03
   1 F= -.59939377E+03 E0= -.59939377E+03  d E =-.199389E-33
  in kB      -1.13679    -0.92417    -1.03751    -0.59391    -0.06197     0.05620
  largest force 7.9 meV/Å
point 8
DAV:  14    -0.599393808009E+03    0.27819E-06   -0.78811E-07  1296   0.298E-02
   1 F= -.59939381E+03 E0= -.59939381E+03  d E =-.340382E-33
  in kB      -1.13844    -0.91916    -1.05718    -0.61171    -0.05448     0.07634
  largest force 7.0 meV/Å
point 9
DAV:  14    -0.599393770831E+03   -0.46137E-07   -0.51799E-07  1288   0.485E-03
   1 F= -.59939377E+03 E0= -.59939377E+03  d E =-.131120E-32
  in kB      -1.14617    -0.92869    -1.09257    -0.62438    -0.04973     0.08329
  largest force 20.2 meV/Å
point 10
DAV:  14    -0.599393810557E+03   -0.38795E-07   -0.40588E-07  1200   0.553E-03
   1 F= -.59939381E+03 E0= -.59939381E+03  d E =-.961761E-32
  in kB      -1.13872    -0.91253    -1.06692    -0.61306    -0.05447     0.07612
  largest force 3.4 meV/Å
point 11
DAV:  14    -0.599393810716E+03   -0.62646E-08   -0.62607E-08  1160   0.184E-03
   1 F= -.59939381E+03 E0= -.59939381E+03  d E =-.336875E-31
  in kB      -1.13243    -0.90636    -1.06120    -0.61335    -0.05428     0.07601
  largest force 4.4 meV/Å
```

For ε₆ = −0.75%, the points were:

```
point 1
DAV:  17    -0.599390884531E+03    0.26156E-05   -0.60346E-06  1672   0.263E-02
   1 F= -.59939088E+03 E0= -.59939088E+03  d E =-.369873E-48
  in kB      -1.34390    -1.43696    -1.23928     1.77151     0.00144    -0.06757
  largest force 72.0 meV/Å
point 2
DAV:   9    -0.599393598727E+03    0.11996E-05   -0.10318E-05  1976   0.324E-02
   1 F= -.59939360E+03 E0= -.59939360E+03  d E =-.295306E-42
  in kB      -1.40708    -1.58255    -1.30768     0.57534     0.07200    -0.00594
  largest force 8.0 meV/Å
point 3
DAV:   7    -0.599393617331E+03   -0.17966E-05   -0.21212E-05  2856   0.129E-01
   1 F= -.59939362E+03 E0= -.59939362E+03  d E =-.200502E-39
  in kB      -1.01704    -1.21113    -0.97890     0.57744     0.09207    -0.00517
  largest force 13.7 meV/Å
point 4
DAV:   7    -0.599393562175E+03    0.28444E-05   -0.20438E-05  2752   0.117E-01
   1 F= -.59939356E+03 E0= -.59939356E+03  d E =-.872559E-37
  in kB      -1.25440    -1.47463    -1.18539     0.53992     0.07962    -0.00667
  largest force 14.1 meV/Å
point 5
DAV:  38    -0.599359616310E+03    0.10080E-05   -0.34808E-06  1280   0.184E-02
   1 F= -.59935962E+03 E0= -.59935962E+03  d E =-.735928E-27
  in kB     -11.02816   -11.78543   -10.78212    -0.36011     0.25673     0.36314
  largest force 478.0 meV/Å
point 6
DAV:  15    -0.599393238995E+03    0.99716E-06   -0.50285E-06  1608   0.625E-02
   1 F= -.59939324E+03 E0= -.59939324E+03  d E =-.112432E-28
  in kB      -1.10783    -1.31849    -1.02656     0.52146     0.07766     0.01909
  largest force 25.8 meV/Å
point 7
DAV:  14    -0.599393536527E+03    0.13312E-05   -0.55767E-07  1304   0.220E-02
   1 F= -.59939354E+03 E0= -.59939354E+03  d E =-.133447E-28
  in kB      -1.33577    -1.56801    -1.28247     0.53633     0.08287    -0.00337
  largest force 9.7 meV/Å
point 8
DAV:  14    -0.599393498423E+03   -0.86104E-07   -0.43627E-07  1280   0.188E-02
   1 F= -.59939350E+03 E0= -.59939350E+03  d E =-.197161E-28
  in kB      -1.24170    -1.46823    -1.18765     0.53173     0.08594    -0.00161
  largest force 20.7 meV/Å
point 9
DAV:  14    -0.599393571043E+03    0.37037E-06   -0.31650E-07  1280   0.967E-03
   1 F= -.59939357E+03 E0= -.59939357E+03  d E =-.205249E-28
  in kB      -1.30531    -1.53436    -1.25475     0.53005     0.08609     0.00006
  largest force 15.3 meV/Å
point 10
DAV:  14    -0.599393627517E+03   -0.95759E-07   -0.17894E-06  1304   0.502E-02
   1 F= -.59939363E+03 E0= -.59939363E+03  d E =-.236242E-28
  in kB      -1.35625    -1.57675    -1.30512     0.52283     0.09324     0.00785
  largest force 13.7 meV/Å
point 11
DAV:  14    -0.599393631843E+03   -0.69987E-07   -0.62434E-07  1280   0.936E-03
   1 F= -.59939363E+03 E0= -.59939363E+03  d E =-.178379E-28
  in kB      -1.26218    -1.47693    -1.20196     0.53674     0.08231    -0.00090
  largest force 10.5 meV/Å
point 12
DAV:  14    -0.599393649223E+03   -0.23603E-06   -0.11754E-06  1272   0.413E-02
   1 F= -.59939365E+03 E0= -.59939365E+03  d E =-.215281E-28
  in kB      -1.27571    -1.50168    -1.22711     0.53929     0.07762    -0.00581
  largest force 10.0 meV/Å
point 13
DAV:  14    -0.599393600922E+03    0.63903E-06   -0.55139E-07  1280   0.239E-02
   1 F= -.59939360E+03 E0= -.59939360E+03  d E =-.144761E-28
  in kB      -1.33844    -1.56174    -1.28240     0.55495     0.07500    -0.00760
  largest force 18.3 meV/Å
point 14
DAV:  14    -0.599393670294E+03   -0.50393E-07   -0.44409E-07  1272   0.713E-03
   1 F= -.59939367E+03 E0= -.59939367E+03  d E =-.147919E-28
  in kB      -1.25899    -1.46875    -1.20402     0.54664     0.08064    -0.00193
  largest force 3.7 meV/Å
point 15
DAV:  14    -0.599393670524E+03   -0.16633E-07   -0.10323E-07  1148   0.275E-03
   1 F= -.59939367E+03 E0= -.59939367E+03  d E =-.148305E-28
  in kB      -1.23176    -1.44089    -1.17581     0.54664     0.08080    -0.00147
  largest force 3.7 meV/Å
```

Less the offset, the relaxed stress is -0.054 -0.077 -0.061 0.005 -0.008 0.061 GPa, and the opposite strain's -0.044 -0.023 -0.050 -0.008 0.000 -0.055. Half their difference is -0.005 -0.027 -0.006 0.007 -0.004 0.058 GPa. Doubled, that is -0.010 -0.053 -0.011 0.014 -0.008 0.116 GPa, against the whole strain's -0.012 -0.054 -0.013 0.014 -0.007 0.116. The difference has a part of 0.0015 GPa that is common to the three normal stresses, and at most 0.0011 GPa besides. The first is read as noise in the pressure, which any strain would have, and over a normal strain of 1% it is 0.15 GPa in a constant. The second holds noise as well as any curvature, and over the whole strain's smallest component, 1.5%, it is 0.07 GPa.

### The tensor

A least-squares fit of a tensor with the crystal's symmetry to all these stresses has 15 to spare. It leaves at most 0.24 GPa unexplained in a constant, and a standard deviation of 0.15 GPa. With the atoms relaxed it is, in GPa:

```
    26.7      5.3     10.5      1.0     -1.2     -0.8
     5.3     35.6     12.9     -3.6     -1.0     -3.6
    10.5     12.9     31.5      0.3      0.0     -0.9
     1.0     -3.6      0.3      9.8     -1.1      0.9
    -1.2     -1.0      0.0     -1.1      6.9     -0.4
    -0.8     -3.6     -0.9      0.9     -0.4      7.7
```

With the atoms clamped it is:

```
   100.7     25.5     24.9     -0.7     -0.7      1.4
    25.5     72.8     27.7     -4.9     -1.2     -0.5
    24.9     27.7     91.5     -3.4     -2.5      1.1
    -0.7     -4.9     -3.4     30.5      1.5      0.0
    -0.7     -1.2     -2.5      1.5     21.5     -1.4
     1.4     -0.5      1.1      0.0     -1.4     23.9
```

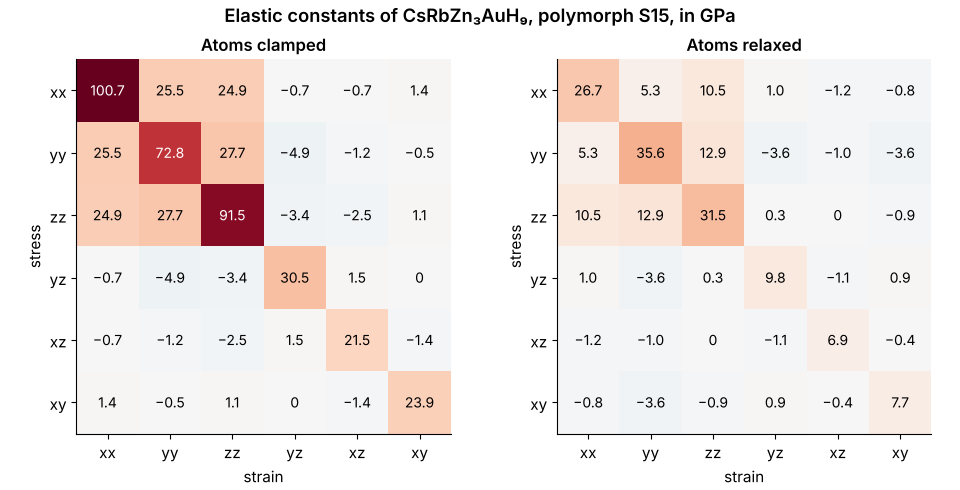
The elastic constants of polymorph S15 in GPa, with the atoms carried along by the strain (left) and after they relax (right). The atoms' own relaxation lowers the six diagonal constants by 51 to 73%.

The error bar of a constant is taken as the root of the summed squares of the fit's scatter, the change with the mesh and the change with the size of the strain, which is √(0.15² + 0.10² + 0.07²) = 0.19 GPa. A constant with an index of 1, 2 or 3 also has the noise in the pressure, which makes √(0.19² + 0.15²) = 0.24 GPa. It covers those alone, as far as the runs here test them. It leaves out the cutoff, the Fourier grids, the limit on forces, the stress left in the unstrained cell, the functional's error and the effect of temperature.

A crystal is mechanically stable if every strain costs energy, which needs all six eigenvalues to be positive in Kelvin's form, where each shear's row and column is multiplied by √2. They are 11.5, 14.4, 17.5, 18.3, 28.6 and 52.4 GPa. It is mechanically stable, since the tensor's least eigenvalue is 11.5 GPa, for a strain in the proportions ε₁ = 0.15, ε₂ = 0.27, ε₃ = −0.23, ε₄ = 0.38, ε₅ = 1, ε₆ = 0.5. This tests uniform strains only. The atoms relax within each strained cell's own size and symmetry, so an unstable vibration need not show.

### A polycrystal's moduli

The compliance is the tensor's inverse. In 1/TPa it is:

```
   43.69    -1.30   -13.91    -4.06     6.90     3.45
   -1.30    36.50   -14.29    13.57     8.14    14.17
  -13.91   -14.29    42.20    -5.39    -5.38    -3.17
   -4.06    13.57    -5.39   109.79    18.98    -5.95
    6.90     8.14    -5.38    18.98   152.09    10.52
    3.45    14.17    -3.17    -5.95    10.52   137.29
```

Voigt's bound gives every grain the same strain. With A = C₁₁ + C₂₂ + C₃₃ = 93.9, B = C₁₂ + C₁₃ + C₂₃ = 28.7 and D = C₄₄ + C₅₅ + C₆₆ = 24.4 GPa, the bulk modulus is (A + 2B)/9 = 16.8 GPa and the shear modulus (A − B + 3D)/15 = 9.2 GPa. Reuss's bound gives every grain the same stress. The same sums of the compliance are A′ = 122.38, B′ = -29.50 and D′ = 399.17 per TPa, so the bulk modulus is 1/(A′ + 2B′) = 15.8 GPa and the shear modulus 15/(4A′ − 4B′ + 3D′) = 8.3 GPa.

Hill's means of the two bounds are K = 16.3 GPa and G = 8.8 GPa. Young's modulus is then 9KG/(3K + G) = 22.3 GPa, and Poisson's ratio (3K − 2G)/(6K + 2G) = 0.272. The universal index of anisotropy comes from the ratios of the bounds, as 5 × 9.227/8.310 + 16.817/15.775 − 6 = 0.62, where an isotropic solid has 0.

Pugh's ratio K/G is 1.86. The larger it is, the more easily the crystal shears for its resistance to compression.

### How it depends on direction

Written with four indices, C_ijkl is the entry of Voigt's matrix, and S_ijkl is that of the compliance above, halved for each of its two pairs of indices that is a shear. Along a unit vector n, Young's modulus is 1/(S_ijkl n_i n_j n_k n_l), and the linear compressibility, by which a pressure shortens that direction, is S_ijkk n_i n_j. The shear modulus and Poisson's ratio also depend on a second direction at right angles, so the table has their ranges. The squares of the three sound speeds are the eigenvalues of C_ijkl n_j n_l over the density. The directions are those of the conventional cell.

| direction | Young's modulus (GPa) | linear compressibility (1/TPa) | shear modulus (GPa) | Poisson's ratio | sound speeds (km/s) |
| --- | --- | --- | --- | --- | --- |
| [1 0 0] | 22.9 | 28.47 | 6.3 to 7.6 | 0.02 to 0.33 | 1.24, 1.37, 2.52 |
| [0 1 0] | 28.4 | 20.15 | 7.2 to 9.3 | -0.01 to 0.44 | 1.30, 1.50, 2.96 |
| [0 0 1] | 22.3 | 12.92 | 6.7 to 9.7 | 0.29 to 0.42 | 1.27, 1.56, 2.72 |
| [1 1 0] | 16.0 | 31.24 | 6.7 to 12.8 | 0.19 to 0.31 | 1.28, 1.76, 2.31 |
| [1 −1 0] | 22.4 | 17.33 | 8.7 to 12.6 | 0.22 to 0.39 | 1.44, 1.73, 2.73 |
| [1 0 1] | 23.6 | 17.09 | 6.3 to 10.1 | 0.28 to 0.31 | 1.25, 1.58, 2.69 |
| [1 0 −1] | 19.3 | 13.30 | 8.0 to 9.3 | 0.24 to 0.51 | 1.37, 1.52, 2.63 |
| [0 1 1] | 24.8 | 14.60 | 6.1 to 8.7 | 0.24 to 0.40 | 1.22, 1.43, 2.74 |
| [0 1 −1] | 22.1 | 13.57 | 7.3 to 11.1 | 0.25 to 0.45 | 1.32, 1.68, 2.76 |
| [1 1 1] | 23.2 | 20.04 | 6.0 to 8.9 | 0.18 to 0.35 | 1.19, 1.45, 2.67 |
| [1 1 −1] | 18.6 | 15.30 | 7.9 to 10.9 | 0.31 to 0.41 | 1.38, 1.68, 2.60 |
| [1 −1 1] | 24.7 | 15.24 | 6.9 to 11.6 | 0.22 to 0.41 | 1.30, 1.69, 2.80 |
| [1 −1 −1] | 21.8 | 13.09 | 7.3 to 8.8 | 0.20 to 0.51 | 1.35, 1.44, 2.69 |

Over all directions, given as Cartesian unit vectors, Young's modulus runs from 15.0 GPa along (0.66, 0.68, 0.33) to 36.0 GPa along (-0.17, 0.91, -0.37), and the linear compressibility runs from 12.54 per TPa along (-0.30, 0.02, 0.95) to 34.19 per TPa along (0.83, 0.49, 0.25). The shear modulus runs from 5.8 to 13.5 GPa, and Poisson's ratio from -0.02 to 0.55.

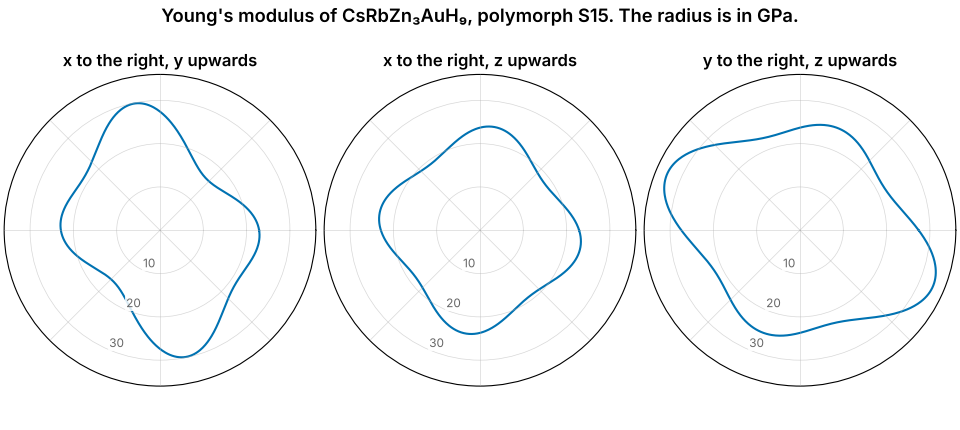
Young's modulus of polymorph S15 along each direction in the three Cartesian planes. An isotropic solid would give three equal circles. Over all directions, in these planes or not, it runs from 15.0 to 36.0 GPa.

### Sound and the Debye temperature

With the standard atomic masses, the cell's 2482.21 u in 972.35 Å³ make a density ρ of 4.239 g/cm³. In a polycrystal the longitudinal speed is √((K + 4G/3)/ρ) = 2.570 km/s and the transverse √(G/ρ) = 1.438 km/s. With these as v_l and v_t, Debye's mean speed is v = [(2/v_t³ + 1/v_l³)/3]^(−1/3) = 1.601 km/s. Averaging the single crystal's own 1/v³ over directions gives 1.581 km/s instead. With 60 atoms in the cell, Debye's wave number is k_D = (6π² N/V)^(1/3) = 1.5403 per Å, and the Debye temperature is ħ k_D v/k_B = 188 K. It governs the lattice's heat capacity at low temperatures, and ignores the optical branches.

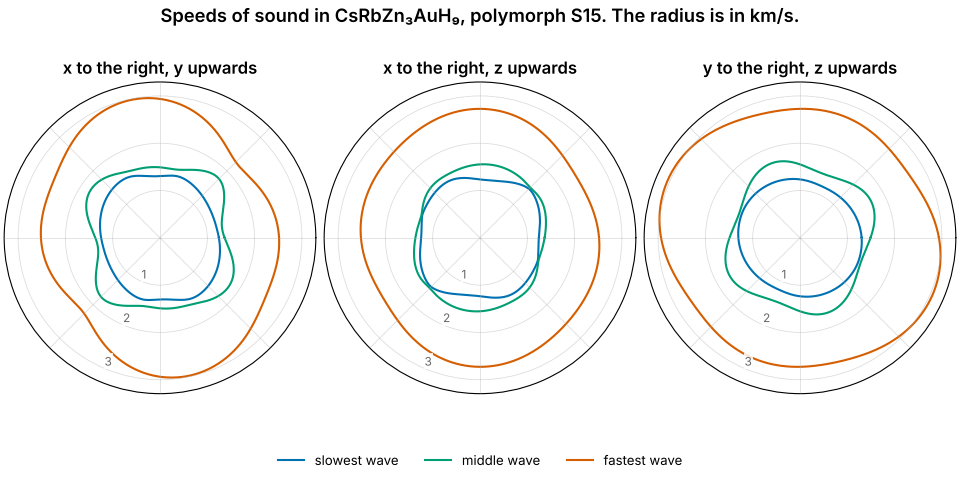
The phase speeds of the three sound waves of polymorph S15 along each direction in the three Cartesian planes. In these planes the slowest falls to 1.18 km/s, and the fastest reaches 3.05 km/s.

For error bars, the working above was repeated on 1,000 tensors. In each, every independent constant was shifted by a Gaussian draw with a standard deviation of 0.19 GPa. The noise in the pressure, 0.15 GPa, was drawn once for all the constants whose indices are both at most 3, and separately for each that has one such index. Half the range that holds the middle 68% of the results gives K = 16.3 ± 0.2 GPa, G = 8.8 ± 0.1 GPa, a Young's modulus of 22.3 ± 0.2 GPa, a Poisson's ratio of 0.272 ± 0.003, a longitudinal speed of 2.57 ± 0.01 km/s, a transverse speed of 1.44 ± 0.01 km/s and a Debye temperature of 188 ± 1 K. These leave out the uncertainty of Hill's mean itself, which the bounds put within ±0.5 GPa for K and ±0.5 GPa for G.

### Films

A film that is held to a substrate has an equal strain e in its plane and no stress on its faces. Its energy per volume is M e², where M is the plane's biaxial modulus, and its strain along the normal is proportional to e. The tensor gives these for the low-index planes:

| plane | biaxial modulus (GPa) | normal strain over e | energy at a misfit of 2% (meV/atom) |
| --- | --- | --- | --- |
| (1 0 0) | 41.4 | -0.61 | 1.7 |
| (0 1 0) | 34.0 | -0.56 | 1.4 |
| (0 0 1) | 26.9 | -0.75 | 1.1 |
| (1 1 0) | 32.5 | -1.01 | 1.3 |
| (1 0 1) | 36.2 | -0.75 | 1.5 |
| (1 0 −1) | 38.4 | -0.59 | 1.6 |
| (1 −1 0) | 28.9 | -0.77 | 1.2 |
| (0 1 1) | 30.1 | -0.73 | 1.2 |
| (0 1 −1) | 35.9 | -0.43 | 1.5 |
| (1 1 1) | 32.4 | -1.00 | 1.3 |
| (1 1 −1) | 32.0 | -0.93 | 1.3 |
| (1 −1 1) | 30.0 | -0.74 | 1.2 |
| (1 −1 −1) | 27.4 | -0.81 | 1.1 |

### How far to trust it

These are the constants of a perfect crystal at 0 K without vibrations. Warming usually softens a crystal, and pores soften a polycrystal much more. No error bar here covers the functional's own error. The cell has no centre of inversion, so a strain may polarise it. These constants are at zero electric field, and the sound speeds leave out the stiffening that such a polarisation would bring.

## Ideal strength of CsRbZn3AuH9, polymorph S15

The ideal strength is the highest stress that a perfect crystal bears before it gives way. A real one fails at its flaws far sooner, but the ideal strength sets the limit, and shows which bonds go first and whether shear or tension is the easier way to fail.

The settings and the unstrained structure are those of the elastic constants: VASP with plane waves up to 600 eV and r²SCAN+rVV10, in a cell of 60 atoms with a 3×3×1 k-mesh. There is no spin polarisation or spin–orbit coupling. A load is applied in steps, each to the last one's relaxed cell. One strain is imposed, and the other five and the atoms relax until those stresses match the unstrained cell's, to forces under 10 meV/Å, or 20 after eight points. A relaxation starts from a guess in the open learned potential PET-OMat, where that stays near the start. That guess could break a bond too soon, so where the stress falls by over 3% straight after its highest, the step is done again without it. A load ends once its stress has fallen by about 2% from its highest, or after twelve steps, or at a step that doesn't settle. So only the first peak is found, which may be a slip or a change of structure rather than a fracture. The first pull is across the most widely spaced planes. The shear slides the most widely spaced planes along their shortest repeat, in one sense only. The cell keeps whatever symmetry the load leaves it, so a weaker way of failing that breaks that symmetry, or needs a larger cell, would be missed. The numbers of k-points and of points in the Fourier grids stay as they were, so along a stretch the k-mesh gets finer and the grids coarser.

For each point the listings have VASP's last cycle, its energy in eV and its stress, and then the largest force. The stress is in kbar, in the order xx, yy, zz, xy, yz, zx, and is positive in compression. In the tables it is multiplied by −0.1 and resolved on the load. It is the true stress, and the strain is the engineering one. Normal stresses first have the finite basis's offset taken off, which is 0.167 GPa, with tension positive, times the unstrained volume over the cell's own. The unstrained cell keeps a stress of -0.048 -0.050 -0.057 -0.001 -0.004 0.002 GPa, with tension positive and in the order xx, yy, zz, yz, xz, xy. Indices are the conventional cell's, and Cartesian directions refer to the frame that has x along a and y in the plane of a and b. The unstrained cell's last point was:

```
DAV:  14    -0.599395256762E+03   -0.45839E-08   -0.39716E-08  1350   0.169E-03
   1 F= -.59939526E+03 E0= -.59939526E+03  d E =-.267643E-17
  in kB      -1.19334    -1.17155    -1.10512    -0.02166     0.00919     0.03631
```

Gaps are followed on the k-mesh alone, whose points are in the calculated cell's reciprocal vectors, so the true one may be smaller.

The levels, in eV, are:

```
on the mesh  k = 0.0000 0.3333 0.0000  highest filled 1.6279  lowest empty 3.4643
on the mesh  k = 0.3333 0.3333 0.0000  highest filled 1.5926  lowest empty 3.2357
```

The gap is 3.2357 − 1.6279 = 1.6078 eV.

### The pull across (0 0 1)

In Cartesian axes the pull is along (0.00, 0.00, 1.00). Each step adds a strain of 4% to the last cell. Step 4, where the stress falls, started without a guess.

Step 1:

```
point 1
DAV:  16    -0.599009862581E+03   -0.21294E-05   -0.76269E-06  1816   0.471E-02
   1 F= -.59900986E+03 E0= -.59900986E+03  d E =-.162739E-14
  in kB      -6.42143   -10.11454   -32.00418    -0.20056     1.59727     0.33409
  largest force 480.7 meV/Å
point 2
DAV:  15    -0.599277504858E+03    0.10234E-05   -0.72191E-06  1904   0.268E-02
   1 F= -.59927750E+03 E0= -.59927750E+03  d E =-.731196E-25
  in kB      -2.18992    -2.18257    -8.83548     0.08383    -0.11888    -0.54647
  largest force 107.2 meV/Å
point 3
DAV:  21    -0.599274628728E+03    0.11032E-05   -0.60391E-06  1664   0.403E-02
   1 F= -.59927463E+03 E0= -.59927463E+03  d E =-.104002E-24
  in kB      -1.03108    -0.18663   -10.22899     0.16495    -0.22026     0.22138
  largest force 126.8 meV/Å
point 4
DAV:  11    -0.599284318659E+03    0.21339E-05   -0.89459E-06  2264   0.257E-02
   1 F= -.59928432E+03 E0= -.59928432E+03  d E =-.315167E-27
  in kB      -0.54731    -0.46914   -10.81614    -0.10666     0.15132     0.17221
  largest force 34.5 meV/Å
point 5
DAV:  31    -0.599288351949E+03   -0.28391E-06   -0.12849E-06  1200   0.136E-02
   1 F= -.59928835E+03 E0= -.59928835E+03  d E =-.126359E-25
  in kB       7.57315     7.18424    -1.27152    -0.17049    -0.17036    -0.04560
  largest force 24.9 meV/Å
point 6
DAV:  18    -0.599251453415E+03   -0.17118E-05   -0.15925E-05  2192   0.414E-02
   1 F= -.59925145E+03 E0= -.59925145E+03  d E =-.220037E-16
  in kB      -4.04093    -4.81710    -7.38105     0.38054    -0.15342    -0.71534
  largest force 225.6 meV/Å
point 7
DAV:  19    -0.599274673648E+03   -0.26004E-06   -0.26746E-06  1352   0.143E-02
   1 F= -.59927467E+03 E0= -.59927467E+03  d E =-.286887E-21
  in kB      -2.20122    -2.81642    -9.74521    -0.12586    -0.45924     0.05280
  largest force 54.8 meV/Å
point 8
DAV:  24    -0.599278114951E+03    0.38916E-06   -0.11428E-06  1304   0.104E-02
   1 F= -.59927811E+03 E0= -.59927811E+03  d E =-.229899E-19
  in kB       2.20180     3.05428    -7.24875    -0.25170     0.18960     0.08741
  largest force 134.7 meV/Å
point 9
DAV:  30    -0.599285919933E+03   -0.21103E-05   -0.20731E-06  1280   0.144E-02
   1 F= -.59928592E+03 E0= -.59928592E+03  d E =-.113813E-20
  in kB      10.95969    10.00442     2.75109    -0.57242    -0.45571    -0.18755
  largest force 43.6 meV/Å
point 10
DAV:  17    -0.599279859359E+03   -0.96466E-06   -0.21320E-06  1320   0.280E-02
   1 F= -.59927986E+03 E0= -.59927986E+03  d E =-.147919E-19
  in kB      -2.95384    -3.35605   -10.68679    -0.19451    -0.24682    -0.00207
  largest force 39.2 meV/Å
point 11
DAV:  10    -0.599284000826E+03    0.15264E-05   -0.70084E-06  1896   0.557E-02
   1 F= -.59928400E+03 E0= -.59928400E+03  d E =-.394916E-19
  in kB      -2.75451    -2.97142   -10.79615    -0.18685    -0.10881     0.03268
  largest force 17.7 meV/Å
point 12
DAV:  14    -0.599287360310E+03   -0.89181E-07   -0.34718E-06  1408   0.126E-02
   1 F= -.59928736E+03 E0= -.59928736E+03  d E =-.295238E-19
  in kB      -2.72781    -2.56301   -11.02736    -0.06089     0.06745     0.10028
  largest force 32.3 meV/Å
point 13
DAV:  12    -0.599288606197E+03    0.58005E-06   -0.30748E-06  1600   0.448E-02
   1 F= -.59928861E+03 E0= -.59928861E+03  d E =-.679489E-20
  in kB      -2.42377    -2.32617   -11.05479    -0.02576     0.00431     0.07734
  largest force 21.7 meV/Å
point 14
DAV:   9    -0.599289019327E+03   -0.13133E-05   -0.29213E-05  2712   0.125E-01
   1 F= -.59928902E+03 E0= -.59928902E+03  d E =-.124367E-19
  in kB      -2.21903    -2.06810   -10.74836    -0.00562     0.03904     0.08981
  largest force 23.2 meV/Å
point 15
DAV:  14    -0.599289535377E+03   -0.10117E-05   -0.20871E-06  1304   0.115E-02
   1 F= -.59928954E+03 E0= -.59928954E+03  d E =-.123973E-20
  in kB      -1.19176    -0.99211    -9.46026    -0.00722    -0.09669    -0.07538
  largest force 30.5 meV/Å
point 16
DAV:  15    -0.599257648532E+03   -0.20827E-05   -0.25170E-06  1480   0.305E-02
   1 F= -.59925765E+03 E0= -.59925765E+03  d E =-.540208E-28
  in kB      -0.74710    -1.19307    -8.89069     0.00908     1.59535     0.92726
  largest force 190.5 meV/Å
point 17
DAV:  18    -0.599289498979E+03    0.85959E-06   -0.10858E-05  2152   0.253E-02
   1 F= -.59928950E+03 E0= -.59928950E+03  d E =-.196152E-22
  in kB      -4.07068    -4.15870   -12.85938     0.00647     0.55647     0.39742
  largest force 27.9 meV/Å
point 18
DAV:  13    -0.599284776759E+03    0.26546E-05   -0.83707E-06  1944   0.266E-02
   1 F= -.59928478E+03 E0= -.59928478E+03  d E =-.229082E-27
  in kB       5.85727     5.72697    -3.28084    -0.05656     0.23564     0.09040
  largest force 92.0 meV/Å
point 19
DAV:  15    -0.599289446921E+03    0.55142E-06   -0.15014E-05  2240   0.274E-02
   1 F= -.59928945E+03 E0= -.59928945E+03  d E =-.200010E-22
  in kB      -1.63937    -1.64751   -10.29307    -0.01690     0.29673     0.19843
  largest force 24.7 meV/Å
```

The last point's cell, positions and forces are:

```
  volume of cell :      993.02
      direct lattice vectors                 reciprocal lattice vectors
     7.004768076  0.003057758 -0.029173074     0.142836186  0.007764725  0.019130568
    -0.414598747  7.702947942 -0.030922762    -0.000035831  0.129838594  0.005005624
    -2.427952835 -0.710674454 18.416479810     0.000226203  0.000230309  0.054337903

 POSITION                                       TOTAL-FORCE (eV/Angst)
 -----------------------------------------------------------------------------------
      3.52612      2.59533     12.29807         0.002561      0.002758     -0.006246
      4.44758      4.54791     14.23546         0.001030      0.001513     -0.000468
      3.71495     -0.39094     13.29313        -0.003958      0.001560      0.007080
      4.07642      3.97253     14.54238         0.000759      0.000026     -0.001100
      3.16687      2.09447     12.72747        -0.001839     -0.004088      0.003893
      3.72990      6.96010     12.75584         0.004097     -0.002972     -0.004434
     -1.10174      6.16404     12.05628         0.000208      0.004090     -0.003496
     -1.02247      3.51608     11.48677        -0.001667     -0.000770     -0.000024
      1.29176      6.95932     11.02440        -0.005670     -0.000521     -0.001358
      1.61170      0.01457     14.50612         0.002023     -0.000073      0.000301
      1.55257      2.64981     15.05756         0.001246     -0.000603      0.001264
     -1.15735      6.93243     15.65663         0.000856      0.000867     -0.000678
     -0.57555      0.86676     10.68767        -0.002316      0.001371      0.003697
      3.61504      4.89206     11.03270        -0.006068     -0.002043     -0.001753
      1.37972      3.46308     10.37561         0.003192      0.000947      0.002803
      1.17155      5.32905     15.84515         0.002241      0.000156      0.009051
      3.95336      1.28364     15.42006         0.005212      0.001249      0.000752
     -0.76938      2.81084     16.33220         0.000503      0.001593     -0.001270
      1.31594      2.62223      2.69529         0.000830      0.001455      0.001284
      2.34438      4.50245      4.72010         0.000774      0.002670     -0.000640
      1.41960      7.21384      4.65464         0.007927     -0.007045     -0.010473
      1.98002      4.00020      5.14259        -0.001062     -0.001533      0.000405
      0.94369      2.04663      3.00033         0.000157     -0.001258      0.000310
      1.83642      6.88739      4.12046        -0.009753      0.009451      0.009013
      3.67459      6.58312      2.63440         0.001519      0.002505     -0.000215
      3.72994      3.94808      2.07785        -0.000474     -0.000547     -0.000860
      6.02280      7.43350      1.53186         0.003053     -0.001458      0.001534
     -0.23578      0.34237      5.48022        -0.000866     -0.002878     -0.003013
     -0.32831      2.98434      6.05698        -0.000450     -0.001392      0.002759
      3.96826      7.14552      6.29303        -0.005489      0.000757      0.000039
      4.08364      1.26834      1.29054        -0.001672     -0.001709     -0.004694
      1.34470      5.33679      1.69441        -0.004507      0.001380      0.000319
      6.06348      3.76635      0.82211         0.001355     -0.000182      0.001432
     -0.74972      5.63152      6.85434        -0.000425      0.000260      0.000147
      2.02588      1.58415      6.53468         0.011369      0.002029      0.001379
      4.25206      3.07709      7.11333        -0.002947      0.002537      0.000554
     -0.27326      6.89618     10.72958         0.015925     -0.009732      0.012494
      5.18732      4.94732     10.95540        -0.004712      0.004808     -0.002229
     -0.15198      3.35498      9.91127        -0.003888      0.002372     -0.002115
      0.43173      6.99555     15.84632         0.001285     -0.000432     -0.007513
      0.80156      2.84491     16.69030        -0.001584     -0.001460      0.000653
      2.38449      1.23651     15.53902        -0.002349     -0.004359      0.000452
      4.44911      7.31054      1.26314         0.000134     -0.000453      0.001424
      2.91490      5.36352      1.60686         0.001721     -0.000929     -0.001315
      4.49498      3.75704      0.45166        -0.000196     -0.000316     -0.004429
      5.49255      7.30411      6.72845         0.008864      0.005010      0.006022
      5.78192      3.14753      7.59212         0.006160      0.001081     -0.000735
      0.45241      1.55817      6.56142        -0.008152     -0.016764      0.007532
     -2.26927      4.92107     17.43890         0.000138      0.002132     -0.004583
      1.53917      4.87507     12.91615        -0.002443     -0.003418      0.003631
     -1.84519      0.95456     18.17424        -0.009392      0.003179      0.000410
     -0.90985      1.38158     13.68183         0.001392      0.006261      0.000803
      2.48136      5.23442      8.10629        -0.002399     -0.006546     -0.004191
     -0.75906      5.17586      3.70584        -0.002099     -0.002223      0.000671
      3.14854      1.33114      9.42442         0.000514      0.004531      0.000704
      4.06601      1.68862      4.38616         0.001734      0.001538      0.000132
      1.60303      0.61060     17.96304         0.005488      0.000537      0.006813
      1.27729      5.28093     17.59283        -0.010544     -0.000025      0.000179
     -0.49209      0.91391      8.93119         0.004568      0.004629     -0.023867
     -0.90453      5.58107      8.60008        -0.001911      0.000476      0.001765
 -----------------------------------------------------------------------------------
    total drift:                               -0.006366     -0.003144      0.025380
```

The levels, in eV, are:

```
on the mesh  k = 0.0000 0.3333 0.0000  highest filled 1.5721  lowest empty 3.4266
on the mesh  k = 0.3333 0.3333 0.0000  highest filled 1.5208  lowest empty 3.1291
```

The gap is 3.1291 − 1.5721 = 1.5570 eV.

Step 2:

```
point 1
DAV:  15    -0.598690082896E+03   -0.47611E-06   -0.13603E-05  2064   0.473E-02
   1 F= -.59869008E+03 E0= -.59869008E+03  d E =-.354672E-72
  in kB      -6.72095   -10.25982   -39.20601    -0.04405     1.76443     0.55545
  largest force 507.6 meV/Å
point 2
DAV:  19    -0.598980473793E+03    0.98527E-06   -0.18470E-06  1400   0.125E-02
   1 F= -.59898047E+03 E0= -.59898047E+03  d E =-.345060E-92
  in kB      -1.36449    -1.44131   -14.37524     0.15632    -0.40734    -0.55240
  largest force 114.0 meV/Å
point 3
DAV:  15    -0.598990809762E+03    0.28170E-05   -0.11985E-05  2048   0.443E-02
   1 F= -.59899081E+03 E0= -.59899081E+03  d E =-.289200E-88
  in kB      -1.69985    -1.43488   -17.37734     0.01458    -0.08547     0.16163
  largest force 49.7 meV/Å
point 4
DAV:  13    -0.598991032329E+03   -0.75859E-07   -0.26892E-06  1544   0.188E-02
   1 F= -.59899103E+03 E0= -.59899103E+03  d E =-.134086E-92
  in kB      -0.51441    -0.48086   -16.88382    -0.09580     0.15096     0.20946
  largest force 28.0 meV/Å
point 5
DAV:  17    -0.598993802923E+03   -0.16701E-05   -0.94218E-06  1880   0.382E-02
   1 F= -.59899380E+03 E0= -.59899380E+03  d E =-.776563E-86
  in kB       0.74282     0.66941   -14.43794    -0.09534     0.16802     0.06370
  largest force 37.8 meV/Å
point 6
DAV:  37    -0.598959347442E+03   -0.28750E-05   -0.77153E-06  1496   0.775E-02
   1 F= -.59895935E+03 E0= -.59895935E+03  d E =-.493566E-92
  in kB      -7.67428    -8.16189   -17.03566     0.03237    -0.43168    -0.61281
  largest force 147.1 meV/Å
point 7
DAV:  19    -0.598994877021E+03    0.64790E-06   -0.18615E-06  1400   0.225E-02
   1 F= -.59899488E+03 E0= -.59899488E+03  d E =-.193617E-87
  in kB      -1.66827    -1.69183   -16.08899     0.02463    -0.00234    -0.02470
  largest force 18.8 meV/Å
point 8
DAV:   8    -0.598995240328E+03   -0.25420E-05   -0.29182E-05  2816   0.506E-02
   1 F= -.59899524E+03 E0= -.59899524E+03  d E =-.141939E-86
  in kB      -1.65262    -1.64098   -16.33410    -0.00711     0.04269     0.06713
  largest force 21.8 meV/Å
point 9
DAV:  12    -0.598990891527E+03   -0.30992E-06   -0.10383E-05  2184   0.397E-02
   1 F= -.59899089E+03 E0= -.59899089E+03  d E =-.600291E-89
  in kB      -0.65881    -0.50686   -16.30769    -0.14382     0.18745     0.27836
  largest force 114.7 meV/Å
point 10
DAV:  13    -0.598995131757E+03    0.28499E-05   -0.15741E-05  2080   0.782E-02
   1 F= -.59899513E+03 E0= -.59899513E+03  d E =-.161891E-82
  in kB      -2.25982    -2.21353   -17.33520    -0.02962     0.10750     0.06650
  largest force 34.0 meV/Å
point 11
DAV:  19    -0.598993735132E+03    0.18035E-05   -0.11754E-06  1288   0.929E-03
   1 F= -.59899374E+03 E0= -.59899374E+03  d E =-.490580E-82
  in kB      -1.41277    -1.31767   -17.15260    -0.06364     0.05782     0.08377
  largest force 32.4 meV/Å
point 12
DAV:  10    -0.598993560176E+03    0.86598E-06   -0.51468E-06  1632   0.430E-02
   1 F= -.59899356E+03 E0= -.59899356E+03  d E =-.683625E-83
  in kB      -0.76032    -0.68251   -16.40439    -0.04976     0.12349     0.09932
  largest force 26.8 meV/Å
point 13
DAV:   8    -0.598994327239E+03   -0.15861E-05   -0.10363E-05  2280   0.517E-02
   1 F= -.59899433E+03 E0= -.59899433E+03  d E =-.425127E-81
  in kB       0.29435     0.24911   -14.83999    -0.00781     0.13683     0.08319
  largest force 31.6 meV/Å
point 14
DAV:  24    -0.598980482035E+03    0.16579E-05   -0.15504E-06  1296   0.217E-02
   1 F= -.59898048E+03 E0= -.59898048E+03  d E =-.134462E-74
  in kB      -3.29753    -3.57362   -15.10430     0.22110     0.14539    -0.09950
  largest force 156.9 meV/Å
point 15
DAV:  17    -0.598994524746E+03   -0.74320E-06   -0.64295E-06  1616   0.307E-02
   1 F= -.59899452E+03 E0= -.59899452E+03  d E =-.332600E-77
  in kB      -0.01595    -0.09425   -14.42808     0.04939     0.05131     0.03440
  largest force 33.2 meV/Å
point 16
DAV:  15    -0.598994533133E+03   -0.16188E-05   -0.96531E-06  1776   0.196E-02
   1 F= -.59899453E+03 E0= -.59899453E+03  d E =-.335085E-77
  in kB      -1.81614    -1.94807   -15.82799     0.03974     0.00791    -0.00466
  largest force 36.3 meV/Å
point 17
DAV:  12    -0.598995272878E+03   -0.20977E-05   -0.30826E-06  1656   0.263E-02
   1 F= -.59899527E+03 E0= -.59899527E+03  d E =-.885929E-78
  in kB      -1.79397    -1.86131   -16.15689     0.02110     0.02151     0.02563
  largest force 33.6 meV/Å
point 18
DAV:  17    -0.598985035756E+03    0.27102E-06   -0.24237E-06  1400   0.221E-02
   1 F= -.59898504E+03 E0= -.59898504E+03  d E =-.855485E-83
  in kB      -0.17381     0.26265   -17.12214    -0.19444     0.20656     0.24555
  largest force 102.0 meV/Å
point 19
DAV:  21    -0.598995258666E+03   -0.10286E-05   -0.21018E-06  1352   0.196E-02
   1 F= -.59899526E+03 E0= -.59899526E+03  d E =-.931406E-78
  in kB      -0.24235    -0.31309   -14.58032     0.02301     0.02249     0.02046
  largest force 17.3 meV/Å
```

The last point's cell, positions and forces are:

```
  volume of cell :     1011.90
      direct lattice vectors                 reciprocal lattice vectors
     6.937420716  0.011735868 -0.053965844     0.144279869  0.007791493  0.018930385
    -0.401129962  7.621077394 -0.079480472    -0.000178163  0.131264513  0.005642611
    -2.469980041 -0.827219181 19.165678356     0.000405518  0.000566296  0.052253307

 POSITION                                       TOTAL-FORCE (eV/Angst)
 -----------------------------------------------------------------------------------
      3.46557      2.42058     12.77453        -0.000374     -0.000961     -0.000532
      4.34167      4.40118     14.80273        -0.000613     -0.000107      0.000247
      3.67982     -0.57055     13.97944        -0.000212      0.000142      0.000453
      3.95074      3.82457     15.08115        -0.000147     -0.000221      0.000740
      3.08622      1.91985     13.18596         0.001007      0.001131     -0.000822
      3.68495      6.74039     13.34846         0.000035     -0.000985     -0.001266
     -1.17195      6.09001     12.39313         0.000463     -0.003235      0.000211
     -1.08557      3.41648     11.84628        -0.000676      0.002553      0.001624
      1.23589      6.88137     11.43371         0.000410     -0.003343      0.000646
      1.59885     -0.14280     15.18026         0.000440      0.002643     -0.001790
      1.52357      2.51160     15.71244        -0.000926     -0.002581     -0.003093
     -1.16031      6.68577     16.23836         0.001788      0.002112      0.002336
     -0.60810      0.85713     10.99242         0.000066     -0.003657      0.007009
      3.49094      4.81511     11.35586         0.005370      0.000121      0.000132
      1.32704      3.38259     10.74463        -0.002997      0.000157     -0.000383
      1.17829      5.11030     16.55431        -0.001484      0.002596     -0.014597
      3.92227      1.14313     16.08921        -0.004598      0.000197      0.001100
     -0.80627      2.66006     16.98395         0.001349      0.000894     -0.000110
      1.38427      2.59488      2.75386         0.002474      0.003789     -0.001561
      2.28235      4.49651      4.98097         0.003083      0.003982     -0.003932
      1.37067      7.16168      4.64791        -0.002950      0.001629      0.002001
      1.88776      3.97440      5.34789        -0.002674     -0.004031      0.002615
      0.98227      2.01969      3.01910        -0.003002     -0.003400      0.001689
      1.76006      6.88120      4.06903         0.002005     -0.000436     -0.003035
      3.59314      6.58302      2.59703        -0.001015     -0.003614      0.000858
      3.66043      3.93214      2.05776         0.000035      0.000824      0.004281
      5.95262      7.43738      1.54872        -0.001121     -0.002617     -0.003641
     -0.21790      0.21273      5.78884         0.000559      0.003590      0.002401
     -0.31971      2.87517      6.34687         0.000960     -0.003394     -0.005759
      3.91790      6.96194      6.46965         0.003839      0.003314      0.001762
      4.00855      1.34064      1.22119         0.000175     -0.004013      0.016782
      1.27996      5.33180      1.64415         0.003625     -0.001148      0.000869
      6.01080      3.76125      0.80670        -0.002303     -0.001328     -0.000266
     -0.78777      5.42588      7.19365         0.001499      0.003835     -0.013497
      2.03169      1.46335      6.83924        -0.003772      0.000781     -0.001114
      4.18241      2.96363      7.38668         0.009546      0.002148      0.000479
     -0.31452      6.79642     11.07022         0.002899      0.005431      0.003561
      5.06433      4.85907     11.27498        -0.001530      0.000725      0.009108
     -0.19863      3.25629     10.26350         0.001247      0.001490     -0.002219
      0.42218      6.77041     16.47085        -0.003676     -0.002860     -0.001749
      0.76226      2.70872     17.35365        -0.000904     -0.004512      0.004912
      2.35224      1.10189     16.21129         0.003547     -0.002144     -0.004508
      4.38763      7.30008      1.23653         0.002456      0.004899     -0.000278
      2.85179      5.34656      1.56224        -0.005218     -0.000002      0.005931
      4.44345      3.73467      0.42941         0.000878      0.000018     -0.003360
      5.42957      7.12250      6.95959        -0.001207     -0.002946     -0.001203
      5.71301      3.05059      7.86336        -0.002739      0.002680      0.001029
      0.45672      1.44592      6.86489        -0.004961     -0.001993     -0.010313
     -2.33342      4.73983     18.08191        -0.001644      0.002014     -0.011631
      1.44786      4.75973     13.31243        -0.001251      0.001042      0.001769
     -1.85876      0.84521     18.92443         0.001135     -0.001728      0.006439
     -0.91765      1.23751     14.31184        -0.001145     -0.001312      0.001259
      2.41272      5.10836      8.37786         0.001722     -0.001030      0.004333
      6.15998      5.14157      3.66570        -0.002060      0.002162      0.004421
      3.10223      1.27759      9.79028         0.001914      0.001711      0.000259
      4.04172      1.63881      4.63330         0.001130     -0.001530     -0.001079
      1.54153      0.49291     18.63783        -0.001588     -0.003828     -0.005940
      1.20886      5.12424     18.30903         0.005106      0.010469      0.001232
     -0.50513      0.83003      9.23195        -0.004004     -0.011180      0.004917
     -0.93861      5.46217      8.94349         0.000028      0.005055      0.000275
 -----------------------------------------------------------------------------------
    total drift:                                0.001233     -0.006755      0.003565
```

The levels, in eV, are:

```
on the mesh  k = 0.0000 0.3333 0.0000  highest filled 1.5390  lowest empty 3.3492
on the mesh  k = 0.3333 0.0000 0.0000  highest filled 0.4907  lowest empty 3.0343
```

The gap is 3.0343 − 1.5390 = 1.4953 eV.

Step 3:

```
point 1
DAV:  16    -0.598260646609E+03    0.90691E-06   -0.80296E-06  2224   0.271E-02
   1 F= -.59826065E+03 E0= -.59826065E+03  d E =-.917887E-40
  in kB      -6.41656    -9.84025   -43.52131     0.07309     1.35824     0.56015
  largest force 566.2 meV/Å
point 2
DAV:  16    -0.598571441071E+03    0.18890E-05   -0.45512E-06  1640   0.431E-02
   1 F= -.59857144E+03 E0= -.59857144E+03  d E =-.239070E-66
  in kB      -1.42501    -1.30032   -18.16856     0.08785    -0.60011    -0.87270
  largest force 92.6 meV/Å
point 3
DAV:  13    -0.598591636537E+03   -0.28240E-05   -0.90895E-06  2160   0.292E-02
   1 F= -.59859164E+03 E0= -.59859164E+03  d E =-.225993E-67
  in kB      -0.52311    -0.55329   -17.74588    -0.03614     0.09839     0.38210
  largest force 62.4 meV/Å
point 4
DAV:  11    -0.598597919626E+03    0.36269E-06   -0.53528E-06  1936   0.173E-02
   1 F= -.59859792E+03 E0= -.59859792E+03  d E =-.259574E-59
  in kB      -1.48296    -1.50596   -18.54483    -0.03876    -0.07779     0.25713
  largest force 36.1 meV/Å
point 5
DAV:  13    -0.598602356762E+03    0.18800E-06   -0.77889E-06  1976   0.562E-02
   1 F= -.59860236E+03 E0= -.59860236E+03  d E =-.439157E-55
  in kB      -0.56411    -0.50006   -16.51903    -0.00049     0.02122     0.07063
  largest force 51.8 meV/Å
point 6
DAV:  21    -0.598606199273E+03   -0.10617E-05   -0.29420E-06  1312   0.180E-02
   1 F= -.59860620E+03 E0= -.59860620E+03  d E =-.359845E-58
  in kB      -0.89945    -1.02388   -15.41121     0.05646     0.01813     0.01565
  largest force 27.4 meV/Å
point 7
DAV:  12    -0.598607792430E+03   -0.18418E-05   -0.24836E-06  1496   0.434E-02
   1 F= -.59860779E+03 E0= -.59860779E+03  d E =-.819174E-57
  in kB      -2.37210    -2.27746   -17.02939     0.00718     0.14686     0.09480
  largest force 54.2 meV/Å
point 8
DAV:  11    -0.598606771438E+03   -0.38116E-06   -0.28224E-05  3136   0.459E-02
   1 F= -.59860677E+03 E0= -.59860677E+03  d E =-.527314E-58
  in kB       0.15741     0.45055   -15.56942     0.02480     0.37605     0.10643
  largest force 66.4 meV/Å
point 9
DAV:  11    -0.598608302022E+03    0.22779E-05   -0.28821E-05  2960   0.462E-02
   1 F= -.59860830E+03 E0= -.59860830E+03  d E =-.959160E-57
  in kB      -1.19115    -1.05796   -16.10635    -0.00044     0.20221     0.09790
  largest force 8.6 meV/Å
```

The last point's cell, positions and forces are:

```
  volume of cell :     1044.13
      direct lattice vectors                 reciprocal lattice vectors
     6.916549084  0.027613876 -0.060050232     0.144709327  0.007978210  0.018475722
    -0.383904276  7.590301746 -0.270760161    -0.000451708  0.132034137  0.008687946
    -2.474709938 -1.321424851 19.953548168     0.000429373  0.001815651  0.050289894

 POSITION                                       TOTAL-FORCE (eV/Angst)
 -----------------------------------------------------------------------------------
      3.60697      2.08167     13.20987        -0.001853     -0.003766      0.002521
      4.20509      3.97275     15.41418        -0.005553     -0.002560      0.002391
      3.28584      6.63200     14.33113         0.001936     -0.000356     -0.001260
      3.74907      3.42318     15.64359         0.002606      0.005029      0.000925
      3.16954      1.57442     13.54771         0.002501      0.004513     -0.002806
      3.67549      6.37458     13.74140        -0.002509      0.000581      0.000886
     -1.19025      5.92294     12.62631        -0.000020      0.000256     -0.000443
     -1.07857      3.23734     12.12778         0.000157     -0.000030      0.000006
      1.22484      6.69822     11.70669         0.001990     -0.000391     -0.000001
      1.60375     -0.69795     15.90259        -0.000516     -0.001074      0.000403
      1.52729      1.96691     16.39089        -0.001351     -0.000671      0.000291
     -1.14184      6.12287     16.76071        -0.002222     -0.000796      0.000474
     -0.60686      0.68690     11.32671        -0.000980      0.001851      0.000428
      3.47266      4.63342     11.58756        -0.001997      0.000930      0.000899
      1.33182      3.17329     11.01277         0.001373      0.002234     -0.000408
      1.18616      4.55885     17.16816        -0.000817     -0.002817      0.000040
      3.92130      0.59969     16.81339         0.001182     -0.000969     -0.000404
     -0.80766      2.13616     17.65662        -0.002251      0.000174      0.002332
      1.57255      2.52268      2.71810         0.000964      0.001612     -0.001710
      2.13470      4.33314      5.20906         0.000888     -0.000075     -0.002035
      1.38745      6.98978      4.60507         0.004906     -0.002116     -0.001140
      1.68694      3.81632      5.51746        -0.000029     -0.000929      0.002923
      1.10909      1.97771      2.94374        -0.001415     -0.001558      0.000411
      1.76151      6.77252      3.98955        -0.001242     -0.001304      0.004461
      3.57143      6.66043      2.41662         0.000425     -0.000126     -0.000655
      3.63064      3.99958      1.92165         0.001149     -0.000305      0.001049
      5.94475      7.48019      1.38040         0.002173     -0.001261     -0.000404
     -0.18053     -0.10540      6.13631        -0.000547      0.000296     -0.000281
     -0.30165      2.56894      6.64484         0.000315      0.000382     -0.000436
      3.93633      6.66499      6.58911        -0.002707      0.000327      0.001009
      4.00581      1.41636      1.15056        -0.000445      0.001515      0.000549
      1.26279      5.40583      1.45337        -0.000528     -0.001199      0.000909
      5.99654      3.80584      0.67700         0.002683      0.000336     -0.000973
     -0.78735      5.11111      7.43682         0.000297     -0.000983     -0.000489
      2.04925      1.17404      7.18410         0.000867     -0.000318     -0.001049
      4.17876      2.70061      7.69239        -0.001398     -0.000071      0.001065
     -0.31634      6.60547     11.29746         0.001103     -0.001099      0.001254
      5.04634      4.67732     11.52082        -0.000860     -0.000537     -0.000468
     -0.19729      3.03570     10.54821         0.000408      0.000709      0.001208
      0.43824      6.20808     17.01246        -0.002686      0.000044     -0.001866
      0.76120      2.20089     18.02550        -0.001118      0.000592     -0.000650
      2.35062      0.57064     16.91837         0.001155     -0.000204      0.001613
      4.38242      7.35318      1.05068         0.002254     -0.001742     -0.000722
      2.83523      5.40865      1.39218         0.000073     -0.000238     -0.001280
      4.42729      3.76507      0.30730         0.001253      0.000065      0.000114
      5.44021      6.81569      7.11297        -0.001941      0.000398     -0.001278
      5.71310      2.80204      8.15047         0.000398      0.000344      0.000189
      0.47419      1.15202      7.19432         0.000604     -0.000123      0.000096
     -2.34983      4.22314     18.65964        -0.000084      0.001932     -0.002467
      1.41445      4.50333     13.51676         0.001026     -0.001883     -0.001701
     -1.84609      0.36067     19.67283         0.003002     -0.001504      0.000584
     -0.90250      0.74478     15.07305        -0.000103      0.001925      0.003135
      2.41002      4.85790      8.59025        -0.002052     -0.000125      0.000209
      6.13034      5.12725      3.44574        -0.000963     -0.000696     -0.001146
      3.10680      1.06039     10.15059         0.000695     -0.000262      0.000698
      4.06001      1.45109      5.00301         0.000587      0.001037      0.001046
      1.53349      0.00814     19.35243         0.000476     -0.001428     -0.003528
      1.20714      4.63908     18.92494        -0.003684     -0.004211      0.001356
     -0.50168      0.58506      9.56694         0.003692      0.006797     -0.003672
     -0.92787      5.22047      9.18848        -0.001270      0.003853     -0.002203
 -----------------------------------------------------------------------------------
    total drift:                                0.005434     -0.001503      0.012850
```

The levels, in eV, are:

```
on the mesh  k = 0.0000 0.3333 0.0000  highest filled 1.4303  lowest empty 3.2075
on the mesh  k = 0.3333 0.0000 0.0000  highest filled 0.3899  lowest empty 2.8819
```

The gap is 2.8819 − 1.4303 = 1.4516 eV.

Step 4:

```
point 1
DAV:  16    -0.597846608987E+03   -0.11040E-05   -0.11337E-05  2272   0.478E-02
   1 F= -.59784661E+03 E0= -.59784661E+03  d E =-.366886E-16
  in kB      -6.12992    -8.97089   -43.10484     0.04716     1.10786     0.57565
  largest force 639.9 meV/Å
point 2
DAV:  15    -0.598174824630E+03    0.97520E-06   -0.13823E-05  2224   0.694E-02
   1 F= -.59817482E+03 E0= -.59817482E+03  d E =-.128187E-20
  in kB      -2.06619    -1.87487   -21.70012     0.08833     0.00148    -0.39506
  largest force 94.0 meV/Å
point 3
DAV:  37    -0.598202554274E+03    0.73547E-06   -0.12344E-04  2360   0.779E-02
   1 F= -.59820255E+03 E0= -.59820255E+03  d E =-.390573E-34
  in kB     -11.06603   -11.10281   -27.12434     0.09560    -0.68369    -0.17773
  largest force 121.6 meV/Å
point 4
DAV:  23    -0.598129947555E+03    0.25697E-05   -0.16749E-05  2240   0.518E-02
   1 F= -.59812995E+03 E0= -.59812995E+03  d E =-.169508E-20
  in kB       4.52437     5.45631    -9.59045    -0.06391    -1.31890     0.03368
  largest force 314.7 meV/Å
point 5
DAV:  29    -0.598201504292E+03    0.21485E-05   -0.13311E-05  1848   0.281E-02
   1 F= -.59820150E+03 E0= -.59820150E+03  d E =-.367641E-19
  in kB       1.22759     1.40365   -16.02605     0.03630    -0.64888     0.06282
  largest force 56.0 meV/Å
point 6
DAV:  12    -0.598208187995E+03    0.80165E-06   -0.22681E-05  2680   0.821E-02
   1 F= -.59820819E+03 E0= -.59820819E+03  d E =-.683831E-23
  in kB      -0.02800     0.46412   -16.42964    -0.16011    -0.56898     0.22643
  largest force 55.2 meV/Å
point 7
DAV:  11    -0.598216011913E+03   -0.18040E-05   -0.13507E-05  2456   0.380E-02
   1 F= -.59821601E+03 E0= -.59821601E+03  d E =-.545128E-24
  in kB      -0.67507    -0.52278   -15.94547    -0.14777    -0.10016     0.15998
  largest force 58.8 meV/Å
point 8
DAV:  18    -0.598225238574E+03   -0.55605E-06   -0.50258E-06  1712   0.274E-02
   1 F= -.59822524E+03 E0= -.59822524E+03  d E =-.214480E-24
  in kB      -2.75336    -2.90548   -18.31792     0.00790    -0.28030     0.16535
  largest force 62.3 meV/Å
point 9
DAV:  14    -0.598234004412E+03    0.10550E-05   -0.13025E-05  2248   0.525E-02
   1 F= -.59823400E+03 E0= -.59823400E+03  d E =-.160488E-37
  in kB       0.34298    -0.08276   -14.91475     0.15483    -0.00497     0.19769
  largest force 68.7 meV/Å
point 10
DAV:  12    -0.598241259197E+03   -0.20079E-05   -0.29631E-05  2640   0.178E-01
   1 F= -.59824126E+03 E0= -.59824126E+03  d E =-.634135E-45
  in kB       0.71011     0.90929   -14.34312     0.01293     0.01519     0.05698
  largest force 80.5 meV/Å
point 11
DAV:  11    -0.598245286422E+03   -0.25620E-05   -0.20167E-05  2792   0.376E-02
   1 F= -.59824529E+03 E0= -.59824529E+03  d E =-.233747E-40
  in kB       0.18616     0.28149   -13.95566    -0.02911     0.11130     0.10089
  largest force 52.3 meV/Å
point 12
DAV:  11    -0.598249802971E+03   -0.13954E-05   -0.11956E-05  2208   0.363E-02
   1 F= -.59824980E+03 E0= -.59824980E+03  d E =-.810042E-42
  in kB      -0.19733    -0.08997   -13.93805    -0.02148     0.22788     0.04946
  largest force 40.6 meV/Å
point 13
DAV:  11    -0.598252965987E+03   -0.44726E-06   -0.88581E-06  2056   0.196E-02
   1 F= -.59825297E+03 E0= -.59825297E+03  d E =-.205901E-43
  in kB      -0.03409    -0.05519   -13.96780    -0.02640     0.30811    -0.13099
  largest force 36.1 meV/Å
point 14
DAV:  11    -0.598256652495E+03    0.66662E-06   -0.17812E-05  2848   0.664E-02
   1 F= -.59825665E+03 E0= -.59825665E+03  d E =-.469384E-42
  in kB       1.66126     1.88810   -11.78498    -0.11122     0.58471    -0.15341
  largest force 67.2 meV/Å
point 15
DAV:  39    -0.598257403328E+03   -0.79301E-06   -0.23931E-06  1336   0.130E-02
   1 F= -.59825740E+03 E0= -.59825740E+03  d E =-.276362E-28
  in kB       0.92782     0.97175   -12.70689    -0.07219     0.25966     0.03058
  largest force 91.3 meV/Å
point 16
DAV:  44    -0.598258576468E+03   -0.11652E-04   -0.13491E-04  2912   0.632E-02
   1 F= -.59825858E+03 E0= -.59825858E+03  d E =-.231788E-22
  in kB      -3.09350    -3.29792   -15.46767    -0.09763     0.22340     0.22578
  largest force 90.2 meV/Å
point 17
DAV:  12    -0.598261471909E+03   -0.35995E-06   -0.15377E-05  2080   0.108E-01
   1 F= -.59826147E+03 E0= -.59826147E+03  d E =-.104152E-18
  in kB      -0.80418    -0.76770   -13.55140     0.00360     0.17739     0.06788
  largest force 29.6 meV/Å
point 18
DAV:  10    -0.598262433520E+03   -0.52304E-06   -0.10679E-05  2392   0.429E-02
   1 F= -.59826243E+03 E0= -.59826243E+03  d E =-.968455E-20
  in kB      -0.91196    -0.94773   -13.50461     0.01597     0.20841     0.06822
  largest force 31.1 meV/Å
```

The last point's cell, positions and forces are:

```
  volume of cell :     1080.34
      direct lattice vectors                 reciprocal lattice vectors
     6.897504630  0.056239694 -0.034538326     0.145001484  0.008083801  0.017459900
    -0.355144402  7.592168574 -0.565702707    -0.001015065  0.132657895  0.013296028
    -2.386151246 -2.101974626 20.789775724     0.000213272  0.003623133  0.048491367

 POSITION                                       TOTAL-FORCE (eV/Angst)
 -----------------------------------------------------------------------------------
      4.10591      1.59338     13.53975        -0.013650     -0.013420      0.005974
      4.05308      3.32070     16.12464         0.024048      0.018743     -0.006095
      3.41151      6.00572     14.75182        -0.001015      0.001593      0.002546
      3.53842      2.81791     16.33072        -0.022431     -0.018926      0.007284
      3.60401      1.11228     13.82032         0.013106      0.012062     -0.005869
      3.76879      5.84780     14.10873         0.001215     -0.003633     -0.002643
     -1.15323      5.76885     12.70357         0.001243     -0.002454      0.000270
     -1.02983      3.08342     12.26283         0.002392     -0.000357     -0.000397
      1.63299     -1.09334     12.37995         0.000353     -0.004410     -0.002298
      1.67820     -1.59699     16.74090         0.000086      0.000989      0.000308
      1.61890      1.07761     17.16887         0.000376     -0.003978      0.004578
     -1.04975      5.28219     17.31026         0.000924      0.002832     -0.000784
     -0.53995      0.49003     11.61444         0.000584      0.000192      0.007149
      3.49803      4.49078     11.69730         0.000565     -0.001326     -0.002412
      1.38238      2.97382     11.12805        -0.003109     -0.002313      0.004286
      1.23915      3.69751     17.81093        -0.000849      0.001267     -0.002796
      4.00001     -0.29613     17.64593        -0.000168      0.000296     -0.004700
     -0.72622      1.29899     18.42953        -0.000444     -0.001196     -0.005233
      1.66744      2.49194      2.60934        -0.004525     -0.003637      0.002091
      1.93132      3.83787      5.37038         0.008466      0.009355     -0.007388
      1.76649      6.31703      4.82361         0.005198     -0.003363     -0.008147
      1.45959      3.36713      5.71410        -0.008120     -0.007716      0.005700
      1.15183      1.98831      2.81644         0.005371      0.004472     -0.001246
      2.08462      6.15706      4.16222        -0.005800      0.003028      0.007358
      3.56430      6.76326      2.19167         0.001650     -0.001384      0.002565
      3.62800      4.09220      1.77906         0.000038      0.000110      0.001862
      6.30222     -0.05640      1.69755        -0.000566     -0.003722     -0.000193
     -0.14697     -0.47323      6.44674        -0.000629      0.000401      0.002511
     -0.28787      2.20494      6.88659        -0.000786     -0.002059      0.003259
      3.95879      6.40512      6.67636         0.000256     -0.000858      0.003108
      3.99797      1.46693      1.13129         0.002248      0.001942      0.005437
      1.26386      5.47839      1.24359         0.001346      0.000424      0.001841
      5.99658      3.85491      0.54279        -0.002054     -0.001383     -0.002408
     -0.76900      4.80158      7.53143        -0.001030     -0.000744     -0.004561
      2.07333      0.84838      7.47091        -0.003397      0.000129      0.000763
      4.18178      2.38911      7.96573         0.002413      0.004260      0.005777
      0.10206     -1.18162     11.92555        -0.000319      0.002498     -0.002233
      5.07079      4.53025     11.64489         0.000741     -0.004270     -0.004520
     -0.15674      2.81879     10.70460         0.005047     -0.006620      0.019950
      0.52970      5.34967     17.57720        -0.002068      0.003003      0.001412
      0.84813      1.37567     18.77631        -0.000671      0.004474     -0.009104
      2.42905     -0.30699     17.73497        -0.003264      0.006509      0.006678
      4.38372      7.41005      0.80279         0.003948     -0.000361      0.010541
      2.83529      5.48026      1.20221         0.005187      0.000328     -0.000471
      4.42563      3.79358      0.18344         0.000122     -0.000552     -0.005123
      5.47038      6.52983      7.17976         0.000463     -0.001020     -0.003396
      5.71866      2.52567      8.40060        -0.006560     -0.001315     -0.013168
      0.49949      0.81210      7.47385        -0.001909      0.000405      0.008190
     -2.26093      3.43009     19.29512         0.001464     -0.000574      0.000298
      1.43324      4.23718     13.56634        -0.003353     -0.004409     -0.009031
     -1.75950     -0.44327     20.46441        -0.000094      0.000150      0.000999
     -0.80147     -0.04352     15.93817        -0.001886      0.008963      0.010084
      2.43697      4.58712      8.68902         0.003512      0.002140     -0.001116
      6.14219      5.19932      3.22603         0.002453      0.000869      0.000583
      3.13854      0.79505     10.44443        -0.002044     -0.000292      0.000104
      4.04974      1.16827      5.33739        -0.003175     -0.001667     -0.014526
      1.60522     -0.78488     20.17569        -0.000573      0.000988     -0.006768
      1.28763      3.85241     19.55761        -0.001335     -0.002789     -0.002969
     -0.45744      0.31911      9.86584         0.001958      0.013439     -0.007357
     -0.88017      4.96833      9.27948        -0.000951     -0.005109      0.003448
 -----------------------------------------------------------------------------------
    total drift:                               -0.013779     -0.008116     -0.002919
```

The levels, in eV, are:

```
on the mesh  k = 0.0000 0.3333 0.0000  highest filled 1.2859  lowest empty 3.0798
on the mesh  k = 0.3333 0.0000 0.0000  highest filled 0.2737  lowest empty 2.7379
```

The gap is 2.7379 − 1.2859 = 1.4520 eV.

The table follows the longest of each kind of bond that the unstrained crystal has, which are the contacts within 1.2 times an atom's nearest distance and under 1 Å longer than the sum of the covalent radii, or else under 1.1 times that sum, counting only a cation's distances to anions. Together, the steps are:

| strain (%) | stress (GPa) | energy (meV/atom) | volume (Å³/atom) | space group | gap on the mesh (eV) | longest Au–H (Å) | longest Cs–H (Å) | longest Rb–H (Å) | longest Zn–H (Å) |
| --- | --- | --- | --- | --- | --- | --- | --- | --- | --- |
| 0.00 | -0.057 | 0.00 | 16.206 | P1 | 1.608 | 1.751 | 3.513 | 3.294 | 1.833 |
| 4.00 | 0.866 | 1.76 | 16.550 | P1 | 1.557 | 1.759 | 3.592 | 3.314 | 1.838 |
| 8.16 | 1.297 | 6.67 | 16.865 | P1 | 1.495 | 1.764 | 3.724 | 3.454 | 1.841 |
| 12.52 | 1.455 | 13.12 | 17.402 | P1 | 1.452 | 1.766 | 4.061 | 3.862 | 1.832 |
| 17.16 | 1.200 | 18.88 | 18.006 | P1 | 1.452 | 1.760 | 4.690 | 4.831 | 1.825 |

In the relaxed steps the other five stresses stay within 0.089 GPa of the unstrained cell's. The first step's rise in stress over its strain is 23.1 GPa, where the elastic tensor, calculated separately, gives 23.7 for a very small one. The work of a step is the mean of stress times volume at its two ends, times its logarithmic strain, summed over the components. Up to step 3 that comes to 12.2 meV per atom, against a rise in energy of 13.1.

The highest stress is 1.45 GPa, at step 3, so the peak lies at a strain between 8.2 and 17.2%. If the curve bends downwards, no step rises by more than the one before it, so the peak is at most 2 × 1.297 − 0.866 = 1.73 GPa. The strength is then 1.45 to 1.73 GPa. At step 4 the bond that has stretched most in proportion, which need not be the longest, is Rb–H, from 2.91 Å at rest to 4.83.

### The shear on (0 0 −1) along [1 0 0]

In Cartesian axes the plane's normal is (0.00, 0.00, -1.00), and the side that it faces slides along (1.00, 0.00, 0.00). Each step adds a strain of 5.3% to the last cell.

Step 1:

```
point 1
DAV:  16    -0.599208002785E+03   -0.81686E-06   -0.11279E-05  1704   0.417E-02
   1 F= -.59920800E+03 E0= -.59920800E+03  d E =-.114166E-43
  in kB      -0.70656    -0.91575    -1.25142    -0.77850     0.78858    11.47744
  largest force 519.0 meV/Å
point 2
DAV:  16    -0.599327844749E+03    0.15926E-05   -0.24989E-06  1448   0.191E-02
   1 F= -.59932784E+03 E0= -.59932784E+03  d E =-.507483E-28
  in kB       0.31522     0.47507     0.85869    -0.07720    -0.25981     3.71257
  largest force 52.1 meV/Å
point 3
DAV:  21    -0.599331723841E+03    0.13650E-05   -0.15671E-06  1304   0.257E-02
   1 F= -.59933172E+03 E0= -.59933172E+03  d E =-.113024E-20
  in kB      -2.39563    -2.46053    -2.42903     0.21510     0.01385     3.42419
  largest force 49.6 meV/Å
point 4
DAV:  14    -0.599335567640E+03   -0.15966E-05   -0.84173E-06  1896   0.338E-02
   1 F= -.59933557E+03 E0= -.59933557E+03  d E =-.873884E-20
  in kB      -1.87132    -1.81767    -2.05977     0.04489    -0.03040     3.72360
  largest force 18.1 meV/Å
point 5
DAV:  16    -0.599336129110E+03   -0.26680E-05   -0.56111E-06  1600   0.352E-02
   1 F= -.59933613E+03 E0= -.59933613E+03  d E =-.220605E-24
  in kB       2.33845     2.45981     2.48456    -0.01239    -0.02056     3.68380
  largest force 17.4 meV/Å
point 6
DAV:  18    -0.599336121064E+03    0.79888E-06   -0.13009E-05  1640   0.229E-02
   1 F= -.59933612E+03 E0= -.59933612E+03  d E =-.117828E-20
  in kB      -2.01120    -1.98384    -1.85810     0.00791    -0.01581     3.68688
  largest force 6.0 meV/Å
point 7
DAV:  15    -0.599336364778E+03   -0.59375E-06   -0.96871E-06  1744   0.355E-02
   1 F= -.59933636E+03 E0= -.59933636E+03  d E =-.592727E-22
  in kB      -0.24247    -0.21892     0.03789     0.03507     0.01465     3.62550
  largest force 11.6 meV/Å
point 8
DAV:   7    -0.599336811442E+03    0.21233E-05   -0.27296E-05  2976   0.656E-02
   1 F= -.59933681E+03 E0= -.59933681E+03  d E =-.626717E-22
  in kB      -2.30203    -2.26298    -2.21662     0.03040    -0.00865     3.57874
  largest force 11.7 meV/Å
point 9
DAV:   9    -0.599337195378E+03    0.11105E-05   -0.14421E-05  2216   0.100E-01
   1 F= -.59933720E+03 E0= -.59933720E+03  d E =-.773502E-23
  in kB      -1.75217    -1.63040    -1.68280    -0.14135     0.04521     3.52371
  largest force 18.8 meV/Å
point 10
DAV:  15    -0.599337429844E+03    0.42585E-06   -0.20720E-06  1304   0.120E-02
   1 F= -.59933743E+03 E0= -.59933743E+03  d E =-.205666E-24
  in kB      -1.73472    -1.71343    -1.71407    -0.16136     0.03473     3.45804
  largest force 12.2 meV/Å
point 11
DAV:   9    -0.599337829416E+03    0.10441E-05   -0.17348E-05  2752   0.533E-02
   1 F= -.59933783E+03 E0= -.59933783E+03  d E =-.266121E-25
  in kB      -2.42977    -2.46872    -2.43539     0.10770    -0.07291     3.41237
  largest force 21.2 meV/Å
point 12
DAV:  10    -0.599336522558E+03   -0.25090E-05   -0.13640E-05  2224   0.421E-02
   1 F= -.59933652E+03 E0= -.59933652E+03  d E =-.839599E-28
  in kB      -1.41225    -1.56031    -1.27125     0.25589    -0.14341     3.33903
  largest force 41.3 meV/Å
point 13
DAV:   7    -0.599337361364E+03    0.33899E-06   -0.26741E-05  2632   0.124E-01
   1 F= -.59933736E+03 E0= -.59933736E+03  d E =-.182923E-27
  in kB      -0.89435    -0.93528    -0.69650     0.18503    -0.05076     3.34530
  largest force 15.5 meV/Å
```

The last point's cell, positions and forces are:

```
  volume of cell :      967.97
      direct lattice vectors                 reciprocal lattice vectors
     7.041248953 -0.011461534  0.000972779     0.142029590  0.008004286  0.026767583
    -0.432756999  7.758514556 -0.023800194     0.000209155  0.128917717  0.005019886
    -3.301377673 -0.684713489 17.721957295    -0.000007515  0.000172694  0.056432448

 POSITION                                       TOTAL-FORCE (eV/Angst)
 -----------------------------------------------------------------------------------
      2.87821      2.62331     11.82845         0.001112      0.001119     -0.001053
      3.90337      4.53746     13.66230         0.001491      0.000759     -0.000347
      3.17825     -0.47501     12.95101        -0.004315      0.002849      0.002141
      3.55771      3.96037     13.99472        -0.000621     -0.001430     -0.000221
      2.54422      2.11027     12.26404        -0.001193     -0.000819      0.000861
      3.19023      6.91475     12.44698         0.003475     -0.001778     -0.004417
     -1.56280      6.21253     11.71488        -0.000882     -0.000888      0.003128
     -1.43971      3.57679     11.14114        -0.000582     -0.001002      0.002568
      0.85518      6.99548     10.66577         0.003662      0.001690      0.000194
      0.81639      0.05812     13.86894         0.001376     -0.001009     -0.004042
      0.72546      2.68336     14.43224         0.001794      0.000405     -0.001498
     -2.00076      7.04814     15.03703        -0.001089      0.000079     -0.001201
     -1.01486      0.85987     10.38076         0.001804     -0.000148      0.000661
      3.21558      4.89207     10.71309        -0.006002     -0.004702     -0.000919
      0.96950      3.48648     10.02406         0.002214     -0.000791      0.002400
      0.31078      5.41664     15.16909        -0.000439      0.000899     -0.005065
      3.13494      1.35368     14.80792         0.000109     -0.000911      0.000132
     -1.61006      2.85536     15.70232        -0.002016      0.000890     -0.001510
      1.05872      2.65030      2.64454        -0.000600      0.000107      0.001325
      2.19033      4.58547      4.53596         0.000575      0.001879     -0.000828
      1.14229      7.35034      4.42136        -0.008237      0.007699      0.008369
      1.84690      4.06467      4.95295         0.000035     -0.000851      0.000236
      0.70352      2.06791      2.95671         0.002086      0.001055     -0.000610
      1.57159      7.00944      3.90843         0.008587     -0.008002     -0.009202
      3.67222      6.60546      2.63233        -0.003098      0.000086      0.001932
      3.74461      3.97218      2.05962        -0.001894      0.000026      0.002089
      6.04513      7.43734      1.51722         0.003762      0.001176     -0.001532
     -0.62083      0.36555      5.19258         0.001769      0.001642     -0.003359
     -0.74908      3.00667      5.77653         0.002285     -0.001150     -0.000506
      3.58507      7.23682      6.10432        -0.004491     -0.001565     -0.002537
      4.12227      1.23122      1.32483        -0.000587     -0.000583      0.011891
      1.35700      5.33737      1.68931        -0.002278      0.000267     -0.001513
      6.09424      3.78752      0.82298         0.001629     -0.000803     -0.001563
     -1.12964      5.72584      6.54042         0.002387     -0.000398     -0.007153
      1.62280      1.66224      6.22981         0.003735      0.000853      0.002050
      3.87052      3.11194      6.86639        -0.004503      0.000069     -0.000813
     -0.71503      6.95541     10.40839         0.002486     -0.000222     -0.005508
     -2.25493      4.99497     10.63545         0.002636      0.000187      0.001192
     -0.56805      3.39752      9.58367         0.000246      0.001068      0.001450
     -0.40857      7.08444     15.19698         0.000043     -0.002849      0.001753
     -0.03884      2.88295     16.04418        -0.002713     -0.001078     -0.004119
      1.56473      1.27189     14.90810        -0.000557      0.001511      0.002145
      4.46721      7.33600      1.27163         0.004278      0.000712      0.006072
      2.92691      5.38965      1.59817         0.000755     -0.003649      0.002568
      4.52766      3.77857      0.45559         0.002399     -0.000551      0.004930
      5.12682      7.36599      6.47647        -0.003701      0.000498      0.006517
      5.40345      3.16975      7.32900         0.004773     -0.000414     -0.004520
      0.05067      1.58746      6.27385        -0.003043      0.002196     -0.001250
     -3.11082      5.00486     16.78046        -0.000556      0.001018      0.000894
      1.03899      4.87601     12.50165        -0.000689      0.000646      0.003689
     -2.72634      0.99391     17.48323         0.000207     -0.000632      0.001101
     -1.67206      1.47747     13.12731         0.001471      0.000477     -0.000981
      2.09559      5.27383      7.83826        -0.003253     -0.004266      0.001404
     -0.85551      5.15848      3.59661         0.000568      0.001086     -0.000520
      2.72980      1.31590      9.06033         0.001985     -0.003041     -0.001704
      3.77835      1.73505      4.20468        -0.002421      0.000608     -0.001951
      0.76448      0.64061     17.31356         0.008882      0.005619     -0.009983
      0.43170      5.33607     16.90685        -0.006085      0.002461     -0.006853
     -0.90311      0.94656      8.63253        -0.006323     -0.001493      0.014091
     -1.31409      5.62872      8.27578        -0.002448      0.003390     -0.000507
 -----------------------------------------------------------------------------------
    total drift:                               -0.011622      0.007111     -0.009254
```

The levels, in eV, are:

```
on the mesh  k = 0.0000 0.3333 0.0000  highest filled 1.6693  lowest empty 3.4887
on the mesh  k = 0.3333 0.3333 0.0000  highest filled 1.6376  lowest empty 3.2472
```

The gap is 3.2472 − 1.6693 = 1.5779 eV.

Step 2:

```
point 1
DAV:  16    -0.599042636235E+03    0.21535E-05   -0.16148E-05  2288   0.376E-02
   1 F= -.59904264E+03 E0= -.59904264E+03  d E =-.677564E-48
  in kB      -0.19842    -0.76794    -1.10211    -0.55792     0.64542    14.91244
  largest force 510.8 meV/Å
point 2
DAV:  16    -0.599158214063E+03    0.83515E-06   -0.70113E-06  1640   0.373E-02
   1 F= -.59915821E+03 E0= -.59915821E+03  d E =-.472171E-32
  in kB       0.26941     0.71914     1.27835    -0.14797    -0.17466     6.94665
  largest force 85.0 meV/Å
point 3
DAV:  17    -0.599165806531E+03    0.35857E-06   -0.12006E-05  2328   0.333E-02
   1 F= -.59916581E+03 E0= -.59916581E+03  d E =-.502205E-17
  in kB      -2.78004    -2.61307    -2.67128     0.23420    -0.05035     6.33548
  largest force 85.5 meV/Å
point 4
DAV:  22    -0.599172277872E+03   -0.15625E-05   -0.23741E-06  1304   0.244E-02
   1 F= -.59917228E+03 E0= -.59917228E+03  d E =-.551945E-18
  in kB      -0.03778     0.04203    -0.19027     0.02062    -0.03772     6.98014
  largest force 25.4 meV/Å
point 5
DAV:  16    -0.599173057515E+03   -0.15657E-06   -0.38636E-06  1336   0.205E-02
   1 F= -.59917306E+03 E0= -.59917306E+03  d E =-.852484E-18
  in kB      -2.91296    -2.81429    -2.74399    -0.17957     0.03597     7.09179
  largest force 81.6 meV/Å
point 6
DAV:  11    -0.599176526637E+03    0.10721E-05   -0.69080E-06  1872   0.311E-02
   1 F= -.59917653E+03 E0= -.59917653E+03  d E =-.425994E-18
  in kB      -0.40428    -0.23801    -0.02001    -0.07775     0.02473     6.84829
  largest force 30.6 meV/Å
point 7
DAV:  10    -0.599179620906E+03   -0.11861E-05   -0.29983E-05  2976   0.793E-02
   1 F= -.59917962E+03 E0= -.59917962E+03  d E =-.100179E-17
  in kB      -2.03857    -1.99254    -1.78542    -0.02248     0.06253     6.39596
  largest force 40.8 meV/Å
point 8
DAV:  10    -0.599181953355E+03    0.27227E-06   -0.77312E-06  2008   0.240E-02
   1 F= -.59918195E+03 E0= -.59918195E+03  d E =-.218836E-19
  in kB      -2.28298    -2.29801    -2.25108    -0.03313     0.08017     6.10438
  largest force 58.5 meV/Å
point 9
DAV:  14    -0.599183255557E+03   -0.29436E-05   -0.80344E-06  1856   0.475E-02
   1 F= -.59918326E+03 E0= -.59918326E+03  d E =-.168131E-22
  in kB      -4.71400    -4.94778    -5.07089    -0.14644     0.10480     5.82351
  largest force 102.7 meV/Å
point 10
DAV:  17    -0.599177394664E+03   -0.94471E-07   -0.94033E-06  1792   0.208E-02
   1 F= -.59917739E+03 E0= -.59917739E+03  d E =-.250457E-26
  in kB      -1.52534    -1.44274    -1.80830    -0.09469    -0.01566     5.67548
  largest force 140.5 meV/Å
point 11
DAV:  10    -0.599184306578E+03   -0.16076E-06   -0.26789E-05  2896   0.368E-02
   1 F= -.59918431E+03 E0= -.59918431E+03  d E =-.980874E-25
  in kB      -1.14114    -0.99790    -1.16372    -0.06107    -0.13084     5.75385
  largest force 45.8 meV/Å
point 12
DAV:  11    -0.599185162379E+03   -0.17163E-05   -0.63116E-06  1960   0.215E-02
   1 F= -.59918516E+03 E0= -.59918516E+03  d E =-.298312E-23
  in kB      -1.51793    -1.72415    -1.52679    -0.08913     0.25834     5.84749
  largest force 239.5 meV/Å
point 13
DAV:   8    -0.599186081794E+03    0.61852E-06   -0.19774E-05  2608   0.715E-02
   1 F= -.59918608E+03 E0= -.59918608E+03  d E =-.113354E-23
  in kB      -1.49380    -1.38657    -1.33310     0.02126    -0.07626     5.67694
  largest force 232.3 meV/Å
point 14
DAV:  11    -0.599186659202E+03   -0.12169E-05   -0.74978E-06  1872   0.197E-02
   1 F= -.59918666E+03 E0= -.59918666E+03  d E =-.826990E-25
  in kB      -0.25684    -0.10723    -0.23727     0.00002    -0.04299     5.54973
  largest force 192.7 meV/Å
point 15
DAV:  10    -0.599187916909E+03   -0.25519E-05   -0.28685E-05  3136   0.700E-02
   1 F= -.59918792E+03 E0= -.59918792E+03  d E =-.444466E-24
  in kB      -2.23025    -2.21918    -2.08342    -0.09172     0.05895     5.71172
  largest force 36.7 meV/Å
point 16
DAV:  12    -0.599187617709E+03   -0.10743E-05   -0.10154E-05  1984   0.449E-02
   1 F= -.59918762E+03 E0= -.59918762E+03  d E =-.205976E-25
  in kB       0.27717     0.27884     0.23987    -0.10640     0.09967     5.72824
  largest force 241.9 meV/Å
point 17
DAV:  10    -0.599188893992E+03   -0.58112E-06   -0.43609E-06  1720   0.185E-02
   1 F= -.59918889E+03 E0= -.59918889E+03  d E =-.498060E-25
  in kB      -1.33463    -1.31679    -1.29084    -0.02685     0.06490     5.56611
  largest force 141.1 meV/Å
point 18
DAV:   8    -0.599189849062E+03   -0.33210E-06   -0.91924E-06  2096   0.781E-02
   1 F= -.59918985E+03 E0= -.59918985E+03  d E =-.774945E-26
  in kB      -1.40901    -1.29382    -1.15608    -0.02595     0.04503     5.41899
  largest force 70.4 meV/Å
```

The last point's cell, positions and forces are:

```
  volume of cell :      963.67
      direct lattice vectors                 reciprocal lattice vectors
     7.018624216  0.040142988  0.001025349     0.142432695  0.007052640  0.034449661
    -0.373019333  7.765664702 -0.047556090    -0.000737293  0.128769864  0.005438071
    -4.237965533 -0.770897839 17.679759517    -0.000010244  0.000345964  0.056574485

 POSITION                                       TOTAL-FORCE (eV/Angst)
 -----------------------------------------------------------------------------------
      2.07162      2.49202     11.77660         0.020572      0.036003     -0.032622
      3.28495      4.49686     13.56792         0.002934      0.005025     -0.002148
      2.13244      7.21805     12.94342        -0.003696      0.003666      0.002661
      2.97219      3.92645     13.94115        -0.003078     -0.003953      0.001767
      1.78513      1.98795     12.25116        -0.019555     -0.034137      0.033122
      2.55115      6.85785     12.43462         0.003818     -0.002250     -0.003767
     -2.08500      6.17942     11.67603         0.000336      0.000532     -0.000408
     -1.94603      3.53700     11.11820         0.001029      0.001307      0.000160
      0.35160      6.93405     10.62355         0.003379      0.001183     -0.000238
      0.02810     -0.01244     13.84273        -0.000177      0.000936     -0.000359
     -0.06656      2.61748     14.40144        -0.000392      0.000020     -0.000886
     -2.74650      6.99573     14.98008        -0.000469      0.001228     -0.000277
     -1.56125      0.81330     10.36164         0.001257      0.000922      0.002630
      2.67570      4.88303     10.70794         0.000554      0.000465     -0.000328
      0.45870      3.46051      9.98630        -0.000220     -0.000602     -0.000141
     -0.43783      5.36085     15.12112        -0.000897      0.000902     -0.001332
      2.34134      1.28782     14.76241        -0.000410      0.001160      0.000220
     -2.41202      2.76738     15.66889         0.000490      0.001556     -0.000924
      0.61508      2.50805      2.64035         0.001747      0.018431     -0.011115
      2.45011      5.07200      4.48032        -0.019392     -0.010397      0.002057
      0.87419      7.53308      4.12151        -0.030091      0.029336      0.056463
      2.30003      4.52402      4.96981         0.021122      0.008386     -0.001174
      0.34532      1.89549      2.97526        -0.011011     -0.022655      0.007019
      1.23260      7.22911      3.53928         0.033542     -0.028620     -0.053095
      3.76611      6.64618      2.62948        -0.001446      0.000534     -0.000203
      3.85506      4.01151      2.05309         0.000015      0.000900     -0.000054
      6.18134      7.40274      1.49002        -0.001882      0.001520      0.001026
     -1.12653      0.28323      5.18464         0.000482      0.001507     -0.001999
     -1.25185      2.93759      5.75992        -0.000372      0.001682      0.000676
      3.05379      7.36279      6.12668         0.004710     -0.001053     -0.000129
      4.24571      1.26454      1.34337         0.005995      0.002567      0.006026
      1.45839      5.35381      1.71954         0.000762      0.001313     -0.000946
      6.21814      3.84413      0.82642        -0.000801     -0.000856      0.000059
     -1.71121      5.65480      6.49797         0.001295      0.001352      0.000635
      1.12728      1.60746      6.14398        -0.002693      0.001221      0.001451
      3.33762      3.08606      6.84432         0.000663      0.001815      0.000213
     -1.22007      6.90735     10.36881        -0.001336     -0.001950     -0.002261
     -2.77255      4.94973     10.61278        -0.000407     -0.002116     -0.002354
     -1.08156      3.35527      9.55660         0.002658      0.001870      0.000613
     -1.15491      7.02874     15.14080         0.001366     -0.000573      0.000004
     -0.84048      2.81855     16.00831        -0.001303     -0.000538      0.002183
      0.77123      1.20451     14.87863        -0.003330      0.001918      0.002345
      4.59582      7.35834      1.28256         0.000421     -0.000802      0.000542
      3.02644      5.42673      1.58589        -0.003469      0.000692      0.001257
      4.64994      3.81021      0.46651        -0.001020      0.000169     -0.002383
      4.61627      7.38440      6.44005        -0.004683     -0.001100     -0.002315
      4.87458      3.16420      7.30037         0.001118      0.000948      0.000765
     -0.44136      1.51443      6.25232         0.002995      0.000253      0.001377
     -3.91363      4.92517     16.73940         0.000630     -0.000736     -0.002046
      0.44440      4.81769     12.49897         0.000481     -0.000255      0.002618
     -3.53536      0.88446     17.43481         0.001795      0.003847     -0.001230
     -2.40935      1.41917     13.06542         0.001131      0.000060     -0.002493
      1.57403      5.26405      7.83955         0.001451     -0.002154      0.001183
     -0.80178      5.07888      3.65894        -0.008481      0.002235     -0.003265
      2.20216      1.26416      8.99559         0.001878      0.002182      0.001689
      3.39737      1.81513      4.12654         0.001009      0.000025      0.002327
     -0.04257      0.58106     17.28455        -0.008019     -0.008188      0.018538
     -0.38039      5.27614     16.86378        -0.005903     -0.002048      0.005397
     -1.40490      0.90165      8.61609        -0.003007     -0.012788     -0.004651
     -1.84378      5.57894      8.24212         0.015903     -0.001900     -0.021878
 -----------------------------------------------------------------------------------
    total drift:                                0.005077     -0.023632     -0.006024
```

The levels, in eV, are:

```
on the mesh  k = 0.0000 0.3333 0.0000  highest filled 1.7035  lowest empty 3.4813
on the mesh  k = 0.3333 0.3333 0.0000  highest filled 1.6775  lowest empty 3.2585
```

The gap is 3.2585 − 1.7035 = 1.5550 eV.

The table follows the longest of each kind of bond that the unstrained crystal has, which are the contacts within 1.2 times an atom's nearest distance and under 1 Å longer than the sum of the covalent radii, or else under 1.1 times that sum, counting only a cation's distances to anions. Together, the steps are:

| strain (%) | stress (GPa) | energy (meV/atom) | volume (Å³/atom) | space group | gap on the mesh (eV) | longest Au–H (Å) | longest Cs–H (Å) | longest Rb–H (Å) | longest Zn–H (Å) |
| --- | --- | --- | --- | --- | --- | --- | --- | --- | --- |
| 0.00 | 0.004 | 0.00 | 16.206 | P1 | 1.608 | 1.751 | 3.513 | 3.294 | 1.833 |
| 5.32 | 0.335 | 0.96 | 16.133 | P1 | 1.578 | 1.754 | 3.535 | 3.299 | 1.830 |
| 10.63 | 0.542 | 3.42 | 16.061 | P1 | 1.555 | 1.755 | 3.570 | 3.305 | 1.826 |

At step 2 the atoms were still moving when the relaxation stopped, with a force of 70 meV/Å, so that row is no relaxed state. In the relaxed steps the other five stresses stay within 0.042 GPa of the unstrained cell's. The first step's rise in stress over its strain is 6.2 GPa, where the elastic tensor, calculated separately, gives 6.6 for a very small one. The work of a step is the mean of stress times volume at its two ends, times its logarithmic strain, summed over the components. Up to step 1 that comes to 0.9 meV per atom, against a rise in energy of 1.0.

The stress was at its highest in the last relaxed step, and the next step did not settle, so that stress, 0.33 GPa at a strain of 5.3%, is only a lower bound on this path's strength.

### All the loads

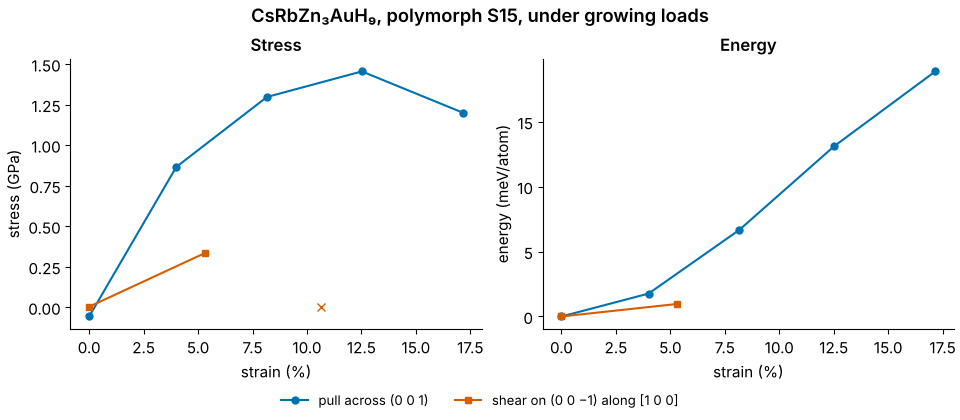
The stress (left) and the energy (right) of polymorph S15 along each load, with the other strains and the atoms relaxed at every step. A curve's peak, which lies near its highest point, is its ideal strength. A curve that ends without a peak gives only a lower bound on its strength. A cross at zero stress marks the strain of a further step, which isn't drawn since its atoms didn't settle.

In the pull across (0 0 1), step 1 stopped short of the limits, with a force of 25 meV/Å. In the pull across (0 0 1), step 2 stopped short of the limits, with a force of 17 meV/Å. In the pull across (0 0 1), step 4 stopped short of the limits, with a force of 31 meV/Å. In the shear on (0 0 −1) along [1 0 0], the atoms were still moving when the last step stopped, with a force of 70 meV/Å. These strengths are for a perfect crystal at 0 K, with its symmetry kept, and along these loads alone. The weakest direction may be another, and vibrations and flaws would lower them all. Their ranges come from the steps' size alone, and leave out the k-mesh and the functional's error.

## Vibrations at the zone centre, in DFT: polymorph S15 of CsRbZn3AuH9

### The relaxed cell

Frequencies are curvatures of the energy at its minimum, and a low one moves a lot with a small error in the structure. So the cell and the atoms were relaxed again with the settings that give the forces: r²SCAN+rVV10 in our DFT code, with projector-augmented waves up to 500 eV and a mesh of 4×4×2 k-points through Γ. All the runs here are without spin polarisation or spin–orbit coupling. Our DFT code's steps follow, between which the energy can also shift slightly as the basis follows the cell. The aim was forces under 0.004 eV/Å and stresses under 0.01 GPa.

| Step | Energy above the lowest (meV/atom) | Largest force component (eV/Å) | Pressure (GPa) |
| --- | --- | --- | --- |
| 1 | 0.160 | 0.0483 | -0.133 |
| 2 | 0.028 | 0.0194 | -0.005 |
| 3 | 0.005 | 0.0086 | 0.016 |
| 4 | 0.002 | 0.0045 | 0.003 |
| 5 | 0.000 | 0.0077 | 0.002 |
| 6 | 0.000 | 0.0018 | 0.001 |
| 7 | 0.013 | 0.0018 | 0.000 |

The volume went from 16.260 to 16.202 Å³ per atom. The total energy at rest is -2149.3008 eV per atom, which compares only with runs of the same build and settings. The space group is P1 and the point group 1. The gap on this mesh is 0.88 eV. The primitive cell that it returned, averaged over that symmetry, has these vectors, as rows in Å. They fix the Cartesian axes x, y and z of every tensor below:

```
 7.0714  -0.0030   0.0035
-0.4253   7.7815  -0.0119
-2.3645  -0.6634  17.6665
```

| Atom | Fractional coordinates in the primitive cell |
| --- | --- |
| H1 | 0.76306 0.40539 0.66811 |
| H2 | 0.94401 0.65910 0.77361 |
| H3 | 0.77913 0.02199 0.71771 |
| H4 | 0.89377 0.58884 0.79257 |
| H5 | 0.71816 0.34368 0.69308 |
| H6 | 0.83191 0.97182 0.69134 |
| H7 | 0.12785 0.85290 0.66101 |
| H8 | 0.10655 0.51385 0.62822 |
| H9 | 0.45139 0.94938 0.60020 |
| H10 | 0.49793 0.08174 0.78355 |
| H11 | 0.52253 0.42066 0.81537 |
| H12 | 0.18244 0.98942 0.85221 |
| H13 | 0.13680 0.16096 0.58738 |
| H14 | 0.77423 0.68611 0.60296 |
| H15 | 0.42528 0.49852 0.56476 |
| H16 | 0.49228 0.77482 0.85649 |
| H17 | 0.85770 0.24754 0.83612 |
| H18 | 0.22123 0.44891 0.88879 |
| H19 | 0.25890 0.35154 0.14768 |
| H20 | 0.45451 0.59801 0.25431 |
| H21 | 0.35160 0.95164 0.26395 |
| H22 | 0.40844 0.53798 0.27958 |
| H23 | 0.20827 0.28165 0.16671 |
| H24 | 0.40361 0.90458 0.23635 |
| H25 | 0.63084 0.86089 0.14908 |
| H26 | 0.60411 0.52138 0.11721 |
| H27 | 0.94660 0.96353 0.08499 |
| H28 | 0.07154 0.08058 0.29364 |
| H29 | 0.08954 0.41969 0.32679 |
| H30 | 0.74744 0.96543 0.34581 |
| H31 | 0.62635 0.16596 0.07607 |
| H32 | 0.27195 0.69906 0.09576 |
| H33 | 0.90790 0.49196 0.04553 |
| H34 | 0.07304 0.77349 0.36810 |
| H35 | 0.42152 0.24622 0.35467 |
| H36 | 0.76967 0.43806 0.38906 |
| Zn1 | 0.22418 0.94511 0.58692 |
| Zn2 | 0.99579 0.69484 0.59971 |
| Zn3 | 0.19842 0.48370 0.54064 |
| Zn4 | 0.41098 0.99245 0.86077 |
| Zn5 | 0.45055 0.45446 0.90687 |
| Zn6 | 0.63724 0.24040 0.84159 |
| Zn7 | 0.71776 0.95050 0.07162 |
| Zn8 | 0.49250 0.70204 0.09138 |
| Zn9 | 0.67890 0.48823 0.02610 |
| Zn10 | 0.97335 0.98658 0.36755 |
| Zn11 | 0.99611 0.44906 0.41438 |
| Zn12 | 0.19897 0.23946 0.35511 |
| Rb1 | 0.04977 0.73066 0.94867 |
| Rb2 | 0.51266 0.69333 0.70443 |
| Rb3 | 0.08321 0.21417 0.98672 |
| Rb4 | 0.13603 0.25671 0.74268 |
| Cs1 | 0.55265 0.72020 0.44102 |
| Cs2 | 0.00407 0.68505 0.20334 |
| Cs3 | 0.64036 0.21421 0.51330 |
| Cs4 | 0.67378 0.24241 0.23893 |
| Au1 | 0.57462 0.16940 0.97837 |
| Au2 | 0.55561 0.77356 0.95418 |
| Au3 | 0.10985 0.16483 0.48858 |
| Au4 | 0.08325 0.76735 0.46618 |

### Displaced cells and force constants

Each atom that symmetry doesn't relate to an earlier one was moved by 0.015 Å, in as many directions as its site's symmetry needs, and in both senses unless symmetry turns one into the other. That takes 360 cells, where there would be 360 without symmetry. Our DFT code returned these energies in eV (at zero smearing) and forces along x, y and z in eV/Å, with the shifts in Å:

```
at rest; energy -128958.045015
H1 -0.00010 0.00006 -0.00004
H2 -0.00002 0.00010 -0.00015
H3 0.00000 0.00000 0.00007
H4 0.00000 0.00008 0.00010
H5 -0.00002 0.00011 0.00054
H6 0.00022 -0.00011 -0.00018
H7 -0.00013 0.00004 0.00005
H8 0.00009 -0.00031 0.00034
H9 -0.00012 0.00018 -0.00001
H10 0.00024 0.00016 -0.00025
H11 0.00022 0.00009 -0.00019
H12 0.00008 -0.00002 0.00011
H13 -0.00046 0.00021 0.00086
H14 -0.00009 -0.00007 0.00010
H15 -0.00075 0.00001 -0.00022
H16 -0.00005 0.00014 -0.00046
H17 -0.00004 0.00012 0.00008
H18 0.00067 -0.00014 -0.00006
H19 -0.00016 0.00003 0.00004
H20 -0.00020 0.00010 0.00007
H21 -0.00042 0.00019 0.00003
H22 -0.00008 -0.00001 -0.00022
H23 -0.00019 -0.00017 -0.00015
H24 -0.00034 0.00010 -0.00026
H25 0.00016 0.00021 0.00015
H26 0.00014 -0.00023 0.00005
H27 -0.00019 0.00002 0.00004
H28 0.00027 0.00003 0.00012
H29 0.00005 0.00009 -0.00009
H30 -0.00009 0.00022 0.00021
H31 -0.00026 0.00034 0.00116
H32 -0.00017 -0.00028 -0.00010
H33 -0.00077 0.00005 -0.00031
H34 0.00002 -0.00018 -0.00003
H35 -0.00013 0.00001 -0.00019
H36 0.00060 -0.00021 0.00034
Zn1 0.00020 -0.00019 0.00016
Zn2 0.00002 0.00021 0.00007
Zn3 0.00070 -0.00032 -0.00001
Zn4 -0.00046 -0.00020 0.00020
Zn5 -0.00033 0.00028 0.00040
Zn6 -0.00010 -0.00021 0.00017
Zn7 0.00052 0.00015 0.00035
Zn8 0.00004 -0.00012 -0.00010
Zn9 0.00063 -0.00051 0.00037
Zn10 -0.00009 -0.00014 -0.00026
Zn11 -0.00052 0.00063 -0.00007
Zn12 -0.00004 -0.00029 -0.00042
Rb1 0.00053 -0.00001 -0.00005
Rb2 0.00022 -0.00038 0.00000
Rb3 -0.00020 0.00016 -0.00028
Rb4 -0.00038 0.00023 -0.00009
Cs1 0.00031 -0.00006 -0.00001
Cs2 0.00022 0.00008 0.00010
Cs3 -0.00026 -0.00012 -0.00038
Cs4 -0.00026 -0.00010 0.00020
Au1 0.00110 -0.00013 -0.00151
Au2 -0.00060 0.00020 -0.00008
Au3 0.00180 -0.00037 -0.00048
Au4 -0.00102 0.00023 0.00013

H1 moved by 0.01500 -0.00001 0.00001; energy -128958.044126
H1 -0.11946 -0.14926 0.13427
H2 0.00005 0.00037 0.00022
H3 0.00018 -0.00005 -0.00004
H4 0.00010 0.00019 0.00015
H5 0.11670 0.15097 -0.13409
H6 0.00012 -0.00024 0.00003
H7 -0.00015 -0.00013 -0.00001
H8 -0.00026 -0.00051 0.00069
H9 -0.00021 0.00015 -0.00004
H10 0.00028 0.00020 -0.00019
H11 0.00039 0.00003 -0.00068
H12 0.00012 -0.00005 0.00018
H13 -0.00055 0.00026 0.00083
H14 0.00043 0.00016 -0.00017
H15 -0.00117 -0.00006 -0.00010
H16 -0.00003 0.00012 -0.00039
H17 -0.00011 -0.00015 0.00082
H18 0.00073 -0.00011 -0.00002
H19 -0.00016 0.00003 0.00004
H20 -0.00020 0.00010 0.00007
H21 -0.00042 0.00020 0.00003
H22 -0.00008 -0.00001 -0.00021
H23 -0.00019 -0.00017 -0.00015
H24 -0.00034 0.00010 -0.00026
H25 0.00016 0.00025 0.00013
H26 0.00014 -0.00024 0.00008
H27 -0.00023 0.00005 0.00005
H28 0.00027 0.00000 0.00013
H29 0.00005 0.00010 -0.00010
H30 -0.00005 0.00019 0.00019
H31 -0.00032 0.00042 0.00097
H32 -0.00017 -0.00027 -0.00008
H33 -0.00078 0.00005 -0.00029
H34 0.00005 -0.00026 0.00014
H35 -0.00018 0.00002 -0.00026
H36 0.00064 -0.00017 0.00030
Zn1 0.00035 -0.00008 0.00025
Zn2 -0.00020 0.00092 -0.00009
Zn3 0.00124 -0.00050 -0.00051
Zn4 -0.00058 -0.00026 0.00011
Zn5 -0.00054 0.00040 0.00056
Zn6 0.00065 -0.00008 -0.00078
Zn7 0.00054 0.00005 0.00031
Zn8 0.00002 -0.00014 -0.00013
Zn9 0.00069 -0.00044 0.00041
Zn10 -0.00015 -0.00005 -0.00023
Zn11 -0.00062 0.00054 -0.00012
Zn12 0.00003 -0.00028 -0.00042
Rb1 0.00051 -0.00002 -0.00017
Rb2 0.00177 -0.00151 -0.00065
Rb3 -0.00020 0.00017 -0.00039
Rb4 0.00029 -0.00082 0.00105
Cs1 0.00031 -0.00006 0.00004
Cs2 0.00022 0.00007 0.00008
Cs3 -0.00056 0.00000 -0.00001
Cs4 -0.00027 -0.00009 0.00024
Au1 0.00120 -0.00007 -0.00150
Au2 -0.00062 0.00017 -0.00011
Au3 0.00171 -0.00030 -0.00037
Au4 -0.00112 0.00013 0.00014

H1 moved by -0.01500 0.00001 -0.00001; energy -128958.044160
H1 0.11316 0.15411 -0.13874
H2 -0.00010 -0.00017 -0.00051
H3 -0.00018 0.00006 0.00017
H4 -0.00011 -0.00004 0.00005
H5 -0.11073 -0.15551 0.13945
H6 0.00033 0.00002 -0.00039
H7 -0.00010 0.00021 0.00011
H8 0.00043 -0.00013 0.00001
H9 -0.00002 0.00021 0.00001
H10 0.00019 0.00012 -0.00031
H11 0.00005 0.00016 0.00031
H12 0.00004 0.00002 0.00005
H13 -0.00038 0.00016 0.00090
H14 -0.00059 -0.00026 0.00034
H15 -0.00032 0.00008 -0.00033
H16 -0.00006 0.00017 -0.00053
H17 0.00004 0.00038 -0.00064
H18 0.00061 -0.00018 -0.00011
H19 -0.00016 0.00003 0.00004
H20 -0.00020 0.00010 0.00007
H21 -0.00043 0.00019 0.00003
H22 -0.00008 0.00000 -0.00022
H23 -0.00019 -0.00017 -0.00015
H24 -0.00033 0.00011 -0.00026
H25 0.00016 0.00017 0.00017
H26 0.00014 -0.00023 0.00003
H27 -0.00016 0.00000 0.00003
H28 0.00027 0.00006 0.00011
H29 0.00005 0.00008 -0.00008
H30 -0.00013 0.00025 0.00023
H31 -0.00020 0.00026 0.00135
H32 -0.00017 -0.00028 -0.00011
H33 -0.00076 0.00006 -0.00033
H34 -0.00001 -0.00010 -0.00018
H35 -0.00009 -0.00001 -0.00013
H36 0.00057 -0.00025 0.00038
Zn1 0.00006 -0.00029 0.00008
Zn2 0.00020 -0.00049 0.00023
Zn3 0.00017 -0.00015 0.00047
Zn4 -0.00033 -0.00014 0.00028
Zn5 -0.00013 0.00016 0.00023
Zn6 -0.00084 -0.00033 0.00109
Zn7 0.00049 0.00025 0.00040
Zn8 0.00006 -0.00009 -0.00008
Zn9 0.00057 -0.00057 0.00033
Zn10 -0.00004 -0.00023 -0.00028
Zn11 -0.00043 0.00073 -0.00003
Zn12 -0.00011 -0.00030 -0.00043
Rb1 0.00055 -0.00001 0.00007
Rb2 -0.00133 0.00080 0.00068
Rb3 -0.00019 0.00015 -0.00017
Rb4 -0.00096 0.00122 -0.00116
Cs1 0.00030 -0.00006 -0.00006
Cs2 0.00022 0.00009 0.00011
Cs3 0.00004 -0.00023 -0.00072
Cs4 -0.00025 -0.00011 0.00017
Au1 0.00099 -0.00019 -0.00151
Au2 -0.00059 0.00023 -0.00005
Au3 0.00190 -0.00045 -0.00059
Au4 -0.00091 0.00034 0.00011

H1 moved by -0.00082 0.01498 -0.00002; energy -128958.043443
H1 -0.14018 -0.21704 0.17719
H2 0.00015 0.00053 0.00050
H3 -0.00016 0.00019 0.00011
H4 0.00010 0.00034 0.00021
H5 0.14133 0.21416 -0.17867
H6 0.00039 -0.00010 -0.00033
H7 -0.00044 -0.00011 0.00007
H8 0.00005 0.00014 0.00019
H9 -0.00022 -0.00001 -0.00005
H10 0.00025 0.00017 -0.00025
H11 -0.00019 0.00012 0.00059
H12 0.00008 -0.00004 0.00013
H13 -0.00037 0.00019 0.00080
H14 -0.00086 -0.00078 0.00068
H15 -0.00100 0.00038 -0.00052
H16 -0.00007 0.00014 -0.00044
H17 0.00006 -0.00008 0.00010
H18 0.00068 -0.00015 0.00008
H19 -0.00016 0.00003 0.00004
H20 -0.00019 0.00011 0.00006
H21 -0.00042 0.00020 0.00004
H22 -0.00008 -0.00001 -0.00021
H23 -0.00019 -0.00017 -0.00015
H24 -0.00033 0.00010 -0.00027
H25 0.00016 0.00023 0.00020
H26 0.00014 -0.00024 0.00011
H27 -0.00019 0.00003 0.00008
H28 0.00026 -0.00001 0.00016
H29 0.00004 0.00010 -0.00008
H30 -0.00004 0.00015 0.00022
H31 -0.00029 0.00034 0.00114
H32 -0.00018 -0.00027 -0.00006
H33 -0.00076 0.00006 -0.00026
H34 0.00015 -0.00025 0.00024
H35 -0.00018 0.00002 -0.00022
H36 0.00061 -0.00017 0.00033
Zn1 0.00015 0.00022 0.00011
Zn2 0.00196 0.00018 0.00005
Zn3 0.00094 -0.00053 -0.00010
Zn4 -0.00047 -0.00028 0.00018
Zn5 -0.00022 0.00027 -0.00006
Zn6 0.00008 0.00032 -0.00104
Zn7 0.00051 0.00012 0.00031
Zn8 0.00004 -0.00014 -0.00014
Zn9 0.00060 -0.00053 0.00034
Zn10 -0.00014 0.00006 -0.00028
Zn11 -0.00058 0.00054 -0.00016
Zn12 0.00001 -0.00027 -0.00044
Rb1 0.00053 -0.00004 -0.00014
Rb2 -0.00138 0.00031 0.00118
Rb3 -0.00019 0.00017 -0.00032
Rb4 -0.00093 0.00093 -0.00066
Cs1 0.00026 -0.00003 -0.00025
Cs2 0.00021 0.00007 -0.00001
Cs3 0.00004 0.00050 0.00132
Cs4 -0.00027 -0.00009 0.00014
Au1 0.00120 -0.00014 -0.00145
Au2 -0.00060 0.00024 -0.00002
Au3 0.00185 -0.00031 -0.00041
Au4 -0.00153 0.00013 0.00011

H1 moved by 0.00082 -0.01498 0.00002; energy -128958.043435
H1 0.15109 0.21896 -0.19041
H2 -0.00019 -0.00033 -0.00078
H3 0.00016 -0.00018 0.00002
H4 -0.00010 -0.00018 0.00000
H5 -0.15240 -0.21580 0.19277
H6 0.00005 -0.00012 -0.00002
H7 0.00018 0.00019 0.00004
H8 0.00014 -0.00074 0.00047
H9 -0.00002 0.00036 0.00002
H10 0.00022 0.00015 -0.00025
H11 0.00063 0.00007 -0.00095
H12 0.00009 0.00000 0.00010
H13 -0.00056 0.00022 0.00092
H14 0.00064 0.00060 -0.00043
H15 -0.00052 -0.00035 0.00006
H16 -0.00003 0.00015 -0.00048
H17 -0.00013 0.00030 0.00008
H18 0.00067 -0.00014 -0.00020
H19 -0.00017 0.00002 0.00004
H20 -0.00020 0.00009 0.00008
H21 -0.00042 0.00019 0.00003
H22 -0.00008 0.00000 -0.00023
H23 -0.00019 -0.00017 -0.00015
H24 -0.00034 0.00011 -0.00025
H25 0.00015 0.00019 0.00010
H26 0.00014 -0.00023 0.00000
H27 -0.00019 0.00002 0.00001
H28 0.00028 0.00007 0.00009
H29 0.00006 0.00007 -0.00010
H30 -0.00014 0.00028 0.00020
H31 -0.00023 0.00034 0.00119
H32 -0.00016 -0.00028 -0.00013
H33 -0.00078 0.00005 -0.00035
H34 -0.00011 -0.00011 -0.00028
H35 -0.00008 0.00000 -0.00016
H36 0.00059 -0.00025 0.00035
Zn1 0.00024 -0.00058 0.00022
Zn2 -0.00184 0.00021 0.00010
Zn3 0.00048 -0.00012 0.00010
Zn4 -0.00044 -0.00013 0.00021
Zn5 -0.00044 0.00029 0.00084
Zn6 -0.00026 -0.00074 0.00134
Zn7 0.00052 0.00018 0.00040
Zn8 0.00003 -0.00010 -0.00007
Zn9 0.00065 -0.00049 0.00040
Zn10 -0.00005 -0.00033 -0.00023
Zn11 -0.00047 0.00073 0.00001
Zn12 -0.00010 -0.00031 -0.00041
Rb1 0.00054 0.00002 0.00004
Rb2 0.00173 -0.00100 -0.00113
Rb3 -0.00020 0.00014 -0.00024
Rb4 0.00016 -0.00046 0.00049
Cs1 0.00035 -0.00009 0.00022
Cs2 0.00023 0.00009 0.00020
Cs3 -0.00057 -0.00071 -0.00207
Cs4 -0.00024 -0.00010 0.00027
Au1 0.00099 -0.00012 -0.00156
Au2 -0.00060 0.00016 -0.00013
Au3 0.00175 -0.00043 -0.00055
Au4 -0.00053 0.00033 0.00014

H1 moved by -0.00199 -0.00056 0.01486; energy -128958.043244
H1 0.16156 0.22637 -0.20870
H2 -0.00002 0.00010 -0.00014
H3 -0.00010 0.00012 0.00030
H4 0.00009 0.00033 0.00062
H5 -0.16167 -0.22860 0.20033
H6 0.00027 0.00003 -0.00043
H7 0.00010 0.00021 0.00007
H8 0.00000 -0.00043 0.00067
H9 0.00007 0.00035 0.00006
H10 0.00026 0.00016 -0.00060
H11 -0.00004 0.00026 0.00005
H12 0.00001 -0.00005 -0.00008
H13 -0.00042 0.00021 0.00097
H14 0.00023 0.00036 0.00053
H15 -0.00055 -0.00020 0.00015
H16 -0.00004 0.00019 -0.00056
H17 0.00000 -0.00007 0.00064
H18 0.00062 -0.00010 -0.00019
H19 -0.00016 0.00003 0.00005
H20 -0.00020 0.00009 0.00007
H21 -0.00042 0.00018 0.00004
H22 -0.00008 0.00001 -0.00022
H23 -0.00019 -0.00017 -0.00016
H24 -0.00033 0.00011 -0.00027
H25 0.00015 0.00016 0.00024
H26 0.00014 -0.00023 0.00007
H27 -0.00012 -0.00005 0.00008
H28 0.00027 0.00005 0.00020
H29 0.00006 0.00005 -0.00003
H30 -0.00012 0.00025 0.00029
H31 -0.00005 0.00021 0.00151
H32 -0.00019 -0.00028 -0.00007
H33 -0.00075 0.00008 -0.00029
H34 -0.00004 -0.00017 -0.00004
H35 -0.00007 -0.00002 -0.00006
H36 0.00060 -0.00024 0.00042
Zn1 0.00003 -0.00040 0.00016
Zn2 -0.00085 0.00005 0.00010
Zn3 0.00050 -0.00024 0.00007
Zn4 -0.00044 -0.00005 0.00050
Zn5 -0.00018 0.00001 0.00032
Zn6 -0.00014 -0.00065 0.00196
Zn7 0.00048 0.00037 0.00037
Zn8 0.00008 -0.00008 -0.00013
Zn9 0.00055 -0.00063 0.00026
Zn10 -0.00007 -0.00021 -0.00030
Zn11 -0.00047 0.00066 -0.00008
Zn12 -0.00011 -0.00029 -0.00048
Rb1 0.00054 0.00000 0.00011
Rb2 -0.00065 0.00040 0.00018
Rb3 -0.00022 0.00017 -0.00034
Rb4 0.00015 -0.00028 0.00074
Cs1 0.00034 -0.00014 0.00005
Cs2 0.00020 0.00008 -0.00004
Cs3 0.00068 0.00220 0.00295
Cs4 -0.00025 -0.00010 0.00000
Au1 0.00052 -0.00026 -0.00149
Au2 -0.00058 0.00027 0.00000
Au3 0.00184 -0.00045 -0.00059
Au4 -0.00081 0.00029 0.00015

H1 moved by 0.00199 0.00056 -0.01486; energy -128958.043262
H1 -0.15164 -0.20975 0.20721
H2 -0.00003 0.00010 -0.00018
H3 0.00010 -0.00010 -0.00018
H4 -0.00010 -0.00017 -0.00041
H5 0.15151 0.21245 -0.19758
H6 0.00018 -0.00025 0.00007
H7 -0.00035 -0.00013 0.00004
H8 0.00020 -0.00019 0.00000
H9 -0.00031 0.00000 -0.00009
H10 0.00021 0.00017 0.00010
H11 0.00048 -0.00006 -0.00041
H12 0.00016 0.00002 0.00031
H13 -0.00051 0.00020 0.00075
H14 -0.00041 -0.00050 -0.00035
H15 -0.00095 0.00022 -0.00061
H16 -0.00006 0.00010 -0.00036
H17 -0.00007 0.00030 -0.00045
H18 0.00072 -0.00018 0.00007
H19 -0.00016 0.00003 0.00003
H20 -0.00020 0.00011 0.00007
H21 -0.00043 0.00020 0.00003
H22 -0.00008 -0.00002 -0.00022
H23 -0.00019 -0.00017 -0.00014
H24 -0.00034 0.00010 -0.00025
H25 0.00016 0.00027 0.00005
H26 0.00014 -0.00023 0.00003
H27 -0.00026 0.00010 0.00001
H28 0.00026 0.00001 0.00004
H29 0.00004 0.00012 -0.00015
H30 -0.00007 0.00018 0.00013
H31 -0.00047 0.00047 0.00081
H32 -0.00015 -0.00027 -0.00012
H33 -0.00079 0.00003 -0.00032
H34 0.00008 -0.00018 -0.00001
H35 -0.00020 0.00004 -0.00033
H36 0.00060 -0.00017 0.00027
Zn1 0.00037 0.00003 0.00016
Zn2 0.00091 0.00034 0.00004
Zn3 0.00091 -0.00040 -0.00008
Zn4 -0.00047 -0.00036 -0.00011
Zn5 -0.00048 0.00055 0.00047
Zn6 -0.00004 0.00023 -0.00166
Zn7 0.00055 -0.00007 0.00034
Zn8 -0.00001 -0.00015 -0.00008
Zn9 0.00070 -0.00038 0.00049
Zn10 -0.00012 -0.00007 -0.00021
Zn11 -0.00058 0.00061 -0.00007
Zn12 0.00003 -0.00029 -0.00037
Rb1 0.00052 -0.00002 -0.00021
Rb2 0.00110 -0.00117 -0.00020
Rb3 -0.00017 0.00014 -0.00022
Rb4 -0.00092 0.00074 -0.00094
Cs1 0.00027 0.00001 -0.00007
Cs2 0.00023 0.00008 0.00024
Cs3 -0.00124 -0.00254 -0.00387
Cs4 -0.00026 -0.00009 0.00041
Au1 0.00167 0.00000 -0.00152
Au2 -0.00062 0.00013 -0.00016
Au3 0.00176 -0.00030 -0.00037
Au4 -0.00123 0.00018 0.00010

H2 moved by 0.01500 -0.00001 0.00001; energy -128958.044022
H1 -0.00002 0.00024 -0.00002
H2 -0.13328 -0.18362 0.10879
H3 0.00013 0.00002 -0.00005
H4 0.13069 0.18328 -0.10984
H5 -0.00004 0.00007 0.00053
H6 0.00013 -0.00008 -0.00009
H7 -0.00013 -0.00014 0.00044
H8 0.00021 -0.00029 0.00031
H9 -0.00019 0.00016 0.00003
H10 0.00025 0.00019 -0.00027
H11 0.00049 0.00028 -0.00037
H12 0.00015 -0.00014 -0.00005
H13 -0.00046 0.00020 0.00088
H14 0.00001 -0.00004 -0.00025
H15 -0.00078 0.00000 -0.00024
H16 -0.00009 0.00021 -0.00056
H17 -0.00011 0.00008 0.00014
H18 0.00161 -0.00038 0.00046
H19 -0.00016 0.00003 0.00005
H20 -0.00020 0.00010 0.00007
H21 -0.00042 0.00019 0.00004
H22 -0.00008 -0.00001 -0.00022
H23 -0.00018 -0.00017 -0.00015
H24 -0.00034 0.00010 -0.00026
H25 0.00016 0.00020 0.00015
H26 0.00014 -0.00024 0.00006
H27 -0.00025 0.00005 0.00006
H28 0.00027 0.00002 0.00016
H29 0.00005 0.00008 -0.00006
H30 -0.00008 0.00021 0.00022
H31 -0.00029 0.00035 0.00110
H32 -0.00013 -0.00028 -0.00004
H33 -0.00076 0.00004 -0.00022
H34 0.00000 -0.00019 0.00006
H35 -0.00014 0.00001 -0.00018
H36 0.00061 -0.00021 0.00035
Zn1 0.00039 -0.00004 -0.00008
Zn2 -0.00044 0.00004 0.00007
Zn3 0.00077 -0.00034 0.00000
Zn4 -0.00044 -0.00021 0.00020
Zn5 -0.00089 0.00019 0.00059
Zn6 0.00022 -0.00012 0.00021
Zn7 0.00056 0.00013 0.00038
Zn8 -0.00004 -0.00014 -0.00009
Zn9 0.00080 -0.00051 0.00032
Zn10 -0.00012 -0.00010 -0.00027
Zn11 -0.00054 0.00064 -0.00010
Zn12 -0.00002 -0.00030 -0.00044
Rb1 0.00058 -0.00007 0.00024
Rb2 0.00201 -0.00005 0.00017
Rb3 -0.00020 0.00021 -0.00036
Rb4 -0.00086 0.00063 0.00021
Cs1 0.00032 -0.00007 0.00002
Cs2 0.00022 0.00008 0.00002
Cs3 -0.00025 -0.00012 -0.00031
Cs4 -0.00026 -0.00010 0.00016
Au1 0.00116 -0.00012 -0.00155
Au2 -0.00057 0.00015 -0.00008
Au3 0.00177 -0.00036 -0.00046
Au4 -0.00094 0.00025 0.00013

H2 moved by -0.01500 0.00001 -0.00001; energy -128958.044050
H1 -0.00018 -0.00012 -0.00006
H2 0.12780 0.19075 -0.11321
H3 -0.00013 -0.00001 0.00018
H4 -0.12520 -0.19005 0.11418
H5 0.00000 0.00014 0.00055
H6 0.00032 -0.00014 -0.00027
H7 -0.00012 0.00022 -0.00033
H8 -0.00003 -0.00034 0.00037
H9 -0.00005 0.00020 -0.00006
H10 0.00023 0.00014 -0.00023
H11 -0.00005 -0.00010 -0.00001
H12 0.00002 0.00011 0.00027
H13 -0.00047 0.00022 0.00085
H14 -0.00019 -0.00009 0.00045
H15 -0.00073 0.00002 -0.00021
H16 -0.00001 0.00008 -0.00037
H17 0.00004 0.00015 0.00003
H18 -0.00026 0.00009 -0.00059
H19 -0.00016 0.00002 0.00004
H20 -0.00020 0.00010 0.00007
H21 -0.00043 0.00019 0.00003
H22 -0.00008 -0.00001 -0.00022
H23 -0.00019 -0.00017 -0.00015
H24 -0.00034 0.00010 -0.00026
H25 0.00016 0.00022 0.00015
H26 0.00014 -0.00022 0.00005
H27 -0.00014 0.00000 0.00003
H28 0.00027 0.00005 0.00009
H29 0.00006 0.00009 -0.00012
H30 -0.00011 0.00022 0.00020
H31 -0.00023 0.00033 0.00123
H32 -0.00021 -0.00027 -0.00015
H33 -0.00077 0.00007 -0.00040
H34 0.00004 -0.00016 -0.00011
H35 -0.00012 0.00001 -0.00020
H36 0.00059 -0.00021 0.00034
Zn1 0.00001 -0.00033 0.00040
Zn2 0.00048 0.00037 0.00009
Zn3 0.00063 -0.00030 -0.00001
Zn4 -0.00048 -0.00019 0.00019
Zn5 0.00022 0.00036 0.00020
Zn6 -0.00041 -0.00030 0.00014
Zn7 0.00048 0.00017 0.00033
Zn8 0.00011 -0.00010 -0.00011
Zn9 0.00045 -0.00051 0.00042
Zn10 -0.00007 -0.00017 -0.00024
Zn11 -0.00051 0.00063 -0.00005
Zn12 -0.00006 -0.00029 -0.00041
Rb1 0.00048 0.00005 -0.00033
Rb2 -0.00164 -0.00070 -0.00021
Rb3 -0.00019 0.00010 -0.00020
Rb4 0.00009 -0.00019 -0.00039
Cs1 0.00029 -0.00005 -0.00004
Cs2 0.00021 0.00009 0.00018
Cs3 -0.00027 -0.00011 -0.00045
Cs4 -0.00025 -0.00010 0.00025
Au1 0.00103 -0.00014 -0.00147
Au2 -0.00063 0.00025 -0.00008
Au3 0.00183 -0.00038 -0.00050
Au4 -0.00109 0.00021 0.00012

H2 moved by -0.00082 0.01498 -0.00002; energy -128958.043021
H1 0.00017 0.00049 0.00001
H2 -0.17228 -0.27418 0.15678
H3 -0.00012 0.00005 0.00021
H4 0.17265 0.27239 -0.15670
H5 -0.00007 0.00009 0.00065
H6 0.00027 -0.00006 -0.00043
H7 -0.00031 0.00016 0.00042
H8 0.00022 -0.00036 -0.00007
H9 -0.00013 0.00022 0.00005
H10 0.00039 0.00027 -0.00039
H11 0.00033 -0.00004 -0.00018
H12 -0.00016 0.00002 -0.00014
H13 -0.00047 0.00019 0.00092
H14 -0.00014 0.00011 -0.00010
H15 -0.00075 -0.00002 -0.00030
H16 -0.00023 0.00017 -0.00043
H17 0.00041 0.00078 -0.00017
H18 0.00046 -0.00020 -0.00017
H19 -0.00016 0.00004 0.00004
H20 -0.00020 0.00010 0.00007
H21 -0.00042 0.00019 0.00004
H22 -0.00008 -0.00001 -0.00022
H23 -0.00019 -0.00018 -0.00015
H24 -0.00034 0.00010 -0.00026
H25 0.00018 0.00023 0.00016
H26 0.00015 -0.00026 0.00006
H27 -0.00024 0.00010 0.00007
H28 0.00027 0.00003 0.00013
H29 0.00004 0.00009 -0.00007
H30 -0.00010 0.00023 0.00021
H31 -0.00033 0.00036 0.00104
H32 -0.00011 -0.00029 -0.00003
H33 -0.00081 0.00001 -0.00029
H34 0.00000 -0.00016 -0.00002
H35 -0.00013 0.00000 -0.00019
H36 0.00060 -0.00022 0.00033
Zn1 0.00031 -0.00008 -0.00006
Zn2 -0.00022 -0.00021 0.00038
Zn3 0.00063 -0.00027 0.00026
Zn4 -0.00013 -0.00063 0.00025
Zn5 -0.00029 0.00051 0.00043
Zn6 -0.00065 0.00033 0.00016
Zn7 0.00057 0.00001 0.00038
Zn8 -0.00004 -0.00011 -0.00010
Zn9 0.00072 -0.00045 0.00042
Zn10 -0.00010 -0.00014 -0.00027
Zn11 -0.00051 0.00068 -0.00006
Zn12 -0.00003 -0.00030 -0.00043
Rb1 0.00057 0.00012 0.00058
Rb2 -0.00031 -0.00055 0.00003
Rb3 -0.00020 0.00016 -0.00019
Rb4 -0.00001 0.00074 -0.00042
Cs1 0.00031 -0.00007 0.00001
Cs2 0.00023 0.00009 0.00006
Cs3 -0.00027 -0.00009 -0.00041
Cs4 -0.00026 -0.00010 0.00021
Au1 0.00125 -0.00008 -0.00153
Au2 -0.00077 0.00013 -0.00015
Au3 0.00177 -0.00041 -0.00053
Au4 -0.00094 0.00031 0.00011

H2 moved by 0.00082 -0.01498 0.00002; energy -128958.042979
H1 -0.00037 -0.00038 -0.00010
H2 0.18848 0.28299 -0.17104
H3 0.00012 -0.00003 -0.00008
H4 -0.18888 -0.28084 0.17087
H5 0.00002 0.00012 0.00043
H6 0.00018 -0.00015 0.00006
H7 0.00006 -0.00007 -0.00031
H8 -0.00004 -0.00026 0.00075
H9 -0.00011 0.00015 -0.00008
H10 0.00008 0.00006 -0.00012
H11 0.00011 0.00023 -0.00020
H12 0.00031 -0.00005 0.00036
H13 -0.00046 0.00022 0.00081
H14 -0.00004 -0.00024 0.00029
H15 -0.00076 0.00003 -0.00015
H16 0.00013 0.00012 -0.00049
H17 -0.00049 -0.00056 0.00034
H18 0.00088 -0.00009 0.00004
H19 -0.00016 0.00002 0.00004
H20 -0.00020 0.00010 0.00007
H21 -0.00042 0.00019 0.00003
H22 -0.00008 -0.00001 -0.00022
H23 -0.00019 -0.00016 -0.00015
H24 -0.00034 0.00010 -0.00026
H25 0.00014 0.00019 0.00014
H26 0.00013 -0.00021 0.00005
H27 -0.00015 -0.00005 0.00001
H28 0.00027 0.00003 0.00012
H29 0.00006 0.00009 -0.00011
H30 -0.00009 0.00021 0.00021
H31 -0.00019 0.00032 0.00129
H32 -0.00022 -0.00026 -0.00016
H33 -0.00073 0.00009 -0.00032
H34 0.00004 -0.00019 -0.00003
H35 -0.00013 0.00001 -0.00019
H36 0.00061 -0.00020 0.00035
Zn1 0.00009 -0.00030 0.00039
Zn2 0.00026 0.00063 -0.00022
Zn3 0.00078 -0.00037 -0.00027
Zn4 -0.00077 0.00021 0.00015
Zn5 -0.00037 0.00006 0.00037
Zn6 0.00046 -0.00074 0.00018
Zn7 0.00047 0.00029 0.00033
Zn8 0.00012 -0.00013 -0.00010
Zn9 0.00053 -0.00056 0.00032
Zn10 -0.00009 -0.00014 -0.00024
Zn11 -0.00054 0.00059 -0.00009
Zn12 -0.00005 -0.00029 -0.00041
Rb1 0.00049 -0.00014 -0.00067
Rb2 0.00075 -0.00020 -0.00002
Rb3 -0.00020 0.00015 -0.00036
Rb4 -0.00075 -0.00030 0.00024
Cs1 0.00030 -0.00005 -0.00003
Cs2 0.00021 0.00007 0.00013
Cs3 -0.00026 -0.00014 -0.00035
Cs4 -0.00026 -0.00010 0.00020
Au1 0.00094 -0.00018 -0.00148
Au2 -0.00043 0.00027 -0.00001
Au3 0.00183 -0.00034 -0.00043
Au4 -0.00109 0.00016 0.00014

H2 moved by -0.00199 -0.00056 0.01486; energy -128958.043883
H1 0.00024 0.00067 0.00004
H2 0.13683 0.20857 -0.12533
H3 -0.00002 0.00006 0.00007
H4 -0.13745 -0.20758 0.12282
H5 -0.00004 0.00019 0.00112
H6 0.00030 -0.00024 -0.00013
H7 0.00021 0.00040 -0.00022
H8 0.00012 -0.00045 0.00048
H9 -0.00002 0.00021 -0.00001
H10 0.00013 0.00013 -0.00025
H11 0.00024 0.00012 -0.00032
H12 -0.00028 -0.00035 0.00002
H13 -0.00047 0.00022 0.00084
H14 -0.00018 -0.00017 0.00007
H15 -0.00065 -0.00003 -0.00012
H16 -0.00012 0.00010 -0.00060
H17 -0.00018 -0.00013 -0.00004
H18 0.00085 -0.00022 -0.00007
H19 -0.00016 0.00002 0.00003
H20 -0.00020 0.00010 0.00008
H21 -0.00043 0.00019 0.00003
H22 -0.00008 -0.00001 -0.00023
H23 -0.00019 -0.00017 -0.00015
H24 -0.00034 0.00011 -0.00025
H25 0.00017 0.00022 0.00005
H26 0.00013 -0.00022 -0.00001
H27 -0.00021 0.00002 0.00001
H28 0.00028 0.00006 0.00005
H29 0.00006 0.00009 -0.00015
H30 -0.00013 0.00025 0.00017
H31 -0.00025 0.00033 0.00108
H32 -0.00014 -0.00027 -0.00013
H33 -0.00077 0.00007 -0.00034
H34 -0.00002 -0.00012 -0.00023
H35 -0.00011 0.00001 -0.00021
H36 0.00059 -0.00022 0.00032
Zn1 -0.00005 -0.00046 0.00049
Zn2 -0.00012 0.00027 0.00043
Zn3 0.00059 -0.00022 0.00000
Zn4 -0.00012 -0.00015 0.00025
Zn5 -0.00041 0.00025 0.00049
Zn6 -0.00012 -0.00046 0.00034
Zn7 0.00057 0.00015 0.00042
Zn8 0.00000 -0.00015 -0.00005
Zn9 0.00061 -0.00051 0.00040
Zn10 -0.00005 -0.00024 -0.00022
Zn11 -0.00050 0.00066 0.00000
Zn12 -0.00009 -0.00030 -0.00038
Rb1 0.00036 -0.00036 0.00182
Rb2 0.00047 -0.00009 -0.00023
Rb3 -0.00021 0.00020 -0.00019
Rb4 0.00004 -0.00027 -0.00025
Cs1 0.00031 -0.00006 0.00002
Cs2 0.00023 0.00008 0.00024
Cs3 -0.00026 -0.00014 -0.00053
Cs4 -0.00024 -0.00010 0.00032
Au1 0.00099 -0.00011 -0.00152
Au2 -0.00067 0.00023 0.00003
Au3 0.00185 -0.00040 -0.00051
Au4 -0.00088 0.00022 0.00011

H2 moved by 0.00199 0.00056 -0.01486; energy -128958.043868
H1 -0.00045 -0.00056 -0.00013
H2 -0.13193 -0.19917 0.12990
H3 0.00002 -0.00005 0.00006
H4 0.13254 0.19852 -0.12762
H5 -0.00001 0.00002 -0.00004
H6 0.00014 0.00003 -0.00023
H7 -0.00047 -0.00033 0.00031
H8 0.00005 -0.00017 0.00019
H9 -0.00021 0.00015 -0.00003
H10 0.00035 0.00020 -0.00026
H11 0.00020 0.00007 -0.00005
H12 0.00045 0.00032 0.00021
H13 -0.00046 0.00019 0.00088
H14 0.00001 0.00004 0.00013
H15 -0.00086 0.00005 -0.00033
H16 0.00003 0.00019 -0.00032
H17 0.00011 0.00036 0.00021
H18 0.00049 -0.00007 -0.00006
H19 -0.00016 0.00003 0.00005
H20 -0.00020 0.00010 0.00006
H21 -0.00042 0.00019 0.00004
H22 -0.00008 0.00000 -0.00021
H23 -0.00019 -0.00017 -0.00016
H24 -0.00033 0.00010 -0.00027
H25 0.00015 0.00020 0.00025
H26 0.00014 -0.00024 0.00012
H27 -0.00018 0.00003 0.00008
H28 0.00026 0.00000 0.00020
H29 0.00004 0.00008 -0.00003
H30 -0.00005 0.00019 0.00025
H31 -0.00027 0.00034 0.00125
H32 -0.00019 -0.00028 -0.00006
H33 -0.00077 0.00003 -0.00027
H34 0.00006 -0.00024 0.00019
H35 -0.00016 0.00001 -0.00017
H36 0.00062 -0.00019 0.00037
Zn1 0.00046 0.00010 -0.00017
Zn2 0.00018 0.00015 -0.00027
Zn3 0.00083 -0.00043 -0.00001
Zn4 -0.00080 -0.00026 0.00014
Zn5 -0.00026 0.00032 0.00030
Zn6 -0.00007 0.00004 0.00000
Zn7 0.00047 0.00014 0.00029
Zn8 0.00007 -0.00008 -0.00016
Zn9 0.00064 -0.00051 0.00034
Zn10 -0.00014 -0.00003 -0.00029
Zn11 -0.00055 0.00060 -0.00015
Zn12 0.00001 -0.00029 -0.00046
Rb1 0.00071 0.00035 -0.00182
Rb2 -0.00004 -0.00066 0.00026
Rb3 -0.00018 0.00011 -0.00037
Rb4 -0.00082 0.00073 0.00009
Cs1 0.00031 -0.00007 -0.00005
Cs2 0.00020 0.00008 -0.00005
Cs3 -0.00027 -0.00009 -0.00022
Cs4 -0.00027 -0.00009 0.00008
Au1 0.00120 -0.00015 -0.00149
Au2 -0.00054 0.00016 -0.00019
Au3 0.00175 -0.00034 -0.00045
Au4 -0.00117 0.00025 0.00013

H3 moved by 0.01500 -0.00001 0.00001; energy -128958.043558
H1 0.00008 -0.00008 -0.00013
H2 0.00010 -0.00001 -0.00016
H3 -0.19411 0.15352 0.19603
H4 -0.00006 0.00016 0.00010
H5 -0.00021 -0.00012 0.00068
H6 0.18900 -0.15401 -0.19536
H7 0.00107 -0.00070 -0.00081
H8 0.00013 -0.00044 0.00028
H9 0.00108 0.00025 0.00018
H10 0.00016 0.00020 0.00025
H11 0.00028 0.00024 -0.00024
H12 -0.00020 -0.00004 0.00017
H13 -0.00038 0.00022 0.00094
H14 -0.00022 0.00026 0.00046
H15 -0.00068 -0.00001 -0.00019
H16 -0.00008 0.00007 -0.00037
H17 0.00046 -0.00021 -0.00046
H18 0.00063 -0.00016 -0.00013
H19 -0.00016 0.00003 0.00005
H20 -0.00020 0.00010 0.00007
H21 -0.00042 0.00019 0.00003
H22 -0.00008 0.00000 -0.00021
H23 -0.00019 -0.00017 -0.00016
H24 -0.00033 0.00011 -0.00026
H25 0.00015 0.00018 0.00019
H26 0.00013 -0.00023 0.00011
H27 -0.00016 0.00001 0.00005
H28 0.00027 0.00004 0.00017
H29 0.00006 0.00008 -0.00006
H30 -0.00010 0.00023 0.00025
H31 -0.00021 0.00030 0.00138
H32 -0.00018 -0.00028 -0.00009
H33 -0.00075 0.00005 -0.00031
H34 -0.00001 -0.00010 -0.00016
H35 -0.00012 0.00001 -0.00015
H36 0.00059 -0.00022 0.00038
Zn1 -0.00033 -0.00057 0.00063
Zn2 0.00096 0.00017 0.00002
Zn3 0.00056 -0.00028 -0.00007
Zn4 0.00009 0.00024 -0.00053
Zn5 -0.00017 0.00023 0.00048
Zn6 -0.00081 -0.00104 -0.00044
Zn7 0.00048 0.00024 0.00034
Zn8 0.00008 -0.00013 -0.00012
Zn9 0.00060 -0.00049 0.00034
Zn10 -0.00005 -0.00021 -0.00029
Zn11 -0.00051 0.00066 -0.00008
Zn12 -0.00006 -0.00029 -0.00046
Rb1 0.00058 -0.00004 0.00014
Rb2 0.00020 0.00066 0.00050
Rb3 -0.00018 0.00015 -0.00019
Rb4 0.00204 0.00137 -0.00001
Cs1 0.00028 -0.00008 -0.00012
Cs2 0.00021 0.00008 0.00005
Cs3 -0.00034 0.00016 -0.00092
Cs4 -0.00026 -0.00010 0.00012
Au1 0.00106 -0.00006 -0.00141
Au2 -0.00070 0.00020 -0.00006
Au3 0.00187 -0.00038 -0.00048
Au4 -0.00093 0.00006 0.00003

H3 moved by -0.01500 0.00001 -0.00001; energy -128958.043556
H1 -0.00028 0.00021 0.00004
H2 -0.00015 0.00021 -0.00015
H3 0.19450 -0.14392 -0.18387
H4 0.00006 0.00000 0.00010
H5 0.00018 0.00032 0.00040
H6 -0.18900 0.14421 0.18298
H7 -0.00130 0.00078 0.00091
H8 0.00005 -0.00018 0.00040
H9 -0.00133 0.00011 -0.00021
H10 0.00034 0.00011 -0.00080
H11 0.00016 -0.00005 -0.00014
H12 0.00036 0.00001 0.00005
H13 -0.00055 0.00020 0.00079
H14 0.00005 -0.00040 -0.00027
H15 -0.00082 0.00003 -0.00026
H16 -0.00001 0.00022 -0.00055
H17 -0.00054 0.00046 0.00066
H18 0.00071 -0.00013 0.00001
H19 -0.00017 0.00002 0.00004
H20 -0.00020 0.00010 0.00007
H21 -0.00042 0.00020 0.00003
H22 -0.00008 -0.00001 -0.00022
H23 -0.00019 -0.00017 -0.00015
H24 -0.00034 0.00010 -0.00025
H25 0.00016 0.00024 0.00010
H26 0.00015 -0.00023 0.00000
H27 -0.00023 0.00004 0.00004
H28 0.00027 0.00002 0.00008
H29 0.00005 0.00010 -0.00012
H30 -0.00009 0.00021 0.00017
H31 -0.00031 0.00039 0.00093
H32 -0.00016 -0.00027 -0.00010
H33 -0.00079 0.00006 -0.00030
H34 0.00004 -0.00025 0.00011
H35 -0.00014 0.00001 -0.00024
H36 0.00062 -0.00019 0.00030
Zn1 0.00072 0.00020 -0.00031
Zn2 -0.00093 0.00027 0.00013
Zn3 0.00085 -0.00036 0.00006
Zn4 -0.00102 -0.00067 0.00096
Zn5 -0.00050 0.00033 0.00031
Zn6 0.00067 0.00062 0.00079
Zn7 0.00056 0.00005 0.00037
Zn8 -0.00001 -0.00010 -0.00009
Zn9 0.00065 -0.00053 0.00040
Zn10 -0.00014 -0.00007 -0.00021
Zn11 -0.00054 0.00061 -0.00006
Zn12 -0.00002 -0.00030 -0.00039
Rb1 0.00048 0.00001 -0.00024
Rb2 0.00023 -0.00148 -0.00050
Rb3 -0.00021 0.00016 -0.00037
Rb4 -0.00277 -0.00085 -0.00017
Cs1 0.00033 -0.00004 0.00011
Cs2 0.00023 0.00008 0.00015
Cs3 -0.00018 -0.00040 0.00018
Cs4 -0.00025 -0.00010 0.00030
Au1 0.00113 -0.00021 -0.00161
Au2 -0.00050 0.00020 -0.00010
Au3 0.00174 -0.00037 -0.00048
Au4 -0.00111 0.00041 0.00022

H3 moved by -0.00082 0.01498 -0.00002; energy -128958.043871
H1 -0.00017 0.00027 0.00007
H2 -0.00001 0.00014 -0.00009
H3 0.15540 -0.14512 -0.16084
H4 0.00000 0.00005 0.00010
H5 -0.00009 0.00099 0.00029
H6 -0.15545 0.13964 0.15852
H7 -0.00078 -0.00011 0.00033
H8 -0.00011 -0.00018 0.00042
H9 -0.00045 0.00003 -0.00016
H10 0.00017 0.00062 -0.00006
H11 0.00037 0.00006 -0.00013
H12 0.00015 0.00002 0.00022
H13 -0.00035 0.00019 0.00066
H14 -0.00045 0.00053 0.00069
H15 -0.00082 0.00013 -0.00021
H16 -0.00008 0.00016 -0.00042
H17 -0.00003 0.00031 -0.00013
H18 0.00068 -0.00018 -0.00002
H19 -0.00016 0.00003 0.00004
H20 -0.00020 0.00011 0.00007
H21 -0.00042 0.00020 0.00003
H22 -0.00008 -0.00002 -0.00021
H23 -0.00019 -0.00017 -0.00015
H24 -0.00034 0.00010 -0.00026
H25 0.00016 0.00024 0.00013
H26 0.00014 -0.00024 0.00005
H27 -0.00022 0.00005 0.00004
H28 0.00027 -0.00001 0.00008
H29 0.00005 0.00011 -0.00014
H30 -0.00008 0.00017 0.00019
H31 -0.00034 0.00036 0.00106
H32 -0.00017 -0.00028 -0.00010
H33 -0.00077 0.00004 -0.00031
H34 0.00009 -0.00026 0.00010
H35 -0.00014 0.00001 -0.00024
H36 0.00062 -0.00017 0.00032
Zn1 0.00053 0.00020 -0.00010
Zn2 0.00024 0.00093 0.00058
Zn3 0.00070 -0.00053 -0.00008
Zn4 -0.00063 -0.00036 0.00028
Zn5 -0.00035 0.00043 0.00040
Zn6 -0.00079 -0.00018 0.00032
Zn7 0.00052 0.00006 0.00034
Zn8 0.00003 -0.00011 -0.00011
Zn9 0.00063 -0.00048 0.00041
Zn10 -0.00010 0.00001 -0.00020
Zn11 -0.00053 0.00054 -0.00012
Zn12 -0.00005 -0.00031 -0.00037
Rb1 0.00051 0.00005 -0.00014
Rb2 0.00075 0.00127 0.00061
Rb3 -0.00018 0.00012 -0.00024
Rb4 0.00112 0.00097 -0.00028
Cs1 0.00031 0.00000 -0.00003
Cs2 0.00022 0.00008 0.00012
Cs3 -0.00008 -0.00046 0.00019
Cs4 -0.00025 -0.00010 0.00026
Au1 0.00136 -0.00008 -0.00153
Au2 -0.00059 0.00019 -0.00011
Au3 0.00177 -0.00035 -0.00034
Au4 -0.00133 0.00030 0.00017

H3 moved by 0.00082 -0.01498 0.00002; energy -128958.043892
H1 -0.00003 -0.00012 -0.00016
H2 -0.00003 0.00005 -0.00021
H3 -0.16215 0.14051 0.16853
H4 0.00000 0.00011 0.00010
H5 0.00003 -0.00075 0.00078
H6 0.16265 -0.13527 -0.16643
H7 0.00053 0.00019 -0.00023
H8 0.00029 -0.00044 0.00027
H9 0.00021 0.00033 0.00013
H10 0.00029 -0.00029 -0.00043
H11 0.00008 0.00013 -0.00025
H12 0.00001 -0.00006 0.00002
H13 -0.00058 0.00023 0.00106
H14 0.00027 -0.00067 -0.00049
H15 -0.00068 -0.00011 -0.00024
H16 -0.00001 0.00013 -0.00051
H17 -0.00003 -0.00006 0.00029
H18 0.00066 -0.00011 -0.00011
H19 -0.00016 0.00002 0.00005
H20 -0.00020 0.00010 0.00007
H21 -0.00042 0.00019 0.00003
H22 -0.00008 0.00000 -0.00022
H23 -0.00019 -0.00017 -0.00015
H24 -0.00034 0.00011 -0.00026
H25 0.00016 0.00019 0.00017
H26 0.00014 -0.00022 0.00006
H27 -0.00017 0.00000 0.00005
H28 0.00027 0.00008 0.00016
H29 0.00006 0.00006 -0.00004
H30 -0.00011 0.00027 0.00023
H31 -0.00018 0.00032 0.00126
H32 -0.00017 -0.00027 -0.00010
H33 -0.00076 0.00006 -0.00030
H34 -0.00005 -0.00010 -0.00014
H35 -0.00012 0.00000 -0.00015
H36 0.00058 -0.00025 0.00036
Zn1 -0.00013 -0.00057 0.00042
Zn2 -0.00020 -0.00050 -0.00043
Zn3 0.00071 -0.00011 0.00006
Zn4 -0.00028 -0.00004 0.00010
Zn5 -0.00031 0.00014 0.00040
Zn6 0.00059 -0.00027 0.00000
Zn7 0.00052 0.00023 0.00037
Zn8 0.00005 -0.00012 -0.00010
Zn9 0.00062 -0.00053 0.00034
Zn10 -0.00009 -0.00029 -0.00031
Zn11 -0.00052 0.00072 -0.00003
Zn12 -0.00003 -0.00028 -0.00047
Rb1 0.00055 -0.00007 0.00004
Rb2 -0.00036 -0.00207 -0.00063
Rb3 -0.00021 0.00019 -0.00031
Rb4 -0.00181 -0.00048 0.00011
Cs1 0.00030 -0.00012 0.00001
Cs2 0.00021 0.00009 0.00008
Cs3 -0.00044 0.00023 -0.00094
Cs4 -0.00026 -0.00010 0.00015
Au1 0.00084 -0.00018 -0.00148
Au2 -0.00062 0.00021 -0.00005
Au3 0.00183 -0.00039 -0.00062
Au4 -0.00071 0.00017 0.00008

H3 moved by -0.00199 -0.00056 0.01486; energy -128958.043276
H1 -0.00023 0.00011 0.00019
H2 -0.00015 0.00025 -0.00016
H3 0.20137 -0.16138 -0.21252
H4 0.00011 0.00005 0.00007
H5 0.00016 -0.00014 0.00028
H6 -0.20009 0.15961 0.21143
H7 -0.00027 0.00023 -0.00012
H8 -0.00007 -0.00021 0.00032
H9 -0.00012 0.00017 -0.00007
H10 0.00029 0.00024 -0.00001
H11 0.00043 -0.00007 -0.00008
H12 0.00033 0.00009 0.00027
H13 -0.00056 0.00029 0.00075
H14 -0.00033 0.00036 0.00006
H15 -0.00082 0.00010 -0.00027
H16 0.00002 0.00019 -0.00051
H17 -0.00004 -0.00002 0.00024
H18 0.00072 -0.00022 -0.00001
H19 -0.00016 0.00003 0.00003
H20 -0.00020 0.00010 0.00007
H21 -0.00043 0.00020 0.00003
H22 -0.00008 -0.00002 -0.00022
H23 -0.00019 -0.00017 -0.00014
H24 -0.00034 0.00010 -0.00025
H25 0.00016 0.00022 0.00009
H26 0.00015 -0.00023 0.00000
H27 -0.00022 0.00005 0.00002
H28 0.00027 0.00003 0.00005
H29 0.00006 0.00008 -0.00014
H30 -0.00010 0.00021 0.00016
H31 -0.00033 0.00037 0.00106
H32 -0.00015 -0.00028 -0.00011
H33 -0.00078 0.00004 -0.00033
H34 0.00005 -0.00019 -0.00008
H35 -0.00013 0.00001 -0.00024
H36 0.00060 -0.00020 0.00030
Zn1 0.00032 -0.00017 0.00022
Zn2 -0.00009 0.00075 0.00048
Zn3 0.00074 -0.00036 0.00001
Zn4 -0.00083 -0.00047 0.00052
Zn5 -0.00038 0.00038 0.00039
Zn6 -0.00086 0.00037 0.00060
Zn7 0.00054 0.00008 0.00039
Zn8 0.00000 -0.00011 -0.00008
Zn9 0.00063 -0.00049 0.00043
Zn10 -0.00010 -0.00014 -0.00021
Zn11 -0.00054 0.00063 -0.00005
Zn12 -0.00003 -0.00030 -0.00040
Rb1 0.00051 0.00001 -0.00022
Rb2 0.00036 -0.00047 -0.00015
Rb3 -0.00016 0.00014 -0.00019
Rb4 -0.00044 0.00036 -0.00044
Cs1 0.00030 -0.00004 0.00004
Cs2 0.00023 0.00008 0.00019
Cs3 -0.00032 -0.00012 -0.00003
Cs4 -0.00025 -0.00010 0.00032
Au1 0.00131 -0.00016 -0.00154
Au2 -0.00051 0.00020 -0.00015
Au3 0.00178 -0.00037 -0.00043
Au4 -0.00112 0.00028 0.00010

H3 moved by 0.00199 0.00056 -0.01486; energy -128958.043253
H1 0.00003 0.00001 -0.00028
H2 0.00010 -0.00005 -0.00015
H3 -0.21558 0.17501 0.21541
H4 -0.00011 0.00011 0.00014
H5 -0.00020 0.00034 0.00081
H6 0.21475 -0.17342 -0.21456
H7 0.00003 -0.00015 0.00022
H8 0.00025 -0.00042 0.00036
H9 -0.00010 0.00020 0.00004
H10 0.00019 0.00009 -0.00048
H11 0.00003 0.00025 -0.00030
H12 -0.00016 -0.00012 -0.00004
H13 -0.00036 0.00013 0.00097
H14 0.00016 -0.00050 0.00014
H15 -0.00069 -0.00008 -0.00018
H16 -0.00011 0.00010 -0.00042
H17 -0.00002 0.00024 -0.00006
H18 0.00062 -0.00007 -0.00011
H19 -0.00016 0.00003 0.00005
H20 -0.00020 0.00010 0.00007
H21 -0.00042 0.00019 0.00004
H22 -0.00008 0.00000 -0.00021
H23 -0.00019 -0.00017 -0.00016
H24 -0.00033 0.00010 -0.00026
H25 0.00015 0.00020 0.00020
H26 0.00013 -0.00023 0.00011
H27 -0.00017 0.00000 0.00007
H28 0.00027 0.00003 0.00019
H29 0.00004 0.00009 -0.00005
H30 -0.00009 0.00023 0.00026
H31 -0.00019 0.00031 0.00126
H32 -0.00018 -0.00028 -0.00008
H33 -0.00076 0.00006 -0.00028
H34 -0.00001 -0.00016 0.00002
H35 -0.00013 0.00000 -0.00015
H36 0.00060 -0.00022 0.00038
Zn1 0.00007 -0.00021 0.00011
Zn2 0.00012 -0.00031 -0.00033
Zn3 0.00067 -0.00028 -0.00002
Zn4 -0.00009 0.00006 -0.00011
Zn5 -0.00028 0.00018 0.00041
Zn6 0.00065 -0.00081 -0.00027
Zn7 0.00049 0.00021 0.00032
Zn8 0.00007 -0.00013 -0.00013
Zn9 0.00062 -0.00052 0.00032
Zn10 -0.00009 -0.00014 -0.00030
Zn11 -0.00051 0.00064 -0.00010
Zn12 -0.00005 -0.00029 -0.00045
Rb1 0.00055 -0.00004 0.00012
Rb2 0.00009 -0.00027 0.00015
Rb3 -0.00022 0.00017 -0.00036
Rb4 -0.00035 0.00008 0.00024
Cs1 0.00031 -0.00009 -0.00006
Cs2 0.00021 0.00008 0.00001
Cs3 -0.00020 -0.00011 -0.00074
Cs4 -0.00026 -0.00010 0.00010
Au1 0.00089 -0.00010 -0.00148
Au2 -0.00069 0.00020 -0.00001
Au3 0.00183 -0.00037 -0.00052
Au4 -0.00092 0.00019 0.00015

H4 moved by 0.01500 -0.00001 0.00001; energy -128958.044056
H1 0.00000 0.00016 0.00007
H2 0.12517 0.19100 -0.11422
H3 -0.00006 0.00000 0.00017
H4 -0.12696 -0.19035 0.11261
H5 0.00009 0.00041 0.00092
H6 0.00032 -0.00013 -0.00024
H7 -0.00004 0.00019 -0.00016
H8 0.00010 -0.00037 0.00024
H9 -0.00007 0.00016 0.00001
H10 0.00025 0.00008 -0.00030
H11 -0.00015 -0.00015 0.00005
H12 0.00008 0.00010 0.00020
H13 -0.00046 0.00020 0.00090
H14 -0.00009 -0.00009 0.00044
H15 -0.00071 0.00004 -0.00017
H16 -0.00007 0.00014 -0.00046
H17 0.00029 0.00020 -0.00001
H18 0.00018 -0.00021 -0.00003
H19 -0.00016 0.00002 0.00004
H20 -0.00020 0.00010 0.00007
H21 -0.00043 0.00019 0.00003
H22 -0.00008 -0.00001 -0.00022
H23 -0.00019 -0.00017 -0.00015
H24 -0.00034 0.00010 -0.00026
H25 0.00016 0.00020 0.00015
H26 0.00014 -0.00023 0.00006
H27 -0.00014 -0.00001 0.00002
H28 0.00027 0.00007 0.00010
H29 0.00005 0.00008 -0.00008
H30 -0.00012 0.00023 0.00021
H31 -0.00023 0.00030 0.00124
H32 -0.00020 -0.00027 -0.00014
H33 -0.00073 0.00009 -0.00036
H34 0.00001 -0.00013 -0.00018
H35 -0.00013 0.00001 -0.00018
H36 0.00059 -0.00021 0.00036
Zn1 0.00006 -0.00028 0.00023
Zn2 0.00045 0.00033 -0.00045
Zn3 0.00059 -0.00026 -0.00001
Zn4 -0.00044 -0.00010 0.00030
Zn5 0.00010 0.00019 0.00015
Zn6 -0.00033 0.00019 0.00017
Zn7 0.00047 0.00020 0.00033
Zn8 0.00009 -0.00012 -0.00011
Zn9 0.00048 -0.00058 0.00038
Zn10 -0.00007 -0.00021 -0.00028
Zn11 -0.00050 0.00066 -0.00005
Zn12 -0.00006 -0.00031 -0.00044
Rb1 0.00052 0.00022 0.00040
Rb2 0.00118 -0.00126 0.00128
Rb3 -0.00018 0.00012 -0.00019
Rb4 0.00038 -0.00031 -0.00044
Cs1 0.00030 -0.00005 -0.00007
Cs2 0.00021 0.00008 0.00014
Cs3 -0.00027 -0.00012 -0.00048
Cs4 -0.00026 -0.00010 0.00020
Au1 0.00107 -0.00016 -0.00148
Au2 -0.00074 0.00025 0.00002
Au3 0.00181 -0.00039 -0.00049
Au4 -0.00098 0.00025 0.00014

H4 moved by -0.01500 0.00001 -0.00001; energy -128958.044028
H1 -0.00021 -0.00005 -0.00016
H2 -0.13072 -0.18386 0.10970
H3 0.00006 0.00001 -0.00004
H4 0.13257 0.18355 -0.10808
H5 -0.00013 -0.00020 0.00016
H6 0.00013 -0.00009 -0.00012
H7 -0.00021 -0.00011 0.00026
H8 0.00008 -0.00025 0.00044
H9 -0.00016 0.00020 -0.00004
H10 0.00022 0.00026 -0.00021
H11 0.00060 0.00035 -0.00043
H12 0.00009 -0.00013 0.00003
H13 -0.00046 0.00022 0.00083
H14 -0.00008 -0.00004 -0.00024
H15 -0.00079 -0.00002 -0.00028
H16 -0.00002 0.00015 -0.00046
H17 -0.00038 0.00002 0.00018
H18 0.00116 -0.00008 -0.00011
H19 -0.00016 0.00003 0.00004
H20 -0.00020 0.00010 0.00007
H21 -0.00042 0.00019 0.00003
H22 -0.00008 -0.00001 -0.00022
H23 -0.00019 -0.00017 -0.00015
H24 -0.00034 0.00010 -0.00026
H25 0.00016 0.00022 0.00015
H26 0.00014 -0.00024 0.00004
H27 -0.00024 0.00006 0.00007
H28 0.00027 0.00000 0.00014
H29 0.00005 0.00009 -0.00010
H30 -0.00007 0.00020 0.00021
H31 -0.00029 0.00038 0.00108
H32 -0.00013 -0.00028 -0.00005
H33 -0.00081 0.00001 -0.00025
H34 0.00002 -0.00023 0.00013
H35 -0.00014 0.00000 -0.00020
H36 0.00061 -0.00020 0.00033
Zn1 0.00034 -0.00010 0.00010
Zn2 -0.00041 0.00008 0.00061
Zn3 0.00082 -0.00038 0.00000
Zn4 -0.00048 -0.00031 0.00010
Zn5 -0.00076 0.00037 0.00065
Zn6 0.00017 -0.00063 0.00017
Zn7 0.00057 0.00010 0.00038
Zn8 -0.00002 -0.00011 -0.00009
Zn9 0.00078 -0.00043 0.00036
Zn10 -0.00012 -0.00006 -0.00023
Zn11 -0.00055 0.00061 -0.00010
Zn12 -0.00002 -0.00028 -0.00041
Rb1 0.00053 -0.00025 -0.00050
Rb2 -0.00083 0.00055 -0.00136
Rb3 -0.00021 0.00019 -0.00037
Rb4 -0.00115 0.00075 0.00025
Cs1 0.00031 -0.00007 0.00005
Cs2 0.00023 0.00008 0.00006
Cs3 -0.00025 -0.00012 -0.00028
Cs4 -0.00026 -0.00009 0.00021
Au1 0.00112 -0.00010 -0.00153
Au2 -0.00046 0.00014 -0.00019
Au3 0.00179 -0.00036 -0.00048
Au4 -0.00105 0.00022 0.00011

H4 moved by -0.00082 0.01498 -0.00002; energy -128958.042986
H1 0.00001 0.00032 0.00022
H2 0.18812 0.28098 -0.17033
H3 0.00008 -0.00002 0.00004
H4 -0.18834 -0.28219 0.16914
H5 0.00024 0.00062 0.00121
H6 0.00018 -0.00006 -0.00018
H7 -0.00004 0.00003 -0.00013
H8 -0.00008 -0.00020 0.00078
H9 -0.00013 0.00014 -0.00003
H10 0.00006 0.00005 -0.00018
H11 -0.00001 0.00031 -0.00014
H12 0.00032 0.00003 0.00029
H13 -0.00047 0.00020 0.00084
H14 -0.00004 -0.00012 0.00024
H15 -0.00074 0.00003 -0.00013
H16 0.00008 0.00014 -0.00052
H17 -0.00054 -0.00054 0.00037
H18 0.00037 0.00026 -0.00037
H19 -0.00016 0.00002 0.00005
H20 -0.00020 0.00010 0.00007
H21 -0.00042 0.00019 0.00003
H22 -0.00008 -0.00001 -0.00022
H23 -0.00018 -0.00016 -0.00015
H24 -0.00034 0.00010 -0.00026
H25 0.00015 0.00019 0.00016
H26 0.00013 -0.00021 0.00007
H27 -0.00014 -0.00004 0.00003
H28 0.00027 0.00004 0.00014
H29 0.00005 0.00008 -0.00008
H30 -0.00009 0.00022 0.00023
H31 -0.00016 0.00031 0.00132
H32 -0.00021 -0.00027 -0.00014
H33 -0.00077 0.00009 -0.00032
H34 0.00002 -0.00018 -0.00004
H35 -0.00014 0.00001 -0.00018
H36 0.00061 -0.00020 0.00037
Zn1 0.00016 -0.00023 0.00022
Zn2 0.00025 0.00049 -0.00058
Zn3 0.00077 -0.00034 -0.00028
Zn4 -0.00073 0.00023 0.00016
Zn5 -0.00011 0.00009 0.00023
Zn6 0.00104 -0.00033 0.00012
Zn7 0.00048 0.00031 0.00033
Zn8 0.00010 -0.00011 -0.00009
Zn9 0.00053 -0.00057 0.00033
Zn10 -0.00009 -0.00015 -0.00027
Zn11 -0.00054 0.00061 -0.00010
Zn12 -0.00005 -0.00030 -0.00043
Rb1 0.00078 0.00021 0.00068
Rb2 -0.00012 0.00001 -0.00050
Rb3 -0.00023 0.00017 -0.00046
Rb4 -0.00082 -0.00004 0.00041
Cs1 0.00030 -0.00005 -0.00005
Cs2 0.00021 0.00008 0.00008
Cs3 -0.00027 -0.00015 -0.00041
Cs4 -0.00026 -0.00010 0.00015
Au1 0.00081 -0.00023 -0.00147
Au2 -0.00044 0.00027 -0.00003
Au3 0.00182 -0.00034 -0.00043
Au4 -0.00101 0.00020 0.00017

H4 moved by 0.00082 -0.01498 0.00002; energy -128958.043022
H1 -0.00021 -0.00021 -0.00032
H2 -0.17189 -0.27216 0.15601
H3 -0.00008 0.00003 0.00009
H4 0.17203 0.27375 -0.15486
H5 -0.00029 -0.00043 -0.00016
H6 0.00027 -0.00015 -0.00018
H7 -0.00021 0.00006 0.00022
H8 0.00026 -0.00042 -0.00011
H9 -0.00011 0.00023 0.00000
H10 0.00042 0.00028 -0.00033
H11 0.00045 -0.00014 -0.00024
H12 -0.00015 -0.00005 -0.00006
H13 -0.00046 0.00021 0.00088
H14 -0.00014 -0.00001 -0.00004
H15 -0.00077 -0.00001 -0.00032
H16 -0.00018 0.00015 -0.00041
H17 0.00049 0.00081 -0.00022
H18 0.00098 -0.00056 0.00025
H19 -0.00016 0.00003 0.00004
H20 -0.00020 0.00010 0.00007
H21 -0.00042 0.00019 0.00003
H22 -0.00008 -0.00001 -0.00022
H23 -0.00019 -0.00018 -0.00015
H24 -0.00034 0.00010 -0.00026
H25 0.00017 0.00023 0.00013
H26 0.00015 -0.00026 0.00004
H27 -0.00024 0.00009 0.00006
H28 0.00027 0.00002 0.00010
H29 0.00005 0.00009 -0.00010
H30 -0.00010 0.00022 0.00019
H31 -0.00037 0.00037 0.00100
H32 -0.00013 -0.00028 -0.00005
H33 -0.00077 0.00002 -0.00029
H34 0.00002 -0.00017 -0.00001
H35 -0.00013 0.00000 -0.00020
H36 0.00059 -0.00022 0.00032
Zn1 0.00024 -0.00014 0.00011
Zn2 -0.00021 -0.00008 0.00074
Zn3 0.00064 -0.00030 0.00027
Zn4 -0.00018 -0.00065 0.00024
Zn5 -0.00056 0.00048 0.00057
Zn6 -0.00129 -0.00008 0.00023
Zn7 0.00056 -0.00001 0.00038
Zn8 -0.00003 -0.00012 -0.00011
Zn9 0.00072 -0.00044 0.00041
Zn10 -0.00009 -0.00013 -0.00024
Zn11 -0.00051 0.00066 -0.00004
Zn12 -0.00004 -0.00029 -0.00041
Rb1 0.00028 -0.00026 -0.00079
Rb2 0.00057 -0.00079 0.00051
Rb3 -0.00016 0.00014 -0.00009
Rb4 0.00009 0.00048 -0.00062
Cs1 0.00031 -0.00007 0.00003
Cs2 0.00023 0.00008 0.00012
Cs3 -0.00026 -0.00009 -0.00035
Cs4 -0.00025 -0.00010 0.00026
Au1 0.00140 -0.00003 -0.00155
Au2 -0.00077 0.00012 -0.00013
Au3 0.00179 -0.00041 -0.00053
Au4 -0.00102 0.00027 0.00008

H4 moved by -0.00199 -0.00056 0.01486; energy -128958.043838
H1 -0.00007 0.00014 0.00045
H2 -0.13259 -0.19907 0.12760
H3 0.00001 0.00001 0.00002
H4 0.13115 0.19733 -0.13415
H5 0.00008 0.00028 0.00058
H6 0.00015 -0.00002 -0.00013
H7 -0.00035 -0.00028 0.00019
H8 0.00005 -0.00011 0.00038
H9 -0.00017 0.00019 -0.00010
H10 0.00037 0.00023 -0.00026
H11 0.00019 0.00003 -0.00002
H12 0.00038 0.00024 0.00020
H13 -0.00046 0.00022 0.00085
H14 0.00003 0.00001 0.00028
H15 -0.00080 0.00003 -0.00034
H16 -0.00004 0.00018 -0.00034
H17 0.00007 0.00031 0.00036
H18 0.00086 -0.00029 0.00028
H19 -0.00016 0.00003 0.00005
H20 -0.00020 0.00010 0.00006
H21 -0.00042 0.00019 0.00004
H22 -0.00008 0.00000 -0.00021
H23 -0.00018 -0.00017 -0.00016
H24 -0.00033 0.00010 -0.00027
H25 0.00015 0.00020 0.00025
H26 0.00016 -0.00026 0.00008
H27 -0.00022 0.00006 0.00012
H28 0.00026 -0.00003 0.00022
H29 0.00004 0.00008 -0.00005
H30 -0.00004 0.00017 0.00025
H31 -0.00028 0.00031 0.00124
H32 -0.00013 -0.00030 0.00001
H33 -0.00076 0.00003 -0.00026
H34 0.00010 -0.00029 0.00033
H35 -0.00016 0.00000 -0.00017
H36 0.00062 -0.00019 0.00037
Zn1 0.00036 0.00004 0.00008
Zn2 -0.00003 0.00011 0.00086
Zn3 0.00082 -0.00049 0.00001
Zn4 -0.00076 -0.00034 0.00016
Zn5 -0.00041 0.00029 0.00033
Zn6 -0.00034 -0.00028 0.00014
Zn7 0.00053 0.00014 0.00032
Zn8 -0.00001 -0.00006 -0.00015
Zn9 0.00073 -0.00052 0.00033
Zn10 -0.00015 0.00004 -0.00026
Zn11 -0.00057 0.00056 -0.00018
Zn12 0.00001 -0.00027 -0.00045
Rb1 0.00175 0.00175 0.00271
Rb2 0.00084 -0.00085 0.00084
Rb3 -0.00016 0.00004 -0.00031
Rb4 -0.00094 0.00075 0.00024
Cs1 0.00030 -0.00006 -0.00005
Cs2 0.00021 0.00008 -0.00010
Cs3 -0.00027 -0.00010 -0.00023
Cs4 -0.00027 -0.00010 0.00006
Au1 0.00120 -0.00012 -0.00150
Au2 -0.00052 0.00008 -0.00026
Au3 0.00177 -0.00032 -0.00045
Au4 -0.00135 0.00019 0.00011

H4 moved by 0.00199 0.00056 -0.01486; energy -128958.043857
H1 -0.00014 -0.00002 -0.00055
H2 0.13745 0.20846 -0.12279
H3 -0.00001 0.00000 0.00011
H4 -0.13609 -0.20643 0.12901
H5 -0.00013 -0.00007 0.00051
H6 0.00029 -0.00019 -0.00023
H7 0.00010 0.00036 -0.00009
H8 0.00013 -0.00051 0.00030
H9 -0.00006 0.00018 0.00007
H10 0.00011 0.00010 -0.00025
H11 0.00025 0.00015 -0.00036
H12 -0.00021 -0.00026 0.00003
H13 -0.00047 0.00020 0.00088
H14 -0.00021 -0.00014 -0.00008
H15 -0.00070 -0.00001 -0.00011
H16 -0.00006 0.00011 -0.00058
H17 -0.00015 -0.00008 -0.00018
H18 0.00049 0.00000 -0.00039
H19 -0.00016 0.00002 0.00003
H20 -0.00020 0.00010 0.00008
H21 -0.00043 0.00019 0.00003
H22 -0.00008 -0.00001 -0.00023
H23 -0.00019 -0.00017 -0.00014
H24 -0.00034 0.00011 -0.00025
H25 0.00016 0.00022 0.00005
H26 0.00012 -0.00020 0.00002
H27 -0.00017 -0.00001 -0.00003
H28 0.00028 0.00009 0.00002
H29 0.00006 0.00009 -0.00013
H30 -0.00015 0.00027 0.00017
H31 -0.00024 0.00036 0.00109
H32 -0.00021 -0.00025 -0.00019
H33 -0.00077 0.00008 -0.00035
H34 -0.00006 -0.00007 -0.00038
H35 -0.00011 0.00001 -0.00021
H36 0.00058 -0.00023 0.00032
Zn1 0.00003 -0.00041 0.00025
Zn2 0.00007 0.00031 -0.00070
Zn3 0.00059 -0.00015 -0.00002
Zn4 -0.00016 -0.00008 0.00024
Zn5 -0.00025 0.00027 0.00045
Zn6 0.00015 -0.00014 0.00020
Zn7 0.00050 0.00016 0.00039
Zn8 0.00009 -0.00017 -0.00005
Zn9 0.00053 -0.00050 0.00042
Zn10 -0.00004 -0.00031 -0.00025
Zn11 -0.00048 0.00071 0.00003
Zn12 -0.00009 -0.00032 -0.00039
Rb1 -0.00063 -0.00170 -0.00264
Rb2 -0.00041 0.00010 -0.00081
Rb3 -0.00023 0.00027 -0.00025
Rb4 0.00017 -0.00029 -0.00040
Cs1 0.00031 -0.00006 0.00003
Cs2 0.00022 0.00008 0.00029
Cs3 -0.00026 -0.00013 -0.00053
Cs4 -0.00025 -0.00010 0.00035
Au1 0.00099 -0.00014 -0.00152
Au2 -0.00068 0.00031 0.00009
Au3 0.00183 -0.00042 -0.00051
Au4 -0.00069 0.00027 0.00014

H5 moved by 0.01500 -0.00001 0.00001; energy -128958.044148
H1 0.11061 0.15519 -0.13895
H2 -0.00004 0.00005 -0.00017
H3 -0.00020 -0.00006 0.00022
H4 0.00010 0.00035 0.00023
H5 -0.11459 -0.15564 0.13923
H6 0.00038 0.00000 -0.00034
H7 -0.00007 0.00016 0.00003
H8 0.00076 0.00008 -0.00010
H9 -0.00005 0.00014 -0.00007
H10 0.00017 -0.00010 -0.00009
H11 0.00041 0.00012 -0.00013
H12 0.00003 -0.00001 0.00013
H13 -0.00048 0.00024 0.00086
H14 -0.00014 -0.00002 0.00016
H15 0.00002 -0.00016 0.00022
H16 -0.00005 0.00014 -0.00047
H17 0.00022 0.00032 -0.00070
H18 0.00061 -0.00017 -0.00006
H19 -0.00016 0.00003 0.00004
H20 -0.00020 0.00010 0.00007
H21 -0.00043 0.00019 0.00003
H22 -0.00008 0.00000 -0.00021
H23 -0.00019 -0.00017 -0.00015
H24 -0.00033 0.00011 -0.00026
H25 0.00016 0.00019 0.00019
H26 0.00014 -0.00024 0.00007
H27 -0.00017 0.00002 0.00005
H28 0.00027 0.00006 0.00013
H29 0.00005 0.00007 -0.00007
H30 -0.00014 0.00025 0.00024
H31 -0.00025 0.00030 0.00129
H32 -0.00017 -0.00028 -0.00009
H33 -0.00075 0.00006 -0.00031
H34 -0.00003 -0.00012 -0.00018
H35 -0.00009 0.00000 -0.00013
H36 0.00060 -0.00024 0.00042
Zn1 0.00012 -0.00030 0.00012
Zn2 0.00047 0.00050 -0.00008
Zn3 0.00003 -0.00027 0.00036
Zn4 -0.00027 -0.00009 0.00004
Zn5 -0.00017 0.00021 0.00023
Zn6 -0.00086 -0.00008 0.00014
Zn7 0.00049 0.00020 0.00036
Zn8 0.00006 -0.00011 -0.00012
Zn9 0.00059 -0.00053 0.00033
Zn10 -0.00005 -0.00023 -0.00028
Zn11 -0.00039 0.00071 -0.00007
Zn12 -0.00010 -0.00032 -0.00045
Rb1 0.00055 0.00000 0.00002
Rb2 0.00005 -0.00079 0.00026
Rb3 -0.00018 0.00014 -0.00020
Rb4 0.00213 0.00019 0.00011
Cs1 0.00032 -0.00005 -0.00004
Cs2 0.00021 0.00009 0.00007
Cs3 -0.00018 -0.00012 -0.00015
Cs4 -0.00025 -0.00010 0.00013
Au1 0.00116 -0.00016 -0.00151
Au2 -0.00062 0.00023 -0.00002
Au3 0.00180 -0.00038 -0.00047
Au4 -0.00082 0.00033 0.00009

H5 moved by -0.01500 0.00001 -0.00001; energy -128958.044119
H1 -0.11682 -0.15035 0.13466
H2 0.00000 0.00014 -0.00013
H3 0.00019 0.00008 -0.00009
H4 -0.00011 -0.00019 -0.00003
H5 0.12046 0.15111 -0.13396
H6 0.00007 -0.00021 -0.00002
H7 -0.00019 -0.00007 0.00008
H8 -0.00057 -0.00070 0.00078
H9 -0.00019 0.00021 0.00004
H10 0.00030 0.00043 -0.00041
H11 0.00003 0.00007 -0.00025
H12 0.00014 -0.00002 0.00010
H13 -0.00045 0.00018 0.00087
H14 -0.00004 -0.00011 0.00004
H15 -0.00153 0.00019 -0.00068
H16 -0.00004 0.00014 -0.00045
H17 -0.00028 -0.00009 0.00088
H18 0.00073 -0.00012 -0.00006
H19 -0.00016 0.00002 0.00004
H20 -0.00020 0.00010 0.00007
H21 -0.00042 0.00020 0.00003
H22 -0.00008 -0.00001 -0.00022
H23 -0.00019 -0.00017 -0.00015
H24 -0.00034 0.00010 -0.00026
H25 0.00016 0.00023 0.00011
H26 0.00014 -0.00023 0.00004
H27 -0.00022 0.00003 0.00004
H28 0.00027 0.00001 0.00011
H29 0.00006 0.00010 -0.00011
H30 -0.00005 0.00019 0.00018
H31 -0.00026 0.00038 0.00103
H32 -0.00016 -0.00027 -0.00010
H33 -0.00078 0.00005 -0.00031
H34 0.00007 -0.00024 0.00013
H35 -0.00017 0.00001 -0.00025
H36 0.00060 -0.00018 0.00027
Zn1 0.00028 -0.00007 0.00021
Zn2 -0.00042 -0.00009 0.00022
Zn3 0.00138 -0.00037 -0.00037
Zn4 -0.00064 -0.00032 0.00036
Zn5 -0.00050 0.00035 0.00057
Zn6 0.00070 -0.00034 0.00016
Zn7 0.00055 0.00010 0.00035
Zn8 0.00001 -0.00013 -0.00009
Zn9 0.00066 -0.00048 0.00042
Zn10 -0.00014 -0.00005 -0.00023
Zn11 -0.00066 0.00056 -0.00008
Zn12 0.00002 -0.00027 -0.00040
Rb1 0.00051 -0.00002 -0.00012
Rb2 0.00038 0.00009 -0.00025
Rb3 -0.00021 0.00017 -0.00035
Rb4 -0.00279 0.00023 -0.00025
Cs1 0.00029 -0.00007 0.00002
Cs2 0.00022 0.00008 0.00013
Cs3 -0.00034 -0.00011 -0.00061
Cs4 -0.00026 -0.00009 0.00028
Au1 0.00102 -0.00010 -0.00150
Au2 -0.00059 0.00016 -0.00014
Au3 0.00180 -0.00036 -0.00049
Au4 -0.00122 0.00014 0.00016

H5 moved by -0.00082 0.01498 -0.00002; energy -128958.043422
H1 0.15270 0.21596 -0.19267
H2 -0.00006 0.00009 -0.00007
H3 -0.00021 0.00085 -0.00017
H4 0.00030 0.00060 0.00034
H5 -0.15275 -0.22092 0.19419
H6 0.00013 0.00006 -0.00022
H7 0.00011 0.00015 -0.00009
H8 0.00014 -0.00053 0.00037
H9 -0.00012 0.00025 -0.00016
H10 -0.00006 0.00003 0.00000
H11 0.00054 0.00016 -0.00098
H12 0.00007 0.00000 0.00015
H13 -0.00053 0.00022 0.00089
H14 0.00069 0.00126 -0.00077
H15 -0.00074 -0.00013 -0.00015
H16 -0.00003 0.00012 -0.00041
H17 -0.00011 0.00056 -0.00014
H18 0.00068 -0.00013 -0.00018
H19 -0.00016 0.00003 0.00005
H20 -0.00020 0.00009 0.00007
H21 -0.00042 0.00018 0.00003
H22 -0.00008 0.00000 -0.00022
H23 -0.00019 -0.00017 -0.00015
H24 -0.00034 0.00011 -0.00026
H25 0.00015 0.00020 0.00016
H26 0.00013 -0.00024 0.00006
H27 -0.00019 0.00003 0.00005
H28 0.00029 0.00007 0.00012
H29 0.00006 0.00006 -0.00007
H30 -0.00015 0.00030 0.00024
H31 -0.00025 0.00035 0.00120
H32 -0.00017 -0.00028 -0.00009
H33 -0.00077 0.00004 -0.00032
H34 -0.00008 -0.00011 -0.00026
H35 -0.00004 -0.00002 -0.00008
H36 0.00057 -0.00026 0.00039
Zn1 0.00032 -0.00059 0.00026
Zn2 -0.00076 0.00121 -0.00028
Zn3 0.00057 -0.00011 0.00004
Zn4 -0.00035 -0.00004 -0.00006
Zn5 -0.00046 0.00032 0.00082
Zn6 0.00002 -0.00069 0.00046
Zn7 0.00051 0.00017 0.00034
Zn8 0.00005 -0.00011 -0.00011
Zn9 0.00066 -0.00048 0.00037
Zn10 -0.00004 -0.00032 -0.00024
Zn11 -0.00045 0.00072 -0.00001
Zn12 -0.00015 -0.00032 -0.00042
Rb1 0.00053 0.00001 -0.00005
Rb2 0.00030 0.00098 -0.00054
Rb3 -0.00020 0.00014 -0.00028
Rb4 -0.00100 0.00002 -0.00004
Cs1 0.00032 -0.00005 0.00007
Cs2 0.00022 0.00009 0.00011
Cs3 -0.00031 0.00018 0.00068
Cs4 -0.00025 -0.00010 0.00016
Au1 0.00106 -0.00007 -0.00154
Au2 -0.00063 0.00016 -0.00013
Au3 0.00174 -0.00043 -0.00054
Au4 -0.00063 0.00031 0.00013

H5 moved by 0.00082 -0.01498 0.00002; energy -128958.043425
H1 -0.14196 -0.21404 0.17965
H2 0.00001 0.00011 -0.00023
H3 0.00021 -0.00087 0.00032
H4 -0.00030 -0.00045 -0.00012
H5 0.14176 0.21931 -0.18016
H6 0.00033 -0.00030 -0.00014
H7 -0.00036 -0.00007 0.00020
H8 0.00004 -0.00009 0.00031
H9 -0.00011 0.00011 0.00013
H10 0.00054 0.00029 -0.00051
H11 -0.00010 0.00004 0.00061
H12 0.00010 -0.00003 0.00007
H13 -0.00040 0.00020 0.00083
H14 -0.00087 -0.00138 0.00097
H15 -0.00076 0.00015 -0.00030
H16 -0.00006 0.00017 -0.00051
H17 0.00004 -0.00034 0.00033
H18 0.00067 -0.00015 0.00005
H19 -0.00016 0.00003 0.00004
H20 -0.00020 0.00011 0.00007
H21 -0.00042 0.00020 0.00004
H22 -0.00008 -0.00002 -0.00021
H23 -0.00019 -0.00017 -0.00015
H24 -0.00034 0.00010 -0.00026
H25 0.00017 0.00023 0.00014
H26 0.00015 -0.00023 0.00005
H27 -0.00020 0.00002 0.00004
H28 0.00025 -0.00001 0.00012
H29 0.00004 0.00011 -0.00011
H30 -0.00004 0.00014 0.00018
H31 -0.00027 0.00033 0.00112
H32 -0.00017 -0.00027 -0.00010
H33 -0.00076 0.00006 -0.00030
H34 0.00012 -0.00025 0.00022
H35 -0.00022 0.00003 -0.00030
H36 0.00063 -0.00016 0.00030
Zn1 0.00007 0.00023 0.00006
Zn2 0.00080 -0.00081 0.00042
Zn3 0.00085 -0.00053 -0.00005
Zn4 -0.00056 -0.00037 0.00046
Zn5 -0.00020 0.00024 -0.00003
Zn6 -0.00019 0.00027 -0.00016
Zn7 0.00052 0.00013 0.00037
Zn8 0.00002 -0.00013 -0.00009
Zn9 0.00059 -0.00054 0.00037
Zn10 -0.00015 0.00004 -0.00027
Zn11 -0.00060 0.00055 -0.00014
Zn12 0.00007 -0.00026 -0.00042
Rb1 0.00054 -0.00003 -0.00005
Rb2 0.00010 -0.00169 0.00054
Rb3 -0.00019 0.00017 -0.00027
Rb4 0.00025 0.00044 -0.00013
Cs1 0.00029 -0.00007 -0.00009
Cs2 0.00021 0.00007 0.00009
Cs3 -0.00022 -0.00041 -0.00147
Cs4 -0.00027 -0.00010 0.00025
Au1 0.00113 -0.00020 -0.00147
Au2 -0.00057 0.00024 -0.00002
Au3 0.00186 -0.00032 -0.00042
Au4 -0.00141 0.00016 0.00012

H5 moved by -0.00199 -0.00056 0.01486; energy -128958.043312
H1 -0.15159 -0.21177 0.19804
H2 -0.00003 0.00022 0.00044
H3 0.00018 -0.00025 -0.00021
H4 0.00035 0.00073 0.00019
H5 0.15181 0.21363 -0.20071
H6 0.00014 -0.00018 0.00013
H7 -0.00026 -0.00003 0.00005
H8 0.00005 -0.00039 0.00014
H9 -0.00031 -0.00003 -0.00013
H10 0.00051 0.00049 -0.00005
H11 0.00025 -0.00004 0.00019
H12 0.00019 0.00006 0.00023
H13 -0.00047 0.00021 0.00070
H14 -0.00053 -0.00076 0.00005
H15 -0.00075 0.00005 -0.00036
H16 -0.00007 0.00015 -0.00041
H17 -0.00011 -0.00004 0.00030
H18 0.00081 -0.00022 0.00001
H19 -0.00016 0.00002 0.00003
H20 -0.00020 0.00011 0.00008
H21 -0.00043 0.00020 0.00003
H22 -0.00009 -0.00002 -0.00022
H23 -0.00019 -0.00017 -0.00014
H24 -0.00034 0.00010 -0.00025
H25 0.00016 0.00024 0.00005
H26 0.00015 -0.00023 0.00000
H27 -0.00024 0.00008 0.00000
H28 0.00028 0.00001 0.00002
H29 0.00006 0.00011 -0.00019
H30 -0.00011 0.00020 0.00015
H31 -0.00038 0.00041 0.00095
H32 -0.00014 -0.00027 -0.00013
H33 -0.00079 0.00002 -0.00034
H34 0.00007 -0.00021 -0.00002
H35 -0.00011 0.00000 -0.00025
H36 0.00059 -0.00019 0.00026
Zn1 0.00036 -0.00002 0.00022
Zn2 0.00006 -0.00054 0.00049
Zn3 0.00086 -0.00042 0.00006
Zn4 -0.00058 -0.00044 0.00021
Zn5 -0.00045 0.00050 0.00056
Zn6 -0.00082 -0.00067 0.00043
Zn7 0.00056 0.00001 0.00039
Zn8 -0.00001 -0.00013 -0.00005
Zn9 0.00067 -0.00042 0.00049
Zn10 -0.00007 -0.00007 -0.00016
Zn11 -0.00055 0.00059 -0.00004
Zn12 -0.00007 -0.00030 -0.00034
Rb1 0.00052 -0.00002 -0.00023
Rb2 0.00056 -0.00070 -0.00005
Rb3 -0.00017 0.00014 -0.00019
Rb4 -0.00033 0.00044 -0.00063
Cs1 0.00028 -0.00008 0.00007
Cs2 0.00024 0.00008 0.00025
Cs3 -0.00047 0.00000 0.00157
Cs4 -0.00025 -0.00009 0.00039
Au1 0.00141 -0.00007 -0.00151
Au2 -0.00060 0.00014 -0.00018
Au3 0.00182 -0.00038 -0.00045
Au4 -0.00126 0.00021 0.00008

H5 moved by 0.00199 0.00056 -0.01486; energy -128958.043276
H1 0.16155 0.22829 -0.19992
H2 -0.00002 -0.00002 -0.00073
H3 -0.00017 0.00027 0.00033
H4 -0.00035 -0.00056 0.00001
H5 -0.16202 -0.22982 0.20371
H6 0.00030 -0.00004 -0.00048
H7 0.00001 0.00012 0.00006
H8 0.00014 -0.00023 0.00054
H9 0.00008 0.00039 0.00010
H10 -0.00004 -0.00016 -0.00043
H11 0.00019 0.00023 -0.00054
H12 -0.00002 -0.00009 0.00001
H13 -0.00046 0.00021 0.00102
H14 0.00036 0.00064 0.00014
H15 -0.00075 -0.00004 -0.00010
H16 -0.00002 0.00014 -0.00051
H17 0.00004 0.00027 -0.00012
H18 0.00054 -0.00007 -0.00013
H19 -0.00016 0.00003 0.00005
H20 -0.00020 0.00010 0.00007
H21 -0.00042 0.00018 0.00004
H22 -0.00007 0.00000 -0.00021
H23 -0.00019 -0.00017 -0.00016
H24 -0.00033 0.00011 -0.00027
H25 0.00015 0.00018 0.00024
H26 0.00013 -0.00024 0.00010
H27 -0.00015 -0.00002 0.00008
H28 0.00026 0.00005 0.00022
H29 0.00005 0.00006 0.00000
H30 -0.00008 0.00024 0.00027
H31 -0.00015 0.00027 0.00136
H32 -0.00019 -0.00028 -0.00006
H33 -0.00075 0.00008 -0.00027
H34 -0.00003 -0.00014 -0.00003
H35 -0.00015 0.00001 -0.00014
H36 0.00061 -0.00022 0.00042
Zn1 0.00004 -0.00034 0.00010
Zn2 -0.00003 0.00094 -0.00034
Zn3 0.00056 -0.00022 -0.00006
Zn4 -0.00033 0.00002 0.00017
Zn5 -0.00022 0.00008 0.00024
Zn6 0.00061 0.00025 -0.00015
Zn7 0.00048 0.00028 0.00032
Zn8 0.00008 -0.00010 -0.00015
Zn9 0.00059 -0.00058 0.00026
Zn10 -0.00012 -0.00021 -0.00035
Zn11 -0.00050 0.00068 -0.00011
Zn12 -0.00001 -0.00029 -0.00051
Rb1 0.00054 0.00000 0.00013
Rb2 -0.00010 -0.00008 0.00004
Rb3 -0.00022 0.00017 -0.00036
Rb4 -0.00045 0.00002 0.00041
Cs1 0.00033 -0.00005 -0.00009
Cs2 0.00020 0.00008 -0.00004
Cs3 -0.00005 -0.00025 -0.00239
Cs4 -0.00027 -0.00010 0.00003
Au1 0.00080 -0.00019 -0.00150
Au2 -0.00061 0.00025 0.00001
Au3 0.00178 -0.00037 -0.00051
Au4 -0.00077 0.00026 0.00017

H6 moved by 0.01500 -0.00001 0.00001; energy -128958.043565
H1 -0.00021 0.00023 -0.00001
H2 -0.00012 0.00014 -0.00008
H3 0.18923 -0.14448 -0.18353
H4 0.00009 0.00004 0.00004
H5 0.00014 0.00001 0.00048
H6 -0.19351 0.14328 0.18389
H7 -0.00003 0.00014 0.00033
H8 0.00016 -0.00013 0.00031
H9 -0.00022 0.00025 0.00042
H10 0.00118 -0.00022 -0.00119
H11 0.00024 0.00003 -0.00012
H12 0.00034 -0.00006 0.00004
H13 -0.00052 0.00010 0.00102
H14 0.00045 -0.00040 -0.00025
H15 -0.00081 0.00002 -0.00030
H16 -0.00002 0.00016 -0.00044
H17 -0.00024 0.00043 0.00057
H18 0.00071 -0.00014 0.00002
H19 -0.00016 0.00003 0.00005
H20 -0.00020 0.00010 0.00007
H21 -0.00042 0.00019 0.00004
H22 -0.00008 -0.00001 -0.00021
H23 -0.00019 -0.00017 -0.00015
H24 -0.00034 0.00010 -0.00026
H25 0.00016 0.00024 0.00017
H26 0.00014 -0.00024 0.00008
H27 -0.00021 0.00003 0.00007
H28 0.00026 0.00001 0.00016
H29 0.00004 0.00009 -0.00004
H30 -0.00006 0.00021 0.00022
H31 -0.00031 0.00039 0.00102
H32 -0.00017 -0.00027 -0.00007
H33 -0.00078 0.00005 -0.00027
H34 0.00001 -0.00023 0.00016
H35 -0.00016 0.00001 -0.00022
H36 0.00064 -0.00020 0.00032
Zn1 0.00089 0.00028 -0.00065
Zn2 -0.00054 -0.00091 -0.00073
Zn3 0.00089 -0.00036 0.00009
Zn4 -0.00083 -0.00051 0.00065
Zn5 -0.00044 0.00032 0.00026
Zn6 0.00083 -0.00017 -0.00017
Zn7 0.00054 0.00007 0.00032
Zn8 0.00003 -0.00011 -0.00013
Zn9 0.00064 -0.00051 0.00037
Zn10 -0.00015 -0.00007 -0.00029
Zn11 -0.00058 0.00065 -0.00010
Zn12 0.00003 -0.00030 -0.00044
Rb1 0.00049 0.00002 -0.00022
Rb2 0.00181 0.00031 -0.00028
Rb3 -0.00021 0.00015 -0.00040
Rb4 0.00010 0.00187 0.00074
Cs1 0.00035 -0.00005 0.00009
Cs2 0.00021 0.00008 0.00004
Cs3 -0.00012 -0.00035 0.00020
Cs4 -0.00027 -0.00009 0.00018
Au1 0.00118 -0.00023 -0.00157
Au2 -0.00055 0.00021 -0.00007
Au3 0.00171 -0.00037 -0.00047
Au4 -0.00100 0.00036 0.00025

H6 moved by -0.01500 0.00001 -0.00001; energy -128958.043561
H1 0.00000 -0.00010 -0.00008
H2 0.00007 0.00006 -0.00022
H3 -0.18878 0.15410 0.19570
H4 -0.00009 0.00012 0.00016
H5 -0.00018 0.00019 0.00060
H6 0.19350 -0.15315 -0.19634
H7 -0.00025 -0.00002 -0.00020
H8 0.00002 -0.00048 0.00038
H9 -0.00001 0.00011 -0.00044
H10 -0.00072 0.00055 0.00069
H11 0.00021 0.00016 -0.00026
H12 -0.00017 0.00002 0.00019
H13 -0.00040 0.00031 0.00071
H14 -0.00062 0.00025 0.00043
H15 -0.00069 0.00000 -0.00015
H16 -0.00007 0.00012 -0.00048
H17 0.00017 -0.00019 -0.00039
H18 0.00063 -0.00015 -0.00014
H19 -0.00016 0.00003 0.00004
H20 -0.00020 0.00010 0.00007
H21 -0.00043 0.00019 0.00003
H22 -0.00008 -0.00001 -0.00022
H23 -0.00019 -0.00017 -0.00015
H24 -0.00034 0.00010 -0.00025
H25 0.00016 0.00019 0.00013
H26 0.00014 -0.00022 0.00004
H27 -0.00017 0.00002 0.00002
H28 0.00028 0.00005 0.00008
H29 0.00006 0.00009 -0.00014
H30 -0.00013 0.00023 0.00021
H31 -0.00021 0.00029 0.00130
H32 -0.00017 -0.00028 -0.00012
H33 -0.00076 0.00005 -0.00034
H34 0.00003 -0.00013 -0.00020
H35 -0.00010 0.00001 -0.00016
H36 0.00057 -0.00022 0.00036
Zn1 -0.00047 -0.00063 0.00093
Zn2 0.00054 0.00131 0.00084
Zn3 0.00053 -0.00028 -0.00010
Zn4 -0.00008 0.00011 -0.00026
Zn5 -0.00022 0.00025 0.00053
Zn6 -0.00101 -0.00027 0.00050
Zn7 0.00050 0.00023 0.00039
Zn8 0.00005 -0.00012 -0.00007
Zn9 0.00062 -0.00050 0.00038
Zn10 -0.00004 -0.00020 -0.00022
Zn11 -0.00047 0.00062 -0.00005
Zn12 -0.00011 -0.00028 -0.00041
Rb1 0.00057 -0.00004 0.00012
Rb2 -0.00137 -0.00111 0.00030
Rb3 -0.00018 0.00016 -0.00016
Rb4 -0.00082 -0.00132 -0.00088
Cs1 0.00027 -0.00008 -0.00011
Cs2 0.00022 0.00008 0.00015
Cs3 -0.00040 0.00012 -0.00094
Cs4 -0.00025 -0.00010 0.00022
Au1 0.00102 -0.00004 -0.00145
Au2 -0.00065 0.00019 -0.00009
Au3 0.00190 -0.00037 -0.00049
Au4 -0.00103 0.00012 0.00001

H6 moved by -0.00082 0.01498 -0.00002; energy -128958.043905
H1 -0.00023 0.00005 0.00008
H2 0.00001 0.00014 -0.00028
H3 -0.16228 0.13518 0.16656
H4 -0.00003 0.00012 0.00019
H5 0.00007 0.00030 0.00049
H6 0.16186 -0.13865 -0.16861
H7 -0.00011 0.00061 0.00018
H8 0.00034 -0.00041 0.00036
H9 0.00021 0.00031 0.00014
H10 0.00013 -0.00012 -0.00024
H11 0.00016 0.00010 -0.00020
H12 -0.00003 -0.00002 0.00000
H13 -0.00057 0.00026 0.00100
H14 0.00004 -0.00019 -0.00020
H15 -0.00073 -0.00007 -0.00022
H16 -0.00004 0.00014 -0.00054
H17 -0.00018 0.00022 0.00054
H18 0.00064 -0.00010 -0.00008
H19 -0.00017 0.00002 0.00004
H20 -0.00020 0.00010 0.00008
H21 -0.00042 0.00019 0.00003
H22 -0.00008 -0.00001 -0.00022
H23 -0.00019 -0.00017 -0.00015
H24 -0.00034 0.00011 -0.00025
H25 0.00016 0.00019 0.00011
H26 0.00014 -0.00022 0.00001
H27 -0.00018 0.00000 0.00002
H28 0.00027 0.00007 0.00011
H29 0.00006 0.00007 -0.00010
H30 -0.00012 0.00026 0.00020
H31 -0.00019 0.00031 0.00121
H32 -0.00016 -0.00027 -0.00012
H33 -0.00077 0.00006 -0.00032
H34 -0.00005 -0.00013 -0.00016
H35 -0.00012 0.00000 -0.00018
H36 0.00059 -0.00024 0.00033
Zn1 -0.00024 -0.00058 0.00053
Zn2 -0.00115 0.00055 0.00047
Zn3 0.00068 -0.00011 0.00008
Zn4 -0.00031 -0.00009 0.00025
Zn5 -0.00034 0.00015 0.00041
Zn6 0.00000 0.00032 0.00076
Zn7 0.00053 0.00022 0.00041
Zn8 0.00002 -0.00012 -0.00006
Zn9 0.00064 -0.00053 0.00037
Zn10 -0.00008 -0.00028 -0.00027
Zn11 -0.00052 0.00071 0.00000
Zn12 -0.00004 -0.00028 -0.00044
Rb1 0.00057 -0.00010 0.00010
Rb2 0.00128 -0.00001 -0.00059
Rb3 -0.00020 0.00020 -0.00026
Rb4 0.00039 0.00175 0.00073
Cs1 0.00032 -0.00010 0.00008
Cs2 0.00022 0.00009 0.00017
Cs3 -0.00039 0.00022 -0.00072
Cs4 -0.00025 -0.00010 0.00024
Au1 0.00086 -0.00016 -0.00150
Au2 -0.00061 0.00019 -0.00004
Au3 0.00183 -0.00039 -0.00060
Au4 -0.00071 0.00024 0.00008

H6 moved by 0.00082 -0.01498 0.00002; energy -128958.043888
H1 0.00003 0.00007 -0.00016
H2 -0.00006 0.00005 -0.00002
H3 0.15547 -0.13975 -0.15887
H4 0.00002 0.00003 0.00001
H5 -0.00012 -0.00008 0.00059
H6 -0.15459 0.14304 0.16062
H7 -0.00013 -0.00054 -0.00009
H8 -0.00016 -0.00022 0.00033
H9 -0.00045 0.00005 -0.00018
H10 0.00034 0.00044 -0.00026
H11 0.00029 0.00009 -0.00018
H12 0.00019 -0.00001 0.00023
H13 -0.00036 0.00016 0.00073
H14 -0.00023 0.00007 0.00041
H15 -0.00078 0.00010 -0.00023
H16 -0.00005 0.00015 -0.00038
H17 0.00011 0.00002 -0.00036
H18 0.00070 -0.00019 -0.00004
H19 -0.00016 0.00003 0.00004
H20 -0.00020 0.00011 0.00006
H21 -0.00042 0.00019 0.00004
H22 -0.00008 -0.00001 -0.00021
H23 -0.00019 -0.00017 -0.00015
H24 -0.00033 0.00010 -0.00026
H25 0.00016 0.00024 0.00019
H26 0.00014 -0.00025 0.00010
H27 -0.00020 0.00005 0.00007
H28 0.00027 -0.00001 0.00014
H29 0.00004 0.00011 -0.00008
H30 -0.00007 0.00018 0.00022
H31 -0.00033 0.00036 0.00111
H32 -0.00018 -0.00028 -0.00007
H33 -0.00077 0.00005 -0.00029
H34 0.00008 -0.00023 0.00012
H35 -0.00015 0.00001 -0.00020
H36 0.00062 -0.00018 0.00036
Zn1 0.00065 0.00021 -0.00020
Zn2 0.00122 -0.00010 -0.00032
Zn3 0.00073 -0.00054 -0.00010
Zn4 -0.00060 -0.00031 0.00014
Zn5 -0.00032 0.00041 0.00039
Zn6 -0.00018 -0.00076 -0.00043
Zn7 0.00051 0.00008 0.00029
Zn8 0.00005 -0.00011 -0.00015
Zn9 0.00062 -0.00049 0.00037
Zn10 -0.00011 0.00000 -0.00024
Zn11 -0.00053 0.00056 -0.00015
Zn12 -0.00004 -0.00031 -0.00041
Rb1 0.00049 0.00008 -0.00020
Rb2 -0.00092 -0.00079 0.00061
Rb3 -0.00019 0.00011 -0.00030
Rb4 -0.00111 -0.00128 -0.00088
Cs1 0.00029 -0.00002 -0.00011
Cs2 0.00021 0.00008 0.00002
Cs3 -0.00014 -0.00045 -0.00004
Cs4 -0.00026 -0.00010 0.00016
Au1 0.00133 -0.00010 -0.00152
Au2 -0.00059 0.00020 -0.00012
Au3 0.00177 -0.00035 -0.00036
Au4 -0.00134 0.00023 0.00017

H6 moved by -0.00199 -0.00056 0.01486; energy -128958.043235
H1 0.00012 -0.00010 -0.00028
H2 0.00008 -0.00015 -0.00010
H3 -0.21408 0.17311 0.21447
H4 -0.00007 0.00008 0.00015
H5 -0.00020 0.00006 0.00083
H6 0.21587 -0.17503 -0.21764
H7 -0.00043 0.00025 0.00051
H8 0.00026 -0.00043 0.00042
H9 0.00083 0.00043 0.00062
H10 -0.00041 0.00042 0.00005
H11 0.00005 0.00022 -0.00024
H12 -0.00005 -0.00002 0.00005
H13 -0.00034 0.00021 0.00086
H14 0.00000 -0.00023 0.00038
H15 -0.00069 -0.00006 -0.00019
H16 -0.00006 0.00014 -0.00052
H17 -0.00027 0.00065 0.00038
H18 0.00060 -0.00006 -0.00012
H19 -0.00016 0.00002 0.00005
H20 -0.00020 0.00010 0.00007
H21 -0.00042 0.00019 0.00003
H22 -0.00008 0.00000 -0.00022
H23 -0.00019 -0.00017 -0.00015
H24 -0.00034 0.00010 -0.00026
H25 0.00015 0.00019 0.00016
H26 0.00014 -0.00023 0.00006
H27 -0.00017 -0.00001 0.00005
H28 0.00027 0.00004 0.00014
H29 0.00005 0.00009 -0.00007
H30 -0.00009 0.00022 0.00024
H31 -0.00017 0.00027 0.00127
H32 -0.00018 -0.00027 -0.00009
H33 -0.00076 0.00007 -0.00030
H34 -0.00002 -0.00019 0.00000
H35 -0.00012 0.00000 -0.00015
H36 0.00059 -0.00022 0.00036
Zn1 -0.00045 -0.00017 0.00023
Zn2 -0.00072 0.00065 0.00031
Zn3 0.00063 -0.00026 0.00001
Zn4 -0.00021 0.00002 -0.00001
Zn5 -0.00033 0.00018 0.00044
Zn6 -0.00019 0.00024 0.00087
Zn7 0.00050 0.00025 0.00035
Zn8 0.00005 -0.00012 -0.00011
Zn9 0.00062 -0.00055 0.00033
Zn10 -0.00008 -0.00013 -0.00028
Zn11 -0.00053 0.00063 -0.00008
Zn12 -0.00007 -0.00029 -0.00045
Rb1 0.00054 -0.00003 0.00008
Rb2 -0.00034 -0.00071 0.00012
Rb3 -0.00021 0.00018 -0.00030
Rb4 -0.00015 0.00045 0.00033
Cs1 0.00033 -0.00007 0.00003
Cs2 0.00021 0.00008 0.00005
Cs3 -0.00020 -0.00004 -0.00094
Cs4 -0.00026 -0.00009 0.00014
Au1 0.00085 -0.00003 -0.00149
Au2 -0.00063 0.00021 -0.00004
Au3 0.00196 -0.00035 -0.00055
Au4 -0.00081 0.00025 0.00014

H6 moved by 0.00199 0.00056 -0.01486; energy -128958.043261
H1 -0.00033 0.00023 0.00020
H2 -0.00013 0.00034 -0.00020
H3 0.19989 -0.15953 -0.21162
H4 0.00007 0.00007 0.00005
H5 0.00016 0.00015 0.00025
H6 -0.20124 0.16123 0.21463
H7 0.00020 -0.00018 -0.00042
H8 -0.00008 -0.00019 0.00026
H9 -0.00107 -0.00007 -0.00066
H10 0.00089 -0.00009 -0.00055
H11 0.00040 -0.00003 -0.00013
H12 0.00021 -0.00001 0.00018
H13 -0.00058 0.00021 0.00086
H14 -0.00017 0.00010 -0.00019
H15 -0.00081 0.00008 -0.00026
H16 -0.00003 0.00014 -0.00040
H17 0.00020 -0.00041 -0.00020
H18 0.00075 -0.00023 0.00000
H19 -0.00016 0.00003 0.00004
H20 -0.00020 0.00010 0.00007
H21 -0.00043 0.00020 0.00003
H22 -0.00008 -0.00001 -0.00022
H23 -0.00019 -0.00017 -0.00015
H24 -0.00034 0.00010 -0.00026
H25 0.00016 0.00023 0.00014
H26 0.00014 -0.00023 0.00004
H27 -0.00021 0.00006 0.00004
H28 0.00027 0.00003 0.00010
H29 0.00005 0.00008 -0.00011
H30 -0.00010 0.00022 0.00018
H31 -0.00035 0.00041 0.00105
H32 -0.00016 -0.00028 -0.00010
H33 -0.00077 0.00004 -0.00032
H34 0.00006 -0.00016 -0.00005
H35 -0.00014 0.00001 -0.00023
H36 0.00061 -0.00019 0.00032
Zn1 0.00085 -0.00021 0.00010
Zn2 0.00078 -0.00021 -0.00017
Zn3 0.00078 -0.00038 -0.00002
Zn4 -0.00070 -0.00043 0.00041
Zn5 -0.00034 0.00038 0.00035
Zn6 0.00000 -0.00068 -0.00054
Zn7 0.00053 0.00005 0.00036
Zn8 0.00003 -0.00011 -0.00009
Zn9 0.00063 -0.00047 0.00042
Zn10 -0.00011 -0.00015 -0.00023
Zn11 -0.00052 0.00064 -0.00007
Zn12 -0.00002 -0.00030 -0.00039
Rb1 0.00053 0.00000 -0.00017
Rb2 0.00080 -0.00003 -0.00013
Rb3 -0.00018 0.00013 -0.00025
Rb4 -0.00063 0.00000 -0.00053
Cs1 0.00028 -0.00005 -0.00005
Cs2 0.00022 0.00008 0.00014
Cs3 -0.00033 -0.00019 0.00019
Cs4 -0.00026 -0.00010 0.00027
Au1 0.00134 -0.00023 -0.00152
Au2 -0.00058 0.00019 -0.00012
Au3 0.00164 -0.00040 -0.00041
Au4 -0.00123 0.00022 0.00011

H7 moved by 0.01500 -0.00001 0.00001; energy -128958.044712
H1 -0.00013 -0.00025 0.00017
H2 -0.00003 -0.00009 0.00018
H3 0.00116 -0.00057 0.00006
H4 0.00008 0.00017 -0.00011
H5 0.00004 0.00034 0.00042
H6 0.00033 -0.00009 -0.00048
H7 -0.04030 -0.02157 0.01122
H8 -0.00008 -0.00041 0.00100
H9 0.00624 0.00320 -0.00680
H10 0.00060 0.00046 -0.00003
H11 0.00027 0.00008 -0.00017
H12 -0.00010 -0.00001 0.00012
H13 -0.00057 0.00010 0.00072
H14 0.00416 0.00465 0.00525
H15 -0.00047 0.00011 -0.00015
H16 -0.00005 0.00011 -0.00041
H17 0.00003 0.00010 -0.00002
H18 0.00061 -0.00014 -0.00011
H19 -0.00016 0.00003 0.00004
H20 -0.00020 0.00012 0.00008
H21 -0.00043 0.00020 0.00003
H22 -0.00008 -0.00002 -0.00022
H23 -0.00019 -0.00017 -0.00015
H24 -0.00034 0.00010 -0.00026
H25 0.00016 0.00021 0.00013
H26 0.00014 -0.00022 0.00004
H27 -0.00019 0.00003 0.00002
H28 0.00032 0.00020 -0.00004
H29 0.00007 0.00025 0.00011
H30 -0.00028 0.00025 0.00015
H31 -0.00027 0.00033 0.00119
H32 -0.00017 -0.00028 -0.00012
H33 -0.00076 0.00005 -0.00033
H34 -0.00007 0.00018 -0.00011
H35 -0.00015 0.00005 -0.00024
H36 0.00060 -0.00020 0.00027
Zn1 0.01570 0.00931 -0.01230
Zn2 0.01043 0.00675 0.00302
Zn3 0.00145 -0.00089 -0.00076
Zn4 -0.00033 -0.00028 -0.00001
Zn5 -0.00024 0.00032 0.00042
Zn6 -0.00043 -0.00042 0.00002
Zn7 0.00050 0.00015 0.00037
Zn8 0.00005 -0.00011 -0.00009
Zn9 0.00061 -0.00050 0.00039
Zn10 -0.00014 0.00002 -0.00059
Zn11 -0.00081 0.00032 -0.00010
Zn12 -0.00020 -0.00049 -0.00037
Rb1 0.00056 0.00000 0.00013
Rb2 0.00071 0.00010 -0.00022
Rb3 -0.00019 0.00015 -0.00021
Rb4 0.00043 0.00000 -0.00018
Cs1 0.00026 0.00030 -0.00017
Cs2 0.00020 0.00013 0.00019
Cs3 -0.00040 -0.00060 -0.00059
Cs4 -0.00027 -0.00011 0.00027
Au1 0.00117 -0.00008 -0.00146
Au2 -0.00061 0.00019 -0.00014
Au3 0.00289 -0.00126 0.00056
Au4 -0.00114 -0.00029 0.00037

H7 moved by -0.01500 0.00001 -0.00001; energy -128958.044716
H1 -0.00007 0.00037 -0.00026
H2 -0.00002 0.00028 -0.00048
H3 -0.00121 0.00061 0.00009
H4 -0.00009 -0.00001 0.00031
H5 -0.00008 -0.00014 0.00066
H6 0.00011 -0.00012 0.00012
H7 0.03989 0.02158 -0.01012
H8 0.00025 -0.00017 -0.00030
H9 -0.00634 -0.00278 0.00668
H10 -0.00013 -0.00013 -0.00047
H11 0.00018 0.00011 -0.00021
H12 0.00026 -0.00002 0.00011
H13 -0.00035 0.00030 0.00103
H14 -0.00444 -0.00488 -0.00512
H15 -0.00105 -0.00009 -0.00030
H16 -0.00005 0.00017 -0.00051
H17 -0.00011 0.00013 0.00019
H18 0.00073 -0.00015 -0.00002
H19 -0.00016 0.00002 0.00005
H20 -0.00020 0.00009 0.00007
H21 -0.00041 0.00019 0.00004
H22 -0.00008 0.00000 -0.00022
H23 -0.00018 -0.00017 -0.00016
H24 -0.00034 0.00010 -0.00026
H25 0.00016 0.00021 0.00017
H26 0.00014 -0.00024 0.00007
H27 -0.00019 0.00002 0.00007
H28 0.00022 -0.00014 0.00029
H29 0.00004 -0.00008 -0.00028
H30 0.00010 0.00018 0.00027
H31 -0.00025 0.00035 0.00114
H32 -0.00016 -0.00027 -0.00007
H33 -0.00077 0.00005 -0.00028
H34 0.00010 -0.00054 0.00009
H35 -0.00011 -0.00003 -0.00014
H36 0.00060 -0.00022 0.00041
Zn1 -0.01527 -0.00929 0.01190
Zn2 -0.01034 -0.00662 -0.00318
Zn3 -0.00004 0.00026 0.00076
Zn4 -0.00058 -0.00012 0.00040
Zn5 -0.00043 0.00024 0.00038
Zn6 0.00023 -0.00001 0.00032
Zn7 0.00054 0.00015 0.00034
Zn8 0.00002 -0.00013 -0.00012
Zn9 0.00065 -0.00052 0.00035
Zn10 -0.00005 -0.00028 0.00007
Zn11 -0.00025 0.00095 -0.00005
Zn12 0.00013 -0.00010 -0.00047
Rb1 0.00051 -0.00002 -0.00023
Rb2 -0.00015 -0.00089 0.00024
Rb3 -0.00020 0.00016 -0.00035
Rb4 -0.00121 0.00045 0.00001
Cs1 0.00035 -0.00043 0.00015
Cs2 0.00023 0.00003 0.00000
Cs3 -0.00012 0.00037 -0.00016
Cs4 -0.00024 -0.00008 0.00013
Au1 0.00102 -0.00018 -0.00155
Au2 -0.00059 0.00021 -0.00002
Au3 0.00073 0.00051 -0.00151
Au4 -0.00089 0.00076 -0.00009

H7 moved by -0.00082 0.01498 -0.00002; energy -128958.044668
H1 -0.00027 -0.00008 0.00009
H2 -0.00020 0.00021 0.00018
H3 -0.00081 -0.00016 0.00016
H4 0.00014 0.00007 -0.00019
H5 0.00009 0.00021 0.00049
H6 0.00030 0.00047 0.00008
H7 -0.01928 -0.04719 -0.00126
H8 -0.00012 0.00640 0.00621
H9 0.00128 0.00015 -0.00364
H10 0.00048 0.00042 0.00020
H11 0.00023 0.00024 -0.00027
H12 0.00005 -0.00009 0.00032
H13 0.00015 0.00334 -0.00516
H14 0.00034 0.00146 0.00326
H15 -0.00091 0.00024 0.00008
H16 -0.00001 0.00011 -0.00054
H17 -0.00006 0.00028 0.00013
H18 0.00063 -0.00006 -0.00007
H19 -0.00014 0.00004 -0.00001
H20 -0.00017 0.00015 0.00006
H21 -0.00044 0.00024 0.00003
H22 -0.00011 -0.00005 -0.00021
H23 -0.00020 -0.00017 -0.00012
H24 -0.00033 0.00006 -0.00025
H25 0.00015 0.00019 0.00016
H26 0.00014 -0.00022 0.00008
H27 -0.00019 0.00000 0.00004
H28 0.00047 0.00026 -0.00059
H29 -0.00004 0.00064 -0.00030
H30 -0.00018 -0.00007 0.00021
H31 -0.00026 0.00031 0.00128
H32 -0.00019 -0.00027 -0.00009
H33 -0.00076 0.00007 -0.00030
H34 -0.00021 -0.00082 0.00104
H35 -0.00013 0.00003 -0.00025
H36 0.00053 0.00022 0.00034
Zn1 0.00727 0.01309 -0.00652
Zn2 0.00791 0.01853 0.00711
Zn3 0.00313 -0.00005 -0.00186
Zn4 -0.00048 0.00002 -0.00004
Zn5 -0.00030 0.00024 0.00048
Zn6 -0.00022 -0.00058 -0.00001
Zn7 0.00052 0.00024 0.00032
Zn8 0.00004 -0.00013 -0.00011
Zn9 0.00061 -0.00053 0.00035
Zn10 -0.00041 0.00141 -0.00037
Zn11 -0.00079 -0.00059 -0.00078
Zn12 -0.00064 -0.00050 -0.00049
Rb1 0.00054 0.00004 0.00014
Rb2 -0.00056 0.00121 0.00015
Rb3 -0.00019 0.00014 -0.00029
Rb4 0.00001 -0.00170 -0.00081
Cs1 0.00012 0.00024 -0.00027
Cs2 0.00021 0.00015 -0.00003
Cs3 -0.00055 -0.00075 -0.00053
Cs4 -0.00025 -0.00010 0.00020
Au1 0.00116 -0.00007 -0.00147
Au2 -0.00057 0.00019 -0.00003
Au3 0.00311 0.00072 0.00178
Au4 0.00036 0.00217 0.00189

H7 moved by 0.00082 -0.01498 0.00002; energy -128958.044662
H1 0.00007 0.00020 -0.00017
H2 0.00015 -0.00002 -0.00048
H3 0.00080 0.00017 -0.00001
H4 -0.00015 0.00009 0.00039
H5 -0.00014 0.00000 0.00059
H6 0.00015 -0.00068 -0.00045
H7 0.01951 0.04822 0.00309
H8 0.00031 -0.00720 -0.00564
H9 -0.00151 0.00018 0.00362
H10 0.00000 -0.00009 -0.00071
H11 0.00021 -0.00005 -0.00010
H12 0.00011 0.00006 -0.00009
H13 -0.00106 -0.00284 0.00677
H14 -0.00052 -0.00158 -0.00307
H15 -0.00059 -0.00021 -0.00053
H16 -0.00008 0.00017 -0.00038
H17 -0.00002 -0.00005 0.00004
H18 0.00071 -0.00023 -0.00005
H19 -0.00019 0.00001 0.00009
H20 -0.00022 0.00006 0.00008
H21 -0.00040 0.00015 0.00004
H22 -0.00005 0.00004 -0.00023
H23 -0.00018 -0.00017 -0.00018
H24 -0.00035 0.00015 -0.00027
H25 0.00017 0.00023 0.00014
H26 0.00014 -0.00024 0.00003
H27 -0.00019 0.00005 0.00005
H28 0.00007 -0.00020 0.00083
H29 0.00014 -0.00047 0.00011
H30 0.00000 0.00050 0.00020
H31 -0.00026 0.00036 0.00105
H32 -0.00015 -0.00028 -0.00010
H33 -0.00077 0.00004 -0.00031
H34 0.00025 0.00044 -0.00103
H35 -0.00013 -0.00002 -0.00014
H36 0.00067 -0.00063 0.00034
Zn1 -0.00659 -0.01345 0.00638
Zn2 -0.00866 -0.01897 -0.00812
Zn3 -0.00173 -0.00065 0.00189
Zn4 -0.00044 -0.00043 0.00044
Zn5 -0.00037 0.00032 0.00032
Zn6 0.00003 0.00015 0.00036
Zn7 0.00052 0.00006 0.00039
Zn8 0.00003 -0.00011 -0.00010
Zn9 0.00064 -0.00049 0.00039
Zn10 0.00021 -0.00165 -0.00014
Zn11 -0.00026 0.00186 0.00062
Zn12 0.00056 -0.00008 -0.00036
Rb1 0.00052 -0.00007 -0.00024
Rb2 0.00102 -0.00198 -0.00014
Rb3 -0.00020 0.00017 -0.00026
Rb4 -0.00078 0.00218 0.00062
Cs1 0.00049 -0.00037 0.00026
Cs2 0.00023 0.00001 0.00022
Cs3 0.00004 0.00052 -0.00023
Cs4 -0.00026 -0.00009 0.00021
Au1 0.00103 -0.00019 -0.00155
Au2 -0.00063 0.00020 -0.00013
Au3 0.00049 -0.00144 -0.00275
Au4 -0.00239 -0.00166 -0.00159

H7 moved by -0.00199 -0.00056 0.01486; energy -128958.044398
H1 -0.00015 0.00012 -0.00007
H2 0.00037 0.00051 -0.00042
H3 -0.00100 0.00033 -0.00022
H4 -0.00024 -0.00012 0.00025
H5 -0.00006 -0.00008 0.00054
H6 0.00047 0.00002 0.00036
H7 0.01594 0.00252 -0.08038
H8 0.00081 -0.00251 -0.00226
H9 0.00023 -0.00035 0.00096
H10 0.00047 0.00057 0.00019
H11 0.00018 0.00008 0.00006
H12 0.00036 0.00039 0.00124
H13 -0.00086 0.00051 0.00115
H14 -0.00179 -0.00067 -0.00136
H15 -0.00097 -0.00027 -0.00121
H16 0.00017 -0.00006 0.00020
H17 -0.00011 0.00022 0.00024
H18 0.00079 -0.00018 0.00017
H19 -0.00015 0.00006 0.00013
H20 -0.00020 0.00008 -0.00001
H21 -0.00037 0.00018 0.00007
H22 -0.00003 0.00004 -0.00016
H23 -0.00018 -0.00018 -0.00021
H24 -0.00029 0.00008 -0.00034
H25 0.00014 0.00023 0.00081
H26 0.00010 -0.00029 0.00067
H27 -0.00006 -0.00003 0.00048
H28 0.00011 -0.00066 0.00076
H29 -0.00004 0.00025 0.00066
H30 0.00035 -0.00006 0.00036
H31 -0.00021 0.00021 0.00189
H32 -0.00031 -0.00030 0.00029
H33 -0.00068 0.00011 0.00008
H34 -0.00012 -0.00125 0.00476
H35 -0.00030 0.00000 -0.00011
H36 0.00078 -0.00032 0.00046
Zn1 -0.02232 -0.02138 0.04164
Zn2 0.01025 0.01958 0.02544
Zn3 0.00115 -0.00054 0.00338
Zn4 -0.00136 -0.00025 -0.00047
Zn5 -0.00049 0.00029 0.00012
Zn6 0.00007 -0.00046 -0.00025
Zn7 0.00031 0.00036 -0.00024
Zn8 0.00027 -0.00009 -0.00063
Zn9 0.00051 -0.00062 -0.00009
Zn10 -0.00073 0.00205 -0.00055
Zn11 -0.00072 0.00082 -0.00081
Zn12 0.00031 -0.00067 -0.00041
Rb1 0.00056 0.00007 -0.00079
Rb2 0.00017 -0.00007 0.00119
Rb3 -0.00018 0.00008 -0.00082
Rb4 -0.00060 -0.00091 0.00036
Cs1 0.00054 -0.00021 0.00059
Cs2 0.00007 0.00005 -0.00124
Cs3 -0.00014 -0.00003 0.00062
Cs4 -0.00035 -0.00009 -0.00082
Au1 0.00138 0.00011 -0.00145
Au2 -0.00062 0.00027 -0.00004
Au3 0.00005 -0.00009 -0.00075
Au4 -0.00128 0.00258 0.00597

H7 moved by 0.00199 0.00056 -0.01486; energy -128958.044381
H1 -0.00005 0.00000 -0.00001
H2 -0.00040 -0.00030 0.00010
H3 0.00097 -0.00030 0.00035
H4 0.00022 0.00027 -0.00003
H5 0.00002 0.00029 0.00054
H6 -0.00002 -0.00023 -0.00071
H7 -0.01755 -0.00350 0.08320
H8 -0.00063 0.00193 0.00294
H9 -0.00049 0.00072 -0.00099
H10 0.00002 -0.00023 -0.00070
H11 0.00027 0.00011 -0.00044
H12 -0.00019 -0.00041 -0.00099
H13 -0.00006 -0.00010 0.00058
H14 0.00165 0.00056 0.00157
H15 -0.00054 0.00029 0.00076
H16 -0.00026 0.00035 -0.00111
H17 0.00003 0.00001 -0.00008
H18 0.00056 -0.00011 -0.00030
H19 -0.00018 0.00000 -0.00004
H20 -0.00020 0.00012 0.00015
H21 -0.00048 0.00020 0.00000
H22 -0.00012 -0.00006 -0.00027
H23 -0.00019 -0.00016 -0.00010
H24 -0.00039 0.00013 -0.00018
H25 0.00017 0.00019 -0.00050
H26 0.00018 -0.00017 -0.00056
H27 -0.00033 0.00008 -0.00039
H28 0.00043 0.00073 -0.00050
H29 0.00014 -0.00007 -0.00083
H30 -0.00054 0.00050 0.00006
H31 -0.00031 0.00047 0.00044
H32 -0.00003 -0.00025 -0.00048
H33 -0.00086 -0.00001 -0.00069
H34 0.00016 0.00092 -0.00483
H35 0.00003 0.00002 -0.00026
H36 0.00043 -0.00010 0.00023
Zn1 0.02462 0.02289 -0.04366
Zn2 -0.01079 -0.02003 -0.02556
Zn3 0.00027 -0.00011 -0.00340
Zn4 0.00043 -0.00016 0.00085
Zn5 -0.00018 0.00027 0.00068
Zn6 -0.00026 0.00002 0.00059
Zn7 0.00073 -0.00006 0.00094
Zn8 -0.00019 -0.00014 0.00042
Zn9 0.00074 -0.00040 0.00083
Zn10 0.00054 -0.00234 0.00003
Zn11 -0.00033 0.00045 0.00066
Zn12 -0.00039 0.00008 -0.00045
Rb1 0.00050 -0.00009 0.00068
Rb2 0.00028 -0.00068 -0.00114
Rb3 -0.00021 0.00022 0.00026
Rb4 -0.00017 0.00135 -0.00051
Cs1 0.00007 0.00008 -0.00063
Cs2 0.00036 0.00011 0.00142
Cs3 -0.00038 -0.00020 -0.00137
Cs4 -0.00016 -0.00011 0.00122
Au1 0.00082 -0.00037 -0.00157
Au2 -0.00059 0.00013 -0.00012
Au3 0.00357 -0.00064 -0.00023
Au4 -0.00075 -0.00217 -0.00587

H8 moved by 0.01500 -0.00001 0.00001; energy -128958.044698
H1 -0.00045 -0.00001 -0.00019
H2 0.00010 0.00023 -0.00009
H3 0.00004 -0.00019 -0.00010
H4 0.00001 -0.00009 0.00005
H5 0.00063 0.00019 0.00059
H6 0.00029 0.00015 0.00001
H7 -0.00030 -0.00021 0.00075
H8 -0.04227 0.02566 0.00985
H9 0.00018 0.00001 0.00006
H10 0.00029 0.00019 -0.00031
H11 0.00033 0.00004 -0.00017
H12 0.00005 -0.00003 0.00008
H13 -0.00055 -0.00023 0.00093
H14 0.00602 -0.00724 0.00353
H15 0.00662 0.00006 -0.00764
H16 -0.00006 0.00016 -0.00049
H17 -0.00002 0.00014 -0.00003
H18 0.00063 -0.00014 -0.00008
H19 -0.00016 0.00003 0.00004
H20 -0.00020 0.00011 0.00008
H21 -0.00044 0.00020 0.00003
H22 -0.00008 -0.00002 -0.00021
H23 -0.00019 -0.00017 -0.00014
H24 -0.00033 0.00010 -0.00025
H25 0.00016 0.00021 0.00008
H26 0.00014 -0.00022 -0.00001
H27 -0.00021 0.00004 0.00000
H28 0.00029 -0.00008 0.00003
H29 0.00012 0.00006 0.00013
H30 -0.00007 0.00032 0.00017
H31 -0.00029 0.00036 0.00109
H32 -0.00016 -0.00027 -0.00014
H33 -0.00077 0.00005 -0.00035
H34 -0.00010 -0.00010 -0.00077
H35 -0.00012 -0.00002 -0.00023
H36 0.00066 -0.00010 0.00037
Zn1 0.00072 0.00094 -0.00029
Zn2 0.01592 -0.01572 0.00400
Zn3 0.01271 -0.00154 -0.00812
Zn4 -0.00041 -0.00026 0.00025
Zn5 -0.00029 0.00031 0.00039
Zn6 -0.00028 -0.00015 0.00022
Zn7 0.00053 0.00011 0.00041
Zn8 0.00002 -0.00011 -0.00005
Zn9 0.00063 -0.00049 0.00042
Zn10 -0.00016 -0.00024 -0.00046
Zn11 0.00015 0.00040 0.00072
Zn12 -0.00009 -0.00039 -0.00032
Rb1 0.00055 0.00000 0.00009
Rb2 -0.00045 -0.00120 -0.00060
Rb3 -0.00019 0.00016 -0.00021
Rb4 0.00016 0.00017 -0.00032
Cs1 0.00047 -0.00008 -0.00045
Cs2 0.00022 0.00009 0.00024
Cs3 -0.00085 -0.00005 -0.00106
Cs4 -0.00023 -0.00011 0.00037
Au1 0.00115 -0.00015 -0.00152
Au2 -0.00059 0.00019 -0.00011
Au3 0.00133 -0.00135 -0.00082
Au4 -0.00081 0.00031 0.00058

H8 moved by -0.01500 0.00001 -0.00001; energy -128958.044696
H1 0.00024 0.00012 0.00011
H2 -0.00014 -0.00004 -0.00021
H3 -0.00004 0.00021 0.00023
H4 -0.00001 0.00025 0.00015
H5 -0.00070 0.00001 0.00050
H6 0.00015 -0.00036 -0.00037
H7 0.00004 0.00024 -0.00065
H8 0.04231 -0.02709 -0.00814
H9 -0.00043 0.00034 -0.00009
H10 0.00018 0.00014 -0.00020
H11 0.00011 0.00015 -0.00020
H12 0.00011 0.00000 0.00014
H13 -0.00038 0.00066 0.00079
H14 -0.00632 0.00723 -0.00336
H15 -0.00797 -0.00006 0.00707
H16 -0.00003 0.00013 -0.00043
H17 -0.00005 0.00009 0.00020
H18 0.00071 -0.00015 -0.00004
H19 -0.00016 0.00003 0.00005
H20 -0.00020 0.00009 0.00006
H21 -0.00041 0.00019 0.00004
H22 -0.00008 0.00000 -0.00022
H23 -0.00019 -0.00017 -0.00016
H24 -0.00034 0.00011 -0.00027
H25 0.00016 0.00021 0.00022
H26 0.00013 -0.00024 0.00012
H27 -0.00018 0.00001 0.00009
H28 0.00025 0.00014 0.00022
H29 -0.00002 0.00011 -0.00031
H30 -0.00011 0.00012 0.00025
H31 -0.00023 0.00032 0.00124
H32 -0.00018 -0.00028 -0.00005
H33 -0.00076 0.00006 -0.00026
H34 0.00014 -0.00027 0.00074
H35 -0.00015 0.00003 -0.00015
H36 0.00055 -0.00031 0.00032
Zn1 -0.00031 -0.00132 0.00062
Zn2 -0.01586 0.01695 -0.00419
Zn3 -0.01119 0.00084 0.00747
Zn4 -0.00050 -0.00015 0.00015
Zn5 -0.00038 0.00025 0.00040
Zn6 0.00008 -0.00028 0.00013
Zn7 0.00051 0.00019 0.00030
Zn8 0.00005 -0.00012 -0.00016
Zn9 0.00062 -0.00052 0.00032
Zn10 -0.00004 -0.00003 -0.00005
Zn11 -0.00120 0.00085 -0.00087
Zn12 0.00001 -0.00020 -0.00052
Rb1 0.00051 -0.00002 -0.00019
Rb2 0.00094 0.00046 0.00061
Rb3 -0.00020 0.00015 -0.00035
Rb4 -0.00093 0.00031 0.00012
Cs1 0.00014 -0.00004 0.00043
Cs2 0.00022 0.00007 -0.00004
Cs3 0.00033 -0.00018 0.00032
Cs4 -0.00028 -0.00009 0.00004
Au1 0.00104 -0.00011 -0.00150
Au2 -0.00061 0.00021 -0.00005
Au3 0.00227 0.00061 -0.00013
Au4 -0.00123 0.00014 -0.00031

H8 moved by -0.00082 0.01498 -0.00002; energy -128958.044459
H1 -0.00027 0.00049 -0.00017
H2 0.00000 0.00004 -0.00029
H3 -0.00013 0.00014 0.00017
H4 -0.00006 0.00019 0.00030
H5 0.00033 -0.00010 0.00050
H6 0.00039 -0.00020 -0.00029
H7 -0.00023 0.00692 -0.00199
H8 0.02989 -0.07278 0.02252
H9 -0.00003 0.00074 0.00000
H10 0.00020 0.00031 -0.00025
H11 0.00017 0.00009 -0.00039
H12 0.00002 0.00024 0.00003
H13 -0.00135 0.00291 0.00110
H14 -0.00083 0.00291 -0.00235
H15 -0.00240 -0.00075 0.00230
H16 -0.00009 0.00017 -0.00047
H17 0.00007 0.00017 -0.00001
H18 0.00064 -0.00023 -0.00020
H19 -0.00017 0.00002 0.00004
H20 -0.00021 0.00008 0.00009
H21 -0.00043 0.00017 0.00005
H22 -0.00007 0.00001 -0.00024
H23 -0.00019 -0.00017 -0.00015
H24 -0.00035 0.00013 -0.00027
H25 0.00017 0.00022 0.00008
H26 0.00014 -0.00022 -0.00002
H27 -0.00021 0.00005 0.00000
H28 0.00042 0.00061 0.00032
H29 0.00000 0.00036 0.00017
H30 -0.00014 0.00037 0.00050
H31 -0.00028 0.00036 0.00109
H32 -0.00014 -0.00028 -0.00014
H33 -0.00079 0.00003 -0.00037
H34 0.00028 0.00080 -0.00128
H35 -0.00013 0.00005 -0.00009
H36 0.00059 -0.00043 0.00026
Zn1 -0.00129 -0.00135 0.00101
Zn2 -0.02412 0.04364 -0.01130
Zn3 0.00192 0.00500 -0.00649
Zn4 -0.00039 -0.00027 0.00020
Zn5 -0.00028 0.00035 0.00055
Zn6 -0.00020 -0.00035 0.00023
Zn7 0.00054 0.00011 0.00041
Zn8 0.00001 -0.00012 -0.00005
Zn9 0.00064 -0.00047 0.00044
Zn10 0.00065 -0.00049 -0.00059
Zn11 -0.00142 0.00177 0.00028
Zn12 -0.00020 -0.00062 -0.00094
Rb1 0.00052 -0.00001 -0.00007
Rb2 0.00026 0.00081 -0.00017
Rb3 -0.00021 0.00014 -0.00017
Rb4 -0.00053 0.00238 -0.00177
Cs1 0.00040 0.00018 -0.00003
Cs2 0.00024 0.00011 0.00045
Cs3 -0.00077 -0.00061 -0.00084
Cs4 -0.00025 -0.00005 0.00033
Au1 0.00113 -0.00012 -0.00152
Au2 -0.00063 0.00017 -0.00015
Au3 0.00089 0.00324 0.00219
Au4 -0.00171 0.00315 -0.00254

H8 moved by 0.00082 -0.01498 0.00002; energy -128958.044485
H1 0.00007 -0.00037 0.00008
H2 -0.00004 0.00015 -0.00001
H3 0.00013 -0.00013 -0.00003
H4 0.00006 -0.00004 -0.00010
H5 -0.00038 0.00031 0.00058
H6 0.00005 -0.00001 -0.00007
H7 -0.00002 -0.00666 0.00208
H8 -0.02733 0.06903 -0.02079
H9 -0.00021 -0.00039 -0.00003
H10 0.00027 0.00002 -0.00025
H11 0.00027 0.00010 0.00001
H12 0.00014 -0.00028 0.00020
H13 0.00045 -0.00255 0.00058
H14 0.00066 -0.00302 0.00253
H15 0.00087 0.00079 -0.00271
H16 0.00000 0.00012 -0.00045
H17 -0.00015 0.00007 0.00018
H18 0.00070 -0.00006 0.00008
H19 -0.00016 0.00003 0.00004
H20 -0.00018 0.00013 0.00005
H21 -0.00042 0.00022 0.00002
H22 -0.00009 -0.00002 -0.00019
H23 -0.00019 -0.00017 -0.00015
H24 -0.00032 0.00008 -0.00025
H25 0.00015 0.00020 0.00022
H26 0.00014 -0.00024 0.00013
H27 -0.00017 0.00000 0.00009
H28 0.00012 -0.00055 -0.00007
H29 0.00010 -0.00019 -0.00036
H30 -0.00004 0.00006 -0.00007
H31 -0.00024 0.00032 0.00124
H32 -0.00019 -0.00028 -0.00004
H33 -0.00075 0.00008 -0.00024
H34 -0.00023 -0.00116 0.00122
H35 -0.00014 -0.00004 -0.00029
H36 0.00061 0.00002 0.00043
Zn1 0.00167 0.00107 -0.00063
Zn2 0.02199 -0.04015 0.01004
Zn3 -0.00069 -0.00565 0.00675
Zn4 -0.00053 -0.00013 0.00020
Zn5 -0.00038 0.00021 0.00024
Zn6 0.00000 -0.00008 0.00011
Zn7 0.00050 0.00019 0.00030
Zn8 0.00007 -0.00012 -0.00016
Zn9 0.00061 -0.00054 0.00030
Zn10 -0.00084 0.00022 0.00007
Zn11 0.00036 -0.00052 -0.00044
Zn12 0.00011 0.00004 0.00009
Rb1 0.00055 -0.00002 -0.00003
Rb2 0.00018 -0.00156 0.00018
Rb3 -0.00018 0.00017 -0.00039
Rb4 -0.00024 -0.00203 0.00170
Cs1 0.00021 -0.00031 0.00001
Cs2 0.00019 0.00005 -0.00026
Cs3 0.00026 0.00038 0.00010
Cs4 -0.00026 -0.00015 0.00007
Au1 0.00106 -0.00014 -0.00150
Au2 -0.00058 0.00023 -0.00001
Au3 0.00273 -0.00402 -0.00317
Au4 -0.00035 -0.00268 0.00278

H8 moved by -0.00199 -0.00056 0.01486; energy -128958.044537
H1 0.00030 -0.00006 0.00036
H2 -0.00007 -0.00034 -0.00003
H3 -0.00006 0.00010 0.00006
H4 -0.00011 0.00054 0.00015
H5 -0.00057 0.00010 0.00028
H6 0.00017 -0.00012 -0.00013
H7 0.00055 0.00571 -0.00227
H8 0.01277 0.02090 -0.06173
H9 -0.00028 0.00048 -0.00097
H10 0.00028 0.00005 0.00001
H11 0.00028 -0.00006 0.00038
H12 0.00030 -0.00025 0.00050
H13 -0.00083 0.00167 -0.00076
H14 -0.00221 0.00124 -0.00222
H15 -0.00193 -0.00032 0.00148
H16 0.00013 0.00002 0.00009
H17 -0.00023 -0.00003 0.00037
H18 0.00087 -0.00012 0.00043
H19 -0.00013 0.00006 0.00007
H20 -0.00019 0.00011 -0.00001
H21 -0.00036 0.00019 0.00006
H22 -0.00007 0.00001 -0.00017
H23 -0.00018 -0.00016 -0.00018
H24 -0.00031 0.00007 -0.00032
H25 0.00014 0.00022 0.00076
H26 0.00011 -0.00030 0.00062
H27 -0.00007 -0.00004 0.00042
H28 0.00046 -0.00014 0.00090
H29 0.00026 0.00035 0.00022
H30 0.00032 -0.00016 0.00053
H31 -0.00016 0.00022 0.00174
H32 -0.00029 -0.00028 0.00025
H33 -0.00066 0.00012 0.00007
H34 0.00005 -0.00158 0.00278
H35 -0.00032 0.00007 -0.00018
H36 0.00080 0.00014 0.00062
Zn1 -0.00007 -0.00076 0.00410
Zn2 0.00974 -0.02078 0.01620
Zn3 -0.01423 0.00103 0.03207
Zn4 -0.00080 -0.00012 -0.00007
Zn5 -0.00060 0.00017 -0.00014
Zn6 0.00022 0.00005 -0.00017
Zn7 0.00034 0.00032 -0.00013
Zn8 0.00023 -0.00013 -0.00058
Zn9 0.00056 -0.00063 -0.00007
Zn10 -0.00069 0.00090 0.00033
Zn11 -0.00273 -0.00136 -0.00087
Zn12 0.00004 -0.00030 -0.00028
Rb1 0.00055 -0.00007 -0.00067
Rb2 -0.00065 -0.00091 0.00084
Rb3 -0.00018 0.00017 -0.00080
Rb4 -0.00082 -0.00190 0.00262
Cs1 0.00027 -0.00023 0.00080
Cs2 0.00013 -0.00003 -0.00105
Cs3 -0.00007 -0.00021 0.00082
Cs4 -0.00037 -0.00007 -0.00077
Au1 0.00108 -0.00005 -0.00146
Au2 -0.00064 0.00031 0.00006
Au3 0.00175 0.00074 0.00183
Au4 -0.00183 -0.00455 0.00319

H8 moved by 0.00199 0.00056 -0.01486; energy -128958.044514
H1 -0.00049 0.00019 -0.00044
H2 0.00002 0.00052 -0.00027
H3 0.00006 -0.00009 0.00007
H4 0.00009 -0.00037 0.00006
H5 0.00051 0.00010 0.00080
H6 0.00027 -0.00009 -0.00023
H7 -0.00079 -0.00566 0.00235
H8 -0.01443 -0.02098 0.06480
H9 0.00004 -0.00013 0.00093
H10 0.00020 0.00027 -0.00052
H11 0.00017 0.00024 -0.00075
H12 -0.00013 0.00021 -0.00027
H13 -0.00010 -0.00126 0.00250
H14 0.00207 -0.00142 0.00242
H15 0.00042 0.00034 -0.00194
H16 -0.00022 0.00027 -0.00101
H17 0.00015 0.00025 -0.00020
H18 0.00048 -0.00017 -0.00055
H19 -0.00020 0.00000 0.00002
H20 -0.00021 0.00009 0.00015
H21 -0.00049 0.00020 0.00001
H22 -0.00009 -0.00003 -0.00026
H23 -0.00020 -0.00018 -0.00012
H24 -0.00037 0.00013 -0.00020
H25 0.00018 0.00020 -0.00046
H26 0.00017 -0.00016 -0.00051
H27 -0.00031 0.00009 -0.00033
H28 0.00008 0.00021 -0.00065
H29 -0.00016 -0.00019 -0.00041
H30 -0.00050 0.00060 -0.00011
H31 -0.00036 0.00046 0.00059
H32 -0.00005 -0.00027 -0.00044
H33 -0.00087 -0.00002 -0.00068
H34 -0.00002 0.00122 -0.00283
H35 0.00005 -0.00006 -0.00019
H36 0.00041 -0.00056 0.00008
Zn1 0.00048 0.00040 -0.00377
Zn2 -0.00974 0.02124 -0.01569
Zn3 0.01746 -0.00208 -0.03482
Zn4 -0.00012 -0.00029 0.00047
Zn5 -0.00007 0.00039 0.00093
Zn6 -0.00041 -0.00047 0.00051
Zn7 0.00070 -0.00002 0.00083
Zn8 -0.00016 -0.00011 0.00037
Zn9 0.00069 -0.00038 0.00081
Zn10 0.00049 -0.00118 -0.00085
Zn11 0.00169 0.00262 0.00066
Zn12 -0.00011 -0.00027 -0.00057
Rb1 0.00052 0.00005 0.00056
Rb2 0.00110 0.00015 -0.00080
Rb3 -0.00021 0.00014 0.00024
Rb4 0.00006 0.00222 -0.00269
Cs1 0.00034 0.00011 -0.00083
Cs2 0.00031 0.00020 0.00123
Cs3 -0.00046 -0.00003 -0.00157
Cs4 -0.00014 -0.00012 0.00116
Au1 0.00111 -0.00021 -0.00155
Au2 -0.00056 0.00009 -0.00022
Au3 0.00186 -0.00149 -0.00280
Au4 -0.00020 0.00509 -0.00300

H9 moved by 0.01500 -0.00001 0.00001; energy -128958.043927
H1 -0.00020 -0.00004 0.00013
H2 -0.00010 0.00008 -0.00007
H3 0.00122 -0.00026 0.00022
H4 0.00004 0.00007 0.00005
H5 0.00005 0.00010 0.00035
H6 0.00012 0.00023 0.00079
H7 0.00612 0.00176 0.00134
H8 0.00040 -0.00020 0.00022
H9 -0.14331 -0.00407 -0.01952
H10 0.00006 0.00010 -0.00010
H11 0.00019 0.00000 0.00003
H12 0.00007 -0.00004 0.00009
H13 0.00405 0.00044 0.00235
H14 0.00300 0.00100 0.00020
H15 -0.00122 -0.00018 -0.00041
H16 -0.00006 0.00013 -0.00029
H17 -0.00001 0.00019 0.00021
H18 0.00064 -0.00014 -0.00005
H19 -0.00017 0.00003 0.00009
H20 -0.00025 0.00003 0.00005
H21 -0.00038 0.00017 0.00005
H22 -0.00002 0.00005 -0.00024
H23 -0.00018 -0.00017 -0.00018
H24 -0.00035 0.00012 -0.00027
H25 0.00016 0.00021 0.00028
H26 0.00013 -0.00025 0.00016
H27 -0.00015 0.00001 0.00013
H28 0.00006 -0.00009 0.00053
H29 0.00006 0.00002 0.00034
H30 0.00033 0.00018 0.00039
H31 -0.00022 0.00030 0.00131
H32 -0.00020 -0.00028 -0.00003
H33 -0.00074 0.00007 -0.00024
H34 -0.00039 0.00002 0.00012
H35 -0.00048 -0.00002 -0.00013
H36 0.00120 -0.00003 -0.00001
Zn1 0.12044 0.00226 0.01460
Zn2 0.00010 -0.00298 -0.00072
Zn3 0.00113 -0.00012 0.00044
Zn4 -0.00033 -0.00010 0.00005
Zn5 -0.00027 0.00024 0.00027
Zn6 -0.00005 -0.00022 -0.00001
Zn7 0.00046 0.00019 0.00026
Zn8 0.00009 -0.00011 -0.00019
Zn9 0.00059 -0.00054 0.00028
Zn10 -0.00013 0.00001 -0.00105
Zn11 -0.00166 0.00063 -0.00024
Zn12 0.00046 -0.00024 -0.00124
Rb1 0.00052 0.00000 -0.00012
Rb2 0.00153 -0.00138 0.00108
Rb3 -0.00021 0.00015 -0.00037
Rb4 -0.00071 0.00049 0.00052
Cs1 -0.00001 0.00040 0.00093
Cs2 0.00017 0.00006 -0.00009
Cs3 0.00133 0.00269 -0.00198
Cs4 -0.00033 -0.00005 0.00011
Au1 0.00103 -0.00012 -0.00145
Au2 -0.00065 0.00022 -0.00008
Au3 0.00499 -0.00103 0.00016
Au4 0.00204 0.00003 0.00099

H9 moved by -0.01500 0.00001 -0.00001; energy -128958.043882
H1 -0.00001 0.00017 -0.00022
H2 0.00005 0.00011 -0.00024
H3 -0.00119 0.00027 -0.00006
H4 -0.00004 0.00008 0.00015
H5 -0.00009 0.00011 0.00073
H6 0.00033 -0.00043 -0.00113
H7 -0.00645 -0.00171 -0.00121
H8 -0.00021 -0.00041 0.00046
H9 0.15277 0.00453 0.02130
H10 0.00042 0.00023 -0.00041
H11 0.00026 0.00019 -0.00041
H12 0.00010 0.00001 0.00014
H13 -0.00503 0.00003 -0.00063
H14 -0.00316 -0.00116 0.00000
H15 -0.00029 0.00020 -0.00004
H16 -0.00004 0.00016 -0.00063
H17 -0.00007 0.00005 -0.00004
H18 0.00070 -0.00015 -0.00007
H19 -0.00016 0.00003 0.00000
H20 -0.00014 0.00017 0.00009
H21 -0.00046 0.00022 0.00002
H22 -0.00013 -0.00007 -0.00019
H23 -0.00019 -0.00017 -0.00012
H24 -0.00032 0.00008 -0.00025
H25 0.00016 0.00021 0.00002
H26 0.00015 -0.00021 -0.00006
H27 -0.00024 0.00004 -0.00004
H28 0.00048 0.00016 -0.00028
H29 0.00005 0.00015 -0.00051
H30 -0.00051 0.00026 0.00003
H31 -0.00030 0.00038 0.00101
H32 -0.00014 -0.00027 -0.00016
H33 -0.00080 0.00004 -0.00037
H34 0.00042 -0.00037 -0.00016
H35 0.00022 0.00003 -0.00025
H36 0.00001 -0.00038 0.00069
Zn1 -0.12965 -0.00282 -0.01610
Zn2 -0.00013 0.00336 0.00088
Zn3 0.00029 -0.00051 -0.00044
Zn4 -0.00059 -0.00030 0.00035
Zn5 -0.00039 0.00032 0.00053
Zn6 -0.00014 -0.00020 0.00036
Zn7 0.00058 0.00011 0.00044
Zn8 -0.00002 -0.00012 -0.00002
Zn9 0.00066 -0.00048 0.00046
Zn10 -0.00007 -0.00029 0.00053
Zn11 0.00060 0.00064 0.00009
Zn12 -0.00053 -0.00034 0.00038
Rb1 0.00055 -0.00002 0.00002
Rb2 -0.00108 0.00066 -0.00111
Rb3 -0.00018 0.00016 -0.00019
Rb4 -0.00006 -0.00004 -0.00069
Cs1 0.00064 -0.00053 -0.00094
Cs2 0.00026 0.00010 0.00029
Cs3 -0.00183 -0.00284 0.00118
Cs4 -0.00018 -0.00014 0.00030
Au1 0.00116 -0.00014 -0.00156
Au2 -0.00055 0.00018 -0.00008
Au3 -0.00139 0.00029 -0.00111
Au4 -0.00405 0.00045 -0.00073

H9 moved by -0.00082 0.01498 -0.00002; energy -128958.044859
H1 -0.00013 -0.00012 0.00012
H2 -0.00004 0.00013 -0.00013
H3 0.00000 -0.00013 0.00004
H4 -0.00002 0.00003 0.00010
H5 -0.00006 0.00018 0.00034
H6 0.00030 0.00001 0.00003
H7 0.00255 0.00011 -0.00014
H8 -0.00009 0.00024 0.00066
H9 0.00304 -0.02075 0.00884
H10 0.00026 0.00010 0.00027
H11 0.00022 0.00036 -0.00043
H12 0.00006 -0.00009 0.00010
H13 -0.00654 0.00264 -0.00128
H14 0.00042 0.00083 -0.00018
H15 -0.00070 0.00090 0.00015
H16 -0.00004 0.00014 -0.00068
H17 -0.00005 0.00017 0.00011
H18 0.00068 -0.00011 -0.00010
H19 -0.00016 0.00002 0.00000
H20 -0.00015 0.00019 0.00005
H21 -0.00043 0.00024 0.00003
H22 -0.00012 -0.00008 -0.00018
H23 -0.00019 -0.00016 -0.00012
H24 -0.00032 0.00005 -0.00027
H25 0.00016 0.00018 0.00008
H26 0.00015 -0.00021 -0.00001
H27 -0.00021 0.00001 -0.00001
H28 0.00034 -0.00023 -0.00019
H29 0.00017 0.00025 -0.00052
H30 -0.00022 0.00019 0.00024
H31 -0.00025 0.00034 0.00116
H32 -0.00017 -0.00027 -0.00013
H33 -0.00078 0.00006 -0.00033
H34 -0.00065 -0.00053 0.00106
H35 -0.00008 0.00007 -0.00065
H36 0.00067 0.00014 0.00022
Zn1 -0.00458 0.00595 0.00048
Zn2 0.00192 0.00065 -0.00021
Zn3 0.00074 -0.00116 -0.00060
Zn4 -0.00031 0.00004 0.00006
Zn5 -0.00035 0.00025 0.00053
Zn6 -0.00010 -0.00053 0.00010
Zn7 0.00055 0.00022 0.00040
Zn8 0.00001 -0.00014 -0.00004
Zn9 0.00064 -0.00050 0.00040
Zn10 -0.00011 0.00085 -0.00021
Zn11 -0.00009 0.00003 -0.00068
Zn12 -0.00011 -0.00032 0.00031
Rb1 0.00054 0.00000 0.00006
Rb2 -0.00040 0.00419 -0.00347
Rb3 -0.00019 0.00016 -0.00023
Rb4 0.00008 -0.00018 -0.00084
Cs1 0.00057 0.00005 -0.00086
Cs2 0.00023 0.00007 0.00015
Cs3 0.00220 0.00352 -0.00282
Cs4 -0.00024 -0.00010 0.00035
Au1 0.00107 -0.00013 -0.00148
Au2 -0.00058 0.00019 -0.00001
Au3 -0.00065 0.00120 -0.00088
Au4 0.00159 0.00081 0.00122

H9 moved by 0.00082 -0.01498 0.00002; energy -128958.044853
H1 -0.00007 0.00024 -0.00020
H2 0.00000 0.00006 -0.00018
H3 -0.00001 0.00014 0.00009
H4 0.00002 0.00012 0.00010
H5 0.00002 0.00003 0.00074
H6 0.00015 -0.00023 -0.00040
H7 -0.00276 -0.00001 0.00027
H8 0.00027 -0.00086 0.00003
H9 -0.00456 0.02124 -0.00913
H10 0.00021 0.00023 -0.00077
H11 0.00023 -0.00018 0.00005
H12 0.00011 0.00006 0.00013
H13 0.00557 -0.00219 0.00299
H14 -0.00058 -0.00094 0.00038
H15 -0.00080 -0.00089 -0.00060
H16 -0.00006 0.00015 -0.00024
H17 -0.00003 0.00006 0.00006
H18 0.00066 -0.00018 -0.00003
H19 -0.00017 0.00003 0.00008
H20 -0.00024 0.00001 0.00009
H21 -0.00041 0.00014 0.00004
H22 -0.00004 0.00007 -0.00025
H23 -0.00019 -0.00018 -0.00018
H24 -0.00035 0.00016 -0.00025
H25 0.00016 0.00024 0.00022
H26 0.00013 -0.00025 0.00012
H27 -0.00018 0.00004 0.00009
H28 0.00020 0.00030 0.00043
H29 -0.00007 -0.00008 0.00034
H30 0.00004 0.00025 0.00018
H31 -0.00027 0.00034 0.00116
H32 -0.00017 -0.00028 -0.00006
H33 -0.00076 0.00005 -0.00028
H34 0.00069 0.00018 -0.00111
H35 -0.00018 -0.00006 0.00027
H36 0.00053 -0.00056 0.00046
Zn1 0.00607 -0.00637 -0.00001
Zn2 -0.00188 -0.00027 0.00034
Zn3 0.00068 0.00051 0.00060
Zn4 -0.00060 -0.00045 0.00034
Zn5 -0.00031 0.00031 0.00026
Zn6 -0.00009 0.00010 0.00025
Zn7 0.00049 0.00008 0.00031
Zn8 0.00006 -0.00009 -0.00016
Zn9 0.00062 -0.00051 0.00034
Zn10 -0.00007 -0.00113 -0.00030
Zn11 -0.00097 0.00124 0.00053
Zn12 0.00003 -0.00027 -0.00116
Rb1 0.00052 -0.00002 -0.00015
Rb2 0.00088 -0.00512 0.00369
Rb3 -0.00020 0.00016 -0.00032
Rb4 -0.00084 0.00063 0.00065
Cs1 0.00005 -0.00019 0.00082
Cs2 0.00020 0.00010 0.00005
Cs3 -0.00262 -0.00366 0.00196
Cs4 -0.00027 -0.00009 0.00006
Au1 0.00112 -0.00013 -0.00153
Au2 -0.00062 0.00020 -0.00015
Au3 0.00427 -0.00195 -0.00007
Au4 -0.00360 -0.00034 -0.00096

H9 moved by -0.00199 -0.00056 0.01486; energy -128958.044873
H1 -0.00011 0.00005 0.00000
H2 0.00003 0.00016 -0.00015
H3 0.00003 -0.00009 0.00002
H4 0.00002 0.00007 0.00002
H5 -0.00008 -0.00004 0.00045
H6 0.00066 0.00003 0.00039
H7 -0.00775 -0.00417 -0.00018
H8 0.00013 -0.00033 -0.00060
H9 -0.00117 0.00937 -0.01887
H10 0.00030 0.00037 0.00097
H11 0.00019 0.00001 0.00016
H12 0.00006 -0.00004 0.00034
H13 -0.00082 0.00189 -0.00088
H14 -0.00065 -0.00051 -0.00173
H15 -0.00083 -0.00044 -0.00123
H16 0.00002 0.00004 -0.00001
H17 0.00003 0.00024 0.00024
H18 0.00065 -0.00014 0.00002
H19 -0.00014 0.00005 0.00007
H20 -0.00017 0.00014 0.00004
H21 -0.00042 0.00018 0.00007
H22 -0.00009 0.00000 -0.00015
H23 -0.00019 -0.00018 -0.00017
H24 -0.00029 0.00009 -0.00032
H25 0.00014 0.00020 0.00058
H26 0.00011 -0.00028 0.00044
H27 -0.00010 -0.00002 0.00027
H28 0.00025 0.00005 0.00019
H29 0.00002 0.00033 0.00016
H30 -0.00004 0.00025 0.00104
H31 -0.00016 0.00024 0.00168
H32 -0.00024 -0.00029 0.00012
H33 -0.00071 0.00008 -0.00011
H34 -0.00091 0.00017 0.00002
H35 -0.00017 0.00006 0.00001
H36 0.00022 -0.00027 0.00051
Zn1 0.00563 0.00043 0.00848
Zn2 0.00039 0.00158 0.00429
Zn3 -0.00015 -0.00015 0.00124
Zn4 -0.00029 0.00012 -0.00041
Zn5 -0.00026 0.00022 0.00016
Zn6 -0.00030 -0.00061 -0.00036
Zn7 0.00039 0.00032 0.00003
Zn8 0.00018 -0.00012 -0.00041
Zn9 0.00056 -0.00057 0.00008
Zn10 0.00079 0.00046 -0.00153
Zn11 -0.00091 0.00038 -0.00012
Zn12 -0.00042 -0.00057 -0.00064
Rb1 0.00053 0.00001 -0.00028
Rb2 0.00031 -0.00377 0.00430
Rb3 -0.00020 0.00013 -0.00053
Rb4 0.00015 -0.00041 -0.00004
Cs1 0.00022 -0.00052 0.00004
Cs2 0.00014 0.00009 -0.00057
Cs3 -0.00266 -0.00343 0.00250
Cs4 -0.00028 -0.00006 -0.00051
Au1 0.00105 -0.00002 -0.00136
Au2 -0.00073 0.00025 -0.00005
Au3 0.00419 -0.00150 0.00149
Au4 0.00385 0.00046 0.00080

H9 moved by 0.00199 0.00056 -0.01486; energy -128958.044874
H1 -0.00009 0.00008 -0.00008
H2 -0.00008 0.00003 -0.00016
H3 -0.00003 0.00010 0.00012
H4 -0.00002 0.00009 0.00018
H5 0.00004 0.00025 0.00063
H6 -0.00021 -0.00024 -0.00075
H7 0.00749 0.00423 0.00028
H8 0.00005 -0.00029 0.00128
H9 -0.00036 -0.00891 0.01856
H10 0.00018 -0.00004 -0.00146
H11 0.00026 0.00018 -0.00054
H12 0.00010 0.00001 -0.00011
H13 -0.00008 -0.00147 0.00262
H14 0.00048 0.00039 0.00193
H15 -0.00068 0.00046 0.00078
H16 -0.00012 0.00025 -0.00091
H17 -0.00010 -0.00001 -0.00007
H18 0.00069 -0.00015 -0.00015
H19 -0.00018 0.00000 0.00002
H20 -0.00023 0.00007 0.00010
H21 -0.00042 0.00021 0.00000
H22 -0.00007 -0.00001 -0.00028
H23 -0.00019 -0.00016 -0.00013
H24 -0.00038 0.00011 -0.00020
H25 0.00018 0.00022 -0.00028
H26 0.00017 -0.00019 -0.00034
H27 -0.00028 0.00007 -0.00018
H28 0.00029 0.00001 0.00006
H29 0.00009 -0.00016 -0.00033
H30 -0.00015 0.00019 -0.00062
H31 -0.00035 0.00044 0.00065
H32 -0.00009 -0.00026 -0.00031
H33 -0.00083 0.00002 -0.00051
H34 0.00094 -0.00052 -0.00006
H35 -0.00010 -0.00005 -0.00039
H36 0.00099 -0.00015 0.00017
Zn1 -0.00415 -0.00078 -0.00795
Zn2 -0.00034 -0.00118 -0.00415
Zn3 0.00156 -0.00048 -0.00125
Zn4 -0.00061 -0.00053 0.00080
Zn5 -0.00040 0.00034 0.00064
Zn6 0.00011 0.00017 0.00071
Zn7 0.00065 -0.00002 0.00068
Zn8 -0.00011 -0.00012 0.00021
Zn9 0.00069 -0.00044 0.00066
Zn10 -0.00099 -0.00073 0.00102
Zn11 -0.00015 0.00089 -0.00003
Zn12 0.00034 -0.00001 -0.00021
Rb1 0.00053 -0.00004 0.00019
Rb2 0.00017 0.00283 -0.00417
Rb3 -0.00019 0.00018 -0.00002
Rb4 -0.00091 0.00086 -0.00013
Cs1 0.00042 0.00037 -0.00011
Cs2 0.00029 0.00007 0.00076
Cs3 0.00221 0.00331 -0.00330
Cs4 -0.00024 -0.00014 0.00091
Au1 0.00114 -0.00024 -0.00165
Au2 -0.00048 0.00014 -0.00011
Au3 -0.00057 0.00076 -0.00245
Au4 -0.00586 -0.00001 -0.00055

H10 moved by 0.01500 -0.00001 0.00001; energy -128958.044724
H1 -0.00006 0.00008 -0.00001
H2 -0.00002 0.00025 -0.00026
H3 -0.00009 -0.00006 0.00010
H4 0.00001 -0.00011 0.00023
H5 -0.00009 -0.00020 0.00080
H6 0.00119 -0.00016 -0.00072
H7 0.00024 0.00030 0.00033
H8 0.00014 -0.00034 0.00039
H9 -0.00030 0.00020 0.00002
H10 -0.03901 -0.02066 0.00623
H11 0.00011 0.00001 0.00059
H12 0.00546 0.00265 -0.00670
H13 -0.00046 0.00018 0.00090
H14 0.00000 -0.00011 0.00003
H15 -0.00081 0.00000 -0.00028
H16 -0.00027 0.00018 -0.00083
H17 0.00462 0.00494 0.00513
H18 0.00098 -0.00006 0.00001
H19 -0.00016 0.00002 0.00004
H20 -0.00020 0.00009 0.00007
H21 -0.00042 0.00019 0.00003
H22 -0.00008 -0.00001 -0.00022
H23 -0.00019 -0.00015 -0.00014
H24 -0.00034 0.00010 -0.00025
H25 0.00021 0.00037 -0.00002
H26 0.00012 0.00000 0.00031
H27 -0.00036 0.00005 -0.00006
H28 0.00027 0.00003 0.00011
H29 0.00005 0.00010 -0.00010
H30 -0.00009 0.00022 0.00019
H31 -0.00037 0.00061 0.00125
H32 -0.00021 -0.00022 -0.00016
H33 -0.00076 0.00006 -0.00035
H34 0.00000 -0.00019 0.00002
H35 -0.00014 0.00000 -0.00021
H36 0.00061 -0.00021 0.00032
Zn1 0.00033 -0.00026 -0.00005
Zn2 -0.00029 0.00003 -0.00011
Zn3 0.00081 -0.00029 0.00001
Zn4 0.01327 0.00691 -0.00923
Zn5 0.00052 -0.00031 -0.00033
Zn6 0.01151 0.00807 0.00418
Zn7 0.00034 0.00039 0.00004
Zn8 -0.00010 -0.00036 -0.00002
Zn9 0.00033 -0.00084 0.00029
Zn10 -0.00011 -0.00013 -0.00025
Zn11 -0.00055 0.00064 -0.00006
Zn12 -0.00002 -0.00028 -0.00041
Rb1 0.00042 -0.00052 -0.00011
Rb2 0.00107 -0.00064 -0.00016
Rb3 -0.00032 0.00067 -0.00054
Rb4 0.00112 -0.00002 -0.00009
Cs1 0.00032 -0.00007 0.00006
Cs2 0.00019 0.00005 0.00016
Cs3 -0.00026 -0.00016 -0.00013
Cs4 -0.00028 -0.00004 0.00028
Au1 0.00097 -0.00034 -0.00093
Au2 0.00030 -0.00054 0.00094
Au3 0.00180 -0.00038 -0.00053
Au4 -0.00094 0.00028 0.00019

H10 moved by -0.01500 0.00001 -0.00001; energy -128958.044716
H1 -0.00014 0.00004 -0.00007
H2 -0.00003 -0.00006 -0.00005
H3 0.00009 0.00007 0.00003
H4 -0.00002 0.00026 -0.00003
H5 0.00004 0.00041 0.00028
H6 -0.00071 -0.00006 0.00034
H7 -0.00049 -0.00022 -0.00024
H8 0.00004 -0.00028 0.00029
H9 0.00006 0.00016 -0.00005
H10 0.03955 0.02077 -0.00764
H11 0.00035 0.00014 -0.00099
H12 -0.00542 -0.00274 0.00702
H13 -0.00047 0.00024 0.00082
H14 -0.00017 -0.00002 0.00017
H15 -0.00069 0.00002 -0.00017
H16 0.00017 0.00012 -0.00012
H17 -0.00457 -0.00461 -0.00490
H18 0.00038 -0.00022 -0.00013
H19 -0.00017 0.00004 0.00005
H20 -0.00020 0.00011 0.00007
H21 -0.00043 0.00019 0.00004
H22 -0.00008 -0.00001 -0.00022
H23 -0.00019 -0.00019 -0.00016
H24 -0.00033 0.00010 -0.00026
H25 0.00011 0.00006 0.00031
H26 0.00016 -0.00046 -0.00021
H27 -0.00003 0.00000 0.00014
H28 0.00027 0.00004 0.00014
H29 0.00005 0.00008 -0.00008
H30 -0.00010 0.00022 0.00022
H31 -0.00015 0.00007 0.00104
H32 -0.00013 -0.00033 -0.00003
H33 -0.00078 0.00005 -0.00026
H34 0.00004 -0.00017 -0.00007
H35 -0.00012 0.00001 -0.00017
H36 0.00059 -0.00021 0.00037
Zn1 0.00007 -0.00011 0.00038
Zn2 0.00033 0.00039 0.00025
Zn3 0.00060 -0.00035 -0.00002
Zn4 -0.01414 -0.00759 0.01017
Zn5 -0.00120 0.00087 0.00111
Zn6 -0.01169 -0.00808 -0.00344
Zn7 0.00070 -0.00010 0.00068
Zn8 0.00017 0.00013 -0.00018
Zn9 0.00094 -0.00017 0.00045
Zn10 -0.00007 -0.00015 -0.00026
Zn11 -0.00050 0.00063 -0.00008
Zn12 -0.00006 -0.00030 -0.00043
Rb1 0.00064 0.00049 0.00001
Rb2 -0.00062 -0.00012 0.00015
Rb3 -0.00008 -0.00036 -0.00002
Rb4 -0.00203 0.00055 -0.00012
Cs1 0.00029 -0.00006 -0.00007
Cs2 0.00025 0.00011 0.00004
Cs3 -0.00026 -0.00007 -0.00063
Cs4 -0.00024 -0.00015 0.00014
Au1 0.00123 0.00008 -0.00212
Au2 -0.00152 0.00094 -0.00111
Au3 0.00181 -0.00036 -0.00043
Au4 -0.00110 0.00019 0.00006

H10 moved by -0.00082 0.01498 -0.00002; energy -128958.044659
H1 -0.00006 0.00007 -0.00004
H2 0.00001 0.00019 -0.00018
H3 0.00004 0.00047 0.00016
H4 -0.00009 -0.00003 0.00014
H5 -0.00029 -0.00002 0.00081
H6 -0.00021 -0.00040 0.00004
H7 0.00015 0.00030 0.00048
H8 0.00011 -0.00016 0.00023
H9 -0.00017 0.00011 0.00018
H10 -0.01865 -0.04886 -0.00387
H11 0.00009 0.00726 0.00583
H12 0.00111 -0.00002 -0.00319
H13 -0.00043 0.00018 0.00078
H14 -0.00009 0.00008 0.00011
H15 -0.00076 0.00010 -0.00023
H16 0.00008 0.00324 -0.00638
H17 0.00039 0.00155 0.00316
H18 0.00048 0.00016 0.00030
H19 -0.00018 0.00000 0.00003
H20 -0.00022 0.00008 0.00010
H21 -0.00039 0.00017 0.00000
H22 -0.00004 0.00001 -0.00027
H23 -0.00019 -0.00015 -0.00014
H24 -0.00037 0.00013 -0.00024
H25 0.00033 0.00043 -0.00056
H26 0.00000 0.00035 -0.00009
H27 -0.00030 -0.00029 0.00002
H28 0.00027 0.00001 0.00012
H29 0.00005 0.00010 -0.00008
H30 -0.00010 0.00020 0.00020
H31 -0.00030 -0.00035 0.00222
H32 -0.00019 -0.00025 -0.00006
H33 -0.00086 0.00045 -0.00033
H34 -0.00001 -0.00019 0.00007
H35 -0.00015 0.00001 -0.00019
H36 0.00061 -0.00019 0.00035
Zn1 0.00017 0.00000 -0.00005
Zn2 -0.00010 -0.00014 -0.00012
Zn3 0.00071 -0.00034 0.00009
Zn4 0.00539 0.01182 -0.00523
Zn5 0.00185 0.00056 -0.00177
Zn6 0.00975 0.01984 0.00839
Zn7 0.00017 0.00172 0.00028
Zn8 -0.00060 -0.00038 -0.00024
Zn9 0.00015 -0.00170 -0.00025
Zn10 -0.00009 -0.00006 -0.00029
Zn11 -0.00054 0.00062 -0.00009
Zn12 -0.00004 -0.00030 -0.00043
Rb1 0.00035 -0.00049 -0.00015
Rb2 0.00073 -0.00185 -0.00072
Rb3 -0.00044 0.00059 -0.00054
Rb4 -0.00151 0.00214 -0.00001
Cs1 0.00031 -0.00008 -0.00001
Cs2 0.00021 0.00006 0.00011
Cs3 -0.00029 -0.00008 -0.00015
Cs4 -0.00027 -0.00001 0.00011
Au1 0.00248 0.00189 -0.00002
Au2 0.00106 0.00155 0.00183
Au3 0.00182 -0.00038 -0.00042
Au4 -0.00092 0.00029 0.00017

H10 moved by 0.00082 -0.01498 0.00002; energy -128958.044659
H1 -0.00014 0.00005 -0.00004
H2 -0.00005 0.00000 -0.00013
H3 -0.00005 -0.00046 -0.00003
H4 0.00009 0.00018 0.00006
H5 0.00024 0.00023 0.00027
H6 0.00066 0.00019 -0.00040
H7 -0.00040 -0.00022 -0.00039
H8 0.00006 -0.00046 0.00045
H9 -0.00006 0.00025 -0.00021
H10 0.01850 0.04820 0.00172
H11 0.00035 -0.00688 -0.00611
H12 -0.00095 0.00002 0.00341
H13 -0.00050 0.00023 0.00095
H14 -0.00008 -0.00021 0.00009
H15 -0.00074 -0.00008 -0.00022
H16 -0.00017 -0.00304 0.00557
H17 -0.00046 -0.00133 -0.00297
H18 0.00087 -0.00045 -0.00042
H19 -0.00015 0.00005 0.00006
H20 -0.00018 0.00012 0.00004
H21 -0.00046 0.00021 0.00006
H22 -0.00012 -0.00003 -0.00017
H23 -0.00019 -0.00019 -0.00016
H24 -0.00030 0.00008 -0.00028
H25 -0.00001 0.00000 0.00086
H26 0.00028 -0.00081 0.00020
H27 -0.00009 0.00035 0.00007
H28 0.00027 0.00005 0.00012
H29 0.00005 0.00007 -0.00011
H30 -0.00009 0.00024 0.00021
H31 -0.00023 0.00105 0.00004
H32 -0.00014 -0.00030 -0.00013
H33 -0.00068 -0.00035 -0.00028
H34 0.00004 -0.00016 -0.00012
H35 -0.00011 0.00001 -0.00019
H36 0.00059 -0.00022 0.00033
Zn1 0.00023 -0.00038 0.00038
Zn2 0.00015 0.00056 0.00026
Zn3 0.00070 -0.00029 -0.00010
Zn4 -0.00653 -0.01223 0.00605
Zn5 -0.00251 0.00007 0.00252
Zn6 -0.00905 -0.01936 -0.00691
Zn7 0.00088 -0.00146 0.00042
Zn8 0.00067 0.00014 0.00004
Zn9 0.00111 0.00069 0.00101
Zn10 -0.00010 -0.00022 -0.00022
Zn11 -0.00051 0.00065 -0.00005
Zn12 -0.00005 -0.00028 -0.00042
Rb1 0.00071 0.00046 0.00004
Rb2 -0.00029 0.00106 0.00072
Rb3 0.00006 -0.00028 -0.00002
Rb4 0.00071 -0.00167 -0.00018
Cs1 0.00030 -0.00005 -0.00001
Cs2 0.00023 0.00010 0.00009
Cs3 -0.00023 -0.00016 -0.00061
Cs4 -0.00025 -0.00019 0.00031
Au1 -0.00028 -0.00219 -0.00304
Au2 -0.00227 -0.00118 -0.00198
Au3 0.00178 -0.00037 -0.00054
Au4 -0.00111 0.00018 0.00008

H10 moved by -0.00199 -0.00056 0.01486; energy -128958.044382
H1 -0.00005 0.00007 -0.00039
H2 -0.00005 -0.00006 -0.00014
H3 0.00052 0.00021 0.00037
H4 -0.00004 0.00018 0.00007
H5 0.00015 0.00041 0.00072
H6 -0.00080 -0.00013 0.00005
H7 0.00003 0.00046 0.00049
H8 0.00003 -0.00031 0.00060
H9 0.00006 0.00070 0.00121
H10 0.01378 0.00287 -0.08342
H11 0.00094 -0.00222 -0.00287
H12 0.00050 -0.00051 0.00129
H13 -0.00036 0.00001 0.00152
H14 -0.00015 0.00009 0.00028
H15 -0.00066 -0.00001 0.00002
H16 -0.00039 0.00037 0.00002
H17 -0.00203 -0.00071 -0.00157
H18 0.00041 -0.00031 -0.00097
H19 -0.00013 0.00005 0.00012
H20 -0.00018 0.00010 0.00001
H21 -0.00040 0.00015 0.00006
H22 -0.00007 0.00004 -0.00014
H23 -0.00020 -0.00017 -0.00022
H24 -0.00029 0.00010 -0.00032
H25 0.00000 -0.00050 0.00082
H26 0.00007 -0.00012 0.00081
H27 0.00030 -0.00027 0.00014
H28 0.00024 0.00007 0.00076
H29 -0.00001 0.00001 0.00049
H30 0.00006 0.00016 0.00068
H31 0.00079 -0.00067 0.00585
H32 -0.00030 -0.00033 0.00000
H33 -0.00054 -0.00007 -0.00019
H34 -0.00004 -0.00031 0.00069
H35 -0.00027 -0.00001 0.00019
H36 0.00070 -0.00014 0.00076
Zn1 -0.00074 -0.00022 -0.00054
Zn2 0.00019 -0.00002 -0.00032
Zn3 0.00058 -0.00031 -0.00030
Zn4 -0.02278 -0.02186 0.04438
Zn5 0.00026 0.00006 0.00377
Zn6 0.01150 0.02009 0.02470
Zn7 0.00001 0.00236 0.00019
Zn8 0.00038 -0.00043 -0.00013
Zn9 0.00058 -0.00030 -0.00038
Zn10 -0.00033 0.00005 -0.00086
Zn11 -0.00062 0.00053 -0.00053
Zn12 0.00018 -0.00026 -0.00091
Rb1 0.00071 0.00022 0.00065
Rb2 0.00007 -0.00148 0.00059
Rb3 -0.00018 -0.00006 0.00047
Rb4 -0.00024 0.00023 0.00113
Cs1 0.00033 -0.00012 -0.00060
Cs2 0.00011 0.00007 -0.00095
Cs3 -0.00014 0.00004 -0.00117
Cs4 -0.00034 -0.00012 -0.00114
Au1 0.00020 0.00195 0.00444
Au2 -0.00253 0.00023 -0.00001
Au3 0.00186 -0.00031 -0.00044
Au4 -0.00066 0.00047 0.00022

H10 moved by 0.00199 0.00056 -0.01486; energy -128958.044406
H1 -0.00015 0.00006 0.00031
H2 0.00000 0.00025 -0.00016
H3 -0.00055 -0.00020 -0.00024
H4 0.00004 -0.00002 0.00013
H5 -0.00020 -0.00020 0.00036
H6 0.00129 -0.00009 -0.00043
H7 -0.00028 -0.00038 -0.00039
H8 0.00015 -0.00031 0.00009
H9 -0.00029 -0.00035 -0.00127
H10 -0.01203 -0.00135 0.08011
H11 -0.00049 0.00236 0.00249
H12 -0.00032 0.00047 -0.00105
H13 -0.00057 0.00041 0.00020
H14 -0.00002 -0.00023 -0.00008
H15 -0.00084 0.00003 -0.00047
H16 0.00028 -0.00008 -0.00095
H17 0.00193 0.00091 0.00174
H18 0.00093 0.00002 0.00084
H19 -0.00020 0.00000 -0.00003
H20 -0.00021 0.00011 0.00013
H21 -0.00045 0.00023 0.00000
H22 -0.00009 -0.00006 -0.00029
H23 -0.00018 -0.00017 -0.00008
H24 -0.00038 0.00011 -0.00019
H25 0.00031 0.00091 -0.00054
H26 0.00021 -0.00034 -0.00071
H27 -0.00068 0.00032 -0.00006
H28 0.00030 0.00000 -0.00052
H29 0.00012 0.00017 -0.00068
H30 -0.00025 0.00027 -0.00026
H31 -0.00130 0.00133 -0.00350
H32 -0.00003 -0.00022 -0.00020
H33 -0.00100 0.00017 -0.00043
H34 0.00007 -0.00004 -0.00075
H35 0.00001 0.00002 -0.00058
H36 0.00051 -0.00027 -0.00008
Zn1 0.00115 -0.00015 0.00088
Zn2 -0.00014 0.00044 0.00046
Zn3 0.00084 -0.00033 0.00029
Zn4 0.02007 0.01959 -0.04141
Zn5 -0.00093 0.00052 -0.00296
Zn6 -0.01115 -0.01977 -0.02423
Zn7 0.00103 -0.00206 0.00053
Zn8 -0.00032 0.00020 -0.00006
Zn9 0.00068 -0.00072 0.00112
Zn10 0.00014 -0.00033 0.00036
Zn11 -0.00043 0.00074 0.00039
Zn12 -0.00027 -0.00033 0.00007
Rb1 0.00035 -0.00025 -0.00074
Rb2 0.00038 0.00073 -0.00061
Rb3 -0.00021 0.00037 -0.00101
Rb4 -0.00053 0.00022 -0.00134
Cs1 0.00028 -0.00001 0.00059
Cs2 0.00033 0.00009 0.00116
Cs3 -0.00039 -0.00027 0.00042
Cs4 -0.00018 -0.00007 0.00156
Au1 0.00199 -0.00215 -0.00731
Au2 0.00131 0.00015 -0.00014
Au3 0.00174 -0.00043 -0.00052
Au4 -0.00138 -0.00001 0.00004

H11 moved by 0.01500 -0.00001 0.00001; energy -128958.044706
H1 0.00007 -0.00035 -0.00030
H2 0.00026 0.00022 -0.00009
H3 0.00006 0.00015 0.00028
H4 -0.00038 -0.00017 0.00001
H5 0.00017 0.00044 0.00061
H6 0.00024 -0.00017 -0.00036
H7 -0.00008 0.00005 0.00001
H8 0.00020 -0.00036 0.00041
H9 -0.00015 0.00018 -0.00005
H10 0.00012 0.00005 0.00044
H11 -0.04144 0.02771 0.00497
H12 0.00048 -0.00018 0.00020
H13 -0.00048 0.00022 0.00087
H14 -0.00004 -0.00001 0.00002
H15 -0.00081 0.00002 -0.00024
H16 -0.00014 -0.00024 -0.00050
H17 0.00614 -0.00692 0.00325
H18 0.00688 -0.00035 -0.00731
H19 -0.00016 0.00002 0.00006
H20 -0.00020 0.00010 0.00007
H21 -0.00042 0.00019 0.00003
H22 -0.00008 -0.00001 -0.00022
H23 -0.00019 -0.00016 -0.00016
H24 -0.00034 0.00010 -0.00025
H25 0.00014 0.00005 0.00005
H26 0.00023 -0.00024 0.00032
H27 -0.00019 0.00010 0.00001
H28 0.00027 0.00003 0.00007
H29 0.00006 0.00009 -0.00014
H30 -0.00010 0.00023 0.00017
H31 -0.00055 0.00037 0.00053
H32 -0.00020 -0.00032 -0.00016
H33 -0.00062 0.00019 -0.00029
H34 0.00001 -0.00016 -0.00008
H35 -0.00013 0.00001 -0.00023
H36 0.00060 -0.00021 0.00030
Zn1 0.00026 -0.00024 0.00020
Zn2 -0.00015 0.00030 0.00007
Zn3 0.00076 -0.00029 -0.00003
Zn4 0.00006 0.00090 -0.00016
Zn5 0.00974 -0.00079 -0.00478
Zn6 0.01714 -0.01860 0.00458
Zn7 0.00041 0.00006 0.00017
Zn8 0.00004 -0.00020 -0.00001
Zn9 0.00116 -0.00083 0.00103
Zn10 -0.00009 -0.00017 -0.00021
Zn11 -0.00053 0.00065 -0.00003
Zn12 -0.00004 -0.00029 -0.00039
Rb1 0.00025 0.00030 -0.00039
Rb2 0.00080 -0.00027 -0.00034
Rb3 -0.00017 -0.00006 -0.00080
Rb4 0.00009 0.00004 -0.00015
Cs1 0.00031 -0.00006 0.00005
Cs2 0.00023 0.00008 0.00025
Cs3 -0.00025 -0.00010 -0.00020
Cs4 -0.00026 -0.00009 0.00032
Au1 0.00134 -0.00019 -0.00099
Au2 -0.00115 -0.00065 -0.00012
Au3 0.00180 -0.00038 -0.00052
Au4 -0.00098 0.00022 0.00013

H11 moved by -0.01500 0.00001 -0.00001; energy -128958.044699
H1 -0.00027 0.00046 0.00021
H2 -0.00029 -0.00003 -0.00021
H3 -0.00006 -0.00014 -0.00015
H4 0.00037 0.00033 0.00019
H5 -0.00021 -0.00022 0.00047
H6 0.00020 -0.00005 -0.00001
H7 -0.00017 0.00003 0.00009
H8 -0.00002 -0.00026 0.00027
H9 -0.00008 0.00018 0.00002
H10 0.00037 0.00033 -0.00095
H11 0.04189 -0.02654 -0.00606
H12 -0.00030 0.00015 0.00003
H13 -0.00045 0.00020 0.00085
H14 -0.00013 -0.00012 0.00018
H15 -0.00070 0.00000 -0.00021
H16 0.00005 0.00052 -0.00042
H17 -0.00607 0.00703 -0.00306
H18 -0.00566 0.00008 0.00731
H19 -0.00016 0.00003 0.00003
H20 -0.00020 0.00011 0.00007
H21 -0.00042 0.00019 0.00004
H22 -0.00008 -0.00001 -0.00022
H23 -0.00019 -0.00018 -0.00015
H24 -0.00033 0.00010 -0.00027
H25 0.00018 0.00037 0.00024
H26 0.00005 -0.00022 -0.00021
H27 -0.00020 -0.00005 0.00008
H28 0.00027 0.00003 0.00017
H29 0.00005 0.00008 -0.00005
H30 -0.00008 0.00021 0.00025
H31 0.00002 0.00033 0.00177
H32 -0.00014 -0.00023 -0.00003
H33 -0.00092 -0.00009 -0.00033
H34 0.00003 -0.00019 0.00003
H35 -0.00013 0.00001 -0.00015
H36 0.00060 -0.00021 0.00038
Zn1 0.00014 -0.00013 0.00013
Zn2 0.00019 0.00012 0.00007
Zn3 0.00065 -0.00035 0.00002
Zn4 -0.00099 -0.00130 0.00055
Zn5 -0.01038 0.00139 0.00593
Zn6 -0.01729 0.01724 -0.00390
Zn7 0.00064 0.00023 0.00053
Zn8 0.00002 -0.00003 -0.00019
Zn9 0.00010 -0.00016 -0.00028
Zn10 -0.00010 -0.00011 -0.00030
Zn11 -0.00052 0.00062 -0.00011
Zn12 -0.00004 -0.00030 -0.00046
Rb1 0.00081 -0.00033 0.00028
Rb2 -0.00036 -0.00051 0.00036
Rb3 -0.00022 0.00037 0.00024
Rb4 -0.00096 0.00037 -0.00007
Cs1 0.00030 -0.00006 -0.00007
Cs2 0.00020 0.00008 -0.00005
Cs3 -0.00027 -0.00013 -0.00056
Cs4 -0.00025 -0.00010 0.00010
Au1 0.00086 -0.00005 -0.00205
Au2 -0.00005 0.00104 -0.00006
Au3 0.00180 -0.00037 -0.00044
Au4 -0.00106 0.00025 0.00012

H11 moved by -0.00082 0.01498 -0.00002; energy -128958.044478
H1 -0.00018 0.00010 0.00013
H2 0.00016 -0.00003 -0.00011
H3 0.00014 -0.00003 -0.00009
H4 -0.00023 0.00030 0.00002
H5 -0.00001 0.00014 0.00041
H6 0.00015 -0.00010 -0.00006
H7 -0.00014 0.00018 0.00004
H8 0.00003 -0.00032 0.00018
H9 -0.00021 0.00045 -0.00011
H10 0.00018 0.00713 -0.00233
H11 0.02833 -0.06968 0.01850
H12 0.00019 0.00057 0.00010
H13 -0.00051 0.00023 0.00085
H14 -0.00001 -0.00006 0.00002
H15 -0.00078 -0.00007 -0.00037
H16 -0.00083 0.00269 -0.00022
H17 -0.00067 0.00300 -0.00227
H18 -0.00105 -0.00077 0.00265
H19 -0.00016 0.00005 0.00002
H20 -0.00020 0.00010 0.00007
H21 -0.00043 0.00020 0.00004
H22 -0.00009 -0.00002 -0.00021
H23 -0.00020 -0.00019 -0.00014
H24 -0.00033 0.00010 -0.00026
H25 0.00038 0.00082 0.00030
H26 0.00010 0.00001 0.00039
H27 -0.00023 0.00020 0.00036
H28 0.00027 0.00004 0.00006
H29 0.00005 0.00009 -0.00015
H30 -0.00011 0.00024 0.00017
H31 -0.00032 0.00139 -0.00017
H32 -0.00017 -0.00019 0.00002
H33 -0.00081 -0.00011 -0.00041
H34 0.00001 -0.00016 -0.00009
H35 -0.00010 0.00000 -0.00023
H36 0.00058 -0.00023 0.00028
Zn1 0.00025 -0.00024 0.00016
Zn2 -0.00005 0.00008 0.00011
Zn3 0.00076 -0.00027 0.00013
Zn4 -0.00181 -0.00132 0.00115
Zn5 0.00027 0.00547 -0.00649
Zn6 -0.02321 0.04045 -0.00872
Zn7 0.00120 -0.00025 -0.00011
Zn8 -0.00020 -0.00058 -0.00067
Zn9 -0.00020 0.00064 0.00086
Zn10 -0.00007 -0.00017 -0.00020
Zn11 -0.00051 0.00066 -0.00001
Zn12 -0.00007 -0.00029 -0.00038
Rb1 0.00047 -0.00027 -0.00027
Rb2 0.00019 0.00148 -0.00125
Rb3 0.00007 0.00050 -0.00022
Rb4 -0.00004 0.00172 -0.00002
Cs1 0.00030 -0.00007 0.00008
Cs2 0.00023 0.00012 0.00021
Cs3 -0.00027 -0.00009 -0.00043
Cs4 -0.00025 -0.00008 0.00054
Au1 0.00074 0.00269 -0.00404
Au2 -0.00135 0.00388 0.00267
Au3 0.00178 -0.00040 -0.00055
Au4 -0.00100 0.00025 0.00012

H11 moved by 0.00082 -0.01498 0.00002; energy -128958.044459
H1 -0.00003 0.00002 -0.00021
H2 -0.00020 0.00023 -0.00020
H3 -0.00014 0.00004 0.00022
H4 0.00022 -0.00015 0.00019
H5 -0.00004 0.00007 0.00068
H6 0.00029 -0.00011 -0.00030
H7 -0.00011 -0.00010 0.00006
H8 0.00015 -0.00031 0.00050
H9 -0.00003 -0.00008 0.00007
H10 0.00029 -0.00699 0.00184
H11 -0.03035 0.07300 -0.01985
H12 -0.00003 -0.00059 0.00014
H13 -0.00042 0.00019 0.00087
H14 -0.00016 -0.00007 0.00018
H15 -0.00072 0.00009 -0.00008
H16 0.00071 -0.00235 -0.00066
H17 0.00060 -0.00278 0.00246
H18 0.00241 0.00045 -0.00280
H19 -0.00016 0.00000 0.00006
H20 -0.00020 0.00010 0.00007
H21 -0.00041 0.00018 0.00003
H22 -0.00007 0.00000 -0.00022
H23 -0.00018 -0.00015 -0.00016
H24 -0.00034 0.00011 -0.00026
H25 -0.00006 -0.00039 -0.00001
H26 0.00017 -0.00047 -0.00028
H27 -0.00016 -0.00014 -0.00027
H28 0.00026 0.00002 0.00018
H29 0.00005 0.00008 -0.00003
H30 -0.00008 0.00020 0.00025
H31 -0.00021 -0.00070 0.00251
H32 -0.00017 -0.00036 -0.00021
H33 -0.00072 0.00021 -0.00021
H34 0.00003 -0.00019 0.00004
H35 -0.00016 0.00001 -0.00015
H36 0.00063 -0.00019 0.00040
Zn1 0.00015 -0.00013 0.00017
Zn2 0.00009 0.00034 0.00003
Zn3 0.00065 -0.00037 -0.00014
Zn4 0.00092 0.00082 -0.00080
Zn5 -0.00080 -0.00490 0.00702
Zn6 0.02531 -0.04394 0.01036
Zn7 -0.00015 0.00054 0.00082
Zn8 0.00027 0.00034 0.00046
Zn9 0.00147 -0.00164 -0.00010
Zn10 -0.00012 -0.00011 -0.00030
Zn11 -0.00054 0.00061 -0.00013
Zn12 -0.00001 -0.00029 -0.00047
Rb1 0.00058 0.00025 0.00016
Rb2 0.00026 -0.00213 0.00116
Rb3 -0.00046 -0.00019 -0.00033
Rb4 -0.00072 -0.00126 -0.00017
Cs1 0.00032 -0.00005 -0.00009
Cs2 0.00020 0.00004 -0.00001
Cs3 -0.00025 -0.00014 -0.00032
Cs4 -0.00026 -0.00012 -0.00012
Au1 0.00148 -0.00295 0.00103
Au2 0.00014 -0.00345 -0.00281
Au3 0.00182 -0.00035 -0.00041
Au4 -0.00104 0.00022 0.00013

H11 moved by -0.00199 -0.00056 0.01486; energy -128958.044516
H1 -0.00060 0.00085 0.00017
H2 -0.00024 0.00008 -0.00032
H3 -0.00006 0.00005 0.00014
H4 0.00029 0.00017 0.00032
H5 0.00001 -0.00072 0.00088
H6 0.00029 -0.00011 -0.00021
H7 -0.00011 -0.00005 0.00031
H8 0.00009 -0.00050 0.00090
H9 0.00010 -0.00005 0.00036
H10 0.00103 0.00590 -0.00261
H11 0.01108 0.01797 -0.06518
H12 -0.00017 0.00026 -0.00086
H13 -0.00038 0.00008 0.00145
H14 -0.00025 -0.00025 0.00040
H15 -0.00055 0.00002 0.00033
H16 -0.00059 0.00157 -0.00203
H17 -0.00238 0.00169 -0.00228
H18 -0.00062 -0.00039 0.00202
H19 -0.00014 0.00004 0.00006
H20 -0.00020 0.00009 0.00005
H21 -0.00040 0.00015 0.00006
H22 -0.00003 0.00006 -0.00021
H23 -0.00019 -0.00017 -0.00020
H24 -0.00028 0.00012 -0.00032
H25 0.00042 0.00008 0.00095
H26 0.00040 0.00012 0.00042
H27 0.00035 -0.00040 0.00030
H28 0.00024 0.00005 0.00074
H29 0.00000 -0.00001 0.00046
H30 0.00004 0.00015 0.00062
H31 0.00052 -0.00109 0.00402
H32 -0.00033 -0.00020 0.00000
H33 -0.00063 0.00030 -0.00013
H34 0.00004 -0.00030 0.00058
H35 -0.00024 0.00001 0.00017
H36 0.00072 -0.00013 0.00077
Zn1 -0.00014 -0.00013 -0.00012
Zn2 0.00033 0.00048 -0.00024
Zn3 0.00044 -0.00044 -0.00059
Zn4 -0.00062 -0.00083 0.00423
Zn5 -0.01447 0.00222 0.03583
Zn6 0.00967 -0.02035 0.01513
Zn7 0.00015 0.00136 0.00097
Zn8 0.00006 -0.00021 -0.00001
Zn9 -0.00182 -0.00241 -0.00004
Zn10 -0.00031 0.00001 -0.00076
Zn11 -0.00057 0.00052 -0.00053
Zn12 0.00015 -0.00029 -0.00087
Rb1 0.00078 -0.00018 0.00092
Rb2 -0.00033 -0.00167 0.00200
Rb3 -0.00022 0.00012 0.00065
Rb4 -0.00078 0.00011 0.00112
Cs1 0.00033 -0.00004 -0.00057
Cs2 0.00006 0.00009 -0.00093
Cs3 -0.00021 -0.00021 -0.00107
Cs4 -0.00031 -0.00020 -0.00098
Au1 -0.00005 -0.00486 0.00175
Au2 -0.00021 0.00143 0.00216
Au3 0.00182 -0.00026 -0.00035
Au4 -0.00097 0.00032 0.00017

H11 moved by 0.00199 0.00056 -0.01486; energy -128958.044537
H1 0.00043 -0.00073 -0.00028
H2 0.00020 0.00011 0.00002
H3 0.00006 -0.00004 -0.00002
H4 -0.00030 -0.00001 -0.00012
H5 -0.00006 0.00094 0.00020
H6 0.00015 -0.00011 -0.00015
H7 -0.00014 0.00013 -0.00021
H8 0.00009 -0.00012 -0.00022
H9 -0.00034 0.00042 -0.00040
H10 -0.00057 -0.00553 0.00212
H11 -0.00900 -0.01845 0.06213
H12 0.00033 -0.00028 0.00109
H13 -0.00055 0.00034 0.00028
H14 0.00008 0.00012 -0.00020
H15 -0.00095 0.00000 -0.00079
H16 0.00049 -0.00128 0.00110
H17 0.00228 -0.00140 0.00245
H18 0.00197 0.00010 -0.00212
H19 -0.00019 0.00001 0.00002
H20 -0.00019 0.00011 0.00009
H21 -0.00045 0.00024 0.00001
H22 -0.00013 -0.00008 -0.00022
H23 -0.00018 -0.00017 -0.00010
H24 -0.00039 0.00009 -0.00019
H25 -0.00010 0.00035 -0.00066
H26 -0.00012 -0.00057 -0.00031
H27 -0.00074 0.00045 -0.00022
H28 0.00030 0.00001 -0.00050
H29 0.00010 0.00018 -0.00065
H30 -0.00023 0.00028 -0.00021
H31 -0.00103 0.00178 -0.00169
H32 -0.00001 -0.00035 -0.00020
H33 -0.00091 -0.00019 -0.00050
H34 0.00000 -0.00005 -0.00064
H35 -0.00002 0.00001 -0.00055
H36 0.00049 -0.00028 -0.00009
Zn1 0.00054 -0.00025 0.00045
Zn2 -0.00029 -0.00006 0.00037
Zn3 0.00097 -0.00020 0.00058
Zn4 -0.00031 0.00041 -0.00384
Zn5 0.01222 -0.00117 -0.03203
Zn6 -0.00986 0.01996 -0.01515
Zn7 0.00090 -0.00106 -0.00025
Zn8 0.00000 -0.00004 -0.00020
Zn9 0.00306 0.00140 0.00084
Zn10 0.00012 -0.00029 0.00026
Zn11 -0.00048 0.00075 0.00039
Zn12 -0.00023 -0.00029 0.00003
Rb1 0.00028 0.00016 -0.00101
Rb2 0.00078 0.00101 -0.00208
Rb3 -0.00017 0.00019 -0.00120
Rb4 0.00000 0.00035 -0.00133
Cs1 0.00028 -0.00009 0.00055
Cs2 0.00037 0.00008 0.00114
Cs3 -0.00032 -0.00002 0.00032
Cs4 -0.00020 0.00001 0.00140
Au1 0.00223 0.00452 -0.00470
Au2 -0.00100 -0.00103 -0.00231
Au3 0.00179 -0.00049 -0.00061
Au4 -0.00106 0.00015 0.00009

H12 moved by 0.01500 -0.00001 0.00001; energy -128958.043939
H1 -0.00006 0.00006 -0.00011
H2 0.00004 -0.00013 -0.00051
H3 -0.00028 0.00006 0.00028
H4 -0.00001 0.00030 0.00040
H5 -0.00008 0.00009 0.00064
H6 0.00047 -0.00020 -0.00029
H7 -0.00030 0.00000 0.00031
H8 0.00006 -0.00037 0.00055
H9 -0.00013 0.00015 -0.00004
H10 0.00571 0.00150 0.00093
H11 0.00061 0.00022 -0.00038
H12 -0.14518 -0.00256 -0.01188
H13 -0.00049 0.00019 0.00102
H14 -0.00005 -0.00003 0.00020
H15 -0.00078 0.00001 -0.00022
H16 0.00456 0.00029 0.00084
H17 0.00342 0.00104 0.00000
H18 0.00009 -0.00038 -0.00021
H19 -0.00010 0.00008 0.00002
H20 -0.00018 0.00011 0.00003
H21 -0.00044 0.00020 0.00006
H22 -0.00010 -0.00001 -0.00016
H23 -0.00025 -0.00023 -0.00017
H24 -0.00031 0.00009 -0.00029
H25 -0.00002 0.00009 0.00062
H26 0.00013 -0.00028 0.00062
H27 0.00037 0.00000 0.00006
H28 0.00026 0.00003 0.00024
H29 0.00004 0.00007 0.00002
H30 -0.00005 0.00020 0.00030
H31 -0.00079 0.00052 0.00155
H32 -0.00051 -0.00028 -0.00003
H33 -0.00010 0.00013 -0.00062
H34 0.00003 -0.00022 0.00014
H35 -0.00016 0.00000 -0.00013
H36 0.00063 -0.00019 0.00042
Zn1 0.00035 -0.00007 -0.00001
Zn2 0.00002 0.00019 -0.00013
Zn3 0.00078 -0.00036 -0.00013
Zn4 0.12299 0.00188 0.00938
Zn5 0.00013 0.00051 0.00099
Zn6 -0.00010 -0.00342 -0.00015
Zn7 0.00026 0.00034 -0.00053
Zn8 0.00058 -0.00021 -0.00098
Zn9 -0.00075 -0.00047 0.00041
Zn10 -0.00017 -0.00010 -0.00035
Zn11 -0.00056 0.00061 -0.00017
Zn12 0.00002 -0.00029 -0.00050
Rb1 0.00138 0.00145 -0.00084
Rb2 -0.00016 -0.00011 0.00049
Rb3 -0.00022 0.00043 0.00012
Rb4 0.00095 -0.00016 0.00023
Cs1 0.00031 -0.00006 -0.00012
Cs2 0.00013 0.00010 0.00004
Cs3 -0.00030 -0.00010 -0.00047
Cs4 -0.00031 -0.00011 0.00001
Au1 0.00495 -0.00035 -0.00103
Au2 0.00293 -0.00016 -0.00018
Au3 0.00177 -0.00035 -0.00049
Au4 -0.00106 0.00025 0.00018

H12 moved by -0.01500 0.00001 -0.00001; energy -128958.043984
H1 -0.00014 0.00006 0.00003
H2 -0.00009 0.00033 0.00022
H3 0.00028 -0.00005 -0.00015
H4 0.00001 -0.00016 -0.00020
H5 0.00003 0.00012 0.00044
H6 -0.00004 -0.00001 -0.00008
H7 0.00005 0.00008 -0.00020
H8 0.00012 -0.00025 0.00013
H9 -0.00010 0.00021 0.00001
H10 -0.00517 -0.00115 -0.00146
H11 -0.00017 -0.00004 0.00001
H12 0.13584 0.00242 0.01097
H13 -0.00043 0.00023 0.00070
H14 -0.00012 -0.00011 0.00000
H15 -0.00072 0.00001 -0.00023
H16 -0.00461 -0.00005 -0.00176
H17 -0.00350 -0.00077 0.00017
H18 0.00126 0.00009 0.00008
H19 -0.00022 -0.00003 0.00007
H20 -0.00021 0.00010 0.00011
H21 -0.00040 0.00019 0.00000
H22 -0.00006 -0.00001 -0.00027
H23 -0.00013 -0.00012 -0.00013
H24 -0.00037 0.00012 -0.00023
H25 0.00033 0.00033 -0.00032
H26 0.00015 -0.00018 -0.00052
H27 -0.00076 0.00004 0.00003
H28 0.00027 0.00003 0.00000
H29 0.00007 0.00011 -0.00020
H30 -0.00014 0.00023 0.00012
H31 0.00027 0.00015 0.00075
H32 0.00018 -0.00028 -0.00016
H33 -0.00145 -0.00002 0.00001
H34 0.00000 -0.00013 -0.00020
H35 -0.00010 0.00001 -0.00026
H36 0.00057 -0.00022 0.00026
Zn1 0.00004 -0.00031 0.00033
Zn2 0.00003 0.00023 0.00027
Zn3 0.00062 -0.00028 0.00012
Zn4 -0.11452 -0.00215 -0.00785
Zn5 -0.00081 0.00005 -0.00020
Zn6 -0.00002 0.00303 0.00047
Zn7 0.00079 -0.00004 0.00125
Zn8 -0.00053 -0.00002 0.00078
Zn9 0.00202 -0.00055 0.00034
Zn10 -0.00002 -0.00018 -0.00016
Zn11 -0.00049 0.00066 0.00003
Zn12 -0.00010 -0.00030 -0.00035
Rb1 -0.00033 -0.00151 0.00077
Rb2 0.00061 -0.00064 -0.00049
Rb3 -0.00019 -0.00011 -0.00066
Rb4 -0.00173 0.00059 -0.00038
Cs1 0.00031 -0.00006 0.00010
Cs2 0.00031 0.00006 0.00016
Cs3 -0.00023 -0.00013 -0.00029
Cs4 -0.00020 -0.00008 0.00040
Au1 -0.00279 0.00008 -0.00199
Au2 -0.00412 0.00055 0.00002
Au3 0.00184 -0.00040 -0.00048
Au4 -0.00098 0.00021 0.00007

H12 moved by -0.00082 0.01498 -0.00002; energy -128958.044859
H1 -0.00013 0.00004 -0.00008
H2 -0.00015 0.00013 -0.00049
H3 -0.00001 0.00004 0.00016
H4 0.00011 0.00011 0.00035
H5 -0.00001 0.00013 0.00061
H6 0.00017 -0.00011 -0.00019
H7 -0.00011 -0.00003 0.00044
H8 0.00008 -0.00005 0.00010
H9 -0.00014 0.00011 -0.00004
H10 0.00263 0.00022 -0.00046
H11 0.00003 0.00065 0.00010
H12 0.00585 -0.02045 0.00606
H13 -0.00044 0.00020 0.00066
H14 -0.00009 -0.00002 0.00013
H15 -0.00074 0.00005 -0.00026
H16 -0.00636 0.00245 -0.00230
H17 0.00033 0.00098 -0.00035
H18 0.00069 0.00072 0.00033
H19 -0.00021 -0.00005 0.00007
H20 -0.00020 0.00010 0.00012
H21 -0.00042 0.00018 -0.00001
H22 -0.00006 0.00000 -0.00028
H23 -0.00015 -0.00008 -0.00015
H24 -0.00035 0.00012 -0.00023
H25 0.00021 -0.00009 -0.00019
H26 0.00022 -0.00006 -0.00041
H27 -0.00029 -0.00005 0.00005
H28 0.00027 0.00001 0.00005
H29 0.00006 0.00011 -0.00015
H30 -0.00011 0.00020 0.00016
H31 -0.00079 -0.00014 0.00251
H32 -0.00017 -0.00020 -0.00060
H33 -0.00070 0.00046 -0.00033
H34 0.00002 -0.00017 -0.00005
H35 -0.00013 0.00001 -0.00022
H36 0.00059 -0.00020 0.00032
Zn1 0.00034 0.00001 0.00006
Zn2 0.00004 -0.00005 -0.00001
Zn3 0.00067 -0.00034 0.00012
Zn4 -0.00628 0.00679 0.00018
Zn5 -0.00013 -0.00056 -0.00019
Zn6 0.00181 0.00031 -0.00005
Zn7 0.00046 0.00125 0.00042
Zn8 -0.00002 -0.00013 0.00064
Zn9 0.00109 -0.00114 -0.00039
Zn10 -0.00006 -0.00009 -0.00020
Zn11 -0.00052 0.00064 -0.00003
Zn12 -0.00007 -0.00032 -0.00037
Rb1 0.00190 0.00295 -0.00200
Rb2 0.00055 -0.00063 -0.00069
Rb3 -0.00024 0.00097 -0.00039
Rb4 -0.00051 0.00301 -0.00189
Cs1 0.00031 -0.00006 0.00005
Cs2 0.00022 0.00006 0.00026
Cs3 -0.00025 -0.00012 -0.00026
Cs4 -0.00023 -0.00011 0.00023
Au1 0.00386 0.00067 -0.00073
Au2 -0.00316 0.00171 0.00007
Au3 0.00180 -0.00037 -0.00041
Au4 -0.00104 0.00024 0.00014

H12 moved by 0.00082 -0.01498 0.00002; energy -128958.044861
H1 -0.00007 0.00008 -0.00001
H2 0.00011 0.00006 0.00019
H3 0.00001 -0.00003 -0.00003
H4 -0.00012 0.00004 -0.00015
H5 -0.00003 0.00009 0.00047
H6 0.00027 -0.00010 -0.00017
H7 -0.00014 0.00011 -0.00033
H8 0.00010 -0.00057 0.00058
H9 -0.00009 0.00025 0.00001
H10 -0.00218 0.00009 -0.00007
H11 0.00041 -0.00047 -0.00047
H12 -0.00450 0.02034 -0.00575
H13 -0.00049 0.00021 0.00107
H14 -0.00008 -0.00011 0.00007
H15 -0.00076 -0.00003 -0.00019
H16 0.00631 -0.00220 0.00140
H17 -0.00041 -0.00076 0.00051
H18 0.00065 -0.00099 -0.00045
H19 -0.00012 0.00010 0.00001
H20 -0.00019 0.00010 0.00002
H21 -0.00043 0.00021 0.00007
H22 -0.00010 -0.00001 -0.00016
H23 -0.00022 -0.00026 -0.00015
H24 -0.00032 0.00008 -0.00029
H25 0.00010 0.00051 0.00048
H26 0.00005 -0.00040 0.00051
H27 -0.00010 0.00010 0.00004
H28 0.00026 0.00006 0.00019
H29 0.00004 0.00006 -0.00003
H30 -0.00008 0.00024 0.00026
H31 0.00027 0.00081 -0.00019
H32 -0.00016 -0.00035 0.00041
H33 -0.00084 -0.00035 -0.00028
H34 0.00002 -0.00018 0.00000
H35 -0.00013 0.00000 -0.00016
H36 0.00061 -0.00022 0.00037
Zn1 0.00006 -0.00038 0.00026
Zn2 0.00001 0.00047 0.00014
Zn3 0.00074 -0.00030 -0.00013
Zn4 0.00435 -0.00713 0.00013
Zn5 -0.00054 0.00113 0.00097
Zn6 -0.00200 -0.00070 0.00040
Zn7 0.00058 -0.00095 0.00030
Zn8 0.00009 -0.00010 -0.00084
Zn9 0.00018 0.00012 0.00114
Zn10 -0.00013 -0.00019 -0.00030
Zn11 -0.00053 0.00062 -0.00011
Zn12 -0.00002 -0.00027 -0.00048
Rb1 -0.00092 -0.00308 0.00202
Rb2 -0.00011 -0.00013 0.00069
Rb3 -0.00017 -0.00064 -0.00012
Rb4 -0.00028 -0.00242 0.00157
Cs1 0.00030 -0.00006 -0.00007
Cs2 0.00021 0.00010 -0.00006
Cs3 -0.00027 -0.00012 -0.00050
Cs4 -0.00028 -0.00008 0.00018
Au1 -0.00169 -0.00093 -0.00228
Au2 0.00195 -0.00132 -0.00024
Au3 0.00181 -0.00038 -0.00055
Au4 -0.00099 0.00023 0.00011

H12 moved by -0.00199 -0.00056 0.01486; energy -128958.044875
H1 -0.00004 0.00008 -0.00022
H2 -0.00018 -0.00013 -0.00022
H3 0.00010 0.00010 0.00020
H4 0.00008 0.00022 0.00015
H5 0.00000 0.00015 0.00064
H6 0.00012 -0.00021 -0.00025
H7 -0.00010 0.00025 0.00112
H8 0.00007 -0.00040 0.00070
H9 -0.00014 0.00017 0.00021
H10 -0.00737 -0.00365 -0.00028
H11 0.00027 0.00004 -0.00114
H12 0.00811 0.00625 -0.01766
H13 -0.00046 0.00011 0.00130
H14 -0.00002 0.00004 0.00025
H15 -0.00077 0.00001 -0.00014
H16 -0.00093 0.00173 -0.00225
H17 -0.00076 -0.00044 -0.00175
H18 0.00067 -0.00068 -0.00106
H19 -0.00018 0.00001 0.00010
H20 -0.00020 0.00009 0.00005
H21 -0.00039 0.00017 0.00004
H22 -0.00005 0.00003 -0.00020
H23 -0.00017 -0.00014 -0.00016
H24 -0.00034 0.00011 -0.00029
H25 0.00009 0.00019 0.00018
H26 0.00011 0.00004 0.00024
H27 -0.00029 0.00002 0.00084
H28 0.00025 0.00003 0.00052
H29 0.00001 0.00004 0.00026
H30 0.00000 0.00018 0.00044
H31 -0.00136 0.00057 0.00143
H32 -0.00015 -0.00023 0.00017
H33 -0.00134 -0.00002 -0.00013
H34 0.00002 -0.00027 0.00046
H35 -0.00020 0.00000 0.00000
H36 0.00066 -0.00018 0.00055
Zn1 0.00033 0.00010 -0.00039
Zn2 -0.00015 -0.00011 -0.00044
Zn3 0.00079 -0.00037 -0.00023
Zn4 -0.00223 -0.00022 0.00858
Zn5 -0.00115 0.00045 0.00174
Zn6 0.00023 0.00121 0.00432
Zn7 0.00140 0.00081 -0.00093
Zn8 -0.00044 -0.00042 -0.00023
Zn9 0.00033 -0.00078 0.00044
Zn10 -0.00023 0.00000 -0.00057
Zn11 -0.00058 0.00058 -0.00035
Zn12 0.00009 -0.00029 -0.00070
Rb1 -0.00110 -0.00278 0.00298
Rb2 0.00068 -0.00094 0.00003
Rb3 -0.00063 0.00038 0.00118
Rb4 -0.00086 -0.00133 0.00255
Cs1 0.00031 -0.00007 -0.00028
Cs2 0.00020 0.00011 -0.00060
Cs3 -0.00027 -0.00008 -0.00061
Cs4 -0.00031 -0.00009 -0.00043
Au1 0.00590 0.00023 -0.00146
Au2 0.00185 -0.00067 0.00146
Au3 0.00174 -0.00032 -0.00047
Au4 -0.00100 0.00034 0.00025

H12 moved by 0.00199 0.00056 -0.01486; energy -128958.044872
H1 -0.00017 0.00004 0.00014
H2 0.00014 0.00033 -0.00009
H3 -0.00010 -0.00009 -0.00007
H4 -0.00009 -0.00007 0.00005
H5 -0.00005 0.00006 0.00044
H6 0.00033 0.00000 -0.00012
H7 -0.00015 -0.00017 -0.00103
H8 0.00011 -0.00022 -0.00002
H9 -0.00009 0.00019 -0.00024
H10 0.00786 0.00400 -0.00022
H11 0.00018 0.00015 0.00076
H12 -0.00673 -0.00636 0.01789
H13 -0.00047 0.00030 0.00043
H14 -0.00015 -0.00017 -0.00005
H15 -0.00073 0.00001 -0.00031
H16 0.00080 -0.00145 0.00132
H17 0.00068 0.00067 0.00192
H18 0.00068 0.00039 0.00093
H19 -0.00015 0.00004 -0.00002
H20 -0.00019 0.00011 0.00009
H21 -0.00046 0.00022 0.00002
H22 -0.00011 -0.00005 -0.00023
H23 -0.00020 -0.00020 -0.00014
H24 -0.00034 0.00010 -0.00023
H25 0.00023 0.00023 0.00011
H26 0.00017 -0.00050 -0.00014
H27 -0.00010 0.00003 -0.00075
H28 0.00029 0.00003 -0.00027
H29 0.00009 0.00014 -0.00044
H30 -0.00019 0.00026 -0.00002
H31 0.00084 0.00011 0.00088
H32 -0.00018 -0.00032 -0.00036
H33 -0.00020 0.00013 -0.00048
H34 0.00002 -0.00008 -0.00052
H35 -0.00006 0.00001 -0.00039
H36 0.00054 -0.00024 0.00013
Zn1 0.00006 -0.00047 0.00071
Zn2 0.00020 0.00053 0.00057
Zn3 0.00062 -0.00027 0.00022
Zn4 0.00030 -0.00021 -0.00821
Zn5 0.00048 0.00010 -0.00094
Zn6 -0.00042 -0.00162 -0.00398
Zn7 -0.00035 -0.00051 0.00165
Zn8 0.00051 0.00018 0.00004
Zn9 0.00094 -0.00023 0.00031
Zn10 0.00004 -0.00028 0.00006
Zn11 -0.00047 0.00069 0.00020
Zn12 -0.00018 -0.00030 -0.00015
Rb1 0.00209 0.00262 -0.00301
Rb2 -0.00025 0.00019 -0.00003
Rb3 0.00019 0.00000 -0.00165
Rb4 0.00008 0.00192 -0.00283
Cs1 0.00030 -0.00005 0.00026
Cs2 0.00024 0.00005 0.00079
Cs3 -0.00025 -0.00015 -0.00015
Cs4 -0.00020 -0.00011 0.00084
Au1 -0.00374 -0.00049 -0.00156
Au2 -0.00308 0.00106 -0.00162
Au3 0.00186 -0.00043 -0.00049
Au4 -0.00104 0.00013 0.00000

H13 moved by 0.01500 -0.00001 0.00001; energy -128958.044873
H1 -0.00018 0.00015 0.00000
H2 -0.00002 0.00009 -0.00016
H3 0.00008 0.00012 -0.00002
H4 0.00000 0.00008 0.00011
H5 -0.00004 0.00004 0.00053
H6 0.00016 -0.00021 -0.00007
H7 -0.00023 0.00065 -0.00035
H8 0.00001 -0.00122 -0.00007
H9 0.00445 -0.00567 0.00001
H10 0.00024 0.00020 -0.00014
H11 0.00021 0.00005 -0.00010
H12 0.00005 0.00001 0.00012
H13 -0.01834 0.01396 0.00846
H14 0.00022 -0.00035 0.00025
H15 -0.00019 0.00123 -0.00052
H16 -0.00006 0.00014 -0.00036
H17 -0.00002 0.00012 0.00010
H18 0.00064 -0.00018 -0.00010
H19 -0.00016 0.00003 0.00010
H20 -0.00026 0.00000 0.00011
H21 -0.00042 0.00012 0.00000
H22 -0.00005 0.00012 -0.00027
H23 -0.00020 -0.00018 -0.00019
H24 -0.00038 0.00017 -0.00023
H25 0.00014 0.00020 0.00016
H26 0.00013 -0.00024 0.00010
H27 -0.00017 0.00003 0.00008
H28 0.00017 -0.00012 0.00049
H29 -0.00014 0.00024 0.00015
H30 -0.00032 -0.00040 -0.00080
H31 -0.00024 0.00032 0.00124
H32 -0.00018 -0.00029 -0.00008
H33 -0.00075 0.00005 -0.00028
H34 0.00028 -0.00009 0.00055
H35 -0.00066 -0.00050 0.00106
H36 0.00046 0.00014 0.00011
Zn1 0.00972 -0.01027 0.00188
Zn2 -0.00035 0.00113 -0.00037
Zn3 0.00250 -0.00038 -0.00005
Zn4 -0.00038 -0.00019 0.00012
Zn5 -0.00027 0.00028 0.00035
Zn6 -0.00018 -0.00025 0.00009
Zn7 0.00048 0.00015 0.00033
Zn8 0.00008 -0.00009 -0.00013
Zn9 0.00060 -0.00051 0.00034
Zn10 -0.00271 0.00081 0.00104
Zn11 -0.00125 -0.00039 0.00022
Zn12 -0.00121 0.00094 -0.00296
Rb1 0.00053 -0.00001 -0.00007
Rb2 0.00036 -0.00023 -0.00045
Rb3 -0.00020 0.00015 -0.00031
Rb4 -0.00028 -0.00015 -0.00103
Cs1 0.00039 0.00003 0.00041
Cs2 0.00012 0.00017 0.00014
Cs3 -0.00077 -0.00038 0.00037
Cs4 -0.00013 -0.00018 0.00032
Au1 0.00109 -0.00011 -0.00148
Au2 -0.00064 0.00020 -0.00010
Au3 0.00982 -0.00049 -0.00862
Au4 -0.00157 0.00100 -0.00001

H13 moved by -0.01500 0.00001 -0.00001; energy -128958.044886
H1 -0.00002 -0.00003 -0.00008
H2 -0.00003 0.00010 -0.00015
H3 -0.00008 -0.00012 0.00015
H4 0.00000 0.00008 0.00009
H5 0.00000 0.00017 0.00055
H6 0.00028 0.00000 -0.00029
H7 -0.00001 -0.00054 0.00044
H8 0.00018 0.00060 0.00075
H9 -0.00462 0.00597 -0.00002
H10 0.00023 0.00013 -0.00036
H11 0.00024 0.00014 -0.00027
H12 0.00011 -0.00004 0.00011
H13 0.01764 -0.01322 -0.00759
H14 -0.00038 0.00021 -0.00005
H15 -0.00132 -0.00121 0.00007
H16 -0.00004 0.00015 -0.00056
H17 -0.00006 0.00012 0.00008
H18 0.00070 -0.00011 -0.00002
H19 -0.00016 0.00003 -0.00002
H20 -0.00014 0.00021 0.00003
H21 -0.00043 0.00026 0.00007
H22 -0.00011 -0.00013 -0.00017
H23 -0.00018 -0.00016 -0.00011
H24 -0.00029 0.00003 -0.00029
H25 0.00017 0.00022 0.00014
H26 0.00015 -0.00022 0.00001
H27 -0.00022 0.00002 0.00001
H28 0.00037 0.00019 -0.00020
H29 0.00024 -0.00008 -0.00031
H30 0.00013 0.00084 0.00122
H31 -0.00027 0.00035 0.00109
H32 -0.00016 -0.00026 -0.00011
H33 -0.00078 0.00006 -0.00033
H34 -0.00024 -0.00026 -0.00059
H35 0.00040 0.00051 -0.00146
H36 0.00075 -0.00056 0.00057
Zn1 -0.00944 0.00963 -0.00159
Zn2 0.00038 -0.00070 0.00050
Zn3 -0.00109 -0.00024 0.00004
Zn4 -0.00053 -0.00021 0.00028
Zn5 -0.00040 0.00028 0.00044
Zn6 -0.00001 -0.00018 0.00025
Zn7 0.00056 0.00015 0.00037
Zn8 -0.00001 -0.00014 -0.00008
Zn9 0.00066 -0.00050 0.00041
Zn10 0.00250 -0.00113 -0.00154
Zn11 0.00019 0.00167 -0.00034
Zn12 0.00118 -0.00150 0.00212
Rb1 0.00054 -0.00002 -0.00003
Rb2 0.00008 -0.00053 0.00045
Rb3 -0.00019 0.00017 -0.00025
Rb4 -0.00048 0.00060 0.00082
Cs1 0.00022 -0.00015 -0.00042
Cs2 0.00032 -0.00001 0.00005
Cs3 0.00021 0.00015 -0.00112
Cs4 -0.00038 -0.00001 0.00008
Au1 0.00110 -0.00015 -0.00153
Au2 -0.00057 0.00020 -0.00006
Au3 -0.00641 -0.00031 0.00846
Au4 -0.00046 -0.00051 0.00027

H13 moved by -0.00082 0.01498 -0.00002; energy -128958.044741
H1 -0.00005 0.00004 -0.00004
H2 -0.00004 0.00008 -0.00014
H3 0.00001 -0.00002 0.00015
H4 -0.00001 0.00008 0.00011
H5 0.00001 0.00012 0.00054
H6 0.00012 -0.00006 -0.00020
H7 -0.00021 0.00305 0.00049
H8 -0.00036 0.00248 0.00189
H9 -0.00015 0.00290 0.00180
H10 0.00021 0.00013 -0.00047
H11 0.00024 0.00012 -0.00032
H12 0.00007 -0.00002 0.00002
H13 0.01347 -0.03569 -0.00905
H14 -0.00009 0.00007 0.00015
H15 -0.00098 -0.00030 -0.00047
H16 -0.00007 0.00018 -0.00063
H17 -0.00004 0.00010 0.00001
H18 0.00067 -0.00014 -0.00012
H19 -0.00014 0.00002 -0.00004
H20 -0.00013 0.00018 0.00003
H21 -0.00047 0.00025 0.00001
H22 -0.00017 -0.00010 -0.00022
H23 -0.00019 -0.00016 -0.00010
H24 -0.00026 0.00002 -0.00027
H25 0.00016 0.00021 0.00002
H26 0.00016 -0.00021 -0.00007
H27 -0.00024 0.00004 -0.00006
H28 0.00071 -0.00050 -0.00080
H29 0.00017 0.00109 -0.00146
H30 0.00018 -0.00005 0.00070
H31 -0.00029 0.00038 0.00100
H32 -0.00015 -0.00026 -0.00016
H33 -0.00080 0.00005 -0.00039
H34 0.00008 0.00088 0.00015
H35 0.00008 0.00008 -0.00049
H36 0.00050 0.00051 0.00057
Zn1 -0.01079 0.02373 -0.00659
Zn2 -0.00111 -0.00017 -0.00021
Zn3 0.00171 0.00032 0.00152
Zn4 -0.00044 -0.00025 0.00035
Zn5 -0.00034 0.00030 0.00049
Zn6 -0.00010 -0.00017 0.00031
Zn7 0.00060 0.00011 0.00046
Zn8 -0.00003 -0.00013 0.00001
Zn9 0.00066 -0.00048 0.00048
Zn10 0.00072 0.00312 -0.00015
Zn11 -0.00004 0.00042 -0.00265
Zn12 -0.00122 -0.00046 -0.00054
Rb1 0.00053 -0.00002 0.00006
Rb2 0.00034 -0.00057 0.00042
Rb3 -0.00019 0.00016 -0.00016
Rb4 -0.00088 0.00068 0.00220
Cs1 0.00024 0.00001 -0.00036
Cs2 0.00030 0.00007 0.00030
Cs3 -0.00003 -0.00011 -0.00071
Cs4 -0.00005 -0.00013 0.00053
Au1 0.00110 -0.00017 -0.00154
Au2 -0.00058 0.00017 -0.00008
Au3 0.00037 -0.00340 0.01102
Au4 -0.00277 0.00142 0.00271

H13 moved by 0.00082 -0.01498 0.00002; energy -128958.044720
H1 -0.00015 0.00008 -0.00005
H2 -0.00001 0.00011 -0.00017
H3 -0.00001 0.00003 -0.00002
H4 0.00001 0.00008 0.00009
H5 -0.00005 0.00009 0.00054
H6 0.00032 -0.00016 -0.00016
H7 -0.00002 -0.00308 -0.00037
H8 0.00052 -0.00303 -0.00119
H9 -0.00006 -0.00260 -0.00183
H10 0.00027 0.00020 -0.00004
H11 0.00021 0.00007 -0.00006
H12 0.00010 -0.00001 0.00021
H13 -0.01563 0.03872 0.00998
H14 -0.00008 -0.00020 0.00004
H15 -0.00051 0.00034 0.00000
H16 -0.00002 0.00011 -0.00028
H17 -0.00003 0.00013 0.00016
H18 0.00068 -0.00015 0.00000
H19 -0.00018 0.00003 0.00013
H20 -0.00027 0.00002 0.00011
H21 -0.00038 0.00014 0.00006
H22 0.00001 0.00009 -0.00022
H23 -0.00018 -0.00019 -0.00020
H24 -0.00041 0.00019 -0.00025
H25 0.00015 0.00021 0.00028
H26 0.00012 -0.00025 0.00019
H27 -0.00014 0.00001 0.00015
H28 -0.00018 0.00057 0.00108
H29 -0.00007 -0.00093 0.00130
H30 -0.00037 0.00048 -0.00028
H31 -0.00023 0.00030 0.00133
H32 -0.00019 -0.00029 -0.00002
H33 -0.00074 0.00006 -0.00022
H34 -0.00005 -0.00121 -0.00023
H35 -0.00034 -0.00007 0.00012
H36 0.00070 -0.00093 0.00012
Zn1 0.01239 -0.02645 0.00696
Zn2 0.00118 0.00055 0.00041
Zn3 -0.00030 -0.00103 -0.00140
Zn4 -0.00047 -0.00015 0.00004
Zn5 -0.00033 0.00026 0.00031
Zn6 -0.00010 -0.00026 0.00004
Zn7 0.00044 0.00019 0.00025
Zn8 0.00010 -0.00011 -0.00021
Zn9 0.00059 -0.00053 0.00026
Zn10 -0.00092 -0.00342 -0.00034
Zn11 -0.00103 0.00083 0.00250
Zn12 0.00117 -0.00012 -0.00032
Rb1 0.00053 -0.00001 -0.00016
Rb2 0.00011 -0.00019 -0.00041
Rb3 -0.00020 0.00015 -0.00040
Rb4 0.00012 -0.00025 -0.00241
Cs1 0.00038 -0.00014 0.00035
Cs2 0.00013 0.00009 -0.00011
Cs3 -0.00050 -0.00012 -0.00004
Cs4 -0.00046 -0.00006 -0.00013
Au1 0.00109 -0.00009 -0.00148
Au2 -0.00063 0.00023 -0.00008
Au3 0.00319 0.00270 -0.01142
Au4 0.00074 -0.00102 -0.00247

H13 moved by -0.00199 -0.00056 0.01486; energy -128958.044160
H1 -0.00013 -0.00001 0.00006
H2 -0.00001 0.00015 -0.00017
H3 0.00006 -0.00020 -0.00003
H4 0.00003 0.00006 0.00009
H5 -0.00003 0.00014 0.00038
H6 0.00039 0.00005 -0.00017
H7 -0.00027 -0.00612 0.00012
H8 0.00019 -0.00004 -0.00129
H9 0.00075 -0.00117 -0.00172
H10 0.00028 0.00008 0.00041
H11 0.00023 0.00009 0.00039
H12 0.00025 -0.00021 0.00057
H13 0.00949 -0.00976 -0.11388
H14 -0.00027 -0.00034 -0.00054
H15 -0.00104 -0.00075 -0.00078
H16 0.00014 -0.00003 0.00017
H17 -0.00035 0.00011 0.00050
H18 0.00088 0.00008 0.00052
H19 -0.00021 0.00001 0.00029
H20 -0.00034 -0.00012 0.00004
H21 -0.00023 0.00006 0.00013
H22 0.00009 0.00023 -0.00019
H23 -0.00015 -0.00016 -0.00031
H24 -0.00048 0.00023 -0.00035
H25 0.00015 0.00024 0.00084
H26 0.00008 -0.00030 0.00065
H27 0.00000 -0.00002 0.00053
H28 -0.00009 0.00116 0.00482
H29 -0.00071 -0.00129 0.00245
H30 -0.00003 0.00160 0.00072
H31 -0.00012 0.00019 0.00186
H32 -0.00029 -0.00030 0.00026
H33 -0.00063 0.00010 0.00011
H34 0.00045 -0.00001 0.00029
H35 -0.00038 -0.00044 0.00000
H36 0.00090 -0.00124 -0.00039
Zn1 -0.00699 0.01647 0.00801
Zn2 0.00072 0.00118 0.00289
Zn3 0.00023 0.00151 0.00084
Zn4 -0.00075 0.00012 -0.00041
Zn5 -0.00059 0.00014 -0.00009
Zn6 0.00024 -0.00025 -0.00037
Zn7 0.00023 0.00038 -0.00020
Zn8 0.00027 -0.00016 -0.00062
Zn9 0.00052 -0.00065 -0.00013
Zn10 -0.00165 -0.00493 0.00269
Zn11 -0.00092 0.00353 0.00364
Zn12 0.00391 0.00173 0.00129
Rb1 0.00054 -0.00003 -0.00057
Rb2 0.00012 -0.00032 -0.00010
Rb3 -0.00018 0.00017 -0.00096
Rb4 -0.00130 0.00149 0.00503
Cs1 0.00015 0.00000 0.00129
Cs2 -0.00003 0.00019 -0.00056
Cs3 0.00025 -0.00039 0.00162
Cs4 -0.00067 0.00017 -0.00091
Au1 0.00105 0.00000 -0.00140
Au2 -0.00061 0.00035 0.00008
Au3 -0.00205 -0.00591 0.08197
Au4 -0.00111 0.00315 0.00062

H13 moved by 0.00199 0.00056 -0.01486; energy -128958.044094
H1 -0.00008 0.00013 -0.00014
H2 -0.00004 0.00004 -0.00014
H3 -0.00006 0.00021 0.00017
H4 -0.00004 0.00010 0.00011
H5 -0.00002 0.00007 0.00070
H6 0.00006 -0.00026 -0.00019
H7 0.00001 0.00612 -0.00003
H8 0.00000 -0.00059 0.00194
H9 -0.00098 0.00155 0.00168
H10 0.00020 0.00025 -0.00091
H11 0.00021 0.00010 -0.00077
H12 -0.00008 0.00018 -0.00034
H13 -0.01028 0.00948 0.12337
H14 0.00010 0.00021 0.00073
H15 -0.00046 0.00077 0.00031
H16 -0.00023 0.00031 -0.00109
H17 0.00027 0.00013 -0.00033
H18 0.00047 -0.00036 -0.00064
H19 -0.00012 0.00004 -0.00021
H20 -0.00006 0.00032 0.00010
H21 -0.00061 0.00032 -0.00006
H22 -0.00025 -0.00024 -0.00024
H23 -0.00023 -0.00018 0.00001
H24 -0.00019 -0.00003 -0.00017
H25 0.00016 0.00018 -0.00054
H26 0.00020 -0.00016 -0.00054
H27 -0.00038 0.00006 -0.00044
H28 0.00063 -0.00110 -0.00459
H29 0.00082 0.00149 -0.00265
H30 -0.00015 -0.00116 -0.00029
H31 -0.00040 0.00049 0.00047
H32 -0.00005 -0.00025 -0.00045
H33 -0.00090 0.00000 -0.00072
H34 -0.00041 -0.00033 -0.00034
H35 0.00011 0.00045 -0.00036
H36 0.00031 0.00083 0.00109
Zn1 0.00726 -0.01662 -0.00747
Zn2 -0.00068 -0.00075 -0.00271
Zn3 0.00119 -0.00214 -0.00080
Zn4 -0.00016 -0.00052 0.00080
Zn5 -0.00008 0.00042 0.00088
Zn6 -0.00043 -0.00018 0.00071
Zn7 0.00080 -0.00008 0.00090
Zn8 -0.00020 -0.00008 0.00041
Zn9 0.00073 -0.00037 0.00087
Zn10 0.00142 0.00458 -0.00336
Zn11 -0.00014 -0.00222 -0.00385
Zn12 -0.00396 -0.00224 -0.00235
Rb1 0.00052 0.00000 0.00047
Rb2 0.00032 -0.00044 0.00012
Rb3 -0.00021 0.00015 0.00040
Rb4 0.00048 -0.00094 -0.00485
Cs1 0.00047 -0.00012 -0.00131
Cs2 0.00047 -0.00003 0.00074
Cs3 -0.00078 0.00016 -0.00235
Cs4 0.00016 -0.00036 0.00131
Au1 0.00114 -0.00026 -0.00161
Au2 -0.00060 0.00005 -0.00024
Au3 0.00572 0.00556 -0.09087
Au4 -0.00095 -0.00270 -0.00037

H14 moved by 0.01500 -0.00001 0.00001; energy -128958.043727
H1 0.00040 -0.00065 0.00031
H2 0.00008 0.00005 -0.00024
H3 -0.00014 -0.00036 -0.00021
H4 -0.00001 0.00013 0.00022
H5 -0.00007 0.00088 0.00012
H6 0.00075 0.00005 -0.00002
H7 0.00420 0.00071 -0.00108
H8 0.00630 -0.00074 -0.00101
H9 0.00296 0.00085 -0.00015
H10 0.00033 0.00016 -0.00031
H11 0.00027 0.00017 -0.00035
H12 0.00012 -0.00002 0.00018
H13 -0.00017 0.00022 0.00072
H14 -0.17346 -0.00604 0.00919
H15 0.00375 -0.00020 -0.00027
H16 -0.00006 0.00013 -0.00080
H17 -0.00008 0.00014 -0.00002
H18 0.00071 -0.00013 -0.00006
H19 -0.00017 0.00002 0.00003
H20 -0.00016 0.00016 0.00010
H21 -0.00046 0.00020 0.00004
H22 -0.00012 -0.00006 -0.00018
H23 -0.00019 -0.00017 -0.00014
H24 -0.00033 0.00010 -0.00025
H25 0.00015 0.00020 0.00001
H26 0.00014 -0.00021 -0.00005
H27 -0.00023 0.00003 -0.00003
H28 0.00025 0.00002 -0.00003
H29 0.00006 0.00010 -0.00026
H30 -0.00042 0.00025 0.00012
H31 -0.00029 0.00036 0.00107
H32 -0.00014 -0.00027 -0.00015
H33 -0.00080 0.00005 -0.00036
H34 -0.00054 0.00003 -0.00045
H35 -0.00006 0.00002 -0.00023
H36 0.00043 -0.00017 0.00037
Zn1 0.00040 -0.00217 0.00118
Zn2 0.14523 0.00570 -0.00344
Zn3 0.00027 0.00111 0.00208
Zn4 -0.00056 -0.00013 0.00025
Zn5 -0.00039 0.00026 0.00053
Zn6 -0.00012 -0.00032 0.00029
Zn7 0.00057 0.00017 0.00043
Zn8 -0.00003 -0.00013 -0.00001
Zn9 0.00066 -0.00052 0.00043
Zn10 0.00011 -0.00055 -0.00001
Zn11 -0.00005 0.00095 0.00029
Zn12 -0.00022 -0.00030 -0.00027
Rb1 0.00054 -0.00002 -0.00001
Rb2 0.00473 -0.00005 -0.00462
Rb3 -0.00019 0.00016 -0.00022
Rb4 -0.00024 0.00026 -0.00051
Cs1 0.00094 -0.00004 0.00100
Cs2 0.00022 0.00009 0.00031
Cs3 -0.00011 -0.00045 -0.00097
Cs4 -0.00021 -0.00012 0.00038
Au1 0.00114 -0.00014 -0.00154
Au2 -0.00054 0.00016 0.00000
Au3 0.00225 -0.00041 -0.00047
Au4 0.00259 0.00047 -0.00092

H14 moved by -0.01500 0.00001 -0.00001; energy -128958.043783
H1 -0.00061 0.00078 -0.00041
H2 -0.00012 0.00014 -0.00007
H3 0.00014 0.00037 0.00035
H4 0.00001 0.00003 -0.00002
H5 0.00003 -0.00067 0.00097
H6 -0.00031 -0.00027 -0.00035
H7 -0.00441 -0.00062 0.00119
H8 -0.00605 0.00009 0.00169
H9 -0.00320 -0.00048 0.00012
H10 0.00015 0.00017 -0.00020
H11 0.00018 0.00001 -0.00003
H12 0.00004 -0.00001 0.00005
H13 -0.00077 0.00020 0.00101
H14 0.16265 0.00533 -0.00871
H15 -0.00527 0.00021 -0.00019
H16 -0.00004 0.00016 -0.00012
H17 0.00001 0.00010 0.00019
H18 0.00063 -0.00016 -0.00006
H19 -0.00016 0.00003 0.00006
H20 -0.00024 0.00004 0.00004
H21 -0.00039 0.00018 0.00003
H22 -0.00004 0.00004 -0.00025
H23 -0.00019 -0.00017 -0.00017
H24 -0.00034 0.00011 -0.00026
H25 0.00016 0.00022 0.00029
H26 0.00014 -0.00026 0.00016
H27 -0.00016 0.00002 0.00012
H28 0.00029 0.00004 0.00027
H29 0.00004 0.00007 0.00008
H30 0.00024 0.00018 0.00030
H31 -0.00023 0.00032 0.00126
H32 -0.00020 -0.00028 -0.00004
H33 -0.00074 0.00006 -0.00025
H34 0.00058 -0.00039 0.00042
H35 -0.00020 -0.00001 -0.00015
H36 0.00077 -0.00025 0.00031
Zn1 0.00006 0.00183 -0.00085
Zn2 -0.13447 -0.00468 0.00307
Zn3 0.00120 -0.00179 -0.00210
Zn4 -0.00034 -0.00028 0.00015
Zn5 -0.00027 0.00030 0.00026
Zn6 -0.00007 -0.00011 0.00006
Zn7 0.00046 0.00013 0.00028
Zn8 0.00010 -0.00010 -0.00019
Zn9 0.00059 -0.00049 0.00031
Zn10 -0.00031 0.00028 -0.00050
Zn11 -0.00101 0.00031 -0.00045
Zn12 0.00014 -0.00029 -0.00057
Rb1 0.00052 -0.00001 -0.00009
Rb2 -0.00451 -0.00071 0.00485
Rb3 -0.00020 0.00016 -0.00033
Rb4 -0.00052 0.00020 0.00033
Cs1 -0.00034 -0.00009 -0.00104
Cs2 0.00021 0.00007 -0.00012
Cs3 -0.00042 0.00022 0.00021
Cs4 -0.00031 -0.00007 0.00003
Au1 0.00105 -0.00012 -0.00147
Au2 -0.00066 0.00023 -0.00016
Au3 0.00135 -0.00033 -0.00049
Au4 -0.00465 0.00000 0.00118

H14 moved by -0.00082 0.01498 -0.00002; energy -128958.044918
H1 0.00008 -0.00057 0.00036
H2 0.00000 0.00027 -0.00024
H3 0.00034 0.00066 0.00059
H4 -0.00003 0.00002 0.00016
H5 0.00002 0.00136 -0.00007
H6 -0.00013 -0.00026 -0.00041
H7 0.00439 0.00178 0.00021
H8 -0.00747 0.00228 0.00089
H9 0.00079 0.00108 -0.00027
H10 0.00019 0.00031 -0.00009
H11 0.00027 0.00010 -0.00036
H12 0.00012 0.00004 0.00022
H13 -0.00076 0.00033 0.00056
H14 0.00401 -0.01268 0.00017
H15 -0.00144 0.00044 0.00094
H16 -0.00004 0.00013 -0.00044
H17 -0.00003 0.00031 0.00000
H18 0.00065 -0.00014 -0.00012
H19 -0.00016 0.00003 0.00004
H20 -0.00021 0.00008 0.00007
H21 -0.00042 0.00018 0.00003
H22 -0.00007 0.00000 -0.00024
H23 -0.00019 -0.00017 -0.00015
H24 -0.00034 0.00011 -0.00025
H25 0.00016 0.00022 0.00013
H26 0.00014 -0.00023 0.00005
H27 -0.00020 0.00004 0.00004
H28 0.00031 0.00005 0.00013
H29 0.00004 0.00012 -0.00003
H30 -0.00011 0.00028 0.00027
H31 -0.00029 0.00035 0.00115
H32 -0.00016 -0.00028 -0.00010
H33 -0.00078 0.00004 -0.00032
H34 -0.00044 -0.00011 -0.00067
H35 -0.00012 0.00005 -0.00016
H36 0.00065 -0.00026 0.00052
Zn1 0.00210 0.00000 0.00192
Zn2 -0.00281 0.00594 0.00046
Zn3 -0.00037 0.00018 -0.00279
Zn4 -0.00049 -0.00019 0.00006
Zn5 -0.00034 0.00034 0.00052
Zn6 -0.00020 -0.00040 0.00016
Zn7 0.00052 0.00013 0.00034
Zn8 0.00003 -0.00012 -0.00010
Zn9 0.00064 -0.00049 0.00039
Zn10 -0.00001 -0.00048 -0.00018
Zn11 -0.00048 0.00058 -0.00032
Zn12 -0.00011 -0.00041 -0.00040
Rb1 0.00053 0.00003 -0.00004
Rb2 -0.00002 0.00103 0.00026
Rb3 -0.00019 0.00014 -0.00027
Rb4 -0.00034 -0.00058 0.00018
Cs1 0.00018 0.00071 -0.00057
Cs2 0.00023 0.00008 0.00010
Cs3 -0.00029 -0.00221 -0.00079
Cs4 -0.00025 -0.00012 0.00019
Au1 0.00118 -0.00008 -0.00151
Au2 -0.00061 0.00018 -0.00011
Au3 0.00187 -0.00027 0.00005
Au4 0.00048 0.00003 -0.00016

H14 moved by 0.00082 -0.01498 0.00002; energy -128958.044920
H1 -0.00028 0.00070 -0.00046
H2 -0.00004 -0.00008 -0.00006
H3 -0.00034 -0.00062 -0.00044
H4 0.00003 0.00014 0.00003
H5 -0.00008 -0.00120 0.00118
H6 0.00057 0.00005 0.00004
H7 -0.00465 -0.00170 -0.00008
H8 0.00767 -0.00291 -0.00020
H9 -0.00103 -0.00073 0.00025
H10 0.00029 0.00002 -0.00042
H11 0.00017 0.00009 -0.00002
H12 0.00005 -0.00007 0.00000
H13 -0.00017 0.00008 0.00116
H14 -0.00294 0.01261 -0.00006
H15 -0.00007 -0.00041 -0.00139
H16 -0.00005 0.00016 -0.00048
H17 -0.00004 -0.00007 0.00018
H18 0.00069 -0.00014 -0.00001
H19 -0.00016 0.00002 0.00004
H20 -0.00019 0.00012 0.00007
H21 -0.00042 0.00020 0.00004
H22 -0.00009 -0.00002 -0.00019
H23 -0.00019 -0.00017 -0.00015
H24 -0.00034 0.00009 -0.00026
H25 0.00016 0.00020 0.00016
H26 0.00014 -0.00023 0.00006
H27 -0.00019 0.00001 0.00005
H28 0.00022 0.00001 0.00012
H29 0.00006 0.00005 -0.00015
H30 -0.00008 0.00015 0.00015
H31 -0.00023 0.00033 0.00118
H32 -0.00017 -0.00027 -0.00009
H33 -0.00076 0.00006 -0.00029
H34 0.00048 -0.00024 0.00063
H35 -0.00015 -0.00004 -0.00022
H36 0.00055 -0.00016 0.00017
Zn1 -0.00170 -0.00035 -0.00160
Zn2 0.00163 -0.00554 -0.00031
Zn3 0.00179 -0.00084 0.00277
Zn4 -0.00042 -0.00022 0.00033
Zn5 -0.00032 0.00022 0.00027
Zn6 0.00001 -0.00003 0.00018
Zn7 0.00052 0.00017 0.00036
Zn8 0.00004 -0.00012 -0.00011
Zn9 0.00062 -0.00053 0.00035
Zn10 -0.00018 0.00020 -0.00034
Zn11 -0.00057 0.00069 0.00017
Zn12 0.00002 -0.00018 -0.00044
Rb1 0.00053 -0.00005 -0.00006
Rb2 0.00050 -0.00180 -0.00028
Rb3 -0.00020 0.00017 -0.00029
Rb4 -0.00044 0.00103 -0.00035
Cs1 0.00043 -0.00084 0.00055
Cs2 0.00021 0.00008 0.00009
Cs3 -0.00023 0.00197 0.00005
Cs4 -0.00026 -0.00008 0.00021
Au1 0.00101 -0.00018 -0.00151
Au2 -0.00060 0.00022 -0.00004
Au3 0.00173 -0.00047 -0.00101
Au4 -0.00254 0.00043 0.00042

H14 moved by -0.00199 -0.00056 0.01486; energy -128958.044835
H1 -0.00043 0.00072 0.00032
H2 -0.00039 -0.00012 -0.00022
H3 0.00036 0.00065 0.00012
H4 0.00034 0.00023 0.00032
H5 0.00004 -0.00092 0.00056
H6 -0.00018 -0.00045 0.00003
H7 0.00424 0.00330 -0.00046
H8 0.00293 -0.00259 -0.00144
H9 -0.00047 -0.00022 -0.00181
H10 0.00016 0.00017 -0.00008
H11 0.00013 0.00000 0.00013
H12 0.00018 0.00002 0.00026
H13 -0.00034 0.00026 0.00028
H14 0.03189 0.00175 -0.02013
H15 -0.00159 0.00094 -0.00153
H16 0.00003 0.00008 0.00004
H17 -0.00009 0.00005 0.00033
H18 0.00075 -0.00017 0.00011
H19 -0.00014 0.00005 0.00006
H20 -0.00016 0.00016 0.00004
H21 -0.00043 0.00020 0.00007
H22 -0.00011 -0.00003 -0.00014
H23 -0.00019 -0.00018 -0.00017
H24 -0.00029 0.00007 -0.00031
H25 0.00014 0.00022 0.00057
H26 0.00011 -0.00028 0.00043
H27 -0.00012 -0.00001 0.00027
H28 0.00022 -0.00006 0.00022
H29 0.00002 0.00015 -0.00006
H30 0.00007 -0.00025 0.00041
H31 -0.00019 0.00027 0.00153
H32 -0.00024 -0.00029 0.00013
H33 -0.00071 0.00008 -0.00009
H34 0.00146 -0.00053 0.00082
H35 -0.00020 0.00003 -0.00006
H36 0.00046 -0.00004 0.00044
Zn1 -0.00103 0.00024 0.00369
Zn2 -0.02595 -0.00087 0.00884
Zn3 -0.00091 -0.00153 0.00262
Zn4 -0.00058 -0.00021 -0.00002
Zn5 -0.00040 0.00024 0.00009
Zn6 0.00014 -0.00010 -0.00007
Zn7 0.00042 0.00023 0.00005
Zn8 0.00018 -0.00010 -0.00042
Zn9 0.00058 -0.00056 0.00010
Zn10 0.00008 0.00086 -0.00025
Zn11 -0.00056 0.00005 -0.00039
Zn12 -0.00013 -0.00028 -0.00047
Rb1 0.00050 -0.00003 -0.00049
Rb2 -0.00407 -0.00057 0.00520
Rb3 -0.00021 0.00015 -0.00057
Rb4 -0.00069 0.00034 0.00015
Cs1 0.00155 -0.00029 0.00274
Cs2 0.00016 0.00006 -0.00065
Cs3 -0.00032 -0.00023 0.00034
Cs4 -0.00026 -0.00010 -0.00046
Au1 0.00104 -0.00006 -0.00146
Au2 -0.00070 0.00027 -0.00006
Au3 0.00178 -0.00041 -0.00042
Au4 -0.00788 -0.00038 0.00092

H14 moved by 0.00199 0.00056 -0.01486; energy -128958.044834
H1 0.00023 -0.00059 -0.00041
H2 0.00034 0.00031 -0.00008
H3 -0.00037 -0.00062 0.00002
H4 -0.00034 -0.00008 -0.00010
H5 -0.00009 0.00111 0.00053
H6 0.00062 0.00023 -0.00039
H7 -0.00453 -0.00323 0.00055
H8 -0.00280 0.00197 0.00213
H9 0.00022 0.00058 0.00179
H10 0.00032 0.00016 -0.00042
H11 0.00031 0.00019 -0.00050
H12 -0.00001 -0.00005 -0.00004
H13 -0.00059 0.00015 0.00145
H14 -0.03077 -0.00185 0.01986
H15 0.00008 -0.00092 0.00110
H16 -0.00013 0.00021 -0.00096
H17 0.00002 0.00018 -0.00016
H18 0.00060 -0.00012 -0.00024
H19 -0.00018 0.00000 0.00002
H20 -0.00024 0.00004 0.00010
H21 -0.00041 0.00018 0.00000
H22 -0.00005 0.00001 -0.00030
H23 -0.00019 -0.00017 -0.00014
H24 -0.00038 0.00013 -0.00021
H25 0.00018 0.00020 -0.00027
H26 0.00017 -0.00018 -0.00032
H27 -0.00027 0.00006 -0.00018
H28 0.00032 0.00013 0.00003
H29 0.00008 0.00002 -0.00011
H30 -0.00026 0.00069 0.00001
H31 -0.00033 0.00041 0.00079
H32 -0.00010 -0.00026 -0.00032
H33 -0.00083 0.00002 -0.00052
H34 -0.00143 0.00017 -0.00086
H35 -0.00006 -0.00001 -0.00032
H36 0.00074 -0.00038 0.00025
Zn1 0.00143 -0.00059 -0.00338
Zn2 0.02512 0.00125 -0.00822
Zn3 0.00233 0.00088 -0.00266
Zn4 -0.00033 -0.00020 0.00042
Zn5 -0.00027 0.00032 0.00070
Zn6 -0.00033 -0.00032 0.00041
Zn7 0.00062 0.00006 0.00066
Zn8 -0.00010 -0.00013 0.00021
Zn9 0.00067 -0.00045 0.00064
Zn10 -0.00027 -0.00114 -0.00027
Zn11 -0.00048 0.00122 0.00024
Zn12 0.00005 -0.00031 -0.00038
Rb1 0.00056 0.00001 0.00039
Rb2 0.00429 -0.00019 -0.00504
Rb3 -0.00018 0.00016 0.00001
Rb4 -0.00008 0.00012 -0.00032
Cs1 -0.00102 0.00019 -0.00293
Cs2 0.00028 0.00010 0.00084
Cs3 -0.00020 0.00000 -0.00110
Cs4 -0.00025 -0.00010 0.00086
Au1 0.00115 -0.00020 -0.00155
Au2 -0.00051 0.00012 -0.00010
Au3 0.00182 -0.00033 -0.00053
Au4 0.00586 0.00085 -0.00068

H15 moved by 0.01500 -0.00001 0.00001; energy -128958.044000
H1 -0.00053 -0.00020 0.00009
H2 -0.00005 0.00010 -0.00005
H3 0.00007 -0.00006 0.00001
H4 0.00004 0.00010 0.00005
H5 0.00076 0.00016 0.00065
H6 0.00016 -0.00009 -0.00013
H7 0.00017 -0.00011 -0.00014
H8 0.00733 -0.00154 0.00011
H9 -0.00058 0.00020 -0.00015
H10 0.00018 0.00015 -0.00017
H11 0.00017 0.00006 0.00000
H12 0.00006 0.00000 0.00009
H13 0.00010 -0.00001 0.00064
H14 0.00443 -0.00049 -0.00015
H15 -0.13313 -0.00464 -0.02822
H16 -0.00006 0.00014 -0.00025
H17 0.00000 0.00008 0.00018
H18 0.00065 -0.00015 -0.00006
H19 -0.00016 0.00003 0.00006
H20 -0.00022 0.00007 0.00006
H21 -0.00038 0.00018 0.00003
H22 -0.00004 0.00001 -0.00022
H23 -0.00018 -0.00018 -0.00016
H24 -0.00035 0.00012 -0.00026
H25 0.00016 0.00022 0.00024
H26 0.00014 -0.00025 0.00015
H27 -0.00016 0.00001 0.00010
H28 0.00026 -0.00001 0.00032
H29 0.00010 0.00008 0.00011
H30 0.00046 0.00033 -0.00004
H31 -0.00022 0.00031 0.00130
H32 -0.00020 -0.00028 -0.00005
H33 -0.00075 0.00006 -0.00025
H34 -0.00017 -0.00027 0.00018
H35 -0.00033 0.00005 -0.00039
H36 0.00233 -0.00005 0.00184
Zn1 0.00118 -0.00027 0.00089
Zn2 -0.00019 0.00337 0.00071
Zn3 0.10829 0.00472 0.02761
Zn4 -0.00040 -0.00020 0.00014
Zn5 -0.00027 0.00026 0.00026
Zn6 -0.00007 -0.00014 0.00003
Zn7 0.00047 0.00016 0.00029
Zn8 0.00008 -0.00010 -0.00017
Zn9 0.00060 -0.00051 0.00030
Zn10 -0.00079 -0.00007 -0.00065
Zn11 0.00107 0.00052 -0.00220
Zn12 0.00057 -0.00040 -0.00071
Rb1 0.00052 -0.00001 -0.00010
Rb2 0.00143 -0.00030 0.00036
Rb3 -0.00020 0.00015 -0.00034
Rb4 -0.00046 0.00008 0.00025
Cs1 0.00087 0.00138 -0.00094
Cs2 0.00022 0.00013 -0.00008
Cs3 0.00210 -0.00430 -0.00123
Cs4 -0.00032 -0.00019 0.00007
Au1 0.00104 -0.00012 -0.00148
Au2 -0.00065 0.00023 -0.00010
Au3 0.00402 0.00134 0.00101
Au4 0.00084 0.00013 0.00054

H15 moved by -0.01500 0.00001 -0.00001; energy -128958.043981
H1 0.00032 0.00032 -0.00018
H2 0.00000 0.00009 -0.00025
H3 -0.00007 0.00007 0.00012
H4 -0.00004 0.00006 0.00015
H5 -0.00079 0.00005 0.00044
H6 0.00028 -0.00013 -0.00024
H7 -0.00041 0.00019 0.00023
H8 -0.00725 0.00094 0.00062
H9 0.00034 0.00016 0.00012
H10 0.00029 0.00018 -0.00033
H11 0.00028 0.00013 -0.00038
H12 0.00011 -0.00003 0.00013
H13 -0.00103 0.00040 0.00109
H14 -0.00459 0.00039 0.00036
H15 0.13995 0.00541 0.03068
H16 -0.00003 0.00015 -0.00067
H17 -0.00007 0.00015 -0.00001
H18 0.00070 -0.00014 -0.00007
H19 -0.00016 0.00002 0.00003
H20 -0.00018 0.00013 0.00008
H21 -0.00046 0.00020 0.00004
H22 -0.00012 -0.00003 -0.00021
H23 -0.00019 -0.00017 -0.00014
H24 -0.00032 0.00009 -0.00026
H25 0.00015 0.00020 0.00006
H26 0.00014 -0.00021 -0.00004
H27 -0.00022 0.00003 -0.00002
H28 0.00028 0.00008 -0.00007
H29 0.00001 0.00009 -0.00028
H30 -0.00064 0.00010 0.00046
H31 -0.00030 0.00037 0.00103
H32 -0.00014 -0.00027 -0.00014
H33 -0.00079 0.00004 -0.00036
H34 0.00021 -0.00008 -0.00023
H35 0.00006 -0.00004 0.00001
H36 -0.00112 -0.00037 -0.00115
Zn1 -0.00077 -0.00010 -0.00054
Zn2 0.00016 -0.00292 -0.00053
Zn3 -0.11514 -0.00603 -0.03052
Zn4 -0.00051 -0.00021 0.00026
Zn5 -0.00039 0.00029 0.00053
Zn6 -0.00013 -0.00029 0.00031
Zn7 0.00057 0.00014 0.00041
Zn8 -0.00001 -0.00013 -0.00003
Zn9 0.00066 -0.00050 0.00044
Zn10 0.00059 -0.00021 0.00014
Zn11 -0.00215 0.00074 0.00201
Zn12 -0.00064 -0.00020 -0.00015
Rb1 0.00054 -0.00001 0.00000
Rb2 -0.00098 -0.00048 -0.00039
Rb3 -0.00019 0.00016 -0.00022
Rb4 -0.00031 0.00037 -0.00042
Cs1 -0.00024 -0.00148 0.00090
Cs2 0.00022 0.00003 0.00027
Cs3 -0.00256 0.00393 0.00042
Cs4 -0.00020 0.00000 0.00034
Au1 0.00115 -0.00014 -0.00153
Au2 -0.00056 0.00017 -0.00006
Au3 -0.00039 -0.00206 -0.00195
Au4 -0.00287 0.00034 -0.00029

H15 moved by -0.00082 0.01498 -0.00002; energy -128958.044863
H1 -0.00015 0.00044 -0.00026
H2 -0.00003 0.00007 -0.00020
H3 -0.00002 0.00012 0.00016
H4 0.00002 0.00009 0.00013
H5 -0.00024 -0.00004 0.00055
H6 0.00023 -0.00019 -0.00026
H7 -0.00004 0.00027 -0.00020
H8 -0.00021 -0.00102 0.00000
H9 -0.00028 0.00107 -0.00045
H10 0.00023 0.00025 -0.00027
H11 0.00023 0.00002 -0.00019
H12 0.00008 0.00002 0.00011
H13 0.00071 -0.00005 0.00027
H14 -0.00053 0.00036 0.00104
H15 0.00107 -0.02030 -0.00369
H16 -0.00008 0.00014 -0.00024
H17 -0.00002 0.00013 0.00005
H18 0.00067 -0.00018 -0.00007
H19 -0.00016 0.00004 0.00006
H20 -0.00023 0.00006 0.00008
H21 -0.00041 0.00016 0.00002
H22 -0.00004 0.00003 -0.00024
H23 -0.00019 -0.00018 -0.00016
H24 -0.00035 0.00014 -0.00025
H25 0.00016 0.00022 0.00020
H26 0.00014 -0.00025 0.00011
H27 -0.00018 0.00003 0.00007
H28 0.00029 0.00040 0.00002
H29 0.00014 -0.00010 0.00020
H30 0.00013 0.00050 0.00014
H31 -0.00026 0.00034 0.00119
H32 -0.00018 -0.00028 -0.00007
H33 -0.00076 0.00005 -0.00029
H34 0.00037 0.00060 -0.00080
H35 -0.00007 -0.00005 -0.00002
H36 0.00066 -0.00113 0.00049
Zn1 0.00048 -0.00122 0.00113
Zn2 -0.00194 0.00037 -0.00033
Zn3 0.00269 0.00552 0.00036
Zn4 -0.00045 -0.00030 0.00021
Zn5 -0.00033 0.00033 0.00040
Zn6 -0.00014 -0.00022 0.00019
Zn7 0.00050 0.00011 0.00032
Zn8 0.00007 -0.00010 -0.00014
Zn9 0.00062 -0.00049 0.00036
Zn10 -0.00013 -0.00088 -0.00062
Zn11 -0.00066 0.00245 0.00022
Zn12 0.00036 -0.00039 -0.00083
Rb1 0.00053 -0.00001 -0.00010
Rb2 0.00048 0.00146 0.00184
Rb3 -0.00020 0.00015 -0.00030
Rb4 -0.00060 0.00016 0.00032
Cs1 0.00084 0.00154 -0.00149
Cs2 0.00023 0.00013 -0.00001
Cs3 -0.00340 0.00464 0.00127
Cs4 -0.00029 -0.00012 0.00000
Au1 0.00112 -0.00010 -0.00151
Au2 -0.00064 0.00021 -0.00015
Au3 0.00585 0.00295 0.00249
Au4 -0.00566 0.00202 -0.00085

H15 moved by 0.00082 -0.01498 0.00002; energy -128958.044861
H1 -0.00005 -0.00032 0.00017
H2 -0.00001 0.00012 -0.00011
H3 0.00002 -0.00011 -0.00003
H4 -0.00003 0.00006 0.00007
H5 0.00020 0.00026 0.00053
H6 0.00021 -0.00002 -0.00011
H7 -0.00021 -0.00020 0.00030
H8 0.00044 0.00038 0.00068
H9 0.00004 -0.00070 0.00042
H10 0.00024 0.00008 -0.00023
H11 0.00021 0.00017 -0.00018
H12 0.00008 -0.00005 0.00012
H13 -0.00166 0.00044 0.00146
H14 0.00037 -0.00051 -0.00084
H15 -0.00388 0.02034 0.00304
H16 -0.00002 0.00014 -0.00068
H17 -0.00005 0.00010 0.00012
H18 0.00068 -0.00011 -0.00005
H19 -0.00016 0.00002 0.00003
H20 -0.00017 0.00014 0.00006
H21 -0.00043 0.00022 0.00004
H22 -0.00012 -0.00005 -0.00019
H23 -0.00019 -0.00016 -0.00014
H24 -0.00032 0.00007 -0.00026
H25 0.00016 0.00020 0.00010
H26 0.00014 -0.00021 0.00000
H27 -0.00020 0.00002 0.00001
H28 0.00025 -0.00034 0.00022
H29 -0.00004 0.00027 -0.00038
H30 -0.00032 -0.00006 0.00028
H31 -0.00026 0.00034 0.00113
H32 -0.00016 -0.00027 -0.00012
H33 -0.00078 0.00006 -0.00032
H34 -0.00033 -0.00095 0.00075
H35 -0.00020 0.00006 -0.00036
H36 0.00055 0.00071 0.00020
Zn1 -0.00007 0.00086 -0.00079
Zn2 0.00198 0.00008 0.00047
Zn3 -0.00026 -0.00608 -0.00008
Zn4 -0.00045 -0.00010 0.00019
Zn5 -0.00033 0.00023 0.00040
Zn6 -0.00005 -0.00021 0.00016
Zn7 0.00054 0.00019 0.00039
Zn8 0.00001 -0.00013 -0.00006
Zn9 0.00063 -0.00052 0.00039
Zn10 -0.00007 0.00060 0.00011
Zn11 -0.00038 -0.00118 -0.00039
Zn12 -0.00044 -0.00020 -0.00002
Rb1 0.00053 -0.00001 0.00000
Rb2 -0.00002 -0.00219 -0.00176
Rb3 -0.00019 0.00016 -0.00026
Rb4 -0.00016 0.00030 -0.00050
Cs1 -0.00018 -0.00162 0.00138
Cs2 0.00021 0.00003 0.00021
Cs3 0.00304 -0.00504 -0.00211
Cs4 -0.00022 -0.00007 0.00041
Au1 0.00107 -0.00016 -0.00150
Au2 -0.00056 0.00019 -0.00001
Au3 -0.00223 -0.00368 -0.00346
Au4 0.00362 -0.00156 0.00110

H15 moved by -0.00199 -0.00056 0.01486; energy -128958.044835
H1 0.00008 -0.00020 0.00034
H2 -0.00003 0.00002 -0.00007
H3 0.00003 0.00003 0.00003
H4 0.00004 0.00017 0.00000
H5 0.00033 0.00020 0.00046
H6 0.00016 -0.00011 -0.00016
H7 -0.00009 0.00035 -0.00088
H8 -0.00817 0.00198 0.00119
H9 -0.00024 0.00050 -0.00100
H10 0.00019 0.00016 -0.00003
H11 0.00021 -0.00004 0.00034
H12 0.00009 -0.00005 0.00020
H13 -0.00087 -0.00001 0.00032
H14 -0.00071 0.00112 -0.00118
H15 -0.01205 -0.00368 -0.02597
H16 -0.00003 0.00007 0.00011
H17 -0.00005 0.00004 0.00027
H18 0.00068 -0.00015 0.00012
H19 -0.00014 0.00006 0.00005
H20 -0.00015 0.00014 0.00003
H21 -0.00045 0.00018 0.00006
H22 -0.00011 -0.00001 -0.00017
H23 -0.00019 -0.00018 -0.00016
H24 -0.00029 0.00010 -0.00030
H25 0.00014 0.00023 0.00054
H26 0.00011 -0.00029 0.00042
H27 -0.00012 0.00000 0.00025
H28 0.00020 0.00002 0.00018
H29 0.00008 0.00003 0.00010
H30 -0.00050 0.00004 0.00036
H31 -0.00018 0.00025 0.00156
H32 -0.00023 -0.00029 0.00010
H33 -0.00071 0.00008 -0.00012
H34 -0.00011 0.00008 -0.00082
H35 -0.00009 0.00017 -0.00010
H36 0.00181 0.00002 0.00186
Zn1 0.00028 -0.00039 0.00160
Zn2 -0.00066 -0.00221 0.00351
Zn3 0.01682 -0.00065 0.01247
Zn4 -0.00046 -0.00019 0.00000
Zn5 -0.00030 0.00024 0.00001
Zn6 -0.00004 -0.00001 -0.00014
Zn7 0.00042 0.00022 0.00008
Zn8 0.00017 -0.00009 -0.00039
Zn9 0.00058 -0.00057 0.00010
Zn10 0.00005 -0.00038 -0.00033
Zn11 0.00222 0.00088 0.00038
Zn12 -0.00024 -0.00059 -0.00052
Rb1 0.00052 -0.00003 -0.00030
Rb2 0.00052 0.00142 0.00429
Rb3 -0.00020 0.00016 -0.00052
Rb4 0.00003 0.00103 -0.00071
Cs1 -0.00081 -0.00219 0.00342
Cs2 0.00018 0.00012 -0.00055
Cs3 -0.00206 0.00198 0.00197
Cs4 -0.00022 -0.00016 -0.00053
Au1 0.00102 -0.00007 -0.00145
Au2 -0.00071 0.00027 -0.00009
Au3 0.00334 0.00014 -0.00010
Au4 0.00092 0.00007 -0.00011

H15 moved by 0.00199 0.00056 -0.01486; energy -128958.044841
H1 -0.00027 0.00032 -0.00041
H2 -0.00001 0.00017 -0.00024
H3 -0.00003 -0.00002 0.00010
H4 -0.00005 -0.00001 0.00020
H5 -0.00037 0.00001 0.00062
H6 0.00029 -0.00010 -0.00020
H7 -0.00016 -0.00028 0.00098
H8 0.00834 -0.00259 -0.00053
H9 0.00000 -0.00015 0.00097
H10 0.00029 0.00017 -0.00048
H11 0.00023 0.00023 -0.00071
H12 0.00007 0.00002 0.00002
H13 -0.00005 0.00042 0.00140
H14 0.00055 -0.00126 0.00137
H15 0.00963 0.00340 0.02488
H16 -0.00007 0.00022 -0.00102
H17 -0.00002 0.00019 -0.00010
H18 0.00066 -0.00014 -0.00024
H19 -0.00019 0.00000 0.00003
H20 -0.00025 0.00006 0.00011
H21 -0.00039 0.00021 0.00001
H22 -0.00005 0.00000 -0.00026
H23 -0.00018 -0.00016 -0.00014
H24 -0.00038 0.00011 -0.00021
H25 0.00018 0.00019 -0.00024
H26 0.00017 -0.00017 -0.00031
H27 -0.00027 0.00005 -0.00016
H28 0.00034 0.00005 0.00007
H29 0.00002 0.00015 -0.00027
H30 0.00032 0.00040 0.00006
H31 -0.00034 0.00043 0.00076
H32 -0.00011 -0.00026 -0.00029
H33 -0.00082 0.00003 -0.00049
H34 0.00015 -0.00043 0.00078
H35 -0.00017 -0.00016 -0.00028
H36 -0.00060 -0.00044 -0.00116
Zn1 0.00012 0.00001 -0.00127
Zn2 0.00070 0.00264 -0.00336
Zn3 -0.01467 0.00003 -0.01195
Zn4 -0.00045 -0.00022 0.00039
Zn5 -0.00036 0.00032 0.00078
Zn6 -0.00015 -0.00042 0.00048
Zn7 0.00062 0.00008 0.00063
Zn8 -0.00010 -0.00014 0.00019
Zn9 0.00068 -0.00045 0.00064
Zn10 -0.00025 0.00010 -0.00018
Zn11 -0.00327 0.00038 -0.00056
Zn12 0.00016 0.00000 -0.00033
Rb1 0.00054 0.00000 0.00020
Rb2 -0.00004 -0.00201 -0.00404
Rb3 -0.00019 0.00015 -0.00003
Rb4 -0.00079 -0.00056 0.00053
Cs1 0.00149 0.00220 -0.00357
Cs2 0.00026 0.00004 0.00074
Cs3 0.00155 -0.00224 -0.00271
Cs4 -0.00030 -0.00003 0.00094
Au1 0.00117 -0.00019 -0.00156
Au2 -0.00049 0.00013 -0.00007
Au3 0.00028 -0.00087 -0.00084
Au4 -0.00294 0.00040 0.00036

H16 moved by 0.01500 -0.00001 0.00001; energy -128958.044890
H1 -0.00009 0.00004 -0.00003
H2 -0.00006 -0.00009 -0.00024
H3 -0.00004 -0.00003 0.00012
H4 -0.00003 0.00021 0.00011
H5 -0.00003 0.00012 0.00052
H6 0.00025 -0.00010 -0.00020
H7 -0.00013 0.00007 0.00027
H8 0.00007 -0.00036 0.00051
H9 -0.00013 0.00019 0.00006
H10 0.00002 0.00026 -0.00062
H11 0.00012 -0.00069 -0.00078
H12 0.00463 -0.00607 -0.00038
H13 -0.00048 0.00018 0.00105
H14 -0.00009 -0.00006 0.00018
H15 -0.00077 -0.00002 -0.00021
H16 -0.01655 0.01170 -0.00512
H17 0.00028 -0.00021 0.00024
H18 0.00127 0.00129 -0.00048
H19 -0.00013 0.00014 0.00003
H20 -0.00020 0.00012 -0.00004
H21 -0.00046 0.00023 0.00013
H22 -0.00010 -0.00003 -0.00007
H23 -0.00022 -0.00025 -0.00014
H24 -0.00029 0.00004 -0.00034
H25 0.00002 0.00022 0.00142
H26 -0.00019 -0.00035 0.00089
H27 -0.00060 -0.00047 -0.00110
H28 0.00025 0.00004 0.00021
H29 0.00002 0.00006 0.00002
H30 -0.00004 0.00023 0.00032
H31 0.00022 0.00043 0.00170
H32 -0.00071 -0.00082 0.00114
H33 -0.00079 0.00029 -0.00071
H34 0.00002 -0.00021 0.00015
H35 -0.00015 -0.00001 -0.00012
H36 0.00064 -0.00021 0.00043
Zn1 0.00024 -0.00013 -0.00001
Zn2 -0.00002 0.00017 -0.00009
Zn3 0.00077 -0.00034 -0.00012
Zn4 0.00825 -0.00722 0.00210
Zn5 0.00156 0.00044 0.00030
Zn6 -0.00050 0.00078 -0.00003
Zn7 -0.00254 0.00030 0.00258
Zn8 -0.00024 0.00147 -0.00253
Zn9 -0.00030 -0.00102 0.00141
Zn10 -0.00020 -0.00012 -0.00036
Zn11 -0.00057 0.00061 -0.00018
Zn12 0.00004 -0.00028 -0.00050
Rb1 -0.00057 -0.00030 0.00076
Rb2 0.00032 -0.00095 -0.00187
Rb3 -0.00022 0.00030 0.00037
Rb4 -0.00021 0.00039 -0.00067
Cs1 0.00031 -0.00007 -0.00016
Cs2 0.00025 0.00005 0.00014
Cs3 -0.00027 -0.00011 -0.00049
Cs4 -0.00040 0.00002 0.00024
Au1 0.00040 0.00083 -0.00157
Au2 0.00758 -0.00062 0.00208
Au3 0.00178 -0.00035 -0.00049
Au4 -0.00101 0.00027 0.00017

H16 moved by -0.01500 0.00001 -0.00001; energy -128958.044890
H1 -0.00011 0.00008 -0.00005
H2 0.00002 0.00028 -0.00006
H3 0.00004 0.00004 0.00001
H4 0.00003 -0.00005 0.00009
H5 -0.00002 0.00009 0.00056
H6 0.00020 -0.00011 -0.00017
H7 -0.00013 0.00001 -0.00017
H8 0.00011 -0.00026 0.00016
H9 -0.00011 0.00017 -0.00009
H10 0.00046 0.00004 0.00011
H11 0.00032 0.00088 0.00040
H12 -0.00454 0.00612 0.00060
H13 -0.00045 0.00023 0.00068
H14 -0.00008 -0.00007 0.00002
H15 -0.00073 0.00004 -0.00024
H16 0.01666 -0.01165 0.00495
H17 -0.00036 0.00045 -0.00007
H18 0.00007 -0.00158 0.00036
H19 -0.00020 -0.00008 0.00006
H20 -0.00020 0.00009 0.00018
H21 -0.00039 0.00015 -0.00007
H22 -0.00006 0.00001 -0.00037
H23 -0.00015 -0.00009 -0.00016
H24 -0.00038 0.00016 -0.00018
H25 0.00029 0.00019 -0.00116
H26 0.00047 -0.00010 -0.00079
H27 0.00021 0.00050 0.00118
H28 0.00029 0.00002 0.00003
H29 0.00008 0.00011 -0.00020
H30 -0.00015 0.00021 0.00009
H31 -0.00074 0.00025 0.00061
H32 0.00036 0.00027 -0.00131
H33 -0.00075 -0.00018 0.00011
H34 0.00001 -0.00014 -0.00020
H35 -0.00011 0.00002 -0.00026
H36 0.00057 -0.00021 0.00025
Zn1 0.00016 -0.00024 0.00033
Zn2 0.00006 0.00025 0.00023
Zn3 0.00064 -0.00029 0.00011
Zn4 -0.00907 0.00699 -0.00167
Zn5 -0.00223 0.00010 0.00051
Zn6 0.00032 -0.00122 0.00038
Zn7 0.00358 0.00004 -0.00188
Zn8 0.00024 -0.00173 0.00231
Zn9 0.00156 -0.00002 -0.00068
Zn10 0.00001 -0.00016 -0.00015
Zn11 -0.00048 0.00066 0.00004
Zn12 -0.00012 -0.00031 -0.00034
Rb1 0.00164 0.00029 -0.00088
Rb2 0.00010 0.00020 0.00190
Rb3 -0.00017 0.00001 -0.00093
Rb4 -0.00056 0.00006 0.00049
Cs1 0.00030 -0.00006 0.00014
Cs2 0.00019 0.00011 0.00006
Cs3 -0.00025 -0.00012 -0.00027
Cs4 -0.00011 -0.00022 0.00018
Au1 0.00179 -0.00111 -0.00145
Au2 -0.00889 0.00107 -0.00295
Au3 0.00182 -0.00039 -0.00047
Au4 -0.00103 0.00020 0.00008

H16 moved by -0.00082 0.01498 -0.00002; energy -128958.044724
H1 -0.00013 0.00005 0.00000
H2 0.00005 0.00013 -0.00018
H3 -0.00008 0.00001 0.00010
H4 -0.00001 0.00007 0.00013
H5 -0.00002 0.00008 0.00055
H6 0.00024 -0.00011 -0.00018
H7 -0.00015 0.00001 -0.00018
H8 0.00011 -0.00028 0.00020
H9 -0.00013 0.00017 -0.00013
H10 0.00028 0.00337 0.00011
H11 -0.00014 0.00260 0.00131
H12 -0.00001 0.00269 0.00186
H13 -0.00047 0.00024 0.00068
H14 -0.00010 -0.00008 0.00003
H15 -0.00076 0.00001 -0.00030
H16 0.01319 -0.03876 -0.01156
H17 -0.00003 0.00022 0.00013
H18 0.00062 -0.00008 -0.00036
H19 -0.00022 -0.00003 0.00002
H20 -0.00023 0.00010 0.00015
H21 -0.00039 0.00018 -0.00005
H22 -0.00003 0.00000 -0.00033
H23 -0.00017 -0.00013 -0.00016
H24 -0.00037 0.00012 -0.00022
H25 0.00049 -0.00043 -0.00083
H26 0.00020 0.00084 -0.00140
H27 0.00008 -0.00039 0.00040
H28 0.00028 0.00002 -0.00001
H29 0.00008 0.00011 -0.00022
H30 -0.00015 0.00023 0.00009
H31 -0.00019 0.00152 0.00123
H32 0.00001 -0.00022 -0.00031
H33 -0.00084 0.00082 0.00000
H34 0.00002 -0.00014 -0.00020
H35 -0.00011 0.00001 -0.00027
H36 0.00057 -0.00021 0.00025
Zn1 0.00022 -0.00024 0.00033
Zn2 0.00003 0.00026 0.00021
Zn3 0.00069 -0.00030 0.00009
Zn4 -0.01292 0.02703 -0.00521
Zn5 0.00113 0.00085 0.00178
Zn6 -0.00132 -0.00053 -0.00008
Zn7 0.00121 0.00362 0.00039
Zn8 -0.00137 -0.00029 -0.00014
Zn9 0.00096 -0.00087 -0.00237
Zn10 0.00000 -0.00018 -0.00013
Zn11 -0.00049 0.00066 0.00004
Zn12 -0.00011 -0.00030 -0.00032
Rb1 0.00068 -0.00004 -0.00034
Rb2 -0.00044 -0.00011 0.00251
Rb3 -0.00021 0.00019 -0.00061
Rb4 -0.00027 0.00002 0.00031
Cs1 0.00030 -0.00006 0.00013
Cs2 0.00044 0.00000 0.00043
Cs3 -0.00026 -0.00013 -0.00025
Cs4 -0.00019 -0.00013 0.00037
Au1 -0.00045 0.00106 0.00127
Au2 0.00013 -0.00305 0.01161
Au3 0.00181 -0.00040 -0.00048
Au4 -0.00104 0.00019 0.00009

H16 moved by 0.00082 -0.01498 0.00002; energy -128958.044733
H1 -0.00008 0.00007 -0.00008
H2 -0.00009 0.00006 -0.00012
H3 0.00008 0.00000 0.00003
H4 0.00000 0.00009 0.00007
H5 -0.00002 0.00013 0.00054
H6 0.00020 -0.00010 -0.00018
H7 -0.00010 0.00007 0.00028
H8 0.00007 -0.00034 0.00047
H9 -0.00010 0.00019 0.00010
H10 0.00019 -0.00293 -0.00063
H11 0.00060 -0.00248 -0.00171
H12 0.00015 -0.00265 -0.00163
H13 -0.00046 0.00017 0.00104
H14 -0.00007 -0.00005 0.00017
H15 -0.00074 0.00001 -0.00015
H16 -0.01196 0.03639 0.01133
H17 -0.00005 0.00001 0.00005
H18 0.00071 -0.00024 0.00025
H19 -0.00011 0.00008 0.00007
H20 -0.00017 0.00010 -0.00001
H21 -0.00046 0.00020 0.00012
H22 -0.00013 -0.00001 -0.00010
H23 -0.00021 -0.00021 -0.00014
H24 -0.00030 0.00009 -0.00030
H25 -0.00017 0.00085 0.00109
H26 0.00008 -0.00130 0.00149
H27 -0.00047 0.00044 -0.00031
H28 0.00026 0.00005 0.00025
H29 0.00003 0.00006 0.00003
H30 -0.00004 0.00021 0.00032
H31 -0.00032 -0.00086 0.00112
H32 -0.00035 -0.00033 0.00012
H33 -0.00070 -0.00072 -0.00061
H34 0.00002 -0.00022 0.00015
H35 -0.00015 0.00000 -0.00012
H36 0.00063 -0.00020 0.00044
Zn1 0.00018 -0.00013 0.00000
Zn2 0.00002 0.00016 -0.00007
Zn3 0.00071 -0.00034 -0.00010
Zn4 0.01084 -0.02501 0.00568
Zn5 -0.00182 -0.00022 -0.00112
Zn6 0.00110 0.00014 0.00037
Zn7 -0.00017 -0.00331 0.00029
Zn8 0.00140 0.00004 -0.00006
Zn9 0.00032 -0.00014 0.00311
Zn10 -0.00018 -0.00010 -0.00037
Zn11 -0.00056 0.00061 -0.00019
Zn12 0.00003 -0.00029 -0.00052
Rb1 0.00039 0.00002 0.00024
Rb2 0.00087 -0.00061 -0.00246
Rb3 -0.00018 0.00012 0.00005
Rb4 -0.00050 0.00044 -0.00049
Cs1 0.00031 -0.00007 -0.00015
Cs2 -0.00001 0.00016 -0.00023
Cs3 -0.00026 -0.00011 -0.00050
Cs4 -0.00032 -0.00006 0.00005
Au1 0.00264 -0.00125 -0.00428
Au2 -0.00138 0.00339 -0.01236
Au3 0.00180 -0.00034 -0.00048
Au4 -0.00099 0.00027 0.00016

H16 moved by -0.00199 -0.00056 0.01486; energy -128958.044087
H1 -0.00003 0.00009 -0.00013
H2 -0.00012 0.00015 -0.00029
H3 0.00010 0.00006 0.00003
H4 0.00001 0.00001 0.00021
H5 -0.00003 0.00015 0.00059
H6 0.00024 -0.00019 -0.00024
H7 -0.00008 -0.00003 0.00068
H8 0.00006 -0.00032 0.00086
H9 0.00005 -0.00002 0.00044
H10 -0.00009 -0.00587 0.00000
H11 0.00021 0.00033 -0.00172
H12 0.00075 -0.00108 -0.00156
H13 -0.00037 0.00004 0.00148
H14 -0.00042 -0.00006 0.00054
H15 -0.00054 0.00025 0.00037
H16 -0.00405 -0.01155 -0.12668
H17 -0.00023 -0.00012 -0.00050
H18 0.00024 -0.00107 -0.00059
H19 -0.00007 0.00018 0.00013
H20 -0.00012 0.00014 -0.00010
H21 -0.00054 0.00022 0.00019
H22 -0.00016 -0.00002 0.00002
H23 -0.00025 -0.00029 -0.00025
H24 -0.00012 0.00004 -0.00041
H25 0.00014 0.00139 0.00460
H26 -0.00046 -0.00163 0.00257
H27 0.00020 0.00163 0.00079
H28 0.00023 0.00009 0.00078
H29 -0.00002 0.00000 0.00046
H30 0.00009 0.00019 0.00072
H31 0.00015 0.00036 0.00157
H32 -0.00017 -0.00054 -0.00033
H33 -0.00048 -0.00101 -0.00102
H34 0.00004 -0.00032 0.00066
H35 -0.00023 0.00000 0.00015
H36 0.00074 -0.00016 0.00078
Zn1 -0.00011 0.00010 -0.00044
Zn2 0.00036 0.00018 -0.00042
Zn3 0.00047 -0.00045 -0.00048
Zn4 -0.00705 0.01710 0.00785
Zn5 -0.00089 0.00199 0.00109
Zn6 0.00072 0.00074 0.00284
Zn7 -0.00010 -0.00448 0.00328
Zn8 0.00438 0.00149 0.00222
Zn9 0.00088 0.00258 0.00395
Zn10 -0.00039 0.00006 -0.00082
Zn11 -0.00061 0.00051 -0.00056
Zn12 0.00018 -0.00034 -0.00089
Rb1 0.00031 -0.00020 0.00156
Rb2 -0.00115 0.00095 0.00641
Rb3 -0.00042 0.00020 0.00090
Rb4 -0.00055 0.00019 -0.00016
Cs1 0.00034 -0.00005 -0.00069
Cs2 -0.00022 0.00037 -0.00098
Cs3 -0.00023 -0.00012 -0.00089
Cs4 -0.00045 0.00001 -0.00040
Au1 0.00115 0.00257 -0.00101
Au2 0.00785 -0.00457 0.09295
Au3 0.00186 -0.00023 -0.00032
Au4 -0.00098 0.00036 0.00022

H16 moved by 0.00199 0.00056 -0.01486; energy -128958.044136
H1 -0.00017 0.00004 0.00005
H2 0.00007 0.00004 -0.00001
H3 -0.00010 -0.00005 0.00011
H4 -0.00001 0.00015 -0.00001
H5 -0.00001 0.00006 0.00049
H6 0.00021 -0.00002 -0.00012
H7 -0.00017 0.00012 -0.00059
H8 0.00012 -0.00030 -0.00019
H9 -0.00028 0.00039 -0.00048
H10 0.00058 0.00628 -0.00049
H11 0.00024 -0.00013 0.00137
H12 -0.00059 0.00102 0.00180
H13 -0.00056 0.00037 0.00024
H14 0.00025 -0.00007 -0.00035
H15 -0.00096 -0.00023 -0.00083
H16 0.00233 0.01241 0.11840
H17 0.00016 0.00036 0.00068
H18 0.00111 0.00078 0.00048
H19 -0.00026 -0.00013 -0.00004
H20 -0.00027 0.00006 0.00024
H21 -0.00031 0.00016 -0.00012
H22 -0.00001 0.00000 -0.00045
H23 -0.00012 -0.00005 -0.00005
H24 -0.00055 0.00016 -0.00011
H25 0.00017 -0.00096 -0.00429
H26 0.00073 0.00115 -0.00245
H27 -0.00059 -0.00158 -0.00071
H28 0.00030 -0.00003 -0.00054
H29 0.00013 0.00017 -0.00064
H30 -0.00028 0.00025 -0.00030
H31 -0.00067 0.00031 0.00076
H32 -0.00015 0.00000 0.00011
H33 -0.00106 0.00111 0.00039
H34 -0.00001 -0.00003 -0.00072
H35 -0.00003 0.00001 -0.00053
H36 0.00046 -0.00026 -0.00010
Zn1 0.00051 -0.00048 0.00077
Zn2 -0.00032 0.00024 0.00056
Zn3 0.00095 -0.00019 0.00047
Zn4 0.00627 -0.01772 -0.00770
Zn5 0.00021 -0.00143 -0.00034
Zn6 -0.00091 -0.00117 -0.00254
Zn7 0.00121 0.00485 -0.00242
Zn8 -0.00432 -0.00178 -0.00223
Zn9 0.00040 -0.00363 -0.00315
Zn10 0.00021 -0.00035 0.00031
Zn11 -0.00044 0.00076 0.00042
Zn12 -0.00026 -0.00024 0.00005
Rb1 0.00074 0.00018 -0.00168
Rb2 0.00169 -0.00181 -0.00683
Rb3 0.00003 0.00011 -0.00146
Rb4 -0.00021 0.00027 -0.00003
Cs1 0.00027 -0.00008 0.00068
Cs2 0.00065 -0.00021 0.00119
Cs3 -0.00029 -0.00011 0.00014
Cs4 -0.00006 -0.00021 0.00083
Au1 0.00106 -0.00281 -0.00200
Au2 -0.00774 0.00468 -0.08544
Au3 0.00174 -0.00051 -0.00064
Au4 -0.00105 0.00010 0.00003

H17 moved by 0.01500 -0.00001 0.00001; energy -128958.043778
H1 -0.00017 0.00015 -0.00001
H2 -0.00010 0.00055 -0.00029
H3 0.00050 0.00003 0.00012
H4 0.00033 -0.00042 0.00024
H5 0.00022 0.00004 0.00050
H6 0.00001 -0.00026 -0.00045
H7 -0.00005 0.00003 -0.00001
H8 0.00010 -0.00020 0.00015
H9 -0.00009 0.00017 0.00005
H10 0.00481 0.00084 -0.00161
H11 0.00630 -0.00020 -0.00174
H12 0.00355 0.00054 -0.00013
H13 -0.00044 0.00020 0.00055
H14 -0.00013 -0.00006 0.00004
H15 -0.00071 0.00003 -0.00023
H16 0.00028 0.00017 -0.00061
H17 -0.16320 -0.00447 0.01261
H18 0.00494 -0.00049 -0.00022
H19 -0.00020 -0.00001 0.00007
H20 -0.00020 0.00011 0.00008
H21 -0.00043 0.00020 0.00002
H22 -0.00008 -0.00002 -0.00023
H23 -0.00015 -0.00013 -0.00013
H24 -0.00035 0.00010 -0.00024
H25 0.00012 0.00018 0.00002
H26 0.00011 -0.00023 -0.00010
H27 -0.00053 0.00001 0.00001
H28 0.00027 0.00002 -0.00001
H29 0.00006 0.00011 -0.00020
H30 -0.00013 0.00022 0.00014
H31 -0.00086 0.00051 0.00102
H32 -0.00012 -0.00027 -0.00015
H33 -0.00097 0.00014 -0.00022
H34 0.00001 -0.00016 -0.00013
H35 -0.00010 0.00001 -0.00025
H36 0.00057 -0.00022 0.00028
Zn1 0.00009 -0.00011 0.00021
Zn2 0.00005 0.00009 0.00018
Zn3 0.00063 -0.00035 0.00013
Zn4 -0.00053 -0.00225 0.00143
Zn5 -0.00068 0.00164 0.00253
Zn6 0.13443 0.00393 -0.00572
Zn7 0.00074 -0.00023 0.00059
Zn8 -0.00009 -0.00011 0.00004
Zn9 0.00118 -0.00022 0.00066
Zn10 -0.00003 -0.00012 -0.00017
Zn11 -0.00049 0.00063 -0.00001
Zn12 -0.00011 -0.00031 -0.00034
Rb1 0.00039 -0.00028 -0.00051
Rb2 0.00035 -0.00036 -0.00042
Rb3 0.00062 0.00016 0.00054
Rb4 0.00516 0.00076 -0.00503
Cs1 0.00031 -0.00006 0.00006
Cs2 0.00026 0.00006 0.00027
Cs3 -0.00023 -0.00013 -0.00032
Cs4 -0.00024 -0.00009 0.00043
Au1 0.00437 0.00014 -0.00307
Au2 -0.00019 0.00018 -0.00012
Au3 0.00183 -0.00040 -0.00040
Au4 -0.00100 0.00022 0.00009

H17 moved by -0.01500 0.00001 -0.00001; energy -128958.043726
H1 -0.00003 -0.00003 -0.00007
H2 0.00005 -0.00035 -0.00001
H3 -0.00050 -0.00002 0.00001
H4 -0.00033 0.00057 -0.00004
H5 -0.00027 0.00017 0.00059
H6 0.00043 0.00005 0.00009
H7 -0.00020 0.00006 0.00011
H8 0.00008 -0.00042 0.00052
H9 -0.00015 0.00019 -0.00008
H10 -0.00438 -0.00052 0.00110
H11 -0.00592 0.00042 0.00136
H12 -0.00338 -0.00058 0.00036
H13 -0.00048 0.00021 0.00117
H14 -0.00004 -0.00007 0.00016
H15 -0.00079 -0.00001 -0.00022
H16 -0.00037 0.00012 -0.00031
H17 0.17369 0.00518 -0.01306
H18 -0.00358 0.00021 0.00010
H19 -0.00013 0.00006 0.00002
H20 -0.00020 0.00010 0.00006
H21 -0.00042 0.00018 0.00004
H22 -0.00008 0.00000 -0.00020
H23 -0.00022 -0.00021 -0.00017
H24 -0.00033 0.00010 -0.00027
H25 0.00020 0.00024 0.00028
H26 0.00017 -0.00023 0.00020
H27 0.00014 0.00004 0.00008
H28 0.00027 0.00005 0.00025
H29 0.00004 0.00006 0.00001
H30 -0.00006 0.00022 0.00028
H31 0.00033 0.00017 0.00128
H32 -0.00021 -0.00028 -0.00004
H33 -0.00057 -0.00003 -0.00039
H34 0.00003 -0.00020 0.00008
H35 -0.00016 0.00000 -0.00013
H36 0.00063 -0.00020 0.00041
Zn1 0.00031 -0.00026 0.00011
Zn2 0.00000 0.00033 -0.00005
Zn3 0.00078 -0.00029 -0.00014
Zn4 -0.00044 0.00180 -0.00104
Zn5 -0.00005 -0.00104 -0.00172
Zn6 -0.14533 -0.00488 0.00691
Zn7 0.00030 0.00052 0.00011
Zn8 0.00016 -0.00012 -0.00024
Zn9 0.00008 -0.00079 0.00009
Zn10 -0.00016 -0.00016 -0.00034
Zn11 -0.00055 0.00064 -0.00014
Zn12 0.00002 -0.00027 -0.00051
Rb1 0.00067 0.00026 0.00041
Rb2 0.00009 -0.00040 0.00042
Rb3 -0.00099 0.00014 -0.00106
Rb4 -0.00567 -0.00028 0.00461
Cs1 0.00031 -0.00006 -0.00008
Cs2 0.00017 0.00010 -0.00007
Cs3 -0.00029 -0.00010 -0.00044
Cs4 -0.00027 -0.00010 -0.00002
Au1 -0.00214 -0.00040 0.00004
Au2 -0.00101 0.00022 -0.00004
Au3 0.00177 -0.00035 -0.00056
Au4 -0.00103 0.00025 0.00016

H17 moved by -0.00082 0.01498 -0.00002; energy -128958.044922
H1 -0.00037 -0.00015 -0.00027
H2 -0.00005 0.00076 -0.00038
H3 -0.00036 0.00017 -0.00011
H4 0.00007 -0.00057 0.00028
H5 0.00017 0.00057 0.00043
H6 0.00054 0.00001 0.00040
H7 -0.00014 0.00021 0.00016
H8 0.00011 -0.00027 0.00021
H9 -0.00005 0.00024 0.00012
H10 0.00475 0.00183 -0.00030
H11 -0.00709 0.00263 0.00062
H12 0.00081 0.00088 -0.00027
H13 -0.00047 0.00020 0.00087
H14 -0.00006 0.00012 0.00004
H15 -0.00079 0.00002 -0.00030
H16 -0.00039 0.00024 -0.00073
H17 0.00369 -0.01234 0.00023
H18 0.00005 0.00024 0.00115
H19 -0.00016 0.00004 0.00002
H20 -0.00020 0.00010 0.00007
H21 -0.00042 0.00019 0.00003
H22 -0.00008 0.00000 -0.00022
H23 -0.00019 -0.00019 -0.00015
H24 -0.00034 0.00010 -0.00026
H25 0.00021 0.00024 0.00012
H26 0.00010 -0.00015 0.00014
H27 -0.00019 0.00011 0.00010
H28 0.00027 0.00004 0.00011
H29 0.00005 0.00009 -0.00009
H30 -0.00010 0.00023 0.00021
H31 -0.00081 0.00038 0.00075
H32 -0.00016 -0.00020 -0.00007
H33 -0.00076 -0.00001 -0.00010
H34 0.00000 -0.00017 -0.00004
H35 -0.00013 0.00001 -0.00020
H36 0.00059 -0.00022 0.00032
Zn1 0.00012 -0.00017 0.00005
Zn2 -0.00004 0.00004 0.00003
Zn3 0.00071 -0.00027 0.00010
Zn4 0.00159 -0.00005 0.00181
Zn5 -0.00170 0.00080 -0.00218
Zn6 -0.00244 0.00541 0.00047
Zn7 0.00061 -0.00015 0.00043
Zn8 -0.00003 -0.00029 -0.00006
Zn9 0.00068 -0.00056 0.00014
Zn10 -0.00009 -0.00015 -0.00027
Zn11 -0.00052 0.00065 -0.00006
Zn12 -0.00005 -0.00029 -0.00042
Rb1 0.00043 -0.00151 -0.00036
Rb2 0.00030 -0.00127 0.00025
Rb3 -0.00041 0.00124 -0.00072
Rb4 -0.00031 0.00148 -0.00004
Cs1 0.00031 -0.00008 -0.00001
Cs2 0.00022 0.00005 0.00009
Cs3 -0.00027 -0.00002 -0.00037
Cs4 -0.00025 -0.00009 0.00021
Au1 0.00257 -0.00033 -0.00199
Au2 -0.00041 0.00031 0.00036
Au3 0.00181 -0.00039 -0.00051
Au4 -0.00095 0.00027 0.00013

H17 moved by 0.00082 -0.01498 0.00002; energy -128958.044918
H1 0.00016 0.00027 0.00019
H2 0.00001 -0.00053 0.00006
H3 0.00036 -0.00017 0.00024
H4 -0.00007 0.00071 -0.00007
H5 -0.00022 -0.00036 0.00065
H6 -0.00010 -0.00023 -0.00078
H7 -0.00011 -0.00012 -0.00006
H8 0.00007 -0.00036 0.00047
H9 -0.00019 0.00012 -0.00015
H10 -0.00427 -0.00149 -0.00022
H11 0.00751 -0.00243 -0.00101
H12 -0.00063 -0.00090 0.00050
H13 -0.00046 0.00022 0.00086
H14 -0.00011 -0.00026 0.00015
H15 -0.00071 0.00000 -0.00015
H16 0.00030 0.00006 -0.00019
H17 -0.00500 0.01255 0.00005
H18 0.00130 -0.00053 -0.00128
H19 -0.00017 0.00002 0.00006
H20 -0.00020 0.00011 0.00007
H21 -0.00043 0.00019 0.00003
H22 -0.00008 -0.00001 -0.00021
H23 -0.00018 -0.00016 -0.00015
H24 -0.00033 0.00010 -0.00026
H25 0.00010 0.00018 0.00018
H26 0.00018 -0.00031 -0.00003
H27 -0.00020 -0.00006 -0.00001
H28 0.00027 0.00003 0.00014
H29 0.00005 0.00009 -0.00009
H30 -0.00009 0.00021 0.00021
H31 0.00029 0.00030 0.00158
H32 -0.00017 -0.00035 -0.00012
H33 -0.00078 0.00012 -0.00051
H34 0.00004 -0.00019 -0.00001
H35 -0.00013 0.00001 -0.00018
H36 0.00061 -0.00020 0.00036
Zn1 0.00027 -0.00021 0.00027
Zn2 0.00009 0.00038 0.00010
Zn3 0.00070 -0.00037 -0.00011
Zn4 -0.00251 -0.00039 -0.00141
Zn5 0.00103 -0.00022 0.00299
Zn6 0.00348 -0.00584 -0.00018
Zn7 0.00043 0.00044 0.00028
Zn8 0.00010 0.00005 -0.00015
Zn9 0.00058 -0.00045 0.00060
Zn10 -0.00010 -0.00013 -0.00024
Zn11 -0.00052 0.00062 -0.00009
Zn12 -0.00004 -0.00029 -0.00042
Rb1 0.00063 0.00148 0.00025
Rb2 0.00014 0.00052 -0.00024
Rb3 0.00002 -0.00092 0.00016
Rb4 -0.00049 -0.00103 -0.00011
Cs1 0.00031 -0.00005 -0.00001
Cs2 0.00022 0.00011 0.00011
Cs3 -0.00025 -0.00022 -0.00039
Cs4 -0.00026 -0.00010 0.00020
Au1 -0.00035 0.00007 -0.00104
Au2 -0.00080 0.00009 -0.00052
Au3 0.00180 -0.00036 -0.00046
Au4 -0.00109 0.00020 0.00012

H17 moved by -0.00199 -0.00056 0.01486; energy -128958.044827
H1 0.00064 0.00012 0.00059
H2 0.00004 -0.00023 -0.00025
H3 -0.00060 -0.00024 0.00014
H4 -0.00014 0.00046 0.00034
H5 -0.00084 -0.00018 0.00064
H6 0.00071 0.00037 0.00019
H7 -0.00024 0.00007 0.00020
H8 -0.00003 -0.00042 0.00063
H9 0.00000 0.00021 0.00015
H10 0.00444 0.00333 -0.00093
H11 0.00283 -0.00214 -0.00204
H12 -0.00049 -0.00055 -0.00171
H13 -0.00046 0.00014 0.00132
H14 -0.00018 -0.00017 0.00034
H15 -0.00066 -0.00002 -0.00002
H16 0.00007 0.00019 -0.00100
H17 0.03458 0.00197 -0.02055
H18 -0.00015 0.00090 -0.00128
H19 -0.00018 0.00000 0.00011
H20 -0.00020 0.00009 0.00005
H21 -0.00039 0.00016 0.00005
H22 -0.00005 0.00003 -0.00020
H23 -0.00016 -0.00013 -0.00017
H24 -0.00033 0.00011 -0.00029
H25 0.00010 0.00022 0.00029
H26 0.00009 -0.00014 0.00017
H27 -0.00003 -0.00048 0.00030
H28 0.00025 0.00005 0.00053
H29 0.00002 0.00002 0.00027
H30 -0.00001 0.00018 0.00046
H31 0.00122 0.00012 0.00137
H32 -0.00024 -0.00027 0.00008
H33 -0.00090 0.00021 -0.00015
H34 0.00003 -0.00025 0.00036
H35 -0.00019 0.00000 0.00005
H36 0.00066 -0.00018 0.00059
Zn1 0.00004 -0.00018 -0.00005
Zn2 0.00029 0.00031 -0.00012
Zn3 0.00064 -0.00036 -0.00033
Zn4 -0.00179 0.00017 0.00374
Zn5 -0.00206 -0.00082 0.00312
Zn6 -0.02843 -0.00137 0.00894
Zn7 0.00082 0.00103 0.00022
Zn8 -0.00004 -0.00012 -0.00022
Zn9 0.00054 -0.00100 0.00009
Zn10 -0.00021 -0.00006 -0.00058
Zn11 -0.00055 0.00058 -0.00035
Zn12 0.00008 -0.00028 -0.00072
Rb1 0.00047 -0.00008 0.00029
Rb2 -0.00010 -0.00030 0.00041
Rb3 0.00126 -0.00007 0.00259
Rb4 -0.00452 -0.00011 0.00499
Cs1 0.00030 -0.00006 -0.00034
Cs2 0.00018 0.00007 -0.00064
Cs3 -0.00029 -0.00013 -0.00092
Cs4 -0.00029 -0.00010 -0.00057
Au1 -0.00564 -0.00080 0.00013
Au2 -0.00061 0.00016 -0.00001
Au3 0.00177 -0.00030 -0.00046
Au4 -0.00102 0.00030 0.00016

H17 moved by 0.00199 0.00056 -0.01486; energy -128958.044821
H1 -0.00085 0.00002 -0.00071
H2 -0.00009 0.00043 -0.00006
H3 0.00061 0.00025 -0.00001
H4 0.00014 -0.00031 -0.00014
H5 0.00081 0.00039 0.00044
H6 -0.00027 -0.00061 -0.00058
H7 -0.00001 0.00001 -0.00010
H8 0.00021 -0.00020 0.00005
H9 -0.00024 0.00015 -0.00017
H10 -0.00392 -0.00299 0.00043
H11 -0.00232 0.00232 0.00166
H12 0.00066 0.00053 0.00192
H13 -0.00047 0.00028 0.00040
H14 0.00001 0.00004 -0.00014
H15 -0.00084 0.00004 -0.00043
H16 -0.00017 0.00010 0.00007
H17 -0.03582 -0.00176 0.02126
H18 0.00150 -0.00119 0.00114
H19 -0.00015 0.00005 -0.00002
H20 -0.00020 0.00011 0.00009
H21 -0.00045 0.00022 0.00002
H22 -0.00011 -0.00005 -0.00023
H23 -0.00021 -0.00021 -0.00013
H24 -0.00034 0.00009 -0.00023
H25 0.00022 0.00021 0.00001
H26 0.00019 -0.00032 -0.00007
H27 -0.00035 0.00053 -0.00021
H28 0.00029 0.00002 -0.00029
H29 0.00009 0.00015 -0.00045
H30 -0.00017 0.00025 -0.00005
H31 -0.00173 0.00056 0.00094
H32 -0.00009 -0.00028 -0.00028
H33 -0.00064 -0.00011 -0.00046
H34 0.00000 -0.00010 -0.00041
H35 -0.00008 0.00001 -0.00043
H36 0.00055 -0.00024 0.00009
Zn1 0.00036 -0.00019 0.00038
Zn2 -0.00025 0.00011 0.00026
Zn3 0.00077 -0.00028 0.00032
Zn4 0.00087 -0.00060 -0.00332
Zn5 0.00139 0.00139 -0.00229
Zn6 0.02900 0.00097 -0.00915
Zn7 0.00023 -0.00074 0.00049
Zn8 0.00011 -0.00011 0.00002
Zn9 0.00071 -0.00001 0.00066
Zn10 0.00002 -0.00022 0.00007
Zn11 -0.00050 0.00069 0.00021
Zn12 -0.00016 -0.00030 -0.00013
Rb1 0.00059 0.00006 -0.00039
Rb2 0.00054 -0.00046 -0.00042
Rb3 -0.00155 0.00036 -0.00298
Rb4 0.00396 0.00058 -0.00529
Cs1 0.00031 -0.00006 0.00032
Cs2 0.00026 0.00009 0.00084
Cs3 -0.00023 -0.00010 0.00017
Cs4 -0.00022 -0.00009 0.00098
Au1 0.00782 0.00054 -0.00313
Au2 -0.00060 0.00024 -0.00015
Au3 0.00183 -0.00044 -0.00050
Au4 -0.00101 0.00017 0.00010

H18 moved by 0.01500 -0.00001 0.00001; energy -128958.043987
H1 -0.00004 0.00007 -0.00009
H2 0.00091 -0.00006 0.00014
H3 -0.00004 0.00001 0.00011
H4 -0.00049 -0.00025 0.00021
H5 -0.00008 0.00011 0.00067
H6 0.00026 -0.00014 -0.00025
H7 -0.00018 0.00000 0.00016
H8 0.00005 -0.00035 0.00053
H9 -0.00015 0.00019 -0.00004
H10 0.00054 -0.00001 -0.00048
H11 0.00653 -0.00131 -0.00073
H12 -0.00050 -0.00003 0.00003
H13 -0.00050 0.00020 0.00107
H14 -0.00005 -0.00008 0.00018
H15 -0.00078 0.00000 -0.00022
H16 0.00056 0.00014 -0.00082
H17 0.00422 -0.00029 -0.00020
H18 -0.13921 -0.00134 -0.02072
H19 -0.00012 0.00004 0.00004
H20 -0.00019 0.00010 0.00006
H21 -0.00043 0.00019 0.00004
H22 -0.00008 0.00000 -0.00020
H23 -0.00020 -0.00020 -0.00015
H24 -0.00032 0.00010 -0.00027
H25 0.00016 0.00013 0.00040
H26 0.00028 -0.00026 0.00020
H27 0.00046 0.00014 -0.00040
H28 0.00027 0.00004 0.00021
H29 0.00004 0.00007 0.00000
H30 -0.00006 0.00021 0.00027
H31 -0.00032 0.00027 0.00141
H32 -0.00039 -0.00028 -0.00028
H33 0.00153 0.00019 0.00109
H34 0.00003 -0.00021 0.00011
H35 -0.00016 0.00000 -0.00014
H36 0.00062 -0.00020 0.00040
Zn1 0.00027 -0.00017 0.00009
Zn2 0.00004 0.00028 -0.00008
Zn3 0.00078 -0.00033 -0.00013
Zn4 0.00065 -0.00034 0.00099
Zn5 0.11482 0.00052 0.02272
Zn6 -0.00030 0.00269 0.00103
Zn7 -0.00042 0.00024 -0.00001
Zn8 0.00067 -0.00013 -0.00048
Zn9 0.00199 -0.00077 -0.00213
Zn10 -0.00015 -0.00013 -0.00032
Zn11 -0.00055 0.00063 -0.00014
Zn12 0.00001 -0.00027 -0.00049
Rb1 0.00221 -0.00334 -0.00073
Rb2 0.00014 -0.00048 0.00024
Rb3 0.00098 0.00278 -0.00194
Rb4 0.00093 0.00009 -0.00016
Cs1 0.00031 -0.00006 -0.00008
Cs2 0.00015 0.00000 0.00000
Cs3 -0.00028 -0.00012 -0.00043
Cs4 -0.00027 -0.00006 0.00003
Au1 0.00298 -0.00021 -0.00127
Au2 0.00216 0.00212 0.00129
Au3 0.00178 -0.00035 -0.00051
Au4 -0.00105 0.00025 0.00015

H18 moved by -0.01500 0.00001 -0.00001; energy -128958.044010
H1 -0.00017 0.00005 0.00000
H2 -0.00097 0.00026 -0.00046
H3 0.00004 0.00000 0.00002
H4 0.00049 0.00041 -0.00001
H5 0.00004 0.00010 0.00041
H6 0.00018 -0.00008 -0.00011
H7 -0.00006 0.00008 -0.00006
H8 0.00013 -0.00028 0.00015
H9 -0.00009 0.00017 0.00001
H10 -0.00007 0.00034 -0.00002
H11 -0.00601 0.00148 0.00031
H12 0.00067 0.00000 0.00020
H13 -0.00043 0.00021 0.00066
H14 -0.00012 -0.00005 0.00002
H15 -0.00073 0.00002 -0.00023
H16 -0.00064 0.00017 -0.00010
H17 -0.00430 0.00049 0.00036
H18 0.13190 0.00081 0.01839
H19 -0.00021 0.00001 0.00005
H20 -0.00021 0.00011 0.00008
H21 -0.00042 0.00019 0.00002
H22 -0.00008 -0.00002 -0.00023
H23 -0.00017 -0.00014 -0.00015
H24 -0.00036 0.00010 -0.00025
H25 0.00015 0.00029 -0.00010
H26 0.00000 -0.00020 -0.00010
H27 -0.00085 -0.00009 0.00049
H28 0.00027 0.00002 0.00004
H29 0.00006 0.00011 -0.00018
H30 -0.00013 0.00023 0.00015
H31 -0.00020 0.00041 0.00092
H32 0.00006 -0.00027 0.00009
H33 -0.00307 -0.00008 -0.00169
H34 0.00000 -0.00015 -0.00017
H35 -0.00010 0.00001 -0.00024
H36 0.00058 -0.00022 0.00028
Zn1 0.00012 -0.00021 0.00024
Zn2 0.00001 0.00014 0.00021
Zn3 0.00063 -0.00031 0.00012
Zn4 -0.00157 -0.00007 -0.00061
Zn5 -0.10691 0.00026 -0.01975
Zn6 0.00019 -0.00316 -0.00073
Zn7 0.00147 0.00006 0.00072
Zn8 -0.00061 -0.00009 0.00028
Zn9 -0.00069 -0.00024 0.00291
Zn10 -0.00004 -0.00015 -0.00019
Zn11 -0.00049 0.00064 0.00000
Zn12 -0.00009 -0.00031 -0.00036
Rb1 -0.00120 0.00343 0.00067
Rb2 0.00031 -0.00028 -0.00024
Rb3 -0.00138 -0.00252 0.00143
Rb4 -0.00171 0.00038 0.00001
Cs1 0.00031 -0.00006 0.00006
Cs2 0.00029 0.00017 0.00020
Cs3 -0.00024 -0.00011 -0.00033
Cs4 -0.00024 -0.00013 0.00039
Au1 -0.00079 -0.00005 -0.00175
Au2 -0.00338 -0.00175 -0.00146
Au3 0.00183 -0.00040 -0.00045
Au4 -0.00098 0.00022 0.00010

H18 moved by -0.00082 0.01498 -0.00002; energy -128958.044840
H1 -0.00007 0.00005 0.00001
H2 -0.00031 0.00004 -0.00028
H3 -0.00001 -0.00003 -0.00001
H4 -0.00004 0.00050 -0.00005
H5 -0.00004 0.00011 0.00045
H6 0.00022 -0.00006 -0.00009
H7 -0.00012 0.00013 0.00001
H8 0.00010 -0.00039 0.00036
H9 -0.00011 0.00022 -0.00001
H10 0.00030 0.00049 -0.00038
H11 -0.00034 -0.00045 -0.00046
H12 -0.00012 0.00082 -0.00042
H13 -0.00050 0.00021 0.00107
H14 -0.00008 -0.00006 0.00007
H15 -0.00076 -0.00002 -0.00023
H16 0.00137 0.00032 -0.00118
H17 -0.00062 0.00051 0.00112
H18 0.00767 -0.02276 -0.00018
H19 -0.00012 0.00006 0.00002
H20 -0.00020 0.00009 0.00005
H21 -0.00042 0.00019 0.00005
H22 -0.00008 0.00000 -0.00020
H23 -0.00021 -0.00020 -0.00013
H24 -0.00034 0.00010 -0.00027
H25 0.00016 0.00058 0.00002
H26 0.00026 -0.00036 0.00026
H27 -0.00010 0.00038 -0.00002
H28 0.00027 0.00005 0.00017
H29 0.00004 0.00007 -0.00004
H30 -0.00008 0.00022 0.00024
H31 0.00000 0.00113 0.00029
H32 -0.00006 -0.00033 0.00007
H33 -0.00076 -0.00100 -0.00014
H34 0.00001 -0.00018 0.00000
H35 -0.00013 0.00000 -0.00017
H36 0.00061 -0.00021 0.00036
Zn1 0.00018 -0.00028 0.00018
Zn2 -0.00001 0.00023 0.00009
Zn3 0.00071 -0.00028 -0.00002
Zn4 -0.00034 -0.00138 0.00106
Zn5 -0.00428 0.00652 -0.00042
Zn6 -0.00206 -0.00014 -0.00026
Zn7 0.00049 -0.00053 0.00009
Zn8 0.00030 -0.00013 -0.00042
Zn9 0.00068 0.00138 0.00082
Zn10 -0.00012 -0.00018 -0.00029
Zn11 -0.00053 0.00065 -0.00009
Zn12 -0.00002 -0.00028 -0.00046
Rb1 -0.00254 0.00496 0.00189
Rb2 0.00008 -0.00042 0.00037
Rb3 0.00152 0.00361 -0.00292
Rb4 -0.00030 0.00152 0.00073
Cs1 0.00031 -0.00007 -0.00004
Cs2 0.00020 0.00008 -0.00011
Cs3 -0.00027 -0.00011 -0.00045
Cs4 -0.00025 -0.00004 0.00011
Au1 -0.00386 0.00157 -0.00187
Au2 0.00392 0.00323 0.00208
Au3 0.00179 -0.00037 -0.00055
Au4 -0.00099 0.00026 0.00012

H18 moved by 0.00082 -0.01498 0.00002; energy -128958.044847
H1 -0.00014 0.00007 -0.00009
H2 0.00026 0.00015 -0.00003
H3 0.00001 0.00004 0.00015
H4 0.00003 -0.00034 0.00025
H5 0.00000 0.00010 0.00063
H6 0.00022 -0.00015 -0.00028
H7 -0.00013 -0.00005 0.00009
H8 0.00008 -0.00023 0.00032
H9 -0.00012 0.00014 -0.00002
H10 0.00018 -0.00015 -0.00012
H11 0.00075 0.00065 0.00008
H12 0.00029 -0.00086 0.00064
H13 -0.00043 0.00020 0.00066
H14 -0.00009 -0.00007 0.00013
H15 -0.00075 0.00004 -0.00022
H16 -0.00143 0.00000 0.00025
H17 0.00054 -0.00026 -0.00096
H18 -0.00501 0.02232 0.00007
H19 -0.00020 -0.00001 0.00007
H20 -0.00020 0.00011 0.00009
H21 -0.00043 0.00019 0.00002
H22 -0.00008 -0.00002 -0.00023
H23 -0.00017 -0.00014 -0.00017
H24 -0.00033 0.00010 -0.00025
H25 0.00015 -0.00016 0.00027
H26 0.00002 -0.00010 -0.00015
H27 -0.00029 -0.00033 0.00011
H28 0.00027 0.00002 0.00007
H29 0.00006 0.00011 -0.00014
H30 -0.00010 0.00021 0.00018
H31 -0.00053 -0.00045 0.00204
H32 -0.00028 -0.00022 -0.00026
H33 -0.00079 0.00111 -0.00048
H34 0.00002 -0.00017 -0.00006
H35 -0.00013 0.00001 -0.00021
H36 0.00060 -0.00020 0.00032
Zn1 0.00022 -0.00010 0.00015
Zn2 0.00006 0.00019 0.00005
Zn3 0.00070 -0.00036 0.00001
Zn4 -0.00058 0.00096 -0.00068
Zn5 0.00262 -0.00589 0.00100
Zn6 0.00187 -0.00032 0.00060
Zn7 0.00056 0.00082 0.00061
Zn8 -0.00023 -0.00009 0.00022
Zn9 0.00056 -0.00240 -0.00005
Zn10 -0.00007 -0.00010 -0.00022
Zn11 -0.00052 0.00062 -0.00005
Zn12 -0.00007 -0.00031 -0.00038
Rb1 0.00343 -0.00478 -0.00187
Rb2 0.00035 -0.00033 -0.00036
Rb3 -0.00200 -0.00340 0.00251
Rb4 -0.00048 -0.00108 -0.00096
Cs1 0.00031 -0.00006 0.00002
Cs2 0.00023 0.00009 0.00031
Cs3 -0.00025 -0.00012 -0.00031
Cs4 -0.00026 -0.00015 0.00030
Au1 0.00607 -0.00183 -0.00114
Au2 -0.00514 -0.00285 -0.00224
Au3 0.00181 -0.00038 -0.00041
Au4 -0.00105 0.00021 0.00013

H18 moved by -0.00199 -0.00056 0.01486; energy -128958.044847
H1 -0.00007 0.00020 -0.00016
H2 0.00038 0.00005 -0.00013
H3 -0.00006 0.00005 0.00011
H4 0.00011 -0.00020 0.00042
H5 -0.00001 -0.00001 0.00059
H6 0.00030 -0.00012 -0.00022
H7 -0.00016 0.00003 0.00027
H8 0.00008 -0.00044 0.00080
H9 -0.00010 0.00015 0.00007
H10 0.00026 0.00054 -0.00110
H11 -0.00783 0.00260 0.00108
H12 0.00003 0.00033 -0.00086
H13 -0.00050 0.00015 0.00140
H14 -0.00009 -0.00012 0.00026
H15 -0.00074 0.00000 -0.00004
H16 -0.00060 -0.00019 -0.00098
H17 -0.00075 0.00135 -0.00110
H18 -0.00011 -0.00025 -0.02247
H19 -0.00021 0.00001 0.00007
H20 -0.00020 0.00008 0.00006
H21 -0.00038 0.00017 0.00004
H22 -0.00005 0.00003 -0.00021
H23 -0.00013 -0.00015 -0.00016
H24 -0.00034 0.00011 -0.00028
H25 0.00011 0.00018 0.00022
H26 0.00014 -0.00031 0.00015
H27 -0.00061 -0.00007 0.00023
H28 0.00025 0.00005 0.00047
H29 0.00002 0.00002 0.00022
H30 -0.00003 0.00020 0.00041
H31 -0.00063 0.00064 0.00038
H32 -0.00007 -0.00007 0.00008
H33 0.00025 0.00030 0.00114
H34 0.00003 -0.00026 0.00035
H35 -0.00018 0.00000 -0.00002
H36 0.00065 -0.00019 0.00053
Zn1 0.00019 -0.00018 -0.00002
Zn2 0.00007 0.00039 -0.00020
Zn3 0.00074 -0.00035 -0.00034
Zn4 -0.00044 -0.00035 0.00157
Zn5 0.00734 -0.00054 0.01026
Zn6 -0.00070 -0.00253 0.00365
Zn7 0.00069 -0.00016 0.00029
Zn8 -0.00033 -0.00038 -0.00010
Zn9 0.00365 -0.00043 0.00062
Zn10 -0.00020 -0.00009 -0.00051
Zn11 -0.00056 0.00059 -0.00032
Zn12 0.00007 -0.00026 -0.00067
Rb1 -0.00116 0.00224 0.00244
Rb2 0.00050 0.00024 -0.00047
Rb3 -0.00239 -0.00369 0.00402
Rb4 -0.00057 0.00095 0.00244
Cs1 0.00031 -0.00006 -0.00026
Cs2 0.00026 0.00000 -0.00062
Cs3 -0.00028 -0.00013 -0.00062
Cs4 -0.00028 -0.00006 -0.00038
Au1 0.00307 -0.00034 -0.00205
Au2 0.00054 0.00029 0.00000
Au3 0.00177 -0.00031 -0.00051
Au4 -0.00103 0.00029 0.00017

H18 moved by 0.00199 0.00056 -0.01486; energy -128958.044850
H1 -0.00013 -0.00008 0.00007
H2 -0.00043 0.00015 -0.00018
H3 0.00006 -0.00004 0.00003
H4 -0.00011 0.00036 -0.00022
H5 -0.00003 0.00022 0.00049
H6 0.00015 -0.00009 -0.00014
H7 -0.00009 0.00005 -0.00017
H8 0.00010 -0.00018 -0.00012
H9 -0.00013 0.00022 -0.00010
H10 0.00021 -0.00020 0.00060
H11 0.00830 -0.00243 -0.00145
H12 0.00014 -0.00036 0.00109
H13 -0.00043 0.00027 0.00032
H14 -0.00008 -0.00001 -0.00006
H15 -0.00076 0.00002 -0.00041
H16 0.00050 0.00048 0.00007
H17 0.00067 -0.00111 0.00128
H18 0.00254 0.00022 0.02278
H19 -0.00012 0.00004 0.00001
H20 -0.00019 0.00012 0.00008
H21 -0.00046 0.00021 0.00002
H22 -0.00011 -0.00005 -0.00022
H23 -0.00025 -0.00019 -0.00014
H24 -0.00033 0.00009 -0.00024
H25 0.00021 0.00024 0.00008
H26 0.00014 -0.00015 -0.00005
H27 0.00022 0.00012 -0.00014
H28 0.00029 0.00001 -0.00023
H29 0.00008 0.00015 -0.00041
H30 -0.00016 0.00024 0.00001
H31 0.00011 0.00004 0.00193
H32 -0.00026 -0.00048 -0.00027
H33 -0.00180 -0.00020 -0.00177
H34 0.00001 -0.00010 -0.00041
H35 -0.00008 0.00001 -0.00037
H36 0.00055 -0.00023 0.00016
Zn1 0.00021 -0.00019 0.00035
Zn2 -0.00002 0.00003 0.00034
Zn3 0.00066 -0.00029 0.00033
Zn4 -0.00048 -0.00006 -0.00118
Zn5 -0.00891 0.00111 -0.00981
Zn6 0.00051 0.00209 -0.00331
Zn7 0.00035 0.00045 0.00042
Zn8 0.00040 0.00015 -0.00010
Zn9 -0.00239 -0.00057 0.00016
Zn10 0.00001 -0.00019 0.00000
Zn11 -0.00049 0.00068 0.00017
Zn12 -0.00016 -0.00032 -0.00017
Rb1 0.00220 -0.00221 -0.00254
Rb2 -0.00006 -0.00100 0.00048
Rb3 0.00190 0.00382 -0.00447
Rb4 -0.00022 -0.00062 -0.00282
Cs1 0.00030 -0.00007 0.00024
Cs2 0.00017 0.00016 0.00082
Cs3 -0.00025 -0.00010 -0.00014
Cs4 -0.00023 -0.00014 0.00079
Au1 -0.00090 0.00008 -0.00097
Au2 -0.00176 0.00009 -0.00018
Au3 0.00184 -0.00043 -0.00045
Au4 -0.00100 0.00018 0.00008

H19 moved by 0.01500 -0.00001 0.00001; energy -128958.044015
H1 -0.00010 0.00006 -0.00004
H2 -0.00002 0.00010 -0.00015
H3 0.00000 0.00001 0.00007
H4 0.00000 0.00008 0.00010
H5 -0.00002 0.00011 0.00054
H6 0.00022 -0.00011 -0.00018
H7 -0.00012 0.00007 0.00007
H8 0.00009 -0.00032 0.00037
H9 -0.00012 0.00019 0.00001
H10 0.00024 0.00015 -0.00022
H11 0.00022 0.00009 -0.00016
H12 0.00014 -0.00005 0.00011
H13 -0.00046 0.00023 0.00082
H14 -0.00009 -0.00006 0.00012
H15 -0.00075 0.00001 -0.00020
H16 -0.00001 0.00009 -0.00036
H17 -0.00007 0.00012 0.00007
H18 0.00071 -0.00010 -0.00010
H19 -0.13413 -0.18413 0.11002
H20 -0.00009 0.00031 0.00034
H21 -0.00036 0.00021 -0.00003
H22 0.00000 0.00001 -0.00019
H23 0.13234 0.18442 -0.11152
H24 -0.00038 0.00012 -0.00020
H25 0.00017 0.00009 0.00007
H26 -0.00026 -0.00061 0.00041
H27 -0.00018 0.00017 0.00013
H28 0.00024 0.00007 0.00003
H29 0.00002 0.00007 -0.00010
H30 -0.00008 0.00021 0.00023
H31 -0.00029 0.00035 0.00118
H32 0.00015 -0.00013 -0.00022
H33 -0.00124 0.00002 -0.00029
H34 0.00002 -0.00019 0.00003
H35 -0.00009 -0.00001 -0.00002
H36 0.00062 -0.00019 0.00039
Zn1 0.00020 -0.00022 0.00012
Zn2 0.00002 0.00020 0.00004
Zn3 0.00071 -0.00031 -0.00001
Zn4 -0.00051 -0.00014 0.00017
Zn5 -0.00049 0.00019 0.00037
Zn6 -0.00003 -0.00022 0.00015
Zn7 0.00052 0.00024 0.00049
Zn8 -0.00039 0.00044 -0.00011
Zn9 0.00107 -0.00063 -0.00001
Zn10 -0.00015 -0.00017 -0.00029
Zn11 -0.00058 0.00066 -0.00013
Zn12 0.00024 -0.00019 -0.00087
Rb1 0.00055 -0.00004 0.00004
Rb2 0.00022 -0.00038 -0.00006
Rb3 -0.00010 0.00040 0.00027
Rb4 -0.00040 0.00023 -0.00011
Cs1 0.00030 -0.00007 -0.00009
Cs2 0.00106 -0.00053 -0.00022
Cs3 -0.00027 -0.00011 -0.00044
Cs4 0.00058 -0.00077 0.00134
Au1 0.00097 -0.00005 -0.00137
Au2 -0.00064 0.00017 -0.00004
Au3 0.00181 -0.00037 -0.00045
Au4 -0.00101 0.00024 0.00013

H19 moved by -0.01500 0.00001 -0.00001; energy -128958.044047
H1 -0.00010 0.00006 -0.00004
H2 -0.00002 0.00010 -0.00015
H3 0.00000 0.00000 0.00007
H4 0.00000 0.00008 0.00010
H5 -0.00002 0.00011 0.00054
H6 0.00022 -0.00010 -0.00018
H7 -0.00013 0.00002 0.00004
H8 0.00009 -0.00030 0.00031
H9 -0.00011 0.00017 -0.00003
H10 0.00024 0.00018 -0.00028
H11 0.00022 0.00009 -0.00021
H12 0.00002 0.00002 0.00012
H13 -0.00046 0.00019 0.00091
H14 -0.00008 -0.00007 0.00008
H15 -0.00075 0.00001 -0.00025
H16 -0.00008 0.00019 -0.00056
H17 0.00000 0.00011 0.00010
H18 0.00063 -0.00019 -0.00003
H19 0.12834 0.19136 -0.11439
H20 -0.00031 -0.00011 -0.00019
H21 -0.00048 0.00017 0.00010
H22 -0.00016 -0.00002 -0.00025
H23 -0.12733 -0.19193 0.11559
H24 -0.00029 0.00009 -0.00032
H25 0.00015 0.00033 0.00023
H26 0.00053 0.00013 -0.00029
H27 -0.00021 -0.00012 -0.00005
H28 0.00029 -0.00001 0.00022
H29 0.00008 0.00010 -0.00008
H30 -0.00011 0.00023 0.00019
H31 -0.00023 0.00033 0.00115
H32 -0.00048 -0.00040 0.00002
H33 -0.00029 0.00008 -0.00031
H34 0.00002 -0.00016 -0.00008
H35 -0.00017 0.00002 -0.00036
H36 0.00058 -0.00023 0.00030
Zn1 0.00020 -0.00015 0.00020
Zn2 0.00003 0.00022 0.00010
Zn3 0.00069 -0.00033 0.00000
Zn4 -0.00040 -0.00027 0.00023
Zn5 -0.00018 0.00037 0.00042
Zn6 -0.00016 -0.00021 0.00020
Zn7 0.00052 0.00006 0.00022
Zn8 0.00043 -0.00066 -0.00009
Zn9 0.00018 -0.00039 0.00074
Zn10 -0.00004 -0.00011 -0.00023
Zn11 -0.00047 0.00060 -0.00002
Zn12 -0.00032 -0.00039 0.00001
Rb1 0.00051 0.00002 -0.00013
Rb2 0.00022 -0.00037 0.00006
Rb3 -0.00027 -0.00008 -0.00082
Rb4 -0.00037 0.00023 -0.00007
Cs1 0.00031 -0.00006 0.00007
Cs2 -0.00062 0.00071 0.00043
Cs3 -0.00026 -0.00012 -0.00032
Cs4 -0.00101 0.00055 -0.00087
Au1 0.00122 -0.00021 -0.00164
Au2 -0.00057 0.00023 -0.00012
Au3 0.00179 -0.00037 -0.00051
Au4 -0.00102 0.00023 0.00012

H19 moved by -0.00082 0.01498 -0.00002; energy -128958.043045
H1 -0.00010 0.00006 -0.00004
H2 -0.00002 0.00011 -0.00016
H3 0.00000 0.00001 0.00007
H4 0.00000 0.00007 0.00011
H5 -0.00002 0.00011 0.00054
H6 0.00022 -0.00011 -0.00018
H7 -0.00012 0.00005 0.00008
H8 0.00009 -0.00032 0.00037
H9 -0.00012 0.00018 0.00001
H10 0.00023 0.00014 -0.00023
H11 0.00022 0.00012 -0.00017
H12 0.00013 -0.00009 0.00011
H13 -0.00046 0.00020 0.00085
H14 -0.00009 -0.00006 0.00012
H15 -0.00074 0.00002 -0.00019
H16 0.00006 0.00010 -0.00030
H17 -0.00007 0.00012 0.00006
H18 0.00068 -0.00011 -0.00007
H19 -0.17295 -0.27095 0.15545
H20 0.00000 0.00044 0.00049
H21 -0.00044 0.00022 0.00002
H22 -0.00006 0.00010 -0.00010
H23 0.17279 0.26957 -0.15662
H24 -0.00029 0.00008 -0.00025
H25 -0.00005 0.00006 0.00017
H26 -0.00013 -0.00003 0.00014
H27 0.00004 0.00006 0.00019
H28 0.00034 0.00003 -0.00006
H29 -0.00008 0.00019 0.00029
H30 -0.00009 0.00018 0.00021
H31 -0.00015 0.00036 0.00108
H32 -0.00055 -0.00087 0.00019
H33 -0.00097 0.00036 -0.00050
H34 0.00002 -0.00018 -0.00002
H35 -0.00012 -0.00005 -0.00007
H36 0.00060 -0.00019 0.00043
Zn1 0.00020 -0.00020 0.00013
Zn2 0.00002 0.00021 0.00004
Zn3 0.00069 -0.00035 -0.00004
Zn4 -0.00049 -0.00004 0.00018
Zn5 -0.00043 0.00020 0.00035
Zn6 -0.00004 -0.00021 0.00017
Zn7 0.00027 0.00055 0.00034
Zn8 0.00101 -0.00017 -0.00013
Zn9 0.00087 -0.00075 0.00016
Zn10 -0.00014 -0.00019 -0.00023
Zn11 -0.00047 0.00062 -0.00033
Zn12 0.00015 -0.00002 -0.00092
Rb1 0.00050 0.00000 -0.00021
Rb2 0.00022 -0.00038 -0.00008
Rb3 0.00000 0.00035 0.00035
Rb4 -0.00040 0.00022 -0.00013
Cs1 0.00030 -0.00009 -0.00006
Cs2 -0.00041 0.00015 0.00079
Cs3 -0.00027 -0.00011 -0.00043
Cs4 -0.00051 0.00031 -0.00023
Au1 0.00124 -0.00006 -0.00142
Au2 -0.00090 0.00009 -0.00004
Au3 0.00180 -0.00039 -0.00043
Au4 -0.00100 0.00027 0.00017

H19 moved by 0.00082 -0.01498 0.00002; energy -128958.043008
H1 -0.00010 0.00006 -0.00004
H2 -0.00003 0.00009 -0.00015
H3 0.00000 0.00000 0.00007
H4 0.00000 0.00009 0.00009
H5 -0.00002 0.00011 0.00054
H6 0.00022 -0.00010 -0.00018
H7 -0.00013 0.00003 0.00002
H8 0.00009 -0.00031 0.00031
H9 -0.00012 0.00018 -0.00004
H10 0.00025 0.00019 -0.00027
H11 0.00023 0.00007 -0.00021
H12 0.00003 0.00005 0.00012
H13 -0.00046 0.00021 0.00088
H14 -0.00008 -0.00007 0.00008
H15 -0.00076 0.00000 -0.00025
H16 -0.00015 0.00019 -0.00062
H17 0.00000 0.00011 0.00011
H18 0.00066 -0.00018 -0.00005
H19 0.18884 0.27920 -0.16929
H20 -0.00040 -0.00023 -0.00033
H21 -0.00040 0.00017 0.00005
H22 -0.00010 -0.00011 -0.00032
H23 -0.18933 -0.27814 0.17018
H24 -0.00038 0.00012 -0.00026
H25 0.00036 0.00035 0.00013
H26 0.00041 -0.00042 -0.00004
H27 -0.00043 -0.00002 -0.00011
H28 0.00019 0.00003 0.00031
H29 0.00018 -0.00001 -0.00046
H30 -0.00009 0.00025 0.00021
H31 -0.00037 0.00032 0.00124
H32 0.00019 0.00029 -0.00037
H33 -0.00057 -0.00025 -0.00012
H34 0.00002 -0.00017 -0.00003
H35 -0.00014 0.00006 -0.00030
H36 0.00060 -0.00022 0.00026
Zn1 0.00020 -0.00018 0.00019
Zn2 0.00003 0.00022 0.00009
Zn3 0.00072 -0.00029 0.00003
Zn4 -0.00042 -0.00036 0.00022
Zn5 -0.00023 0.00036 0.00045
Zn6 -0.00015 -0.00021 0.00018
Zn7 0.00077 -0.00025 0.00037
Zn8 -0.00090 -0.00010 -0.00007
Zn9 0.00039 -0.00027 0.00058
Zn10 -0.00005 -0.00009 -0.00028
Zn11 -0.00058 0.00065 0.00018
Zn12 -0.00023 -0.00056 0.00005
Rb1 0.00057 -0.00003 0.00011
Rb2 0.00022 -0.00037 0.00008
Rb3 -0.00039 -0.00002 -0.00089
Rb4 -0.00037 0.00023 -0.00005
Cs1 0.00031 -0.00004 0.00004
Cs2 0.00081 0.00004 -0.00057
Cs3 -0.00026 -0.00012 -0.00033
Cs4 -0.00001 -0.00049 0.00064
Au1 0.00095 -0.00020 -0.00160
Au2 -0.00032 0.00030 -0.00012
Au3 0.00181 -0.00035 -0.00052
Au4 -0.00103 0.00020 0.00008

H19 moved by -0.00199 -0.00056 0.01486; energy -128958.043861
H1 -0.00010 0.00006 -0.00003
H2 -0.00002 0.00010 -0.00016
H3 0.00000 0.00000 0.00006
H4 0.00000 0.00008 0.00011
H5 -0.00002 0.00011 0.00053
H6 0.00023 -0.00011 -0.00018
H7 -0.00013 -0.00001 0.00013
H8 0.00008 -0.00031 0.00036
H9 -0.00007 0.00014 0.00001
H10 0.00023 0.00015 -0.00018
H11 0.00024 0.00007 -0.00018
H12 0.00005 0.00002 0.00017
H13 -0.00040 0.00013 0.00112
H14 -0.00010 -0.00007 0.00011
H15 -0.00074 0.00002 -0.00022
H16 -0.00007 0.00013 -0.00040
H17 -0.00001 0.00010 0.00015
H18 0.00066 -0.00017 -0.00003
H19 0.13807 0.20705 -0.12835
H20 -0.00012 0.00023 0.00007
H21 -0.00049 0.00023 0.00008
H22 -0.00010 0.00001 0.00010
H23 -0.13965 -0.20867 0.12389
H24 -0.00032 0.00009 -0.00030
H25 0.00032 0.00032 0.00019
H26 0.00016 -0.00023 0.00023
H27 0.00014 0.00029 0.00018
H28 0.00008 -0.00026 0.00034
H29 0.00000 0.00025 0.00001
H30 -0.00016 0.00022 0.00014
H31 -0.00024 0.00037 0.00128
H32 -0.00005 -0.00003 0.00012
H33 -0.00060 -0.00004 -0.00007
H34 0.00002 -0.00016 -0.00005
H35 -0.00004 0.00006 -0.00026
H36 0.00055 -0.00021 0.00025
Zn1 0.00017 -0.00005 0.00016
Zn2 0.00007 0.00023 0.00005
Zn3 0.00067 -0.00037 -0.00008
Zn4 -0.00044 -0.00021 0.00018
Zn5 -0.00023 0.00028 0.00037
Zn6 -0.00014 -0.00016 0.00015
Zn7 0.00020 0.00004 0.00027
Zn8 -0.00017 -0.00029 -0.00014
Zn9 0.00051 -0.00049 0.00036
Zn10 0.00007 0.00006 -0.00036
Zn11 -0.00041 0.00050 -0.00009
Zn12 -0.00018 -0.00038 0.00004
Rb1 0.00056 -0.00011 -0.00008
Rb2 0.00021 -0.00038 -0.00008
Rb3 0.00077 0.00139 0.00131
Rb4 -0.00038 0.00023 -0.00021
Cs1 0.00030 -0.00005 0.00012
Cs2 -0.00033 0.00056 0.00041
Cs3 -0.00027 -0.00012 -0.00038
Cs4 0.00036 -0.00048 0.00089
Au1 0.00121 -0.00025 -0.00171
Au2 -0.00048 0.00019 -0.00007
Au3 0.00159 -0.00040 -0.00048
Au4 -0.00104 0.00027 0.00016

H19 moved by 0.00199 0.00056 -0.01486; energy -128958.043838
H1 -0.00010 0.00006 -0.00005
H2 -0.00003 0.00010 -0.00014
H3 0.00000 0.00001 0.00007
H4 0.00000 0.00007 0.00009
H5 -0.00002 0.00010 0.00055
H6 0.00022 -0.00011 -0.00019
H7 -0.00012 0.00010 -0.00003
H8 0.00010 -0.00031 0.00032
H9 -0.00016 0.00022 -0.00004
H10 0.00024 0.00018 -0.00032
H11 0.00021 0.00012 -0.00020
H12 0.00011 -0.00005 0.00005
H13 -0.00052 0.00029 0.00060
H14 -0.00007 -0.00006 0.00009
H15 -0.00076 0.00000 -0.00023
H16 -0.00002 0.00016 -0.00053
H17 -0.00007 0.00014 0.00001
H18 0.00068 -0.00012 -0.00010
H19 -0.13331 -0.19766 0.13369
H20 -0.00027 -0.00003 0.00006
H21 -0.00036 0.00015 -0.00001
H22 -0.00006 -0.00003 -0.00052
H23 0.13423 0.19904 -0.12926
H24 -0.00035 0.00011 -0.00022
H25 -0.00001 0.00010 0.00011
H26 0.00013 -0.00023 -0.00014
H27 -0.00052 -0.00024 -0.00009
H28 0.00046 0.00032 -0.00009
H29 0.00010 -0.00007 -0.00019
H30 -0.00003 0.00021 0.00028
H31 -0.00028 0.00030 0.00104
H32 -0.00029 -0.00051 -0.00032
H33 -0.00094 0.00015 -0.00055
H34 0.00002 -0.00019 0.00000
H35 -0.00022 -0.00005 -0.00012
H36 0.00065 -0.00021 0.00044
Zn1 0.00023 -0.00032 0.00016
Zn2 -0.00002 0.00019 0.00009
Zn3 0.00074 -0.00027 0.00007
Zn4 -0.00047 -0.00019 0.00022
Zn5 -0.00044 0.00028 0.00042
Zn6 -0.00005 -0.00027 0.00020
Zn7 0.00084 0.00026 0.00044
Zn8 0.00024 0.00005 -0.00006
Zn9 0.00074 -0.00052 0.00040
Zn10 -0.00026 -0.00034 -0.00016
Zn11 -0.00064 0.00077 -0.00006
Zn12 0.00010 -0.00021 -0.00090
Rb1 0.00050 0.00009 -0.00001
Rb2 0.00023 -0.00038 0.00009
Rb3 -0.00121 -0.00113 -0.00199
Rb4 -0.00039 0.00023 0.00004
Cs1 0.00031 -0.00008 -0.00014
Cs2 0.00077 -0.00040 -0.00023
Cs3 -0.00026 -0.00011 -0.00038
Cs4 -0.00086 0.00028 -0.00050
Au1 0.00098 -0.00001 -0.00130
Au2 -0.00072 0.00020 -0.00009
Au3 0.00202 -0.00035 -0.00048
Au4 -0.00099 0.00020 0.00009

H20 moved by 0.01500 -0.00001 0.00001; energy -128958.044067
H1 -0.00010 0.00006 -0.00004
H2 -0.00002 0.00010 -0.00015
H3 0.00000 0.00001 0.00007
H4 0.00000 0.00008 0.00010
H5 -0.00002 0.00010 0.00054
H6 0.00022 -0.00011 -0.00018
H7 -0.00013 0.00007 0.00005
H8 0.00009 -0.00033 0.00035
H9 -0.00017 0.00022 0.00001
H10 0.00024 0.00014 -0.00024
H11 0.00023 0.00009 -0.00019
H12 0.00010 -0.00002 0.00011
H13 -0.00052 0.00028 0.00072
H14 -0.00005 -0.00007 0.00015
H15 -0.00077 -0.00002 -0.00018
H16 -0.00005 0.00012 -0.00039
H17 -0.00004 0.00012 0.00008
H18 0.00068 -0.00014 -0.00007
H19 -0.00005 0.00023 0.00014
H20 -0.12719 -0.15209 0.14120
H21 -0.00026 0.00037 -0.00014
H22 0.12291 0.15250 -0.14135
H23 -0.00019 -0.00022 -0.00015
H24 -0.00063 -0.00002 -0.00006
H25 0.00018 0.00001 0.00029
H26 0.00036 -0.00028 0.00016
H27 -0.00022 0.00001 0.00005
H28 0.00032 0.00015 0.00017
H29 0.00087 0.00060 -0.00067
H30 -0.00006 0.00016 0.00017
H31 -0.00026 0.00034 0.00112
H32 -0.00011 -0.00017 -0.00057
H33 -0.00080 0.00004 -0.00031
H34 0.00002 -0.00016 0.00000
H35 -0.00015 -0.00005 -0.00010
H36 0.00113 -0.00029 0.00052
Zn1 0.00025 -0.00028 0.00015
Zn2 -0.00003 0.00019 0.00005
Zn3 0.00083 -0.00022 0.00003
Zn4 -0.00047 -0.00017 0.00021
Zn5 -0.00036 0.00026 0.00037
Zn6 -0.00009 -0.00021 0.00018
Zn7 0.00064 0.00024 0.00028
Zn8 -0.00054 -0.00008 0.00016
Zn9 0.00074 -0.00057 0.00029
Zn10 -0.00015 -0.00025 -0.00036
Zn11 -0.00109 0.00076 0.00035
Zn12 0.00052 -0.00013 -0.00062
Rb1 0.00055 -0.00002 0.00001
Rb2 0.00023 -0.00038 -0.00003
Rb3 -0.00018 0.00016 -0.00022
Rb4 -0.00039 0.00023 -0.00008
Cs1 0.00043 -0.00005 0.00008
Cs2 0.00224 0.00010 0.00012
Cs3 -0.00025 -0.00011 -0.00042
Cs4 0.00009 -0.00129 0.00020
Au1 0.00109 -0.00011 -0.00146
Au2 -0.00055 0.00017 -0.00010
Au3 0.00201 -0.00028 -0.00052
Au4 -0.00102 0.00022 0.00011

H20 moved by -0.01500 0.00001 -0.00001; energy -128958.044102
H1 -0.00010 0.00006 -0.00004
H2 -0.00002 0.00010 -0.00015
H3 0.00000 0.00000 0.00007
H4 0.00000 0.00008 0.00010
H5 -0.00002 0.00011 0.00054
H6 0.00022 -0.00010 -0.00018
H7 -0.00012 0.00001 0.00005
H8 0.00009 -0.00030 0.00033
H9 -0.00006 0.00014 -0.00004
H10 0.00024 0.00018 -0.00027
H11 0.00022 0.00010 -0.00019
H12 0.00007 -0.00001 0.00012
H13 -0.00041 0.00014 0.00101
H14 -0.00012 -0.00006 0.00006
H15 -0.00073 0.00004 -0.00027
H16 -0.00005 0.00017 -0.00054
H17 -0.00004 0.00012 0.00009
H18 0.00066 -0.00015 -0.00006
H19 -0.00027 -0.00018 -0.00006
H20 0.12106 0.15759 -0.14591
H21 -0.00059 0.00002 0.00020
H22 -0.11730 -0.15779 0.14579
H23 -0.00018 -0.00012 -0.00016
H24 -0.00004 0.00021 -0.00045
H25 0.00015 0.00042 0.00000
H26 -0.00007 -0.00019 -0.00005
H27 -0.00016 0.00004 0.00004
H28 0.00022 -0.00009 0.00007
H29 -0.00078 -0.00043 0.00049
H30 -0.00012 0.00028 0.00025
H31 -0.00026 0.00034 0.00121
H32 -0.00023 -0.00038 0.00037
H33 -0.00074 0.00006 -0.00030
H34 0.00002 -0.00020 -0.00005
H35 -0.00011 0.00007 -0.00028
H36 0.00008 -0.00013 0.00016
Zn1 0.00015 -0.00010 0.00017
Zn2 0.00008 0.00023 0.00008
Zn3 0.00058 -0.00042 -0.00004
Zn4 -0.00044 -0.00024 0.00019
Zn5 -0.00031 0.00030 0.00042
Zn6 -0.00011 -0.00022 0.00017
Zn7 0.00040 0.00006 0.00043
Zn8 0.00060 -0.00016 -0.00032
Zn9 0.00052 -0.00044 0.00045
Zn10 -0.00004 -0.00004 -0.00015
Zn11 0.00004 0.00051 -0.00049
Zn12 -0.00059 -0.00044 -0.00023
Rb1 0.00052 0.00000 -0.00011
Rb2 0.00021 -0.00037 0.00004
Rb3 -0.00021 0.00015 -0.00034
Rb4 -0.00038 0.00022 -0.00010
Cs1 0.00019 -0.00007 -0.00011
Cs2 -0.00188 0.00009 0.00004
Cs3 -0.00027 -0.00012 -0.00034
Cs4 -0.00058 0.00104 0.00019
Au1 0.00110 -0.00015 -0.00156
Au2 -0.00065 0.00022 -0.00006
Au3 0.00160 -0.00047 -0.00044
Au4 -0.00101 0.00025 0.00014

H20 moved by -0.00082 0.01498 -0.00002; energy -128958.043502
H1 -0.00010 0.00007 -0.00005
H2 -0.00002 0.00010 -0.00015
H3 0.00000 0.00001 0.00007
H4 0.00000 0.00008 0.00010
H5 -0.00002 0.00010 0.00054
H6 0.00022 -0.00011 -0.00019
H7 -0.00011 0.00008 0.00004
H8 0.00010 -0.00034 0.00035
H9 -0.00018 0.00026 0.00001
H10 0.00023 0.00015 -0.00026
H11 0.00022 0.00009 -0.00020
H12 0.00009 -0.00002 0.00010
H13 -0.00057 0.00028 0.00064
H14 -0.00002 -0.00008 0.00017
H15 -0.00078 -0.00003 -0.00020
H16 -0.00003 0.00015 -0.00042
H17 -0.00003 0.00011 0.00008
H18 0.00067 -0.00015 -0.00008
H19 0.00004 0.00036 0.00020
H20 -0.14333 -0.20958 0.18057
H21 -0.00060 0.00071 -0.00006
H22 0.14376 0.20444 -0.17960
H23 -0.00023 -0.00023 -0.00012
H24 -0.00068 0.00155 -0.00054
H25 -0.00010 0.00010 0.00047
H26 0.00042 -0.00018 -0.00073
H27 -0.00022 0.00004 0.00007
H28 0.00047 0.00013 0.00004
H29 0.00034 -0.00002 -0.00024
H30 -0.00016 0.00025 0.00009
H31 -0.00025 0.00031 0.00119
H32 -0.00022 -0.00004 -0.00014
H33 -0.00076 0.00005 -0.00042
H34 -0.00003 -0.00018 0.00002
H35 0.00023 0.00075 -0.00069
H36 0.00069 -0.00032 0.00043
Zn1 0.00025 -0.00036 0.00017
Zn2 -0.00005 0.00019 0.00007
Zn3 0.00079 -0.00022 0.00007
Zn4 -0.00046 -0.00018 0.00020
Zn5 -0.00030 0.00031 0.00041
Zn6 -0.00009 -0.00020 0.00018
Zn7 0.00063 0.00030 0.00013
Zn8 0.00002 -0.00060 0.00023
Zn9 0.00051 -0.00047 0.00080
Zn10 0.00002 -0.00052 -0.00021
Zn11 -0.00073 0.00087 0.00008
Zn12 -0.00039 0.00050 -0.00079
Rb1 0.00053 -0.00003 -0.00002
Rb2 0.00023 -0.00038 0.00000
Rb3 -0.00020 0.00018 -0.00025
Rb4 -0.00038 0.00024 -0.00005
Cs1 0.00030 0.00007 0.00044
Cs2 -0.00034 -0.00012 0.00015
Cs3 -0.00024 -0.00011 -0.00031
Cs4 -0.00062 0.00164 -0.00027
Au1 0.00106 -0.00017 -0.00157
Au2 -0.00063 0.00025 -0.00011
Au3 0.00215 -0.00028 -0.00048
Au4 -0.00107 0.00018 0.00003

H20 moved by 0.00082 -0.01498 0.00002; energy -128958.043498
H1 -0.00010 0.00005 -0.00004
H2 -0.00002 0.00010 -0.00015
H3 0.00000 0.00000 0.00006
H4 0.00000 0.00008 0.00010
H5 -0.00002 0.00012 0.00054
H6 0.00022 -0.00010 -0.00018
H7 -0.00014 0.00000 0.00006
H8 0.00008 -0.00029 0.00033
H9 -0.00005 0.00010 -0.00004
H10 0.00025 0.00018 -0.00024
H11 0.00023 0.00010 -0.00018
H12 0.00008 -0.00001 0.00012
H13 -0.00036 0.00013 0.00109
H14 -0.00014 -0.00005 0.00003
H15 -0.00072 0.00005 -0.00025
H16 -0.00006 0.00014 -0.00050
H17 -0.00004 0.00012 0.00009
H18 0.00068 -0.00014 -0.00005
H19 -0.00037 -0.00031 -0.00013
H20 0.15337 0.21040 -0.19256
H21 -0.00027 -0.00029 0.00013
H22 -0.15438 -0.20508 0.19129
H23 -0.00014 -0.00012 -0.00018
H24 0.00000 -0.00131 0.00000
H25 0.00041 0.00033 -0.00017
H26 -0.00014 -0.00029 0.00082
H27 -0.00017 0.00001 0.00002
H28 0.00008 -0.00007 0.00021
H29 -0.00023 0.00019 0.00006
H30 -0.00003 0.00019 0.00032
H31 -0.00027 0.00036 0.00113
H32 -0.00012 -0.00050 -0.00006
H33 -0.00078 0.00005 -0.00019
H34 0.00007 -0.00017 -0.00007
H35 -0.00049 -0.00075 0.00031
H36 0.00052 -0.00010 0.00025
Zn1 0.00015 -0.00002 0.00016
Zn2 0.00010 0.00023 0.00006
Zn3 0.00062 -0.00041 -0.00008
Zn4 -0.00045 -0.00023 0.00019
Zn5 -0.00036 0.00025 0.00039
Zn6 -0.00011 -0.00022 0.00017
Zn7 0.00041 0.00000 0.00058
Zn8 0.00004 0.00036 -0.00040
Zn9 0.00074 -0.00055 -0.00004
Zn10 -0.00020 0.00023 -0.00030
Zn11 -0.00032 0.00041 -0.00022
Zn12 0.00031 -0.00107 -0.00006
Rb1 0.00053 0.00000 -0.00007
Rb2 0.00021 -0.00038 0.00001
Rb3 -0.00019 0.00013 -0.00031
Rb4 -0.00038 0.00022 -0.00013
Cs1 0.00032 -0.00020 -0.00045
Cs2 0.00076 0.00027 0.00005
Cs3 -0.00029 -0.00012 -0.00045
Cs4 0.00015 -0.00188 0.00067
Au1 0.00113 -0.00009 -0.00145
Au2 -0.00057 0.00015 -0.00005
Au3 0.00146 -0.00046 -0.00048
Au4 -0.00097 0.00029 0.00022

H20 moved by -0.00199 -0.00056 0.01486; energy -128958.043235
H1 -0.00010 0.00005 -0.00005
H2 -0.00003 0.00009 -0.00014
H3 0.00000 0.00000 0.00007
H4 0.00000 0.00008 0.00009
H5 -0.00002 0.00011 0.00055
H6 0.00022 -0.00010 -0.00018
H7 -0.00012 0.00002 -0.00003
H8 0.00010 -0.00029 0.00027
H9 -0.00012 0.00015 -0.00005
H10 0.00024 0.00020 -0.00032
H11 0.00023 0.00009 -0.00021
H12 0.00004 0.00003 0.00009
H13 -0.00041 0.00016 0.00087
H14 -0.00007 -0.00007 0.00006
H15 -0.00075 0.00003 -0.00027
H16 -0.00015 0.00022 -0.00065
H17 -0.00002 0.00012 0.00007
H18 0.00066 -0.00016 -0.00008
H19 0.00007 0.00040 0.00008
H20 0.17003 0.22975 -0.20890
H21 -0.00047 -0.00006 0.00035
H22 -0.16972 -0.22803 0.20706
H23 -0.00019 -0.00012 0.00023
H24 -0.00009 -0.00026 -0.00062
H25 0.00041 0.00055 0.00027
H26 0.00014 -0.00030 0.00018
H27 -0.00010 0.00007 0.00016
H28 0.00011 -0.00010 0.00001
H29 -0.00023 -0.00015 -0.00017
H30 -0.00032 -0.00001 0.00002
H31 -0.00027 0.00034 0.00125
H32 -0.00024 -0.00029 -0.00011
H33 -0.00066 0.00001 -0.00021
H34 0.00000 -0.00018 -0.00019
H35 -0.00045 -0.00051 -0.00025
H36 0.00055 -0.00019 0.00024
Zn1 0.00023 -0.00012 0.00024
Zn2 -0.00001 0.00021 0.00014
Zn3 0.00068 -0.00038 0.00000
Zn4 -0.00043 -0.00033 0.00020
Zn5 -0.00028 0.00036 0.00049
Zn6 -0.00013 -0.00023 0.00020
Zn7 0.00037 -0.00007 0.00036
Zn8 -0.00014 -0.00041 -0.00007
Zn9 0.00046 -0.00030 0.00051
Zn10 0.00010 0.00000 -0.00011
Zn11 -0.00035 0.00051 -0.00012
Zn12 -0.00014 -0.00086 0.00004
Rb1 0.00055 -0.00001 -0.00004
Rb2 0.00022 -0.00037 0.00011
Rb3 -0.00021 0.00014 -0.00045
Rb4 -0.00037 0.00022 -0.00001
Cs1 0.00010 -0.00012 0.00136
Cs2 0.00042 0.00025 -0.00033
Cs3 -0.00029 -0.00012 -0.00031
Cs4 -0.00028 0.00007 0.00033
Au1 0.00110 -0.00018 -0.00160
Au2 -0.00033 0.00026 -0.00009
Au3 0.00153 -0.00039 -0.00052
Au4 -0.00102 0.00023 0.00017

H20 moved by 0.00199 0.00056 -0.01486; energy -128958.043255
H1 -0.00010 0.00007 -0.00004
H2 -0.00002 0.00010 -0.00016
H3 0.00000 0.00001 0.00006
H4 0.00000 0.00008 0.00011
H5 -0.00002 0.00010 0.00053
H6 0.00023 -0.00011 -0.00018
H7 -0.00013 0.00006 0.00014
H8 0.00008 -0.00033 0.00042
H9 -0.00011 0.00021 0.00002
H10 0.00024 0.00013 -0.00019
H11 0.00022 0.00010 -0.00017
H12 0.00013 -0.00007 0.00014
H13 -0.00052 0.00025 0.00086
H14 -0.00011 -0.00007 0.00014
H15 -0.00075 -0.00001 -0.00018
H16 0.00007 0.00006 -0.00026
H17 -0.00005 0.00011 0.00010
H18 0.00069 -0.00012 -0.00005
H19 -0.00040 -0.00036 0.00000
H20 -0.15945 -0.21292 0.20664
H21 -0.00037 0.00045 -0.00030
H22 0.15860 0.21138 -0.20520
H23 -0.00018 -0.00023 -0.00054
H24 -0.00058 0.00045 0.00012
H25 -0.00009 -0.00013 0.00000
H26 0.00014 -0.00016 -0.00007
H27 -0.00029 -0.00003 -0.00008
H28 0.00043 0.00017 0.00024
H29 0.00032 0.00032 0.00000
H30 0.00014 0.00045 0.00040
H31 -0.00024 0.00034 0.00108
H32 -0.00009 -0.00026 -0.00010
H33 -0.00088 0.00010 -0.00040
H34 0.00004 -0.00018 0.00015
H35 0.00019 0.00051 -0.00012
H36 0.00066 -0.00023 0.00045
Zn1 0.00017 -0.00025 0.00008
Zn2 0.00006 0.00021 -0.00001
Zn3 0.00073 -0.00025 -0.00001
Zn4 -0.00048 -0.00007 0.00020
Zn5 -0.00039 0.00020 0.00030
Zn6 -0.00006 -0.00020 0.00015
Zn7 0.00067 0.00037 0.00036
Zn8 0.00021 0.00017 -0.00007
Zn9 0.00080 -0.00073 0.00023
Zn10 -0.00029 -0.00028 -0.00041
Zn11 -0.00070 0.00076 -0.00003
Zn12 0.00007 0.00030 -0.00090
Rb1 0.00051 -0.00001 -0.00006
Rb2 0.00022 -0.00038 -0.00012
Rb3 -0.00018 0.00017 -0.00010
Rb4 -0.00039 0.00023 -0.00018
Cs1 0.00051 0.00001 -0.00134
Cs2 0.00002 -0.00009 0.00055
Cs3 -0.00023 -0.00011 -0.00045
Cs4 -0.00024 -0.00025 0.00009
Au1 0.00109 -0.00008 -0.00141
Au2 -0.00089 0.00014 -0.00007
Au3 0.00207 -0.00035 -0.00044
Au4 -0.00101 0.00024 0.00008

H21 moved by 0.01500 -0.00001 0.00001; energy -128958.043579
H1 -0.00010 0.00006 -0.00004
H2 -0.00002 0.00010 -0.00015
H3 0.00000 0.00000 0.00006
H4 -0.00001 0.00008 0.00011
H5 -0.00002 0.00010 0.00054
H6 0.00023 -0.00011 -0.00018
H7 -0.00013 0.00002 0.00010
H8 0.00008 -0.00031 0.00040
H9 -0.00008 0.00017 -0.00001
H10 0.00024 0.00020 -0.00023
H11 0.00022 0.00009 -0.00017
H12 0.00006 -0.00001 0.00014
H13 -0.00046 0.00016 0.00105
H14 -0.00012 -0.00007 0.00008
H15 -0.00071 0.00002 -0.00025
H16 -0.00008 0.00017 -0.00058
H17 -0.00004 0.00012 0.00011
H18 0.00066 -0.00014 -0.00003
H19 -0.00010 0.00001 -0.00002
H20 -0.00004 -0.00005 0.00004
H21 -0.19078 0.14182 0.20400
H22 -0.00018 0.00028 -0.00022
H23 -0.00025 -0.00010 -0.00010
H24 0.18511 -0.14317 -0.20332
H25 0.00098 -0.00015 -0.00112
H26 0.00015 -0.00027 0.00021
H27 -0.00009 -0.00001 -0.00002
H28 0.00049 0.00022 0.00030
H29 0.00011 0.00028 -0.00011
H30 -0.00013 0.00031 0.00062
H31 -0.00024 0.00035 0.00118
H32 -0.00021 -0.00003 0.00036
H33 -0.00073 0.00007 -0.00021
H34 -0.00006 -0.00028 0.00016
H35 0.00033 -0.00027 -0.00046
H36 0.00052 -0.00020 0.00026
Zn1 0.00014 -0.00012 0.00012
Zn2 0.00011 0.00020 0.00003
Zn3 0.00064 -0.00029 -0.00003
Zn4 -0.00044 -0.00028 0.00016
Zn5 -0.00033 0.00025 0.00038
Zn6 -0.00011 -0.00021 0.00014
Zn7 0.00022 -0.00014 0.00074
Zn8 0.00091 0.00007 -0.00047
Zn9 0.00053 -0.00048 0.00019
Zn10 0.00066 0.00033 -0.00104
Zn11 -0.00033 0.00060 0.00002
Zn12 -0.00065 -0.00144 -0.00127
Rb1 0.00052 0.00000 -0.00018
Rb2 0.00020 -0.00038 -0.00003
Rb3 -0.00022 0.00016 -0.00042
Rb4 -0.00038 0.00022 -0.00015
Cs1 0.00044 -0.00031 0.00059
Cs2 0.00111 0.00173 0.00097
Cs3 -0.00022 -0.00010 -0.00027
Cs4 0.00134 0.00069 -0.00014
Au1 0.00115 -0.00011 -0.00149
Au2 -0.00056 0.00014 -0.00011
Au3 0.00180 -0.00026 -0.00036
Au4 -0.00111 0.00022 0.00012

H21 moved by -0.01500 0.00001 -0.00001; energy -128958.043588
H1 -0.00010 0.00006 -0.00005
H2 -0.00003 0.00010 -0.00015
H3 0.00000 0.00001 0.00007
H4 0.00000 0.00008 0.00009
H5 -0.00002 0.00011 0.00055
H6 0.00022 -0.00011 -0.00018
H7 -0.00012 0.00006 0.00000
H8 0.00010 -0.00031 0.00027
H9 -0.00016 0.00019 -0.00002
H10 0.00024 0.00013 -0.00028
H11 0.00022 0.00010 -0.00021
H12 0.00010 -0.00002 0.00008
H13 -0.00047 0.00025 0.00067
H14 -0.00005 -0.00006 0.00012
H15 -0.00079 0.00000 -0.00020
H16 -0.00001 0.00011 -0.00034
H17 -0.00003 0.00011 0.00005
H18 0.00068 -0.00015 -0.00010
H19 -0.00022 0.00005 0.00010
H20 -0.00036 0.00026 0.00010
H21 0.19067 -0.13258 -0.19152
H22 0.00003 -0.00031 -0.00021
H23 -0.00012 -0.00024 -0.00020
H24 -0.18649 0.13458 0.19045
H25 -0.00065 0.00057 0.00140
H26 0.00013 -0.00020 -0.00010
H27 -0.00029 0.00007 0.00011
H28 0.00008 -0.00020 -0.00009
H29 -0.00001 -0.00012 -0.00008
H30 -0.00006 0.00014 -0.00021
H31 -0.00028 0.00033 0.00114
H32 -0.00013 -0.00053 -0.00056
H33 -0.00080 0.00004 -0.00040
H34 0.00009 -0.00007 -0.00021
H35 -0.00060 0.00030 0.00009
H36 0.00068 -0.00022 0.00043
Zn1 0.00026 -0.00026 0.00021
Zn2 -0.00006 0.00022 0.00011
Zn3 0.00077 -0.00034 0.00002
Zn4 -0.00047 -0.00013 0.00024
Zn5 -0.00034 0.00031 0.00042
Zn6 -0.00009 -0.00022 0.00021
Zn7 0.00082 0.00043 -0.00002
Zn8 -0.00085 -0.00030 0.00029
Zn9 0.00073 -0.00054 0.00056
Zn10 -0.00086 -0.00063 0.00057
Zn11 -0.00073 0.00067 -0.00017
Zn12 0.00061 0.00089 0.00045
Rb1 0.00054 -0.00002 0.00009
Rb2 0.00024 -0.00038 0.00004
Rb3 -0.00017 0.00015 -0.00013
Rb4 -0.00038 0.00023 -0.00002
Cs1 0.00016 0.00019 -0.00063
Cs2 -0.00074 -0.00165 -0.00082
Cs3 -0.00030 -0.00013 -0.00049
Cs4 -0.00185 -0.00085 0.00052
Au1 0.00104 -0.00015 -0.00153
Au2 -0.00065 0.00026 -0.00005
Au3 0.00180 -0.00050 -0.00061
Au4 -0.00092 0.00025 0.00013

H21 moved by -0.00082 0.01498 -0.00002; energy -128958.044019
H1 -0.00010 0.00006 -0.00005
H2 -0.00002 0.00010 -0.00015
H3 -0.00001 0.00001 0.00007
H4 0.00000 0.00008 0.00010
H5 -0.00003 0.00010 0.00055
H6 0.00022 -0.00011 -0.00019
H7 -0.00012 0.00009 0.00004
H8 0.00010 -0.00033 0.00033
H9 -0.00014 0.00023 -0.00003
H10 0.00024 0.00014 -0.00030
H11 0.00023 0.00011 -0.00024
H12 0.00009 -0.00003 0.00008
H13 -0.00053 0.00026 0.00071
H14 -0.00007 -0.00007 0.00011
H15 -0.00077 -0.00002 -0.00024
H16 0.00000 0.00013 -0.00042
H17 -0.00003 0.00012 0.00005
H18 0.00067 -0.00014 -0.00009
H19 -0.00015 0.00006 0.00009
H20 -0.00003 0.00061 -0.00014
H21 0.14403 -0.12630 -0.15876
H22 -0.00037 0.00002 0.00002
H23 -0.00016 -0.00024 -0.00018
H24 -0.14616 0.12331 0.15722
H25 0.00002 -0.00006 0.00029
H26 0.00012 -0.00023 0.00000
H27 -0.00020 0.00004 -0.00001
H28 0.00026 0.00059 0.00028
H29 0.00035 -0.00004 -0.00008
H30 0.00019 0.00036 0.00029
H31 -0.00026 0.00035 0.00107
H32 -0.00015 -0.00037 -0.00005
H33 -0.00079 0.00007 -0.00034
H34 -0.00013 -0.00014 0.00018
H35 0.00001 -0.00020 -0.00054
H36 0.00064 -0.00030 0.00037
Zn1 0.00020 -0.00035 0.00016
Zn2 0.00002 0.00023 0.00005
Zn3 0.00071 -0.00024 0.00008
Zn4 -0.00044 -0.00015 0.00025
Zn5 -0.00033 0.00028 0.00041
Zn6 -0.00011 -0.00022 0.00022
Zn7 0.00059 0.00024 0.00042
Zn8 -0.00005 0.00016 0.00034
Zn9 0.00064 -0.00060 0.00042
Zn10 -0.00058 -0.00065 0.00019
Zn11 -0.00057 0.00088 0.00002
Zn12 -0.00109 0.00016 0.00002
Rb1 0.00053 0.00000 0.00000
Rb2 0.00022 -0.00038 0.00005
Rb3 -0.00017 0.00012 -0.00018
Rb4 -0.00038 0.00023 -0.00001
Cs1 0.00017 0.00026 -0.00037
Cs2 0.00126 0.00138 0.00088
Cs3 -0.00024 -0.00015 -0.00028
Cs4 0.00119 0.00072 -0.00056
Au1 0.00109 -0.00014 -0.00148
Au2 -0.00074 0.00016 -0.00009
Au3 0.00211 -0.00038 -0.00055
Au4 -0.00098 0.00021 -0.00005

H21 moved by 0.00082 -0.01498 0.00002; energy -128958.044040
H1 -0.00011 0.00006 -0.00003
H2 -0.00002 0.00010 -0.00015
H3 0.00000 0.00000 0.00006
H4 0.00000 0.00008 0.00010
H5 -0.00002 0.00011 0.00053
H6 0.00022 -0.00011 -0.00018
H7 -0.00013 0.00000 0.00006
H8 0.00008 -0.00029 0.00035
H9 -0.00009 0.00013 0.00000
H10 0.00024 0.00019 -0.00021
H11 0.00022 0.00008 -0.00015
H12 0.00008 0.00000 0.00014
H13 -0.00040 0.00016 0.00101
H14 -0.00010 -0.00006 0.00009
H15 -0.00074 0.00004 -0.00021
H16 -0.00009 0.00015 -0.00050
H17 -0.00004 0.00011 0.00011
H18 0.00067 -0.00014 -0.00004
H19 -0.00018 0.00000 -0.00001
H20 -0.00037 -0.00042 0.00029
H21 -0.15009 0.12105 0.16504
H22 0.00021 -0.00005 -0.00045
H23 -0.00022 -0.00011 -0.00013
H24 0.15065 -0.11751 -0.16391
H25 0.00030 0.00049 0.00001
H26 0.00016 -0.00024 0.00011
H27 -0.00019 0.00001 0.00009
H28 0.00028 -0.00050 -0.00003
H29 -0.00024 0.00021 -0.00010
H30 -0.00038 0.00008 0.00014
H31 -0.00026 0.00033 0.00125
H32 -0.00019 -0.00019 -0.00015
H33 -0.00075 0.00004 -0.00027
H34 0.00017 -0.00021 -0.00023
H35 -0.00026 0.00022 0.00015
H36 0.00056 -0.00012 0.00032
Zn1 0.00020 -0.00003 0.00016
Zn2 0.00002 0.00019 0.00008
Zn3 0.00070 -0.00040 -0.00009
Zn4 -0.00047 -0.00025 0.00015
Zn5 -0.00034 0.00028 0.00038
Zn6 -0.00009 -0.00021 0.00013
Zn7 0.00045 0.00006 0.00030
Zn8 0.00011 -0.00038 -0.00053
Zn9 0.00061 -0.00042 0.00032
Zn10 0.00038 0.00036 -0.00069
Zn11 -0.00048 0.00040 -0.00016
Zn12 0.00098 -0.00077 -0.00089
Rb1 0.00053 -0.00003 -0.00009
Rb2 0.00022 -0.00038 -0.00004
Rb3 -0.00022 0.00019 -0.00037
Rb4 -0.00039 0.00022 -0.00016
Cs1 0.00045 -0.00038 0.00034
Cs2 -0.00086 -0.00122 -0.00071
Cs3 -0.00028 -0.00008 -0.00047
Cs4 -0.00162 -0.00086 0.00095
Au1 0.00110 -0.00012 -0.00154
Au2 -0.00046 0.00023 -0.00007
Au3 0.00150 -0.00037 -0.00041
Au4 -0.00106 0.00025 0.00030

H21 moved by -0.00199 -0.00056 0.01486; energy -128958.043102
H1 -0.00010 0.00007 -0.00004
H2 -0.00002 0.00010 -0.00016
H3 0.00000 0.00001 0.00006
H4 0.00000 0.00008 0.00011
H5 -0.00002 0.00010 0.00054
H6 0.00022 -0.00011 -0.00018
H7 -0.00013 0.00004 0.00008
H8 0.00009 -0.00030 0.00036
H9 -0.00011 0.00018 0.00003
H10 0.00023 0.00013 -0.00023
H11 0.00022 0.00010 -0.00017
H12 0.00011 -0.00005 0.00012
H13 -0.00050 0.00018 0.00093
H14 -0.00008 -0.00007 0.00014
H15 -0.00076 0.00000 -0.00019
H16 0.00006 0.00006 -0.00028
H17 -0.00004 0.00012 0.00010
H18 0.00068 -0.00013 -0.00006
H19 -0.00024 0.00001 0.00008
H20 -0.00040 0.00000 0.00038
H21 0.20779 -0.15692 -0.23447
H22 0.00019 -0.00041 -0.00046
H23 -0.00011 -0.00028 -0.00015
H24 -0.20664 0.15615 0.23067
H25 -0.00097 0.00054 0.00107
H26 0.00004 -0.00011 -0.00008
H27 -0.00035 0.00001 0.00001
H28 -0.00015 0.00024 0.00075
H29 0.00022 -0.00004 0.00000
H30 0.00091 0.00048 0.00087
H31 -0.00026 0.00032 0.00111
H32 -0.00021 -0.00009 -0.00008
H33 -0.00085 0.00012 -0.00040
H34 0.00019 -0.00018 -0.00004
H35 0.00000 -0.00018 0.00003
H36 0.00068 -0.00028 0.00040
Zn1 0.00022 -0.00014 0.00013
Zn2 -0.00001 0.00022 0.00004
Zn3 0.00071 -0.00035 -0.00004
Zn4 -0.00047 -0.00007 0.00019
Zn5 -0.00034 0.00025 0.00035
Zn6 -0.00008 -0.00022 0.00016
Zn7 0.00083 0.00051 -0.00006
Zn8 -0.00036 0.00001 0.00054
Zn9 0.00066 -0.00062 0.00050
Zn10 -0.00091 -0.00008 -0.00026
Zn11 -0.00061 0.00067 -0.00008
Zn12 -0.00068 0.00013 -0.00019
Rb1 0.00052 -0.00001 -0.00004
Rb2 0.00023 -0.00038 -0.00008
Rb3 -0.00019 0.00016 -0.00016
Rb4 -0.00039 0.00023 -0.00015
Cs1 0.00040 -0.00004 -0.00058
Cs2 0.00062 0.00041 0.00068
Cs3 -0.00024 -0.00013 -0.00038
Cs4 -0.00096 -0.00052 0.00048
Au1 0.00105 -0.00013 -0.00148
Au2 -0.00085 0.00031 -0.00005
Au3 0.00200 -0.00037 -0.00047
Au4 -0.00084 0.00027 0.00009

H21 moved by 0.00199 0.00056 -0.01486; energy -128958.043067
H1 -0.00010 0.00006 -0.00004
H2 -0.00002 0.00009 -0.00015
H3 0.00000 0.00000 0.00007
H4 0.00000 0.00008 0.00010
H5 -0.00002 0.00011 0.00054
H6 0.00022 -0.00010 -0.00018
H7 -0.00012 0.00004 0.00003
H8 0.00009 -0.00032 0.00032
H9 -0.00012 0.00018 -0.00005
H10 0.00025 0.00020 -0.00028
H11 0.00023 0.00009 -0.00021
H12 0.00005 0.00002 0.00010
H13 -0.00043 0.00023 0.00080
H14 -0.00009 -0.00006 0.00006
H15 -0.00074 0.00002 -0.00025
H16 -0.00015 0.00022 -0.00064
H17 -0.00003 0.00012 0.00007
H18 0.00066 -0.00016 -0.00007
H19 -0.00009 0.00004 0.00000
H20 0.00000 0.00020 -0.00024
H21 -0.22465 0.17161 0.23951
H22 -0.00034 0.00039 0.00002
H23 -0.00027 -0.00006 -0.00016
H24 0.22198 -0.17023 -0.23624
H25 0.00129 -0.00011 -0.00077
H26 0.00023 -0.00035 0.00019
H27 -0.00003 0.00004 0.00008
H28 0.00067 -0.00017 -0.00049
H29 -0.00011 0.00021 -0.00018
H30 -0.00109 -0.00005 -0.00044
H31 -0.00026 0.00036 0.00121
H32 -0.00013 -0.00046 -0.00012
H33 -0.00069 -0.00001 -0.00021
H34 -0.00015 -0.00018 0.00000
H35 -0.00026 0.00020 -0.00039
H36 0.00052 -0.00015 0.00028
Zn1 0.00018 -0.00023 0.00019
Zn2 0.00006 0.00021 0.00009
Zn3 0.00070 -0.00029 0.00002
Zn4 -0.00044 -0.00034 0.00020
Zn5 -0.00033 0.00031 0.00045
Zn6 -0.00012 -0.00021 0.00019
Zn7 0.00021 -0.00021 0.00078
Zn8 0.00042 -0.00024 -0.00073
Zn9 0.00059 -0.00040 0.00024
Zn10 0.00072 -0.00019 -0.00026
Zn11 -0.00044 0.00060 -0.00007
Zn12 0.00059 -0.00073 -0.00067
Rb1 0.00054 -0.00002 -0.00005
Rb2 0.00022 -0.00038 0.00008
Rb3 -0.00020 0.00015 -0.00039
Rb4 -0.00038 0.00023 -0.00003
Cs1 0.00022 -0.00009 0.00056
Cs2 -0.00017 -0.00024 -0.00046
Cs3 -0.00028 -0.00010 -0.00038
Cs4 0.00043 0.00031 -0.00006
Au1 0.00114 -0.00013 -0.00154
Au2 -0.00035 0.00009 -0.00011
Au3 0.00161 -0.00037 -0.00049
Au4 -0.00119 0.00020 0.00016

H22 moved by 0.01500 -0.00001 0.00001; energy -128958.044110
H1 -0.00010 0.00006 -0.00004
H2 -0.00002 0.00010 -0.00015
H3 0.00000 0.00000 0.00006
H4 0.00000 0.00008 0.00010
H5 -0.00002 0.00011 0.00053
H6 0.00023 -0.00011 -0.00018
H7 -0.00012 0.00001 0.00009
H8 0.00009 -0.00030 0.00035
H9 -0.00006 0.00014 -0.00002
H10 0.00024 0.00020 -0.00024
H11 0.00022 0.00009 -0.00014
H12 0.00006 0.00000 0.00014
H13 -0.00043 0.00012 0.00103
H14 -0.00012 -0.00006 0.00007
H15 -0.00071 0.00005 -0.00025
H16 -0.00007 0.00019 -0.00054
H17 -0.00004 0.00012 0.00011
H18 0.00067 -0.00015 -0.00003
H19 -0.00008 0.00005 0.00004
H20 0.11703 0.15810 -0.14588
H21 -0.00053 -0.00010 0.00027
H22 -0.11960 -0.15609 0.14543
H23 -0.00011 0.00001 0.00010
H24 -0.00010 -0.00002 -0.00039
H25 0.00017 0.00020 0.00021
H26 0.00015 -0.00026 -0.00022
H27 -0.00016 0.00000 0.00009
H28 0.00026 -0.00016 0.00002
H29 -0.00034 -0.00025 0.00041
H30 -0.00016 0.00023 0.00019
H31 -0.00025 0.00031 0.00124
H32 -0.00008 -0.00040 0.00030
H33 -0.00072 0.00008 -0.00026
H34 -0.00009 -0.00011 -0.00003
H35 0.00029 0.00026 -0.00046
H36 0.00015 -0.00025 0.00038
Zn1 0.00013 -0.00009 0.00017
Zn2 0.00009 0.00023 0.00006
Zn3 0.00059 -0.00043 -0.00008
Zn4 -0.00045 -0.00025 0.00015
Zn5 -0.00030 0.00032 0.00040
Zn6 -0.00010 -0.00023 0.00014
Zn7 0.00045 0.00012 0.00027
Zn8 0.00054 -0.00001 -0.00088
Zn9 0.00050 -0.00043 0.00040
Zn10 0.00003 -0.00005 -0.00013
Zn11 0.00006 0.00044 -0.00070
Zn12 -0.00054 0.00048 -0.00057
Rb1 0.00052 0.00000 -0.00015
Rb2 0.00021 -0.00037 -0.00002
Rb3 -0.00021 0.00015 -0.00038
Rb4 -0.00038 0.00022 -0.00015
Cs1 0.00011 0.00012 0.00051
Cs2 0.00091 -0.00080 0.00117
Cs3 -0.00026 -0.00012 -0.00033
Cs4 0.00137 -0.00145 -0.00045
Au1 0.00108 -0.00014 -0.00151
Au2 -0.00056 0.00021 -0.00005
Au3 0.00169 -0.00047 -0.00045
Au4 -0.00110 0.00032 0.00025

H22 moved by -0.01500 0.00001 -0.00001; energy -128958.044084
H1 -0.00010 0.00006 -0.00005
H2 -0.00003 0.00009 -0.00015
H3 0.00000 0.00001 0.00007
H4 0.00000 0.00008 0.00010
H5 -0.00002 0.00010 0.00055
H6 0.00022 -0.00011 -0.00018
H7 -0.00013 0.00007 0.00001
H8 0.00009 -0.00032 0.00033
H9 -0.00017 0.00022 -0.00001
H10 0.00024 0.00013 -0.00027
H11 0.00023 0.00010 -0.00024
H12 0.00010 -0.00003 0.00009
H13 -0.00050 0.00030 0.00069
H14 -0.00004 -0.00007 0.00014
H15 -0.00079 -0.00003 -0.00020
H16 -0.00002 0.00010 -0.00039
H17 -0.00003 0.00011 0.00006
H18 0.00067 -0.00014 -0.00009
H19 -0.00024 0.00000 0.00005
H20 -0.12318 -0.15260 0.14109
H21 -0.00032 0.00049 -0.00021
H22 0.12526 0.15076 -0.14083
H23 -0.00027 -0.00035 -0.00041
H24 -0.00057 0.00022 -0.00013
H25 0.00015 0.00023 0.00008
H26 0.00013 -0.00021 0.00032
H27 -0.00022 0.00005 -0.00001
H28 0.00028 0.00023 0.00023
H29 0.00046 0.00045 -0.00062
H30 -0.00002 0.00021 0.00023
H31 -0.00027 0.00036 0.00108
H32 -0.00026 -0.00015 -0.00050
H33 -0.00082 0.00003 -0.00036
H34 0.00013 -0.00025 -0.00002
H35 -0.00055 -0.00027 0.00010
H36 0.00105 -0.00017 0.00029
Zn1 0.00027 -0.00028 0.00016
Zn2 -0.00005 0.00019 0.00008
Zn3 0.00082 -0.00020 0.00008
Zn4 -0.00046 -0.00015 0.00025
Zn5 -0.00037 0.00025 0.00039
Zn6 -0.00009 -0.00019 0.00021
Zn7 0.00059 0.00017 0.00045
Zn8 -0.00048 -0.00023 0.00071
Zn9 0.00075 -0.00058 0.00035
Zn10 -0.00023 -0.00023 -0.00039
Zn11 -0.00112 0.00084 0.00058
Zn12 0.00050 -0.00108 -0.00028
Rb1 0.00054 -0.00002 0.00006
Rb2 0.00024 -0.00038 0.00003
Rb3 -0.00018 0.00017 -0.00017
Rb4 -0.00038 0.00024 -0.00002
Cs1 0.00049 -0.00025 -0.00055
Cs2 -0.00057 0.00101 -0.00104
Cs3 -0.00027 -0.00011 -0.00043
Cs4 -0.00188 0.00120 0.00083
Au1 0.00111 -0.00012 -0.00150
Au2 -0.00064 0.00018 -0.00011
Au3 0.00191 -0.00027 -0.00052
Au4 -0.00093 0.00014 -0.00001

H22 moved by -0.00082 0.01498 -0.00002; energy -128958.043513
H1 -0.00011 0.00006 -0.00003
H2 -0.00002 0.00010 -0.00016
H3 0.00000 0.00000 0.00006
H4 0.00000 0.00008 0.00010
H5 -0.00002 0.00012 0.00053
H6 0.00022 -0.00010 -0.00018
H7 -0.00013 0.00000 0.00009
H8 0.00008 -0.00030 0.00036
H9 -0.00006 0.00011 0.00000
H10 0.00024 0.00018 -0.00020
H11 0.00022 0.00009 -0.00013
H12 0.00008 -0.00001 0.00015
H13 -0.00034 0.00013 0.00110
H14 -0.00013 -0.00006 0.00008
H15 -0.00073 0.00005 -0.00023
H16 -0.00007 0.00014 -0.00047
H17 -0.00005 0.00012 0.00012
H18 0.00068 -0.00014 -0.00002
H19 -0.00015 0.00013 0.00007
H20 0.15392 0.20517 -0.19111
H21 -0.00012 0.00026 -0.00034
H22 -0.15240 -0.20842 0.18915
H23 -0.00006 0.00008 0.00022
H24 -0.00068 0.00061 -0.00004
H25 0.00020 0.00027 0.00015
H26 -0.00013 -0.00020 0.00061
H27 -0.00019 0.00001 0.00006
H28 -0.00006 -0.00012 0.00010
H29 -0.00006 0.00047 -0.00014
H30 -0.00017 0.00007 0.00014
H31 -0.00028 0.00034 0.00121
H32 -0.00013 -0.00040 0.00001
H33 -0.00077 0.00005 -0.00020
H34 0.00012 -0.00019 -0.00012
H35 -0.00060 -0.00055 0.00029
H36 0.00049 0.00005 0.00022
Zn1 0.00016 0.00001 0.00014
Zn2 0.00007 0.00022 0.00004
Zn3 0.00065 -0.00042 -0.00011
Zn4 -0.00046 -0.00022 0.00015
Zn5 -0.00035 0.00027 0.00036
Zn6 -0.00009 -0.00023 0.00013
Zn7 0.00049 0.00007 0.00033
Zn8 0.00017 0.00028 -0.00089
Zn9 0.00070 -0.00051 0.00002
Zn10 -0.00010 0.00025 -0.00030
Zn11 -0.00029 0.00038 -0.00026
Zn12 0.00128 -0.00023 -0.00041
Rb1 0.00053 0.00000 -0.00011
Rb2 0.00021 -0.00038 -0.00007
Rb3 -0.00020 0.00013 -0.00036
Rb4 -0.00039 0.00022 -0.00020
Cs1 0.00059 0.00031 0.00124
Cs2 -0.00027 0.00071 -0.00038
Cs3 -0.00030 -0.00009 -0.00056
Cs4 -0.00212 0.00110 0.00151
Au1 0.00109 -0.00010 -0.00147
Au2 -0.00054 0.00020 -0.00003
Au3 0.00136 -0.00047 -0.00048
Au4 -0.00098 0.00030 0.00024

H22 moved by 0.00082 -0.01498 0.00002; energy -128958.043514
H1 -0.00010 0.00006 -0.00006
H2 -0.00003 0.00010 -0.00015
H3 0.00000 0.00001 0.00007
H4 0.00000 0.00008 0.00010
H5 -0.00003 0.00010 0.00055
H6 0.00022 -0.00011 -0.00019
H7 -0.00012 0.00008 0.00001
H8 0.00010 -0.00032 0.00032
H9 -0.00017 0.00025 -0.00003
H10 0.00024 0.00015 -0.00031
H11 0.00022 0.00010 -0.00026
H12 0.00008 -0.00002 0.00007
H13 -0.00059 0.00029 0.00062
H14 -0.00004 -0.00007 0.00012
H15 -0.00077 -0.00003 -0.00022
H16 -0.00003 0.00014 -0.00045
H17 -0.00003 0.00011 0.00005
H18 0.00066 -0.00015 -0.00010
H19 -0.00018 -0.00008 0.00002
H20 -0.14381 -0.20433 0.17905
H21 -0.00073 0.00013 0.00040
H22 0.14164 0.20782 -0.17730
H23 -0.00031 -0.00043 -0.00054
H24 0.00000 -0.00040 -0.00048
H25 0.00012 0.00016 0.00014
H26 0.00042 -0.00027 -0.00051
H27 -0.00019 0.00004 0.00002
H28 0.00061 0.00019 0.00015
H29 0.00015 -0.00032 -0.00003
H30 -0.00001 0.00037 0.00029
H31 -0.00024 0.00034 0.00111
H32 -0.00021 -0.00014 -0.00021
H33 -0.00077 0.00005 -0.00042
H34 -0.00008 -0.00017 0.00007
H35 0.00036 0.00058 -0.00070
H36 0.00072 -0.00047 0.00048
Zn1 0.00024 -0.00039 0.00018
Zn2 -0.00003 0.00020 0.00009
Zn3 0.00076 -0.00021 0.00010
Zn4 -0.00045 -0.00018 0.00025
Zn5 -0.00032 0.00029 0.00044
Zn6 -0.00011 -0.00020 0.00022
Zn7 0.00055 0.00023 0.00038
Zn8 -0.00011 -0.00052 0.00073
Zn9 0.00055 -0.00051 0.00073
Zn10 -0.00009 -0.00054 -0.00021
Zn11 -0.00077 0.00089 0.00011
Zn12 -0.00141 -0.00031 -0.00046
Rb1 0.00053 -0.00002 0.00001
Rb2 0.00023 -0.00038 0.00008
Rb3 -0.00019 0.00018 -0.00019
Rb4 -0.00038 0.00024 0.00003
Cs1 0.00003 -0.00046 -0.00127
Cs2 0.00070 -0.00056 0.00057
Cs3 -0.00022 -0.00014 -0.00020
Cs4 0.00170 -0.00137 -0.00115
Au1 0.00110 -0.00016 -0.00155
Au2 -0.00066 0.00020 -0.00013
Au3 0.00227 -0.00027 -0.00048
Au4 -0.00105 0.00017 0.00001

H22 moved by -0.00199 -0.00056 0.01486; energy -128958.043220
H1 -0.00010 0.00007 -0.00004
H2 -0.00002 0.00010 -0.00016
H3 0.00000 0.00001 0.00006
H4 0.00000 0.00008 0.00011
H5 -0.00002 0.00010 0.00054
H6 0.00022 -0.00011 -0.00018
H7 -0.00012 0.00006 0.00010
H8 0.00010 -0.00034 0.00038
H9 -0.00015 0.00022 0.00005
H10 0.00024 0.00011 -0.00018
H11 0.00022 0.00010 -0.00020
H12 0.00014 -0.00008 0.00013
H13 -0.00052 0.00022 0.00085
H14 -0.00004 -0.00009 0.00019
H15 -0.00076 -0.00002 -0.00018
H16 0.00011 0.00003 -0.00019
H17 -0.00005 0.00011 0.00009
H18 0.00069 -0.00013 -0.00006
H19 -0.00014 0.00013 0.00036
H20 -0.15896 -0.21169 0.20508
H21 -0.00042 0.00046 -0.00022
H22 0.15849 0.20936 -0.21157
H23 -0.00018 -0.00017 -0.00018
H24 -0.00045 0.00021 -0.00006
H25 0.00014 0.00016 -0.00015
H26 -0.00013 -0.00010 0.00047
H27 -0.00026 0.00002 -0.00012
H28 0.00051 0.00025 0.00023
H29 0.00005 0.00008 0.00024
H30 0.00012 0.00040 0.00035
H31 -0.00027 0.00039 0.00105
H32 -0.00009 -0.00027 -0.00009
H33 -0.00083 0.00006 -0.00041
H34 0.00011 -0.00020 0.00008
H35 0.00013 0.00043 0.00011
H36 0.00076 -0.00034 0.00057
Zn1 0.00023 -0.00025 0.00013
Zn2 -0.00003 0.00021 0.00002
Zn3 0.00076 -0.00028 0.00001
Zn4 -0.00047 -0.00003 0.00023
Zn5 -0.00041 0.00018 0.00031
Zn6 -0.00006 -0.00018 0.00017
Zn7 0.00057 0.00028 0.00059
Zn8 -0.00017 -0.00029 0.00118
Zn9 0.00080 -0.00075 0.00024
Zn10 -0.00030 -0.00031 -0.00033
Zn11 -0.00077 0.00073 0.00008
Zn12 -0.00061 -0.00052 -0.00047
Rb1 0.00051 -0.00001 -0.00003
Rb2 0.00023 -0.00038 -0.00012
Rb3 -0.00018 0.00016 -0.00012
Rb4 -0.00039 0.00023 -0.00016
Cs1 0.00125 0.00166 0.00241
Cs2 0.00071 -0.00037 0.00080
Cs3 -0.00023 -0.00017 -0.00035
Cs4 -0.00107 0.00056 0.00035
Au1 0.00111 -0.00007 -0.00143
Au2 -0.00100 0.00010 -0.00007
Au3 0.00202 -0.00031 -0.00045
Au4 -0.00095 0.00016 -0.00001

H22 moved by 0.00199 0.00056 -0.01486; energy -128958.043206
H1 -0.00010 0.00005 -0.00004
H2 -0.00002 0.00009 -0.00014
H3 0.00000 0.00000 0.00007
H4 0.00000 0.00008 0.00009
H5 -0.00002 0.00011 0.00054
H6 0.00022 -0.00010 -0.00018
H7 -0.00013 0.00003 0.00000
H8 0.00008 -0.00029 0.00030
H9 -0.00008 0.00014 -0.00008
H10 0.00024 0.00022 -0.00032
H11 0.00022 0.00009 -0.00018
H12 0.00002 0.00004 0.00010
H13 -0.00041 0.00020 0.00088
H14 -0.00012 -0.00004 0.00001
H15 -0.00074 0.00004 -0.00027
H16 -0.00020 0.00026 -0.00073
H17 -0.00002 0.00012 0.00008
H18 0.00066 -0.00016 -0.00006
H19 -0.00018 -0.00008 -0.00028
H20 0.16950 0.22851 -0.20713
H21 -0.00042 -0.00007 0.00028
H22 -0.16961 -0.22611 0.21313
H23 -0.00020 -0.00017 -0.00011
H24 -0.00023 -0.00001 -0.00045
H25 0.00018 0.00027 0.00044
H26 0.00042 -0.00036 -0.00038
H27 -0.00012 0.00003 0.00021
H28 0.00004 -0.00018 0.00002
H29 0.00004 0.00009 -0.00040
H30 -0.00030 0.00004 0.00007
H31 -0.00025 0.00029 0.00127
H32 -0.00025 -0.00028 -0.00011
H33 -0.00071 0.00004 -0.00020
H34 -0.00007 -0.00015 -0.00013
H35 -0.00038 -0.00042 -0.00047
H36 0.00045 -0.00008 0.00012
Zn1 0.00017 -0.00013 0.00019
Zn2 0.00007 0.00021 0.00011
Zn3 0.00065 -0.00036 -0.00002
Zn4 -0.00044 -0.00037 0.00017
Zn5 -0.00026 0.00038 0.00049
Zn6 -0.00013 -0.00025 0.00018
Zn7 0.00047 0.00002 0.00012
Zn8 0.00023 0.00005 -0.00134
Zn9 0.00045 -0.00027 0.00051
Zn10 0.00011 0.00003 -0.00018
Zn11 -0.00028 0.00054 -0.00023
Zn12 0.00053 -0.00005 -0.00039
Rb1 0.00055 -0.00002 -0.00006
Rb2 0.00021 -0.00037 0.00013
Rb3 -0.00021 0.00015 -0.00043
Rb4 -0.00037 0.00022 -0.00002
Cs1 -0.00060 -0.00171 -0.00231
Cs2 -0.00027 0.00052 -0.00059
Cs3 -0.00029 -0.00006 -0.00041
Cs4 0.00054 -0.00074 0.00008
Au1 0.00108 -0.00019 -0.00159
Au2 -0.00020 0.00029 -0.00009
Au3 0.00159 -0.00043 -0.00051
Au4 -0.00108 0.00031 0.00026

H23 moved by 0.01500 -0.00001 0.00001; energy -128958.044032
H1 -0.00010 0.00006 -0.00004
H2 -0.00002 0.00010 -0.00015
H3 0.00000 0.00000 0.00006
H4 0.00000 0.00008 0.00010
H5 -0.00002 0.00011 0.00054
H6 0.00022 -0.00011 -0.00018
H7 -0.00013 0.00003 0.00006
H8 0.00009 -0.00031 0.00035
H9 -0.00011 0.00018 -0.00002
H10 0.00024 0.00016 -0.00026
H11 0.00022 0.00008 -0.00019
H12 0.00002 0.00001 0.00012
H13 -0.00048 0.00020 0.00090
H14 -0.00009 -0.00007 0.00010
H15 -0.00075 0.00001 -0.00023
H16 -0.00008 0.00016 -0.00053
H17 0.00000 0.00011 0.00012
H18 0.00066 -0.00017 -0.00001
H19 0.12697 0.19143 -0.11576
H20 -0.00020 0.00005 0.00006
H21 -0.00049 0.00022 0.00010
H22 0.00000 0.00012 -0.00019
H23 -0.13003 -0.19187 0.11517
H24 -0.00025 0.00010 -0.00034
H25 0.00018 0.00026 0.00016
H26 0.00055 0.00006 -0.00019
H27 -0.00016 -0.00009 -0.00010
H28 0.00038 -0.00005 0.00036
H29 0.00016 0.00008 -0.00010
H30 -0.00013 0.00019 0.00023
H31 -0.00024 0.00039 0.00111
H32 -0.00023 -0.00034 -0.00004
H33 -0.00008 -0.00006 -0.00001
H34 0.00003 -0.00018 -0.00005
H35 -0.00012 0.00002 -0.00035
H36 0.00060 -0.00021 0.00034
Zn1 0.00019 -0.00017 0.00016
Zn2 0.00003 0.00021 0.00006
Zn3 0.00070 -0.00031 -0.00001
Zn4 -0.00042 -0.00024 0.00023
Zn5 -0.00018 0.00031 0.00038
Zn6 -0.00016 -0.00023 0.00019
Zn7 0.00054 0.00012 0.00031
Zn8 0.00040 -0.00009 -0.00011
Zn9 0.00017 -0.00052 0.00060
Zn10 0.00000 -0.00006 -0.00034
Zn11 -0.00050 0.00062 -0.00004
Zn12 -0.00031 -0.00041 -0.00032
Rb1 0.00053 0.00003 -0.00012
Rb2 0.00022 -0.00038 0.00000
Rb3 -0.00013 0.00008 -0.00020
Rb4 -0.00037 0.00022 -0.00012
Cs1 0.00031 -0.00007 0.00004
Cs2 -0.00008 0.00017 0.00027
Cs3 -0.00025 -0.00012 -0.00036
Cs4 0.00125 0.00014 0.00024
Au1 0.00113 -0.00018 -0.00154
Au2 -0.00053 0.00022 -0.00013
Au3 0.00185 -0.00037 -0.00049
Au4 -0.00103 0.00023 0.00015

H23 moved by -0.01500 0.00001 -0.00001; energy -128958.044010
H1 -0.00010 0.00006 -0.00004
H2 -0.00003 0.00010 -0.00015
H3 0.00000 0.00001 0.00007
H4 0.00000 0.00008 0.00010
H5 -0.00002 0.00011 0.00054
H6 0.00022 -0.00011 -0.00018
H7 -0.00012 0.00005 0.00005
H8 0.00009 -0.00031 0.00033
H9 -0.00012 0.00018 -0.00001
H10 0.00024 0.00017 -0.00024
H11 0.00022 0.00010 -0.00019
H12 0.00014 -0.00005 0.00011
H13 -0.00045 0.00021 0.00083
H14 -0.00008 -0.00007 0.00010
H15 -0.00075 0.00001 -0.00022
H16 -0.00001 0.00013 -0.00039
H17 -0.00007 0.00012 0.00005
H18 0.00068 -0.00012 -0.00012
H19 -0.13270 -0.18423 0.11154
H20 -0.00019 0.00015 0.00008
H21 -0.00036 0.00017 -0.00004
H22 -0.00016 -0.00014 -0.00024
H23 0.13503 0.18438 -0.11120
H24 -0.00042 0.00011 -0.00017
H25 0.00013 0.00016 0.00013
H26 -0.00027 -0.00052 0.00029
H27 -0.00024 0.00014 0.00019
H28 0.00015 0.00011 -0.00011
H29 -0.00007 0.00010 -0.00007
H30 -0.00006 0.00025 0.00019
H31 -0.00028 0.00028 0.00122
H32 -0.00011 -0.00021 -0.00015
H33 -0.00146 0.00017 -0.00061
H34 0.00001 -0.00017 0.00000
H35 -0.00014 -0.00001 -0.00003
H36 0.00061 -0.00021 0.00035
Zn1 0.00021 -0.00021 0.00016
Zn2 0.00002 0.00021 0.00007
Zn3 0.00071 -0.00032 0.00000
Zn4 -0.00049 -0.00017 0.00016
Zn5 -0.00049 0.00025 0.00041
Zn6 -0.00003 -0.00020 0.00016
Zn7 0.00050 0.00018 0.00040
Zn8 -0.00034 -0.00015 -0.00009
Zn9 0.00108 -0.00050 0.00015
Zn10 -0.00019 -0.00022 -0.00017
Zn11 -0.00055 0.00065 -0.00011
Zn12 0.00023 -0.00017 -0.00055
Rb1 0.00054 -0.00005 0.00002
Rb2 0.00022 -0.00038 0.00000
Rb3 -0.00026 0.00022 -0.00036
Rb4 -0.00039 0.00023 -0.00006
Cs1 0.00030 -0.00006 -0.00006
Cs2 0.00052 0.00001 -0.00006
Cs3 -0.00027 -0.00011 -0.00040
Cs4 -0.00171 -0.00034 0.00021
Au1 0.00106 -0.00008 -0.00147
Au2 -0.00068 0.00018 -0.00003
Au3 0.00175 -0.00038 -0.00047
Au4 -0.00100 0.00023 0.00010

H23 moved by -0.00082 0.01498 -0.00002; energy -128958.043002
H1 -0.00010 0.00006 -0.00004
H2 -0.00002 0.00009 -0.00015
H3 0.00000 0.00000 0.00006
H4 0.00000 0.00009 0.00010
H5 -0.00002 0.00011 0.00054
H6 0.00022 -0.00010 -0.00018
H7 -0.00013 0.00004 0.00004
H8 0.00009 -0.00031 0.00035
H9 -0.00012 0.00019 -0.00002
H10 0.00025 0.00018 -0.00025
H11 0.00023 0.00007 -0.00019
H12 0.00003 0.00006 0.00014
H13 -0.00048 0.00022 0.00087
H14 -0.00008 -0.00007 0.00010
H15 -0.00076 0.00000 -0.00024
H16 -0.00013 0.00018 -0.00059
H17 0.00001 0.00010 0.00013
H18 0.00064 -0.00018 -0.00005
H19 0.18931 0.27801 -0.17065
H20 -0.00025 0.00005 0.00011
H21 -0.00035 0.00013 -0.00007
H22 0.00010 0.00025 -0.00018
H23 -0.18947 -0.27984 0.17087
H24 -0.00042 0.00011 -0.00013
H25 0.00030 0.00034 0.00005
H26 0.00038 -0.00026 -0.00002
H27 -0.00037 0.00011 -0.00014
H28 0.00018 0.00015 0.00045
H29 0.00017 0.00005 -0.00049
H30 -0.00011 0.00026 0.00024
H31 -0.00044 0.00035 0.00122
H32 0.00013 0.00024 -0.00031
H33 -0.00082 -0.00003 -0.00033
H34 0.00001 -0.00019 0.00001
H35 -0.00014 0.00011 -0.00025
H36 0.00061 -0.00023 0.00026
Zn1 0.00020 -0.00018 0.00016
Zn2 0.00003 0.00020 0.00007
Zn3 0.00072 -0.00028 0.00002
Zn4 -0.00042 -0.00034 0.00022
Zn5 -0.00023 0.00035 0.00044
Zn6 -0.00016 -0.00020 0.00018
Zn7 0.00078 -0.00024 0.00037
Zn8 -0.00033 0.00035 -0.00018
Zn9 0.00057 -0.00026 0.00047
Zn10 0.00000 -0.00006 -0.00040
Zn11 -0.00059 0.00068 0.00018
Zn12 -0.00023 -0.00066 -0.00019
Rb1 0.00054 -0.00001 0.00002
Rb2 0.00022 -0.00038 0.00004
Rb3 -0.00018 0.00024 -0.00010
Rb4 -0.00037 0.00023 -0.00010
Cs1 0.00030 -0.00004 -0.00001
Cs2 0.00044 0.00078 -0.00025
Cs3 -0.00026 -0.00012 -0.00035
Cs4 -0.00082 -0.00030 0.00028
Au1 0.00095 -0.00019 -0.00161
Au2 -0.00040 0.00025 -0.00011
Au3 0.00185 -0.00032 -0.00050
Au4 -0.00104 0.00020 0.00008

H23 moved by 0.00082 -0.01498 0.00002; energy -128958.043044
H1 -0.00010 0.00006 -0.00004
H2 -0.00002 0.00010 -0.00015
H3 0.00000 0.00001 0.00007
H4 0.00000 0.00007 0.00010
H5 -0.00002 0.00011 0.00054
H6 0.00022 -0.00011 -0.00018
H7 -0.00012 0.00004 0.00006
H8 0.00009 -0.00031 0.00034
H9 -0.00011 0.00017 -0.00001
H10 0.00022 0.00015 -0.00026
H11 0.00022 0.00012 -0.00019
H12 0.00013 -0.00010 0.00009
H13 -0.00045 0.00019 0.00086
H14 -0.00009 -0.00006 0.00011
H15 -0.00075 0.00002 -0.00021
H16 0.00003 0.00011 -0.00033
H17 -0.00008 0.00013 0.00004
H18 0.00070 -0.00011 -0.00008
H19 -0.17350 -0.26974 0.15691
H20 -0.00015 0.00016 0.00003
H21 -0.00050 0.00026 0.00014
H22 -0.00025 -0.00027 -0.00025
H23 0.17295 0.27127 -0.15736
H24 -0.00025 0.00010 -0.00039
H25 0.00002 0.00008 0.00025
H26 -0.00009 -0.00020 0.00013
H27 -0.00001 -0.00006 0.00023
H28 0.00036 -0.00010 -0.00021
H29 -0.00007 0.00013 0.00032
H30 -0.00008 0.00018 0.00018
H31 -0.00008 0.00033 0.00110
H32 -0.00047 -0.00078 0.00011
H33 -0.00071 0.00013 -0.00028
H34 0.00003 -0.00017 -0.00006
H35 -0.00012 -0.00010 -0.00013
H36 0.00060 -0.00019 0.00042
Zn1 0.00020 -0.00019 0.00017
Zn2 0.00002 0.00022 0.00007
Zn3 0.00069 -0.00036 -0.00003
Zn4 -0.00049 -0.00006 0.00018
Zn5 -0.00044 0.00021 0.00035
Zn6 -0.00003 -0.00023 0.00017
Zn7 0.00025 0.00054 0.00034
Zn8 0.00040 -0.00060 -0.00002
Zn9 0.00068 -0.00076 0.00028
Zn10 -0.00019 -0.00022 -0.00012
Zn11 -0.00046 0.00059 -0.00033
Zn12 0.00015 0.00008 -0.00067
Rb1 0.00052 -0.00001 -0.00012
Rb2 0.00022 -0.00038 -0.00003
Rb3 -0.00022 0.00007 -0.00045
Rb4 -0.00039 0.00022 -0.00008
Cs1 0.00031 -0.00009 -0.00001
Cs2 -0.00002 -0.00059 0.00046
Cs3 -0.00027 -0.00011 -0.00041
Cs4 0.00032 0.00011 0.00013
Au1 0.00124 -0.00007 -0.00141
Au2 -0.00080 0.00015 -0.00005
Au3 0.00175 -0.00042 -0.00046
Au4 -0.00099 0.00027 0.00018

H23 moved by -0.00199 -0.00056 0.01486; energy -128958.043861
H1 -0.00010 0.00006 -0.00005
H2 -0.00003 0.00010 -0.00015
H3 0.00000 0.00001 0.00007
H4 0.00000 0.00008 0.00009
H5 -0.00002 0.00010 0.00055
H6 0.00022 -0.00011 -0.00018
H7 -0.00012 0.00007 0.00000
H8 0.00010 -0.00031 0.00031
H9 -0.00015 0.00021 -0.00004
H10 0.00025 0.00017 -0.00033
H11 0.00022 0.00010 -0.00024
H12 0.00008 -0.00002 0.00010
H13 -0.00051 0.00026 0.00069
H14 -0.00007 -0.00006 0.00009
H15 -0.00076 0.00000 -0.00024
H16 -0.00003 0.00013 -0.00054
H17 -0.00002 0.00012 0.00006
H18 0.00067 -0.00012 -0.00008
H19 -0.13449 -0.19876 0.12914
H20 -0.00019 0.00014 0.00046
H21 -0.00037 0.00017 0.00004
H22 0.00016 0.00036 -0.00021
H23 0.13412 0.19939 -0.13029
H24 -0.00036 0.00015 -0.00027
H25 0.00001 0.00012 0.00010
H26 0.00006 -0.00029 -0.00006
H27 -0.00058 -0.00030 -0.00011
H28 0.00047 0.00034 -0.00017
H29 0.00004 -0.00002 -0.00002
H30 0.00000 0.00024 0.00024
H31 -0.00038 0.00030 0.00104
H32 -0.00032 -0.00054 -0.00022
H33 -0.00069 -0.00001 -0.00031
H34 0.00002 -0.00017 -0.00001
H35 -0.00022 -0.00005 -0.00027
H36 0.00067 -0.00023 0.00044
Zn1 0.00023 -0.00028 0.00018
Zn2 -0.00001 0.00021 0.00009
Zn3 0.00073 -0.00030 0.00005
Zn4 -0.00041 -0.00020 0.00024
Zn5 -0.00036 0.00027 0.00041
Zn6 -0.00012 -0.00025 0.00022
Zn7 0.00087 0.00019 0.00046
Zn8 -0.00002 -0.00032 0.00010
Zn9 0.00058 -0.00054 0.00043
Zn10 -0.00034 -0.00039 -0.00001
Zn11 -0.00064 0.00073 -0.00010
Zn12 0.00003 -0.00017 -0.00031
Rb1 0.00051 0.00003 0.00003
Rb2 0.00023 -0.00038 0.00008
Rb3 -0.00039 -0.00025 0.00092
Rb4 -0.00038 0.00023 0.00000
Cs1 0.00031 -0.00009 -0.00015
Cs2 0.00051 -0.00018 0.00004
Cs3 -0.00026 -0.00011 -0.00037
Cs4 0.00003 0.00017 -0.00004
Au1 0.00100 -0.00010 -0.00139
Au2 -0.00074 0.00023 -0.00009
Au3 0.00194 -0.00037 -0.00049
Au4 -0.00097 0.00021 0.00009

H23 moved by 0.00199 0.00056 -0.01486; energy -128958.043884
H1 -0.00010 0.00006 -0.00003
H2 -0.00002 0.00010 -0.00016
H3 0.00000 0.00000 0.00006
H4 0.00000 0.00008 0.00011
H5 -0.00002 0.00011 0.00053
H6 0.00022 -0.00011 -0.00018
H7 -0.00013 0.00001 0.00010
H8 0.00008 -0.00031 0.00037
H9 -0.00009 0.00016 0.00000
H10 0.00023 0.00016 -0.00019
H11 0.00023 0.00009 -0.00014
H12 0.00009 -0.00001 0.00013
H13 -0.00043 0.00016 0.00103
H14 -0.00010 -0.00007 0.00011
H15 -0.00074 0.00002 -0.00021
H16 -0.00006 0.00015 -0.00038
H17 -0.00005 0.00011 0.00011
H18 0.00067 -0.00017 -0.00005
H19 0.13922 0.20810 -0.12406
H20 -0.00020 0.00007 -0.00032
H21 -0.00048 0.00022 0.00003
H22 -0.00032 -0.00037 -0.00022
H23 -0.13956 -0.20903 0.12511
H24 -0.00032 0.00005 -0.00025
H25 0.00031 0.00030 0.00020
H26 0.00022 -0.00017 0.00017
H27 0.00019 0.00035 0.00019
H28 0.00007 -0.00027 0.00042
H29 0.00006 0.00019 -0.00016
H30 -0.00018 0.00019 0.00018
H31 -0.00014 0.00038 0.00128
H32 -0.00002 -0.00001 0.00003
H33 -0.00085 0.00011 -0.00030
H34 0.00002 -0.00019 -0.00004
H35 -0.00004 0.00006 -0.00011
H36 0.00053 -0.00019 0.00025
Zn1 0.00017 -0.00010 0.00015
Zn2 0.00006 0.00021 0.00004
Zn3 0.00068 -0.00034 -0.00006
Zn4 -0.00050 -0.00021 0.00016
Zn5 -0.00031 0.00029 0.00039
Zn6 -0.00008 -0.00018 0.00014
Zn7 0.00017 0.00011 0.00025
Zn8 0.00008 0.00007 -0.00029
Zn9 0.00067 -0.00048 0.00032
Zn10 0.00014 0.00010 -0.00049
Zn11 -0.00041 0.00055 -0.00005
Zn12 -0.00011 -0.00042 -0.00056
Rb1 0.00055 -0.00006 -0.00012
Rb2 0.00021 -0.00038 -0.00007
Rb3 -0.00001 0.00056 -0.00154
Rb4 -0.00039 0.00023 -0.00017
Cs1 0.00030 -0.00004 0.00013
Cs2 -0.00007 0.00033 0.00014
Cs3 -0.00026 -0.00012 -0.00038
Cs4 -0.00053 -0.00036 0.00042
Au1 0.00119 -0.00016 -0.00162
Au2 -0.00047 0.00017 -0.00007
Au3 0.00167 -0.00037 -0.00047
Au4 -0.00106 0.00025 0.00016

H24 moved by 0.01500 -0.00001 0.00001; energy -128958.043570
H1 -0.00010 0.00007 -0.00004
H2 -0.00002 0.00010 -0.00016
H3 0.00000 0.00001 0.00006
H4 0.00000 0.00008 0.00011
H5 -0.00002 0.00011 0.00054
H6 0.00022 -0.00011 -0.00018
H7 -0.00013 0.00005 0.00010
H8 0.00010 -0.00032 0.00037
H9 -0.00013 0.00020 0.00003
H10 0.00023 0.00013 -0.00021
H11 0.00022 0.00010 -0.00013
H12 0.00011 -0.00003 0.00012
H13 -0.00051 0.00028 0.00072
H14 -0.00008 -0.00007 0.00014
H15 -0.00077 -0.00001 -0.00018
H16 0.00000 0.00011 -0.00023
H17 -0.00005 0.00011 0.00009
H18 0.00069 -0.00015 -0.00007
H19 -0.00021 0.00007 0.00006
H20 -0.00050 -0.00025 0.00027
H21 0.18574 -0.13424 -0.19036
H22 0.00016 -0.00034 -0.00031
H23 -0.00010 -0.00025 -0.00016
H24 -0.19230 0.13407 0.19086
H25 0.00023 0.00034 0.00082
H26 0.00019 -0.00009 0.00001
H27 -0.00040 0.00000 0.00007
H28 0.00164 -0.00090 -0.00087
H29 0.00010 -0.00005 -0.00013
H30 0.00111 0.00032 0.00031
H31 -0.00028 0.00028 0.00120
H32 0.00010 -0.00045 -0.00057
H33 -0.00081 0.00004 -0.00038
H34 0.00011 -0.00016 0.00007
H35 -0.00018 0.00032 0.00012
H36 0.00069 -0.00024 0.00039
Zn1 0.00025 -0.00027 0.00012
Zn2 0.00000 0.00021 0.00004
Zn3 0.00073 -0.00029 -0.00001
Zn4 -0.00049 -0.00009 0.00018
Zn5 -0.00036 0.00031 0.00036
Zn6 -0.00005 -0.00024 0.00015
Zn7 0.00103 0.00060 -0.00028
Zn8 -0.00082 -0.00084 -0.00053
Zn9 0.00079 -0.00056 0.00047
Zn10 -0.00059 -0.00060 0.00017
Zn11 -0.00067 0.00068 -0.00016
Zn12 0.00094 -0.00028 -0.00042
Rb1 0.00055 -0.00003 0.00004
Rb2 0.00023 -0.00038 -0.00009
Rb3 -0.00016 0.00015 -0.00013
Rb4 -0.00040 0.00023 -0.00014
Cs1 0.00022 0.00023 -0.00064
Cs2 0.00259 0.00090 0.00025
Cs3 -0.00029 -0.00014 -0.00051
Cs4 0.00013 0.00147 0.00059
Au1 0.00101 -0.00013 -0.00148
Au2 -0.00062 0.00025 -0.00001
Au3 0.00192 -0.00055 -0.00058
Au4 -0.00096 0.00024 0.00011

H24 moved by -0.01500 0.00001 -0.00001; energy -128958.043584
H1 -0.00010 0.00006 -0.00005
H2 -0.00002 0.00010 -0.00015
H3 0.00000 0.00000 0.00007
H4 0.00000 0.00008 0.00010
H5 -0.00003 0.00011 0.00054
H6 0.00022 -0.00010 -0.00018
H7 -0.00012 0.00003 0.00000
H8 0.00008 -0.00030 0.00031
H9 -0.00010 0.00016 -0.00006
H10 0.00024 0.00020 -0.00029
H11 0.00023 0.00009 -0.00024
H12 0.00005 0.00000 0.00011
H13 -0.00042 0.00013 0.00101
H14 -0.00009 -0.00007 0.00006
H15 -0.00073 0.00003 -0.00027
H16 -0.00009 0.00018 -0.00068
H17 -0.00003 0.00012 0.00008
H18 0.00065 -0.00014 -0.00006
H19 -0.00012 -0.00001 0.00003
H20 0.00009 0.00047 -0.00012
H21 -0.18586 0.14339 0.20275
H22 -0.00031 0.00031 -0.00013
H23 -0.00027 -0.00010 -0.00014
H24 0.19097 -0.14266 -0.20372
H25 0.00008 0.00010 -0.00047
H26 0.00009 -0.00037 0.00010
H27 0.00001 0.00005 0.00002
H28 -0.00112 0.00097 0.00112
H29 0.00000 0.00023 -0.00005
H30 -0.00129 0.00012 0.00011
H31 -0.00024 0.00039 0.00113
H32 -0.00044 -0.00010 0.00036
H33 -0.00073 0.00007 -0.00024
H34 -0.00007 -0.00020 -0.00012
H35 -0.00007 -0.00031 -0.00049
H36 0.00051 -0.00018 0.00029
Zn1 0.00015 -0.00010 0.00020
Zn2 0.00004 0.00021 0.00010
Zn3 0.00068 -0.00034 0.00000
Zn4 -0.00042 -0.00031 0.00021
Zn5 -0.00031 0.00026 0.00043
Zn6 -0.00014 -0.00020 0.00019
Zn7 0.00003 -0.00029 0.00097
Zn8 0.00086 0.00059 0.00033
Zn9 0.00047 -0.00045 0.00028
Zn10 0.00040 0.00032 -0.00068
Zn11 -0.00038 0.00059 0.00001
Zn12 -0.00101 -0.00032 -0.00044
Rb1 0.00052 0.00000 -0.00013
Rb2 0.00021 -0.00038 0.00009
Rb3 -0.00023 0.00016 -0.00042
Rb4 -0.00037 0.00023 -0.00004
Cs1 0.00039 -0.00035 0.00060
Cs2 -0.00220 -0.00079 -0.00005
Cs3 -0.00024 -0.00010 -0.00026
Cs4 -0.00063 -0.00160 -0.00018
Au1 0.00118 -0.00013 -0.00153
Au2 -0.00058 0.00015 -0.00015
Au3 0.00168 -0.00020 -0.00038
Au4 -0.00108 0.00023 0.00014

H24 moved by -0.00082 0.01498 -0.00002; energy -128958.044020
H1 -0.00010 0.00005 -0.00004
H2 -0.00002 0.00009 -0.00015
H3 0.00000 0.00000 0.00006
H4 0.00000 0.00008 0.00010
H5 -0.00002 0.00011 0.00054
H6 0.00022 -0.00010 -0.00018
H7 -0.00013 -0.00001 0.00002
H8 0.00008 -0.00029 0.00031
H9 -0.00009 0.00013 -0.00003
H10 0.00024 0.00019 -0.00026
H11 0.00022 0.00009 -0.00018
H12 0.00006 0.00000 0.00012
H13 -0.00039 0.00012 0.00101
H14 -0.00009 -0.00006 0.00007
H15 -0.00073 0.00005 -0.00023
H16 -0.00011 0.00016 -0.00054
H17 -0.00004 0.00012 0.00009
H18 0.00067 -0.00015 -0.00005
H19 -0.00014 0.00001 0.00003
H20 -0.00029 0.00153 -0.00026
H21 -0.15144 0.11780 0.16350
H22 -0.00022 0.00048 -0.00010
H23 -0.00020 -0.00016 -0.00010
H24 0.15046 -0.12403 -0.16562
H25 0.00004 0.00066 0.00039
H26 0.00025 -0.00027 0.00012
H27 -0.00016 0.00002 0.00013
H28 -0.00076 0.00007 0.00066
H29 -0.00013 0.00025 -0.00001
H30 -0.00050 0.00006 0.00009
H31 -0.00028 0.00033 0.00121
H32 -0.00019 -0.00015 -0.00023
H33 -0.00075 0.00004 -0.00024
H34 0.00017 -0.00018 -0.00025
H35 -0.00032 0.00046 0.00016
H36 0.00053 -0.00010 0.00034
Zn1 0.00020 -0.00002 0.00020
Zn2 0.00001 0.00019 0.00010
Zn3 0.00070 -0.00041 -0.00007
Zn4 -0.00046 -0.00027 0.00017
Zn5 -0.00033 0.00029 0.00041
Zn6 -0.00010 -0.00022 0.00016
Zn7 0.00039 0.00005 0.00039
Zn8 -0.00024 -0.00010 -0.00006
Zn9 0.00059 -0.00040 0.00035
Zn10 0.00027 0.00039 -0.00063
Zn11 -0.00051 0.00043 -0.00013
Zn12 -0.00003 0.00020 -0.00007
Rb1 0.00054 -0.00002 -0.00006
Rb2 0.00022 -0.00038 0.00002
Rb3 -0.00021 0.00018 -0.00035
Rb4 -0.00038 0.00022 -0.00010
Cs1 0.00048 -0.00035 0.00054
Cs2 0.00132 0.00065 -0.00004
Cs3 -0.00026 -0.00007 -0.00041
Cs4 0.00085 0.00211 0.00081
Au1 0.00111 -0.00013 -0.00152
Au2 -0.00042 0.00026 -0.00008
Au3 0.00151 -0.00028 -0.00042
Au4 -0.00107 0.00025 0.00029

H24 moved by 0.00082 -0.01498 0.00002; energy -128958.043989
H1 -0.00010 0.00007 -0.00005
H2 -0.00002 0.00010 -0.00015
H3 0.00000 0.00001 0.00007
H4 0.00000 0.00008 0.00010
H5 -0.00003 0.00010 0.00054
H6 0.00022 -0.00011 -0.00018
H7 -0.00012 0.00009 0.00008
H8 0.00010 -0.00034 0.00037
H9 -0.00014 0.00023 0.00000
H10 0.00024 0.00014 -0.00025
H11 0.00022 0.00010 -0.00020
H12 0.00010 -0.00003 0.00011
H13 -0.00054 0.00029 0.00071
H14 -0.00008 -0.00007 0.00013
H15 -0.00077 -0.00003 -0.00022
H16 0.00001 0.00013 -0.00038
H17 -0.00004 0.00012 0.00007
H18 0.00067 -0.00014 -0.00007
H19 -0.00018 0.00005 0.00005
H20 -0.00009 -0.00136 0.00040
H21 0.14548 -0.12301 -0.15731
H22 0.00005 -0.00054 -0.00033
H23 -0.00018 -0.00018 -0.00020
H24 -0.14607 0.12989 0.15897
H25 0.00029 -0.00025 -0.00011
H26 0.00003 -0.00019 -0.00002
H27 -0.00023 0.00003 -0.00005
H28 0.00130 -0.00001 -0.00042
H29 0.00024 -0.00008 -0.00017
H30 0.00031 0.00038 0.00033
H31 -0.00024 0.00035 0.00111
H32 -0.00014 -0.00042 0.00004
H33 -0.00079 0.00006 -0.00037
H34 -0.00013 -0.00017 0.00020
H35 0.00007 -0.00044 -0.00053
H36 0.00067 -0.00032 0.00034
Zn1 0.00020 -0.00036 0.00013
Zn2 0.00004 0.00023 0.00003
Zn3 0.00071 -0.00022 0.00006
Zn4 -0.00045 -0.00014 0.00023
Zn5 -0.00034 0.00027 0.00039
Zn6 -0.00009 -0.00021 0.00019
Zn7 0.00065 0.00024 0.00033
Zn8 0.00031 -0.00012 -0.00012
Zn9 0.00067 -0.00062 0.00039
Zn10 -0.00046 -0.00068 0.00012
Zn11 -0.00054 0.00084 -0.00002
Zn12 -0.00004 -0.00080 -0.00078
Rb1 0.00052 0.00000 -0.00003
Rb2 0.00022 -0.00038 -0.00001
Rb3 -0.00018 0.00013 -0.00020
Rb4 -0.00038 0.00023 -0.00007
Cs1 0.00013 0.00023 -0.00056
Cs2 -0.00094 -0.00050 0.00022
Cs3 -0.00026 -0.00016 -0.00035
Cs4 -0.00129 -0.00225 -0.00040
Au1 0.00108 -0.00013 -0.00149
Au2 -0.00079 0.00014 -0.00008
Au3 0.00210 -0.00047 -0.00055
Au4 -0.00097 0.00022 -0.00004

H24 moved by -0.00199 -0.00056 0.01486; energy -128958.043090
H1 -0.00010 0.00005 -0.00005
H2 -0.00003 0.00009 -0.00014
H3 0.00000 0.00001 0.00007
H4 0.00000 0.00008 0.00009
H5 -0.00003 0.00011 0.00055
H6 0.00022 -0.00010 -0.00018
H7 -0.00013 0.00005 -0.00003
H8 0.00010 -0.00032 0.00028
H9 -0.00012 0.00017 -0.00008
H10 0.00025 0.00019 -0.00032
H11 0.00023 0.00009 -0.00026
H12 0.00005 0.00001 0.00008
H13 -0.00043 0.00019 0.00079
H14 -0.00008 -0.00006 0.00005
H15 -0.00075 0.00002 -0.00027
H16 -0.00013 0.00018 -0.00064
H17 -0.00002 0.00012 0.00006
H18 0.00066 -0.00015 -0.00009
H19 -0.00010 0.00003 0.00001
H20 0.00003 -0.00015 -0.00030
H21 -0.22309 0.17067 0.23600
H22 -0.00024 0.00023 -0.00002
H23 -0.00028 -0.00004 -0.00017
H24 0.22354 -0.17177 -0.23647
H25 0.00025 0.00021 0.00020
H26 0.00030 -0.00042 0.00020
H27 -0.00003 0.00008 0.00008
H28 0.00004 0.00031 -0.00014
H29 -0.00012 0.00020 -0.00013
H30 -0.00023 0.00015 0.00009
H31 -0.00021 0.00040 0.00112
H32 -0.00024 -0.00042 -0.00009
H33 -0.00071 0.00000 -0.00021
H34 -0.00015 -0.00010 -0.00012
H35 -0.00038 0.00035 -0.00025
H36 0.00052 -0.00011 0.00028
Zn1 0.00019 -0.00021 0.00022
Zn2 0.00003 0.00021 0.00010
Zn3 0.00069 -0.00031 0.00004
Zn4 -0.00043 -0.00031 0.00024
Zn5 -0.00032 0.00028 0.00046
Zn6 -0.00014 -0.00020 0.00022
Zn7 0.00010 -0.00026 0.00087
Zn8 -0.00018 0.00060 0.00040
Zn9 0.00054 -0.00040 0.00030
Zn10 0.00007 -0.00013 -0.00014
Zn11 -0.00048 0.00061 -0.00004
Zn12 -0.00019 0.00019 -0.00006
Rb1 0.00055 -0.00002 -0.00002
Rb2 0.00022 -0.00038 0.00014
Rb3 -0.00021 0.00016 -0.00041
Rb4 -0.00037 0.00023 0.00002
Cs1 0.00024 -0.00004 0.00036
Cs2 0.00034 0.00036 -0.00033
Cs3 -0.00027 -0.00009 -0.00031
Cs4 -0.00041 -0.00054 -0.00003
Au1 0.00118 -0.00013 -0.00156
Au2 -0.00041 0.00015 -0.00013
Au3 0.00168 -0.00031 -0.00051
Au4 -0.00105 0.00022 0.00015

H24 moved by 0.00199 0.00056 -0.01486; energy -128958.043130
H1 -0.00010 0.00007 -0.00003
H2 -0.00002 0.00010 -0.00016
H3 0.00000 0.00000 0.00006
H4 0.00000 0.00008 0.00011
H5 -0.00002 0.00010 0.00053
H6 0.00023 -0.00011 -0.00018
H7 -0.00013 0.00003 0.00014
H8 0.00008 -0.00030 0.00040
H9 -0.00011 0.00019 0.00005
H10 0.00023 0.00014 -0.00018
H11 0.00021 0.00009 -0.00012
H12 0.00012 -0.00004 0.00015
H13 -0.00050 0.00022 0.00094
H14 -0.00009 -0.00007 0.00015
H15 -0.00075 0.00000 -0.00017
H16 0.00004 0.00010 -0.00027
H17 -0.00005 0.00011 0.00011
H18 0.00069 -0.00014 -0.00004
H19 -0.00023 0.00002 0.00008
H20 -0.00044 0.00038 0.00044
H21 0.20618 -0.15597 -0.23083
H22 0.00008 -0.00025 -0.00041
H23 -0.00009 -0.00031 -0.00013
H24 -0.20813 0.15765 0.23082
H25 0.00004 0.00023 0.00010
H26 -0.00003 -0.00003 -0.00009
H27 -0.00035 -0.00004 0.00001
H28 0.00049 -0.00025 0.00040
H29 0.00022 -0.00003 -0.00005
H30 0.00003 0.00029 0.00033
H31 -0.00031 0.00028 0.00120
H32 -0.00010 -0.00013 -0.00011
H33 -0.00083 0.00011 -0.00040
H34 0.00018 -0.00025 0.00008
H35 0.00012 -0.00033 -0.00012
H36 0.00068 -0.00030 0.00041
Zn1 0.00020 -0.00017 0.00010
Zn2 0.00002 0.00022 0.00003
Zn3 0.00072 -0.00032 -0.00006
Zn4 -0.00048 -0.00009 0.00015
Zn5 -0.00035 0.00027 0.00033
Zn6 -0.00005 -0.00023 0.00013
Zn7 0.00095 0.00057 -0.00019
Zn8 0.00025 -0.00084 -0.00060
Zn9 0.00071 -0.00062 0.00044
Zn10 -0.00025 -0.00015 -0.00038
Zn11 -0.00057 0.00066 -0.00012
Zn12 0.00012 -0.00079 -0.00081
Rb1 0.00051 -0.00001 -0.00008
Rb2 0.00022 -0.00038 -0.00014
Rb3 -0.00018 0.00015 -0.00014
Rb4 -0.00040 0.00023 -0.00021
Cs1 0.00037 -0.00009 -0.00039
Cs2 0.00012 -0.00019 0.00055
Cs3 -0.00026 -0.00014 -0.00046
Cs4 -0.00012 0.00033 0.00045
Au1 0.00101 -0.00013 -0.00145
Au2 -0.00081 0.00025 -0.00003
Au3 0.00192 -0.00044 -0.00045
Au4 -0.00099 0.00025 0.00010

H25 moved by 0.01500 -0.00001 0.00001; energy -128958.044718
H1 -0.00010 0.00007 -0.00005
H2 -0.00003 0.00011 -0.00014
H3 0.00000 0.00001 0.00007
H4 0.00000 0.00007 0.00010
H5 -0.00002 0.00010 0.00055
H6 0.00022 -0.00011 -0.00019
H7 -0.00012 0.00003 0.00004
H8 0.00009 -0.00030 0.00033
H9 -0.00011 0.00018 -0.00003
H10 0.00029 0.00034 -0.00039
H11 0.00021 0.00032 0.00008
H12 -0.00009 0.00003 0.00002
H13 -0.00048 0.00021 0.00086
H14 -0.00009 -0.00007 0.00008
H15 -0.00074 0.00001 -0.00024
H16 -0.00018 0.00047 -0.00047
H17 -0.00008 0.00017 0.00002
H18 0.00068 -0.00014 -0.00011
H19 -0.00016 -0.00017 0.00020
H20 -0.00018 -0.00015 0.00031
H21 0.00038 0.00010 -0.00098
H22 -0.00007 0.00003 -0.00024
H23 -0.00016 -0.00003 -0.00029
H24 -0.00026 -0.00002 -0.00015
H25 -0.03977 -0.02067 0.00647
H26 0.00008 -0.00016 0.00095
H27 0.00555 0.00283 -0.00657
H28 0.00049 0.00007 0.00017
H29 0.00011 0.00001 -0.00001
H30 -0.00017 0.00024 0.00031
H31 -0.00049 0.00028 0.00099
H32 0.00467 0.00463 0.00510
H33 -0.00048 0.00013 -0.00029
H34 0.00005 -0.00018 -0.00001
H35 -0.00010 -0.00008 -0.00024
H36 0.00058 -0.00021 0.00035
Zn1 0.00019 -0.00019 0.00018
Zn2 0.00003 0.00022 0.00008
Zn3 0.00069 -0.00032 0.00000
Zn4 -0.00064 -0.00004 -0.00010
Zn5 -0.00062 -0.00002 0.00038
Zn6 -0.00022 -0.00046 0.00025
Zn7 0.01370 0.00747 -0.00928
Zn8 0.01179 0.00834 0.00394
Zn9 0.00152 -0.00107 -0.00041
Zn10 -0.00010 -0.00020 -0.00031
Zn11 -0.00048 0.00064 -0.00008
Zn12 -0.00022 -0.00030 -0.00047
Rb1 0.00044 0.00050 -0.00030
Rb2 0.00021 -0.00034 0.00005
Rb3 -0.00031 -0.00034 -0.00031
Rb4 -0.00041 0.00019 -0.00002
Cs1 0.00033 -0.00011 0.00016
Cs2 0.00225 -0.00063 0.00053
Cs3 -0.00025 -0.00012 -0.00033
Cs4 0.00052 -0.00028 -0.00008
Au1 0.00193 -0.00080 -0.00054
Au2 -0.00073 -0.00015 0.00040
Au3 0.00186 -0.00037 -0.00045
Au4 -0.00101 0.00023 0.00010

H25 moved by -0.01500 0.00001 -0.00001; energy -128958.044713
H1 -0.00010 0.00006 -0.00004
H2 -0.00002 0.00008 -0.00016
H3 0.00001 0.00000 0.00006
H4 0.00000 0.00009 0.00010
H5 -0.00002 0.00011 0.00053
H6 0.00022 -0.00011 -0.00018
H7 -0.00013 0.00005 0.00007
H8 0.00009 -0.00032 0.00036
H9 -0.00012 0.00018 0.00000
H10 0.00019 -0.00001 -0.00011
H11 0.00024 -0.00012 -0.00046
H12 0.00026 -0.00006 0.00020
H13 -0.00045 0.00020 0.00087
H14 -0.00008 -0.00006 0.00012
H15 -0.00076 0.00001 -0.00021
H16 0.00009 -0.00018 -0.00042
H17 0.00000 0.00006 0.00015
H18 0.00067 -0.00015 -0.00001
H19 -0.00017 0.00023 -0.00012
H20 -0.00021 0.00035 -0.00017
H21 -0.00125 0.00030 0.00108
H22 -0.00009 -0.00005 -0.00020
H23 -0.00021 -0.00032 -0.00001
H24 -0.00041 0.00022 -0.00037
H25 0.04001 0.02133 -0.00529
H26 0.00019 -0.00025 -0.00083
H27 -0.00582 -0.00272 0.00656
H28 0.00005 0.00000 0.00008
H29 -0.00001 0.00016 -0.00017
H30 -0.00001 0.00020 0.00011
H31 -0.00003 0.00038 0.00137
H32 -0.00512 -0.00529 -0.00537
H33 -0.00107 -0.00003 -0.00033
H34 -0.00001 -0.00017 -0.00004
H35 -0.00017 0.00009 -0.00014
H36 0.00062 -0.00021 0.00034
Zn1 0.00020 -0.00018 0.00014
Zn2 0.00002 0.00020 0.00005
Zn3 0.00072 -0.00032 -0.00002
Zn4 -0.00028 -0.00036 0.00049
Zn5 -0.00006 0.00058 0.00042
Zn6 0.00003 0.00002 0.00010
Zn7 -0.01270 -0.00691 0.00946
Zn8 -0.01172 -0.00901 -0.00454
Zn9 -0.00026 0.00006 0.00117
Zn10 -0.00009 -0.00008 -0.00020
Zn11 -0.00057 0.00063 -0.00007
Zn12 0.00013 -0.00029 -0.00038
Rb1 0.00063 -0.00053 0.00021
Rb2 0.00023 -0.00042 -0.00005
Rb3 -0.00008 0.00066 -0.00024
Rb4 -0.00036 0.00026 -0.00016
Cs1 0.00028 -0.00002 -0.00018
Cs2 -0.00167 0.00072 -0.00029
Cs3 -0.00027 -0.00011 -0.00043
Cs4 -0.00103 0.00007 0.00049
Au1 0.00026 0.00053 -0.00247
Au2 -0.00048 0.00055 -0.00053
Au3 0.00175 -0.00037 -0.00051
Au4 -0.00103 0.00024 0.00015

H25 moved by -0.00082 0.01498 -0.00002; energy -128958.044655
H1 -0.00006 0.00008 -0.00009
H2 -0.00003 0.00011 -0.00015
H3 -0.00003 0.00003 0.00008
H4 -0.00001 0.00006 0.00009
H5 -0.00004 0.00009 0.00057
H6 0.00025 -0.00013 -0.00020
H7 -0.00013 0.00002 0.00007
H8 0.00009 -0.00030 0.00035
H9 -0.00012 0.00015 -0.00002
H10 0.00039 0.00037 -0.00093
H11 0.00006 0.00068 -0.00034
H12 -0.00003 -0.00033 0.00007
H13 -0.00047 0.00020 0.00090
H14 -0.00010 -0.00006 0.00011
H15 -0.00074 0.00002 -0.00020
H16 -0.00002 -0.00052 0.00072
H17 -0.00006 0.00014 0.00009
H18 0.00059 0.00022 -0.00009
H19 -0.00028 -0.00012 0.00013
H20 -0.00040 -0.00001 0.00036
H21 -0.00082 -0.00010 0.00036
H22 -0.00010 0.00004 -0.00027
H23 -0.00014 -0.00005 -0.00022
H24 -0.00022 0.00057 -0.00024
H25 -0.01834 -0.04913 -0.00314
H26 0.00001 0.00665 0.00579
H27 0.00136 0.00011 -0.00356
H28 0.00037 0.00006 0.00027
H29 0.00011 0.00019 -0.00016
H30 -0.00011 0.00011 0.00027
H31 -0.00008 0.00354 -0.00439
H32 0.00030 0.00120 0.00307
H33 -0.00098 0.00040 0.00004
H34 0.00006 -0.00019 -0.00011
H35 -0.00020 0.00009 -0.00014
H36 0.00066 -0.00010 0.00049
Zn1 0.00022 -0.00013 0.00014
Zn2 0.00002 0.00019 0.00005
Zn3 0.00071 -0.00033 -0.00002
Zn4 -0.00080 0.00137 0.00018
Zn5 -0.00076 -0.00088 -0.00021
Zn6 -0.00069 -0.00046 0.00009
Zn7 0.00646 0.01166 -0.00495
Zn8 0.00958 0.01963 0.00759
Zn9 0.00281 -0.00026 -0.00167
Zn10 -0.00016 -0.00002 -0.00037
Zn11 -0.00063 0.00061 -0.00002
Zn12 -0.00001 -0.00044 -0.00047
Rb1 0.00029 0.00045 -0.00027
Rb2 0.00023 -0.00034 -0.00015
Rb3 -0.00038 -0.00034 -0.00034
Rb4 -0.00036 0.00021 -0.00008
Cs1 0.00031 -0.00004 0.00014
Cs2 -0.00129 0.00197 0.00003
Cs3 -0.00026 -0.00011 -0.00040
Cs4 -0.00003 -0.00010 -0.00028
Au1 0.00251 0.00123 0.00038
Au2 0.00066 0.00216 0.00136
Au3 0.00184 -0.00035 -0.00048
Au4 -0.00101 0.00024 0.00019

H25 moved by 0.00082 -0.01498 0.00002; energy -128958.044644
H1 -0.00014 0.00004 0.00001
H2 -0.00002 0.00008 -0.00016
H3 0.00003 -0.00002 0.00006
H4 0.00001 0.00010 0.00012
H5 0.00000 0.00012 0.00051
H6 0.00020 -0.00008 -0.00017
H7 -0.00012 0.00006 0.00004
H8 0.00009 -0.00032 0.00033
H9 -0.00011 0.00021 0.00000
H10 0.00009 -0.00005 0.00042
H11 0.00038 -0.00049 -0.00004
H12 0.00020 0.00029 0.00016
H13 -0.00046 0.00021 0.00083
H14 -0.00007 -0.00007 0.00010
H15 -0.00076 0.00000 -0.00024
H16 -0.00005 0.00079 -0.00159
H17 -0.00001 0.00009 0.00008
H18 0.00075 -0.00051 -0.00004
H19 -0.00004 0.00017 -0.00004
H20 0.00001 0.00021 -0.00022
H21 -0.00002 0.00048 -0.00029
H22 -0.00006 -0.00006 -0.00016
H23 -0.00024 -0.00029 -0.00008
H24 -0.00045 -0.00037 -0.00028
H25 0.01931 0.05054 0.00509
H26 0.00028 -0.00730 -0.00579
H27 -0.00173 -0.00010 0.00365
H28 0.00017 0.00000 -0.00003
H29 -0.00001 -0.00002 -0.00001
H30 -0.00007 0.00032 0.00015
H31 -0.00044 -0.00278 0.00661
H32 -0.00064 -0.00174 -0.00327
H33 -0.00056 -0.00028 -0.00066
H34 -0.00003 -0.00016 0.00006
H35 -0.00006 -0.00007 -0.00024
H36 0.00054 -0.00031 0.00020
Zn1 0.00018 -0.00024 0.00018
Zn2 0.00003 0.00023 0.00008
Zn3 0.00070 -0.00031 0.00001
Zn4 -0.00012 -0.00174 0.00022
Zn5 0.00010 0.00144 0.00100
Zn6 0.00050 0.00003 0.00025
Zn7 -0.00520 -0.01137 0.00525
Zn8 -0.01043 -0.02080 -0.00896
Zn9 -0.00156 -0.00081 0.00246
Zn10 -0.00004 -0.00026 -0.00014
Zn11 -0.00043 0.00066 -0.00013
Zn12 -0.00007 -0.00015 -0.00037
Rb1 0.00077 -0.00047 0.00017
Rb2 0.00021 -0.00041 0.00015
Rb3 -0.00001 0.00065 -0.00021
Rb4 -0.00041 0.00024 -0.00010
Cs1 0.00031 -0.00008 -0.00016
Cs2 0.00175 -0.00182 0.00018
Cs3 -0.00027 -0.00012 -0.00036
Cs4 -0.00048 -0.00001 0.00071
Au1 -0.00032 -0.00147 -0.00341
Au2 -0.00188 -0.00173 -0.00147
Au3 0.00177 -0.00039 -0.00048
Au4 -0.00103 0.00023 0.00006

H25 moved by -0.00199 -0.00056 0.01486; energy -128958.044410
H1 -0.00013 0.00010 0.00005
H2 -0.00002 0.00010 -0.00025
H3 0.00005 -0.00002 0.00002
H4 0.00000 0.00010 0.00020
H5 0.00002 0.00012 0.00045
H6 0.00024 -0.00014 -0.00017
H7 -0.00015 0.00006 0.00071
H8 0.00002 -0.00039 0.00095
H9 0.00001 0.00012 0.00044
H10 0.00007 -0.00058 0.00043
H11 0.00014 0.00020 0.00058
H12 0.00058 -0.00031 0.00021
H13 -0.00045 0.00008 0.00155
H14 -0.00022 -0.00009 0.00050
H15 -0.00066 0.00006 0.00018
H16 0.00124 -0.00074 0.00407
H17 -0.00016 0.00007 0.00022
H18 0.00092 -0.00027 0.00005
H19 -0.00024 0.00007 0.00005
H20 -0.00004 0.00047 0.00020
H21 -0.00180 0.00030 0.00094
H22 -0.00002 -0.00001 -0.00050
H23 -0.00018 -0.00029 -0.00018
H24 0.00031 0.00038 -0.00013
H25 0.01150 0.00047 -0.07947
H26 0.00092 -0.00235 -0.00258
H27 0.00009 -0.00046 0.00114
H28 0.00017 0.00026 0.00061
H29 -0.00004 0.00007 0.00027
H30 0.00020 0.00052 0.00111
H31 -0.00063 0.00043 0.00178
H32 -0.00196 -0.00083 -0.00186
H33 -0.00105 -0.00010 -0.00129
H34 0.00006 -0.00034 0.00066
H35 -0.00020 0.00019 0.00007
H36 0.00072 -0.00021 0.00069
Zn1 -0.00001 0.00003 -0.00044
Zn2 0.00024 0.00022 -0.00045
Zn3 0.00063 -0.00042 -0.00049
Zn4 -0.00087 0.00203 0.00001
Zn5 -0.00037 0.00058 -0.00039
Zn6 0.00031 -0.00056 0.00007
Zn7 -0.01900 -0.01886 0.04071
Zn8 0.01114 0.01953 0.02428
Zn9 0.00125 -0.00070 0.00378
Zn10 -0.00084 -0.00001 -0.00092
Zn11 -0.00067 0.00057 -0.00046
Zn12 0.00023 -0.00044 -0.00082
Rb1 0.00051 -0.00023 0.00072
Rb2 0.00022 -0.00040 -0.00129
Rb3 -0.00003 0.00040 0.00047
Rb4 -0.00049 0.00020 -0.00112
Cs1 0.00037 0.00006 -0.00082
Cs2 0.00087 -0.00014 0.00147
Cs3 -0.00025 -0.00015 -0.00102
Cs4 -0.00064 -0.00063 0.00097
Au1 -0.00096 -0.00012 -0.00150
Au2 -0.00197 0.00193 0.00574
Au3 0.00197 -0.00022 -0.00042
Au4 -0.00094 0.00033 0.00021

H25 moved by 0.00199 0.00056 -0.01486; energy -128958.044392
H1 -0.00008 0.00002 -0.00014
H2 -0.00003 0.00009 -0.00005
H3 -0.00005 0.00002 0.00011
H4 0.00000 0.00006 0.00000
H5 -0.00007 0.00009 0.00063
H6 0.00020 -0.00007 -0.00020
H7 -0.00010 0.00003 -0.00060
H8 0.00016 -0.00023 -0.00026
H9 -0.00025 0.00024 -0.00046
H10 0.00041 0.00091 -0.00092
H11 0.00031 -0.00001 -0.00095
H12 -0.00041 0.00029 0.00002
H13 -0.00048 0.00033 0.00018
H14 0.00005 -0.00004 -0.00030
H15 -0.00084 -0.00004 -0.00063
H16 -0.00135 0.00105 -0.00502
H17 0.00008 0.00016 -0.00004
H18 0.00042 -0.00002 -0.00017
H19 -0.00009 -0.00002 0.00004
H20 -0.00035 -0.00026 -0.00005
H21 0.00089 0.00011 -0.00083
H22 -0.00014 -0.00001 0.00007
H23 -0.00020 -0.00005 -0.00012
H24 -0.00095 -0.00018 -0.00040
H25 -0.01241 -0.00119 0.08252
H26 -0.00064 0.00193 0.00269
H27 -0.00049 0.00052 -0.00106
H28 0.00036 -0.00019 -0.00036
H29 0.00014 0.00010 -0.00045
H30 -0.00039 -0.00008 -0.00067
H31 0.00012 0.00024 0.00056
H32 0.00166 0.00031 0.00167
H33 -0.00049 0.00020 0.00067
H34 -0.00002 -0.00001 -0.00071
H35 -0.00007 -0.00017 -0.00045
H36 0.00048 -0.00021 0.00000
Zn1 0.00040 -0.00040 0.00076
Zn2 -0.00019 0.00020 0.00058
Zn3 0.00078 -0.00021 0.00047
Zn4 -0.00004 -0.00244 0.00037
Zn5 -0.00031 -0.00001 0.00118
Zn6 -0.00050 0.00013 0.00026
Zn7 0.02179 0.02099 -0.04253
Zn8 -0.01161 -0.02053 -0.02460
Zn9 0.00002 -0.00033 -0.00305
Zn10 0.00064 -0.00027 0.00040
Zn11 -0.00038 0.00070 0.00031
Zn12 -0.00031 -0.00014 -0.00003
Rb1 0.00055 0.00021 -0.00083
Rb2 0.00022 -0.00036 0.00127
Rb3 -0.00035 -0.00008 -0.00102
Rb4 -0.00027 0.00025 0.00093
Cs1 0.00025 -0.00018 0.00078
Cs2 -0.00042 0.00030 -0.00123
Cs3 -0.00027 -0.00008 0.00025
Cs4 0.00012 0.00044 -0.00053
Au1 0.00317 -0.00012 -0.00153
Au2 0.00077 -0.00159 -0.00604
Au3 0.00164 -0.00052 -0.00054
Au4 -0.00109 0.00014 0.00004

H26 moved by 0.01500 -0.00001 0.00001; energy -128958.044701
H1 -0.00011 0.00006 -0.00005
H2 -0.00002 0.00010 -0.00016
H3 -0.00001 0.00001 0.00007
H4 0.00000 0.00007 0.00012
H5 -0.00002 0.00010 0.00055
H6 0.00022 -0.00011 -0.00018
H7 -0.00013 0.00004 0.00001
H8 0.00009 -0.00031 0.00031
H9 -0.00012 0.00019 -0.00005
H10 0.00022 0.00002 -0.00033
H11 0.00032 0.00006 0.00008
H12 0.00008 0.00007 0.00009
H13 -0.00048 0.00022 0.00081
H14 -0.00008 -0.00007 0.00007
H15 -0.00075 0.00001 -0.00025
H16 -0.00037 0.00018 -0.00109
H17 -0.00007 0.00007 0.00003
H18 0.00082 -0.00001 -0.00004
H19 -0.00055 -0.00027 0.00000
H20 0.00001 0.00039 0.00011
H21 -0.00042 0.00017 -0.00006
H22 -0.00007 -0.00028 -0.00050
H23 0.00022 0.00008 -0.00017
H24 -0.00029 0.00022 -0.00008
H25 0.00010 0.00005 0.00092
H26 -0.04194 0.02800 0.00516
H27 0.00022 -0.00009 0.00010
H28 0.00032 0.00008 0.00008
H29 0.00014 0.00007 -0.00011
H30 -0.00009 0.00018 0.00023
H31 -0.00037 0.00000 0.00125
H32 0.00592 -0.00748 0.00323
H33 0.00561 -0.00013 -0.00726
H34 0.00002 -0.00017 0.00000
H35 -0.00014 0.00006 -0.00023
H36 0.00058 -0.00020 0.00034
Zn1 0.00020 -0.00022 0.00019
Zn2 0.00002 0.00022 0.00009
Zn3 0.00071 -0.00030 0.00003
Zn4 -0.00059 -0.00033 0.00000
Zn5 0.00022 0.00000 0.00106
Zn6 -0.00007 -0.00029 0.00025
Zn7 0.00113 0.00122 -0.00004
Zn8 0.01762 -0.01901 0.00419
Zn9 0.01057 -0.00156 -0.00562
Zn10 -0.00010 -0.00020 -0.00023
Zn11 -0.00052 0.00067 -0.00005
Zn12 -0.00012 -0.00027 -0.00041
Rb1 0.00059 -0.00023 -0.00057
Rb2 0.00021 -0.00036 0.00008
Rb3 -0.00049 0.00045 -0.00064
Rb4 -0.00038 0.00022 0.00003
Cs1 0.00032 -0.00004 0.00012
Cs2 0.00080 0.00008 0.00028
Cs3 -0.00026 -0.00012 -0.00034
Cs4 0.00021 -0.00037 0.00018
Au1 0.00052 -0.00095 -0.00159
Au2 -0.00028 0.00015 0.00035
Au3 0.00184 -0.00037 -0.00048
Au4 -0.00101 0.00023 0.00009

H26 moved by -0.01500 0.00001 -0.00001; energy -128958.044697
H1 -0.00010 0.00006 -0.00004
H2 -0.00002 0.00009 -0.00015
H3 0.00001 0.00000 0.00006
H4 0.00000 0.00008 0.00008
H5 -0.00002 0.00011 0.00053
H6 0.00022 -0.00011 -0.00018
H7 -0.00013 0.00004 0.00010
H8 0.00008 -0.00031 0.00037
H9 -0.00011 0.00017 0.00002
H10 0.00026 0.00031 -0.00018
H11 0.00013 0.00012 -0.00046
H12 0.00009 -0.00010 0.00014
H13 -0.00045 0.00019 0.00092
H14 -0.00009 -0.00007 0.00013
H15 -0.00075 0.00001 -0.00020
H16 0.00028 0.00010 0.00019
H17 -0.00001 0.00016 0.00014
H18 0.00053 -0.00027 -0.00009
H19 0.00023 0.00032 0.00009
H20 -0.00041 -0.00019 0.00003
H21 -0.00043 0.00021 0.00013
H22 -0.00009 0.00027 0.00007
H23 -0.00061 -0.00043 -0.00013
H24 -0.00039 -0.00001 -0.00044
H25 0.00021 0.00032 -0.00062
H26 0.04218 -0.02942 -0.00432
H27 -0.00062 0.00013 -0.00001
H28 0.00022 -0.00002 0.00016
H29 -0.00003 0.00010 -0.00007
H30 -0.00010 0.00026 0.00019
H31 -0.00016 0.00069 0.00108
H32 -0.00640 0.00705 -0.00345
H33 -0.00702 0.00022 0.00653
H34 0.00002 -0.00018 -0.00005
H35 -0.00013 -0.00004 -0.00015
H36 0.00062 -0.00022 0.00035
Zn1 0.00019 -0.00015 0.00013
Zn2 0.00003 0.00020 0.00004
Zn3 0.00070 -0.00034 -0.00004
Zn4 -0.00033 -0.00006 0.00040
Zn5 -0.00090 0.00055 -0.00027
Zn6 -0.00012 -0.00014 0.00010
Zn7 -0.00008 -0.00093 0.00075
Zn8 -0.01755 0.01971 -0.00472
Zn9 -0.00932 0.00050 0.00598
Zn10 -0.00009 -0.00008 -0.00028
Zn11 -0.00052 0.00060 -0.00010
Zn12 0.00004 -0.00031 -0.00044
Rb1 0.00048 0.00021 0.00048
Rb2 0.00023 -0.00040 -0.00008
Rb3 0.00011 -0.00015 0.00009
Rb4 -0.00039 0.00023 -0.00021
Cs1 0.00029 -0.00008 -0.00014
Cs2 -0.00028 0.00012 -0.00005
Cs3 -0.00027 -0.00012 -0.00042
Cs4 -0.00073 0.00020 0.00022
Au1 0.00167 0.00070 -0.00141
Au2 -0.00094 0.00023 -0.00049
Au3 0.00176 -0.00037 -0.00048
Au4 -0.00103 0.00024 0.00016

H26 moved by -0.00082 0.01498 -0.00002; energy -128958.044437
H1 -0.00011 0.00006 -0.00004
H2 -0.00003 0.00007 -0.00014
H3 0.00000 0.00000 0.00007
H4 0.00000 0.00010 0.00007
H5 -0.00003 0.00010 0.00054
H6 0.00021 -0.00009 -0.00018
H7 -0.00012 0.00005 -0.00001
H8 0.00010 -0.00030 0.00027
H9 -0.00013 0.00020 -0.00006
H10 0.00047 0.00077 -0.00009
H11 0.00021 0.00033 0.00015
H12 0.00004 0.00015 0.00039
H13 -0.00047 0.00023 0.00079
H14 -0.00006 -0.00007 0.00005
H15 -0.00077 -0.00001 -0.00028
H16 -0.00015 0.00120 -0.00181
H17 -0.00003 0.00020 0.00018
H18 0.00063 -0.00028 -0.00015
H19 -0.00051 0.00022 0.00000
H20 -0.00025 0.00014 -0.00001
H21 -0.00046 0.00020 0.00015
H22 -0.00010 0.00004 -0.00007
H23 0.00008 -0.00020 -0.00017
H24 -0.00020 0.00006 -0.00045
H25 0.00021 0.00728 -0.00178
H26 0.03236 -0.07571 0.02058
H27 -0.00006 0.00068 0.00000
H28 0.00022 0.00012 0.00008
H29 0.00001 0.00006 -0.00017
H30 -0.00021 0.00051 0.00007
H31 -0.00099 0.00274 0.00111
H32 -0.00077 0.00280 -0.00259
H33 -0.00264 -0.00055 0.00242
H34 -0.00004 -0.00015 -0.00005
H35 -0.00004 0.00001 -0.00028
H36 0.00056 -0.00027 0.00022
Zn1 0.00022 -0.00022 0.00022
Zn2 -0.00001 0.00021 0.00012
Zn3 0.00071 -0.00030 0.00006
Zn4 0.00009 -0.00062 -0.00029
Zn5 -0.00112 0.00139 0.00085
Zn6 -0.00035 -0.00065 -0.00036
Zn7 -0.00078 -0.00088 0.00139
Zn8 -0.02712 0.04706 -0.01111
Zn9 0.00136 0.00446 -0.00646
Zn10 0.00000 -0.00016 -0.00022
Zn11 -0.00046 0.00067 0.00000
Zn12 -0.00014 -0.00034 -0.00038
Rb1 0.00079 0.00034 0.00000
Rb2 0.00020 -0.00036 0.00032
Rb3 -0.00026 -0.00012 -0.00050
Rb4 -0.00036 0.00027 0.00003
Cs1 0.00029 -0.00005 -0.00004
Cs2 0.00049 0.00140 0.00010
Cs3 -0.00027 -0.00012 -0.00029
Cs4 -0.00046 0.00117 -0.00063
Au1 0.00040 0.00341 0.00130
Au2 -0.00092 0.00291 -0.00252
Au3 0.00181 -0.00038 -0.00049
Au4 -0.00104 0.00022 0.00006

H26 moved by 0.00082 -0.01498 0.00002; energy -128958.044462
H1 -0.00010 0.00007 -0.00005
H2 -0.00001 0.00012 -0.00016
H3 0.00000 0.00001 0.00006
H4 -0.00001 0.00005 0.00013
H5 -0.00002 0.00011 0.00054
H6 0.00023 -0.00012 -0.00018
H7 -0.00013 0.00003 0.00011
H8 0.00008 -0.00032 0.00041
H9 -0.00010 0.00016 0.00003
H10 0.00001 -0.00044 -0.00041
H11 0.00024 -0.00014 -0.00053
H12 0.00013 -0.00018 -0.00016
H13 -0.00045 0.00019 0.00094
H14 -0.00011 -0.00007 0.00015
H15 -0.00073 0.00003 -0.00016
H16 0.00006 -0.00092 0.00088
H17 -0.00004 0.00003 -0.00001
H18 0.00071 -0.00001 0.00003
H19 0.00019 -0.00016 0.00008
H20 -0.00014 0.00006 0.00015
H21 -0.00039 0.00019 -0.00009
H22 -0.00005 -0.00006 -0.00036
H23 -0.00046 -0.00014 -0.00013
H24 -0.00047 0.00014 -0.00007
H25 0.00011 -0.00668 0.00207
H26 -0.02952 0.07187 -0.01941
H27 -0.00032 -0.00064 0.00008
H28 0.00032 -0.00006 0.00017
H29 0.00009 0.00011 -0.00001
H30 0.00002 -0.00008 0.00036
H31 0.00050 -0.00211 0.00118
H32 0.00043 -0.00333 0.00238
H33 0.00108 0.00068 -0.00301
H34 0.00008 -0.00021 0.00000
H35 -0.00022 0.00000 -0.00010
H36 0.00064 -0.00014 0.00047
Zn1 0.00018 -0.00015 0.00010
Zn2 0.00006 0.00021 0.00001
Zn3 0.00069 -0.00034 -0.00007
Zn4 -0.00100 0.00021 0.00068
Zn5 0.00044 -0.00084 -0.00007
Zn6 0.00015 0.00022 0.00071
Zn7 0.00181 0.00126 -0.00062
Zn8 0.02480 -0.04401 0.00954
Zn9 -0.00025 -0.00548 0.00747
Zn10 -0.00019 -0.00012 -0.00030
Zn11 -0.00059 0.00059 -0.00015
Zn12 0.00006 -0.00025 -0.00047
Rb1 0.00027 -0.00037 -0.00009
Rb2 0.00024 -0.00040 -0.00033
Rb3 -0.00013 0.00043 -0.00004
Rb4 -0.00040 0.00019 -0.00022
Cs1 0.00032 -0.00008 0.00002
Cs2 -0.00006 -0.00124 0.00010
Cs3 -0.00025 -0.00011 -0.00048
Cs4 -0.00004 -0.00144 0.00111
Au1 0.00180 -0.00371 -0.00434
Au2 -0.00031 -0.00251 0.00235
Au3 0.00179 -0.00036 -0.00048
Au4 -0.00099 0.00025 0.00019

H26 moved by -0.00199 -0.00056 0.01486; energy -128958.044541
H1 -0.00007 0.00012 -0.00002
H2 -0.00001 0.00010 -0.00022
H3 0.00006 0.00000 0.00002
H4 0.00001 0.00009 0.00013
H5 -0.00001 0.00011 0.00049
H6 0.00024 -0.00015 -0.00017
H7 -0.00014 0.00006 0.00067
H8 0.00003 -0.00039 0.00090
H9 -0.00001 0.00012 0.00040
H10 0.00049 0.00003 0.00054
H11 0.00047 0.00043 0.00017
H12 0.00065 -0.00046 0.00036
H13 -0.00042 0.00008 0.00147
H14 -0.00019 -0.00007 0.00047
H15 -0.00066 0.00007 0.00016
H16 0.00083 -0.00129 0.00224
H17 -0.00018 0.00020 0.00019
H18 0.00081 0.00006 0.00007
H19 0.00025 0.00017 0.00029
H20 -0.00012 -0.00071 0.00018
H21 -0.00027 0.00015 -0.00008
H22 -0.00036 0.00057 0.00024
H23 -0.00049 -0.00030 -0.00030
H24 -0.00040 0.00016 -0.00013
H25 0.00106 0.00574 -0.00220
H26 0.00856 0.01894 -0.06149
H27 -0.00046 0.00027 -0.00102
H28 0.00029 -0.00002 0.00049
H29 -0.00003 -0.00005 0.00044
H30 0.00018 -0.00003 0.00071
H31 -0.00076 0.00181 -0.00030
H32 -0.00244 0.00130 -0.00271
H33 -0.00206 -0.00021 0.00169
H34 0.00007 -0.00032 0.00059
H35 -0.00026 -0.00012 0.00013
H36 0.00077 -0.00020 0.00080
Zn1 0.00001 0.00000 -0.00037
Zn2 0.00022 0.00020 -0.00041
Zn3 0.00066 -0.00043 -0.00047
Zn4 -0.00072 0.00098 0.00080
Zn5 -0.00283 -0.00167 0.00002
Zn6 -0.00003 -0.00027 0.00025
Zn7 0.00042 -0.00051 0.00444
Zn8 0.00988 -0.02099 0.01525
Zn9 -0.01212 0.00066 0.03244
Zn10 -0.00048 -0.00007 -0.00064
Zn11 -0.00071 0.00050 -0.00059
Zn12 0.00027 -0.00016 -0.00075
Rb1 0.00049 -0.00005 0.00091
Rb2 0.00020 -0.00047 -0.00115
Rb3 0.00005 -0.00002 0.00073
Rb4 -0.00051 0.00024 -0.00104
Cs1 0.00034 -0.00013 -0.00070
Cs2 0.00014 0.00014 0.00117
Cs3 -0.00025 -0.00010 -0.00095
Cs4 -0.00058 -0.00123 0.00200
Au1 0.00144 0.00123 0.00075
Au2 -0.00215 -0.00417 0.00325
Au3 0.00180 -0.00028 -0.00042
Au4 -0.00095 0.00035 0.00026

H26 moved by 0.00199 0.00056 -0.01486; energy -128958.044526
H1 -0.00013 0.00000 -0.00007
H2 -0.00003 0.00009 -0.00009
H3 -0.00006 0.00001 0.00011
H4 -0.00001 0.00007 0.00007
H5 -0.00004 0.00010 0.00059
H6 0.00020 -0.00006 -0.00019
H7 -0.00011 0.00002 -0.00057
H8 0.00015 -0.00023 -0.00021
H9 -0.00023 0.00024 -0.00042
H10 -0.00002 0.00029 -0.00104
H11 -0.00003 -0.00025 -0.00056
H12 -0.00048 0.00043 -0.00013
H13 -0.00051 0.00034 0.00026
H14 0.00002 -0.00006 -0.00026
H15 -0.00085 -0.00005 -0.00060
H16 -0.00093 0.00157 -0.00317
H17 0.00011 0.00004 -0.00002
H18 0.00054 -0.00034 -0.00019
H19 -0.00057 -0.00011 -0.00020
H20 -0.00027 0.00090 -0.00004
H21 -0.00058 0.00023 0.00014
H22 0.00018 -0.00058 -0.00064
H23 0.00011 -0.00005 -0.00001
H24 -0.00028 0.00005 -0.00038
H25 -0.00072 -0.00535 0.00247
H26 -0.00998 -0.01877 0.06419
H27 0.00007 -0.00022 0.00110
H28 0.00025 0.00008 -0.00024
H29 0.00013 0.00022 -0.00061
H30 -0.00037 0.00046 -0.00028
H31 0.00025 -0.00114 0.00263
H32 0.00213 -0.00191 0.00252
H33 0.00052 0.00031 -0.00233
H34 -0.00003 -0.00004 -0.00064
H35 -0.00001 0.00013 -0.00051
H36 0.00043 -0.00022 -0.00011
Zn1 0.00039 -0.00037 0.00069
Zn2 -0.00017 0.00022 0.00054
Zn3 0.00075 -0.00021 0.00045
Zn4 -0.00020 -0.00138 -0.00041
Zn5 0.00217 0.00223 0.00071
Zn6 -0.00016 -0.00014 0.00009
Zn7 0.00063 0.00082 -0.00373
Zn8 -0.00980 0.02069 -0.01505
Zn9 0.01497 -0.00215 -0.03464
Zn10 0.00028 -0.00021 0.00012
Zn11 -0.00034 0.00076 0.00044
Zn12 -0.00034 -0.00042 -0.00009
Rb1 0.00057 0.00002 -0.00102
Rb2 0.00024 -0.00028 0.00115
Rb3 -0.00044 0.00033 -0.00128
Rb4 -0.00026 0.00022 0.00085
Cs1 0.00027 0.00001 0.00067
Cs2 0.00031 0.00003 -0.00094
Cs3 -0.00027 -0.00013 0.00019
Cs4 0.00007 0.00096 -0.00152
Au1 0.00076 -0.00149 -0.00377
Au2 0.00096 0.00465 -0.00348
Au3 0.00180 -0.00046 -0.00054
Au4 -0.00108 0.00012 -0.00001

H27 moved by 0.01500 -0.00001 0.00001; energy -128958.043995
H1 -0.00014 0.00006 0.00002
H2 -0.00008 0.00004 -0.00018
H3 0.00003 -0.00002 0.00005
H4 0.00005 0.00013 0.00008
H5 0.00000 0.00011 0.00050
H6 0.00020 -0.00010 -0.00016
H7 -0.00012 0.00004 0.00019
H8 0.00007 -0.00033 0.00046
H9 -0.00007 0.00017 0.00008
H10 0.00007 0.00005 0.00022
H11 0.00023 0.00006 0.00036
H12 0.00065 -0.00008 0.00009
H13 -0.00044 0.00016 0.00106
H14 -0.00012 -0.00007 0.00017
H15 -0.00072 0.00002 -0.00014
H16 -0.00045 0.00040 -0.00010
H17 -0.00037 0.00011 0.00020
H18 0.00133 -0.00002 -0.00039
H19 -0.00015 0.00027 0.00039
H20 -0.00023 0.00008 0.00016
H21 -0.00032 0.00019 -0.00012
H22 -0.00005 -0.00001 -0.00028
H23 -0.00014 -0.00035 -0.00055
H24 -0.00054 0.00013 -0.00012
H25 0.00581 0.00205 0.00128
H26 0.00056 -0.00008 -0.00016
H27 -0.13434 -0.00827 -0.01670
H28 0.00019 0.00002 0.00050
H29 0.00006 0.00001 0.00015
H30 -0.00015 0.00021 0.00020
H31 0.00455 0.00042 0.00265
H32 0.00307 0.00068 -0.00004
H33 -0.00136 -0.00008 -0.00047
H34 -0.00001 -0.00021 0.00016
H35 -0.00007 0.00002 -0.00012
H36 0.00057 -0.00022 0.00035
Zn1 0.00011 -0.00013 0.00006
Zn2 0.00009 0.00022 -0.00003
Zn3 0.00066 -0.00035 -0.00012
Zn4 -0.00077 -0.00003 -0.00062
Zn5 -0.00168 0.00030 0.00044
Zn6 0.00041 -0.00029 -0.00073
Zn7 0.11301 0.00707 0.01406
Zn8 -0.00015 -0.00341 -0.00059
Zn9 0.00110 -0.00027 0.00095
Zn10 0.00008 -0.00002 -0.00048
Zn11 -0.00042 0.00059 -0.00020
Zn12 -0.00013 -0.00034 -0.00066
Rb1 0.00046 0.00042 0.00057
Rb2 0.00020 -0.00039 -0.00023
Rb3 0.00076 0.00184 -0.00124
Rb4 -0.00047 0.00025 -0.00016
Cs1 0.00029 -0.00006 -0.00008
Cs2 0.00140 -0.00040 0.00042
Cs3 -0.00026 -0.00012 -0.00049
Cs4 -0.00039 0.00035 0.00094
Au1 0.00462 -0.00051 -0.00143
Au2 0.00277 -0.00022 0.00011
Au3 0.00177 -0.00035 -0.00042
Au4 -0.00104 0.00026 0.00012

H27 moved by -0.01500 0.00001 -0.00001; energy -128958.043954
H1 -0.00006 0.00006 -0.00011
H2 0.00003 0.00015 -0.00013
H3 -0.00003 0.00003 0.00009
H4 -0.00005 0.00003 0.00012
H5 -0.00005 0.00010 0.00058
H6 0.00024 -0.00012 -0.00020
H7 -0.00013 0.00004 -0.00008
H8 0.00010 -0.00029 0.00022
H9 -0.00016 0.00019 -0.00011
H10 0.00041 0.00028 -0.00072
H11 0.00022 0.00013 -0.00073
H12 -0.00048 0.00005 0.00013
H13 -0.00049 0.00026 0.00067
H14 -0.00005 -0.00006 0.00003
H15 -0.00078 0.00000 -0.00030
H16 0.00036 -0.00011 -0.00080
H17 0.00030 0.00013 -0.00003
H18 0.00002 -0.00027 0.00026
H19 -0.00018 -0.00021 -0.00030
H20 -0.00017 0.00013 -0.00002
H21 -0.00052 0.00019 0.00018
H22 -0.00011 -0.00001 -0.00015
H23 -0.00023 0.00001 0.00024
H24 -0.00014 0.00008 -0.00039
H25 -0.00556 -0.00166 -0.00096
H26 -0.00027 -0.00038 0.00026
H27 0.14320 0.00895 0.01851
H28 0.00035 0.00004 -0.00025
H29 0.00004 0.00016 -0.00033
H30 -0.00004 0.00023 0.00022
H31 -0.00513 0.00031 -0.00033
H32 -0.00340 -0.00126 -0.00015
H33 -0.00019 0.00018 -0.00014
H34 0.00004 -0.00015 -0.00021
H35 -0.00020 -0.00001 -0.00026
H36 0.00063 -0.00020 0.00034
Zn1 0.00028 -0.00024 0.00027
Zn2 -0.00004 0.00020 0.00016
Zn3 0.00075 -0.00029 0.00011
Zn4 -0.00016 -0.00037 0.00100
Zn5 0.00099 0.00026 0.00035
Zn6 -0.00059 -0.00014 0.00106
Zn7 -0.12108 -0.00744 -0.01506
Zn8 0.00014 0.00313 0.00041
Zn9 0.00017 -0.00075 -0.00019
Zn10 -0.00026 -0.00026 -0.00003
Zn11 -0.00063 0.00068 0.00005
Zn12 0.00004 -0.00024 -0.00019
Rb1 0.00062 -0.00045 -0.00067
Rb2 0.00024 -0.00037 0.00023
Rb3 -0.00114 -0.00148 0.00066
Rb4 -0.00030 0.00021 -0.00002
Cs1 0.00032 -0.00007 0.00005
Cs2 -0.00095 0.00058 -0.00025
Cs3 -0.00027 -0.00011 -0.00027
Cs4 -0.00013 -0.00054 -0.00053
Au1 -0.00245 0.00025 -0.00158
Au2 -0.00395 0.00063 -0.00027
Au3 0.00184 -0.00039 -0.00054
Au4 -0.00100 0.00021 0.00013

H27 moved by -0.00082 0.01498 -0.00002; energy -128958.044869
H1 -0.00007 0.00007 -0.00012
H2 0.00000 0.00018 -0.00015
H3 -0.00001 0.00003 0.00009
H4 -0.00004 0.00001 0.00013
H5 -0.00003 0.00011 0.00059
H6 0.00023 -0.00013 -0.00022
H7 -0.00012 0.00002 -0.00001
H8 0.00010 -0.00029 0.00027
H9 -0.00013 0.00016 -0.00007
H10 0.00027 -0.00015 -0.00059
H11 0.00030 0.00027 -0.00063
H12 0.00003 -0.00009 0.00011
H13 -0.00046 0.00022 0.00081
H14 -0.00008 -0.00005 0.00006
H15 -0.00076 0.00001 -0.00026
H16 -0.00051 -0.00031 0.00105
H17 -0.00003 0.00020 -0.00043
H18 0.00075 0.00021 -0.00012
H19 -0.00002 0.00006 0.00031
H20 -0.00021 0.00012 0.00012
H21 -0.00047 0.00020 0.00002
H22 -0.00010 -0.00002 -0.00022
H23 -0.00030 -0.00008 -0.00047
H24 -0.00035 0.00009 -0.00021
H25 0.00264 0.00038 -0.00001
H26 0.00001 0.00042 0.00032
H27 -0.00179 -0.01956 0.00589
H28 0.00028 -0.00005 0.00034
H29 0.00000 0.00035 -0.00032
H30 -0.00011 0.00012 0.00018
H31 -0.00646 0.00258 -0.00070
H32 0.00035 0.00061 -0.00051
H33 -0.00082 0.00080 -0.00005
H34 0.00004 -0.00018 -0.00024
H35 -0.00018 0.00004 -0.00015
H36 0.00062 -0.00016 0.00033
Zn1 0.00025 -0.00015 0.00021
Zn2 -0.00001 0.00018 0.00012
Zn3 0.00072 -0.00030 0.00004
Zn4 -0.00052 0.00091 0.00026
Zn5 0.00001 -0.00029 -0.00026
Zn6 -0.00009 -0.00023 0.00090
Zn7 0.00085 0.00726 0.00131
Zn8 0.00180 0.00019 -0.00026
Zn9 0.00093 -0.00141 -0.00017
Zn10 -0.00001 0.00002 -0.00031
Zn11 -0.00058 0.00061 0.00003
Zn12 0.00002 -0.00050 -0.00046
Rb1 0.00064 0.00053 -0.00045
Rb2 0.00026 -0.00041 0.00001
Rb3 0.00138 0.00324 -0.00245
Rb4 -0.00039 0.00021 0.00008
Cs1 0.00031 -0.00007 0.00009
Cs2 0.00025 0.00244 -0.00135
Cs3 -0.00026 -0.00011 -0.00031
Cs4 0.00025 -0.00046 -0.00097
Au1 -0.00147 0.00134 -0.00154
Au2 0.00235 0.00095 0.00060
Au3 0.00177 -0.00038 -0.00048
Au4 -0.00103 0.00024 0.00020

H27 moved by 0.00082 -0.01498 0.00002; energy -128958.044868
H1 -0.00013 0.00006 0.00003
H2 -0.00005 0.00001 -0.00016
H3 0.00001 -0.00002 0.00004
H4 0.00003 0.00015 0.00007
H5 -0.00001 0.00010 0.00049
H6 0.00021 -0.00009 -0.00015
H7 -0.00013 0.00006 0.00012
H8 0.00008 -0.00034 0.00041
H9 -0.00010 0.00020 0.00004
H10 0.00020 0.00048 0.00008
H11 0.00015 -0.00008 0.00026
H12 0.00013 0.00005 0.00012
H13 -0.00047 0.00019 0.00091
H14 -0.00009 -0.00008 0.00014
H15 -0.00074 0.00001 -0.00019
H16 0.00041 0.00060 -0.00198
H17 -0.00004 0.00004 0.00060
H18 0.00059 -0.00050 -0.00001
H19 -0.00030 -0.00001 -0.00023
H20 -0.00019 0.00008 0.00003
H21 -0.00038 0.00018 0.00004
H22 -0.00006 0.00000 -0.00021
H23 -0.00008 -0.00026 0.00017
H24 -0.00032 0.00011 -0.00031
H25 -0.00230 0.00006 0.00033
H26 0.00027 -0.00088 -0.00022
H27 0.00022 0.01952 -0.00593
H28 0.00026 0.00012 -0.00010
H29 0.00010 -0.00018 0.00014
H30 -0.00008 0.00031 0.00024
H31 0.00591 -0.00187 0.00301
H32 -0.00068 -0.00115 0.00032
H33 -0.00072 -0.00070 -0.00057
H34 -0.00001 -0.00018 0.00019
H35 -0.00008 -0.00003 -0.00023
H36 0.00058 -0.00026 0.00035
Zn1 0.00014 -0.00023 0.00011
Zn2 0.00006 0.00024 0.00001
Zn3 0.00069 -0.00033 -0.00005
Zn4 -0.00039 -0.00131 0.00013
Zn5 -0.00069 0.00085 0.00106
Zn6 -0.00010 -0.00020 -0.00056
Zn7 0.00122 -0.00688 -0.00045
Zn8 -0.00173 -0.00046 0.00006
Zn9 0.00032 0.00039 0.00092
Zn10 -0.00018 -0.00030 -0.00020
Zn11 -0.00047 0.00065 -0.00018
Zn12 -0.00011 -0.00008 -0.00039
Rb1 0.00043 -0.00058 0.00033
Rb2 0.00018 -0.00035 -0.00001
Rb3 -0.00169 -0.00283 0.00178
Rb4 -0.00038 0.00025 -0.00026
Cs1 0.00031 -0.00006 -0.00011
Cs2 0.00020 -0.00238 0.00166
Cs3 -0.00026 -0.00012 -0.00045
Cs4 -0.00076 0.00028 0.00138
Au1 0.00367 -0.00160 -0.00146
Au2 -0.00353 -0.00056 -0.00076
Au3 0.00184 -0.00036 -0.00048
Au4 -0.00100 0.00023 0.00005

H27 moved by -0.00199 -0.00056 0.01486; energy -128958.044884
H1 -0.00009 0.00010 -0.00001
H2 0.00000 0.00013 -0.00018
H3 0.00000 0.00000 0.00004
H4 -0.00003 0.00006 0.00018
H5 -0.00002 0.00011 0.00051
H6 0.00025 -0.00013 -0.00017
H7 -0.00015 0.00004 0.00047
H8 0.00004 -0.00035 0.00069
H9 -0.00004 0.00014 0.00021
H10 0.00016 0.00016 -0.00022
H11 0.00019 0.00040 0.00002
H12 0.00003 0.00000 0.00091
H13 -0.00044 0.00011 0.00133
H14 -0.00015 -0.00007 0.00031
H15 -0.00069 0.00004 -0.00002
H16 -0.00111 0.00042 0.00005
H17 -0.00003 0.00017 0.00034
H18 0.00015 -0.00027 0.00011
H19 -0.00008 0.00015 0.00014
H20 -0.00019 0.00013 0.00018
H21 -0.00050 0.00014 0.00001
H22 -0.00003 0.00002 -0.00037
H23 -0.00033 -0.00034 -0.00026
H24 -0.00029 0.00019 -0.00024
H25 -0.00721 -0.00399 0.00008
H26 0.00014 -0.00031 -0.00098
H27 0.00051 0.00678 -0.01738
H28 0.00032 0.00014 0.00091
H29 0.00007 -0.00005 0.00036
H30 -0.00010 0.00021 0.00044
H31 -0.00098 0.00206 -0.00051
H32 -0.00080 -0.00072 -0.00194
H33 -0.00082 -0.00050 -0.00130
H34 0.00001 -0.00027 0.00041
H35 -0.00012 0.00006 0.00000
H36 0.00060 -0.00020 0.00047
Zn1 0.00008 -0.00003 -0.00016
Zn2 0.00016 0.00021 -0.00023
Zn3 0.00066 -0.00039 -0.00030
Zn4 0.00034 0.00045 -0.00116
Zn5 -0.00071 0.00000 0.00047
Zn6 -0.00050 -0.00051 -0.00001
Zn7 0.00480 0.00088 0.00948
Zn8 0.00038 0.00101 0.00409
Zn9 -0.00020 -0.00030 0.00174
Zn10 -0.00004 0.00008 -0.00073
Zn11 -0.00045 0.00056 -0.00035
Zn12 -0.00013 -0.00044 -0.00085
Rb1 0.00038 -0.00021 0.00078
Rb2 0.00016 -0.00038 -0.00061
Rb3 -0.00192 -0.00261 0.00293
Rb4 -0.00037 0.00026 -0.00074
Cs1 0.00031 -0.00004 -0.00025
Cs2 -0.00039 -0.00154 0.00255
Cs3 -0.00026 -0.00012 -0.00067
Cs4 0.00059 -0.00098 -0.00030
Au1 0.00366 -0.00094 0.00004
Au2 0.00445 0.00054 -0.00010
Au3 0.00179 -0.00030 -0.00037
Au4 -0.00104 0.00029 0.00016

H27 moved by 0.00199 0.00056 -0.01486; energy -128958.044882
H1 -0.00012 0.00003 -0.00007
H2 -0.00005 0.00006 -0.00013
H3 0.00000 0.00001 0.00009
H4 0.00002 0.00010 0.00002
H5 -0.00002 0.00011 0.00057
H6 0.00019 -0.00008 -0.00019
H7 -0.00010 0.00005 -0.00036
H8 0.00013 -0.00027 -0.00001
H9 -0.00019 0.00022 -0.00024
H10 0.00032 0.00017 -0.00028
H11 0.00026 -0.00021 -0.00039
H12 0.00014 -0.00004 -0.00069
H13 -0.00049 0.00030 0.00040
H14 -0.00002 -0.00006 -0.00011
H15 -0.00081 -0.00002 -0.00043
H16 0.00101 -0.00012 -0.00096
H17 -0.00004 0.00006 -0.00017
H18 0.00120 -0.00002 -0.00024
H19 -0.00024 -0.00009 -0.00005
H20 -0.00021 0.00007 -0.00004
H21 -0.00034 0.00025 0.00006
H22 -0.00013 -0.00003 -0.00007
H23 -0.00005 0.00000 -0.00004
H24 -0.00039 0.00002 -0.00028
H25 0.00752 0.00439 0.00020
H26 0.00014 -0.00015 0.00109
H27 -0.00210 -0.00675 0.01731
H28 0.00022 -0.00007 -0.00066
H29 0.00003 0.00022 -0.00054
H30 -0.00009 0.00022 -0.00002
H31 0.00050 -0.00137 0.00285
H32 0.00048 0.00018 0.00175
H33 -0.00072 0.00061 0.00069
H34 0.00003 -0.00009 -0.00046
H35 -0.00014 -0.00005 -0.00037
H36 0.00061 -0.00021 0.00021
Zn1 0.00031 -0.00035 0.00048
Zn2 -0.00011 0.00021 0.00037
Zn3 0.00075 -0.00025 0.00028
Zn4 -0.00127 -0.00086 0.00155
Zn5 0.00003 0.00056 0.00032
Zn6 0.00032 0.00008 0.00035
Zn7 -0.00276 -0.00051 -0.00859
Zn8 -0.00031 -0.00127 -0.00428
Zn9 0.00146 -0.00071 -0.00099
Zn10 -0.00015 -0.00036 0.00022
Zn11 -0.00060 0.00071 0.00020
Zn12 0.00005 -0.00014 0.00000
Rb1 0.00071 0.00014 -0.00094
Rb2 0.00028 -0.00037 0.00061
Rb3 0.00160 0.00306 -0.00356
Rb4 -0.00040 0.00019 0.00056
Cs1 0.00031 -0.00008 0.00023
Cs2 0.00084 0.00159 -0.00227
Cs3 -0.00027 -0.00011 -0.00009
Cs4 -0.00110 0.00078 0.00071
Au1 -0.00145 0.00069 -0.00306
Au2 -0.00563 -0.00015 -0.00006
Au3 0.00182 -0.00044 -0.00059
Au4 -0.00100 0.00018 0.00009

H28 moved by 0.01500 -0.00001 0.00001; energy -128958.044717
H1 -0.00010 0.00005 -0.00004
H2 -0.00003 0.00009 -0.00014
H3 0.00000 0.00001 0.00007
H4 0.00000 0.00008 0.00009
H5 -0.00002 0.00013 0.00055
H6 0.00021 -0.00010 -0.00018
H7 -0.00007 0.00024 -0.00010
H8 0.00011 -0.00016 0.00054
H9 -0.00033 0.00024 -0.00006
H10 0.00024 0.00016 -0.00028
H11 0.00023 0.00010 -0.00022
H12 0.00008 -0.00001 0.00009
H13 -0.00056 0.00065 0.00049
H14 -0.00010 -0.00002 0.00005
H15 -0.00076 0.00003 -0.00030
H16 -0.00007 0.00015 -0.00050
H17 -0.00003 0.00012 0.00006
H18 0.00067 -0.00015 -0.00009
H19 -0.00019 0.00010 -0.00015
H20 -0.00015 0.00030 -0.00008
H21 -0.00022 0.00019 -0.00035
H22 -0.00009 -0.00035 0.00001
H23 -0.00007 -0.00025 0.00007
H24 0.00107 -0.00087 -0.00035
H25 0.00038 0.00032 0.00009
H26 0.00019 -0.00027 0.00008
H27 -0.00027 0.00003 0.00008
H28 -0.03991 -0.02124 0.00889
H29 -0.00010 -0.00001 0.00060
H30 0.00650 0.00344 -0.00589
H31 -0.00026 0.00033 0.00118
H32 -0.00016 -0.00029 -0.00016
H33 -0.00079 0.00006 -0.00030
H34 -0.00008 -0.00040 0.00006
H35 0.00446 0.00497 0.00525
H36 0.00093 -0.00011 0.00039
Zn1 0.00016 -0.00021 -0.00013
Zn2 -0.00013 0.00003 0.00011
Zn3 0.00046 -0.00060 0.00007
Zn4 -0.00045 -0.00023 0.00023
Zn5 -0.00034 0.00029 0.00043
Zn6 -0.00010 -0.00021 0.00020
Zn7 0.00051 0.00005 0.00032
Zn8 -0.00013 -0.00014 -0.00011
Zn9 0.00066 -0.00048 0.00038
Zn10 0.01459 0.00873 -0.01125
Zn11 0.00020 0.00009 -0.00095
Zn12 0.01020 0.00689 0.00306
Rb1 0.00054 -0.00001 0.00000
Rb2 0.00021 -0.00040 0.00009
Rb3 -0.00017 0.00016 -0.00016
Rb4 -0.00040 0.00026 0.00000
Cs1 0.00017 -0.00051 -0.00022
Cs2 0.00103 -0.00009 -0.00009
Cs3 -0.00029 0.00024 -0.00058
Cs4 0.00030 0.00017 0.00023
Au1 0.00110 -0.00014 -0.00155
Au2 -0.00054 0.00021 -0.00007
Au3 0.00166 -0.00111 -0.00052
Au4 0.00004 -0.00054 0.00109

H28 moved by -0.01500 0.00001 -0.00001; energy -128958.044708
H1 -0.00010 0.00007 -0.00005
H2 -0.00002 0.00010 -0.00016
H3 0.00000 0.00000 0.00007
H4 -0.00001 0.00008 0.00011
H5 -0.00002 0.00009 0.00053
H6 0.00023 -0.00011 -0.00018
H7 -0.00018 -0.00016 0.00020
H8 0.00007 -0.00046 0.00014
H9 0.00009 0.00012 0.00003
H10 0.00024 0.00017 -0.00023
H11 0.00022 0.00009 -0.00017
H12 0.00009 -0.00002 0.00014
H13 -0.00037 -0.00023 0.00121
H14 -0.00007 -0.00011 0.00015
H15 -0.00074 -0.00001 -0.00015
H16 -0.00003 0.00014 -0.00042
H17 -0.00004 0.00012 0.00010
H18 0.00067 -0.00014 -0.00004
H19 -0.00014 -0.00004 0.00023
H20 -0.00025 -0.00009 0.00022
H21 -0.00063 0.00019 0.00042
H22 -0.00007 0.00033 -0.00044
H23 -0.00030 -0.00009 -0.00037
H24 -0.00169 0.00104 -0.00019
H25 -0.00006 0.00010 0.00021
H26 0.00009 -0.00019 0.00002
H27 -0.00011 0.00002 0.00000
H28 0.04066 0.02142 -0.00958
H29 0.00020 0.00014 -0.00080
H30 -0.00682 -0.00308 0.00639
H31 -0.00026 0.00034 0.00114
H32 -0.00017 -0.00026 -0.00003
H33 -0.00075 0.00005 -0.00031
H34 0.00011 0.00007 -0.00014
H35 -0.00462 -0.00486 -0.00555
H36 0.00029 -0.00030 0.00030
Zn1 0.00024 -0.00017 0.00046
Zn2 0.00018 0.00039 0.00002
Zn3 0.00096 -0.00004 -0.00008
Zn4 -0.00046 -0.00018 0.00017
Zn5 -0.00033 0.00027 0.00037
Zn6 -0.00010 -0.00022 0.00015
Zn7 0.00053 0.00024 0.00039
Zn8 0.00020 -0.00009 -0.00009
Zn9 0.00060 -0.00053 0.00037
Zn10 -0.01484 -0.00940 0.01144
Zn11 -0.00125 0.00117 0.00079
Zn12 -0.01036 -0.00722 -0.00365
Rb1 0.00052 -0.00001 -0.00009
Rb2 0.00023 -0.00036 -0.00008
Rb3 -0.00022 0.00015 -0.00040
Rb4 -0.00037 0.00019 -0.00017
Cs1 0.00043 0.00037 0.00019
Cs2 -0.00059 0.00026 0.00028
Cs3 -0.00024 -0.00047 -0.00019
Cs4 -0.00093 -0.00033 0.00016
Au1 0.00109 -0.00012 -0.00146
Au2 -0.00066 0.00018 -0.00009
Au3 0.00195 0.00037 -0.00047
Au4 -0.00209 0.00102 -0.00085

H28 moved by -0.00082 0.01498 -0.00002; energy -128958.044651
H1 -0.00013 0.00002 -0.00003
H2 -0.00004 0.00010 -0.00012
H3 0.00001 -0.00004 0.00007
H4 0.00003 0.00009 0.00005
H5 0.00000 0.00015 0.00053
H6 0.00020 -0.00007 -0.00018
H7 0.00004 0.00027 -0.00061
H8 -0.00002 0.00025 0.00016
H9 -0.00023 -0.00009 -0.00002
H10 0.00023 0.00014 -0.00022
H11 0.00022 0.00010 -0.00017
H12 0.00008 -0.00004 0.00011
H13 -0.00062 -0.00035 0.00194
H14 -0.00009 -0.00005 0.00001
H15 -0.00080 0.00037 -0.00023
H16 -0.00004 0.00013 -0.00040
H17 -0.00005 0.00012 0.00010
H18 0.00068 -0.00013 -0.00004
H19 -0.00012 0.00002 -0.00024
H20 -0.00008 0.00020 -0.00004
H21 -0.00023 0.00075 0.00031
H22 -0.00028 -0.00016 -0.00004
H23 -0.00027 -0.00004 0.00014
H24 -0.00133 0.00014 -0.00010
H25 0.00018 0.00024 0.00038
H26 0.00019 -0.00013 0.00001
H27 -0.00020 -0.00006 0.00014
H28 -0.01912 -0.04983 -0.00545
H29 -0.00029 0.00699 0.00588
H30 0.00219 0.00047 -0.00375
H31 -0.00022 0.00032 0.00109
H32 -0.00024 -0.00018 -0.00002
H33 -0.00075 0.00014 -0.00022
H34 0.00076 0.00269 -0.00527
H35 0.00030 0.00158 0.00312
H36 0.00039 0.00006 0.00067
Zn1 -0.00008 0.00126 0.00010
Zn2 -0.00052 0.00003 0.00008
Zn3 0.00047 -0.00150 -0.00064
Zn4 -0.00044 -0.00013 0.00017
Zn5 -0.00033 0.00026 0.00037
Zn6 -0.00009 -0.00023 0.00016
Zn7 0.00048 0.00032 0.00019
Zn8 0.00005 -0.00028 -0.00018
Zn9 0.00058 -0.00055 0.00042
Zn10 0.00610 0.01259 -0.00545
Zn11 0.00193 0.00101 -0.00201
Zn12 0.00911 0.02005 0.00877
Rb1 0.00054 -0.00001 -0.00008
Rb2 0.00024 -0.00037 -0.00002
Rb3 -0.00018 0.00019 -0.00014
Rb4 -0.00038 0.00024 -0.00026
Cs1 0.00000 -0.00068 -0.00010
Cs2 0.00033 -0.00077 -0.00055
Cs3 -0.00042 0.00020 -0.00061
Cs4 -0.00136 0.00152 0.00029
Au1 0.00112 -0.00013 -0.00145
Au2 -0.00060 0.00022 -0.00006
Au3 0.00303 0.00136 0.00110
Au4 0.00005 0.00124 0.00234

H28 moved by 0.00082 -0.01498 0.00002; energy -128958.044655
H1 -0.00007 0.00010 -0.00006
H2 -0.00001 0.00010 -0.00018
H3 -0.00001 0.00005 0.00006
H4 -0.00004 0.00007 0.00015
H5 -0.00005 0.00006 0.00055
H6 0.00024 -0.00014 -0.00019
H7 -0.00029 -0.00018 0.00071
H8 0.00020 -0.00087 0.00053
H9 -0.00001 0.00046 -0.00001
H10 0.00025 0.00019 -0.00029
H11 0.00022 0.00009 -0.00021
H12 0.00008 0.00001 0.00011
H13 -0.00032 0.00078 -0.00028
H14 -0.00008 -0.00008 0.00020
H15 -0.00070 -0.00036 -0.00022
H16 -0.00006 0.00016 -0.00053
H17 -0.00002 0.00011 0.00007
H18 0.00066 -0.00016 -0.00008
H19 -0.00020 0.00003 0.00032
H20 -0.00032 0.00001 0.00018
H21 -0.00063 -0.00036 -0.00024
H22 0.00011 0.00014 -0.00039
H23 -0.00010 -0.00030 -0.00044
H24 0.00068 0.00006 -0.00043
H25 0.00014 0.00019 -0.00009
H26 0.00009 -0.00033 0.00009
H27 -0.00018 0.00011 -0.00005
H28 0.01916 0.04893 0.00390
H29 0.00038 -0.00664 -0.00595
H30 -0.00238 0.00001 0.00417
H31 -0.00030 0.00036 0.00123
H32 -0.00010 -0.00037 -0.00018
H33 -0.00079 -0.00004 -0.00040
H34 -0.00073 -0.00312 0.00532
H35 -0.00057 -0.00158 -0.00349
H36 0.00081 -0.00049 0.00003
Zn1 0.00049 -0.00167 0.00022
Zn2 0.00056 0.00038 0.00005
Zn3 0.00094 0.00086 0.00064
Zn4 -0.00047 -0.00027 0.00023
Zn5 -0.00034 0.00030 0.00043
Zn6 -0.00010 -0.00019 0.00020
Zn7 0.00056 -0.00002 0.00052
Zn8 0.00002 0.00005 -0.00003
Zn9 0.00068 -0.00046 0.00033
Zn10 -0.00658 -0.01290 0.00541
Zn11 -0.00298 0.00032 0.00182
Zn12 -0.00838 -0.01971 -0.00838
Rb1 0.00052 -0.00001 -0.00001
Rb2 0.00020 -0.00038 0.00003
Rb3 -0.00021 0.00012 -0.00041
Rb4 -0.00039 0.00021 0.00009
Cs1 0.00060 0.00055 0.00007
Cs2 0.00011 0.00088 0.00074
Cs3 -0.00010 -0.00043 -0.00015
Cs4 0.00083 -0.00171 0.00011
Au1 0.00107 -0.00013 -0.00156
Au2 -0.00060 0.00017 -0.00010
Au3 0.00059 -0.00214 -0.00211
Au4 -0.00209 -0.00079 -0.00208

H28 moved by -0.00199 -0.00056 0.01486; energy -128958.044402
H1 -0.00009 0.00010 0.00004
H2 0.00001 0.00010 -0.00023
H3 0.00005 -0.00003 0.00000
H4 -0.00002 0.00009 0.00020
H5 -0.00001 0.00010 0.00044
H6 0.00026 -0.00012 -0.00016
H7 -0.00030 -0.00071 0.00067
H8 0.00000 -0.00016 0.00109
H9 0.00031 -0.00010 0.00009
H10 0.00022 0.00017 0.00038
H11 0.00017 0.00003 0.00042
H12 0.00020 -0.00007 0.00052
H13 -0.00010 -0.00075 0.00560
H14 -0.00023 -0.00007 0.00018
H15 -0.00056 -0.00010 -0.00014
H16 0.00004 0.00002 0.00020
H17 -0.00016 0.00010 0.00048
H18 0.00076 -0.00009 0.00030
H19 -0.00025 -0.00016 0.00027
H20 -0.00016 -0.00001 -0.00001
H21 -0.00028 0.00034 0.00072
H22 -0.00018 0.00002 -0.00017
H23 0.00003 0.00017 -0.00044
H24 -0.00145 0.00070 -0.00063
H25 0.00018 0.00034 0.00064
H26 0.00009 -0.00028 0.00041
H27 0.00019 0.00026 0.00087
H28 0.01623 0.00097 -0.08077
H29 0.00089 -0.00206 -0.00271
H30 0.00022 -0.00019 0.00091
H31 -0.00009 0.00018 0.00179
H32 -0.00025 -0.00021 0.00013
H33 -0.00064 0.00003 0.00000
H34 -0.00044 0.00005 0.00030
H35 -0.00167 -0.00030 -0.00166
H36 0.00037 -0.00045 -0.00073
Zn1 -0.00031 0.00208 -0.00009
Zn2 0.00043 -0.00021 0.00002
Zn3 0.00055 -0.00003 -0.00076
Zn4 -0.00064 0.00002 -0.00037
Zn5 -0.00042 0.00017 -0.00007
Zn6 0.00013 -0.00021 -0.00035
Zn7 -0.00019 0.00027 -0.00022
Zn8 0.00029 -0.00025 -0.00051
Zn9 0.00046 -0.00058 0.00001
Zn10 -0.02271 -0.02196 0.04100
Zn11 -0.00007 0.00042 0.00341
Zn12 0.01069 0.02073 0.02586
Rb1 0.00053 -0.00006 -0.00061
Rb2 0.00014 -0.00039 -0.00096
Rb3 -0.00019 0.00021 -0.00102
Rb4 -0.00043 0.00020 -0.00132
Cs1 0.00039 0.00000 0.00105
Cs2 -0.00019 -0.00060 0.00054
Cs3 -0.00007 -0.00025 0.00024
Cs4 0.00005 0.00016 0.00134
Au1 0.00109 -0.00003 -0.00141
Au2 -0.00050 0.00034 -0.00002
Au3 0.00062 0.00162 0.00545
Au4 -0.00296 0.00046 -0.00024

H28 moved by 0.00199 0.00056 -0.01486; energy -128958.044414
H1 -0.00011 0.00002 -0.00012
H2 -0.00006 0.00009 -0.00007
H3 -0.00005 0.00004 0.00013
H4 0.00002 0.00006 0.00000
H5 -0.00003 0.00011 0.00064
H6 0.00018 -0.00009 -0.00021
H7 0.00005 0.00079 -0.00058
H8 0.00019 -0.00046 -0.00042
H9 -0.00055 0.00046 -0.00013
H10 0.00025 0.00016 -0.00090
H11 0.00027 0.00016 -0.00081
H12 -0.00004 0.00004 -0.00030
H13 -0.00082 0.00114 -0.00385
H14 0.00006 -0.00006 0.00001
H15 -0.00095 0.00012 -0.00032
H16 -0.00014 0.00026 -0.00113
H17 0.00009 0.00014 -0.00031
H18 0.00058 -0.00020 -0.00043
H19 -0.00007 0.00023 -0.00020
H20 -0.00024 0.00021 0.00016
H21 -0.00058 0.00005 -0.00066
H22 0.00002 -0.00003 -0.00027
H23 -0.00042 -0.00053 0.00015
H24 0.00081 -0.00052 0.00012
H25 0.00014 0.00007 -0.00035
H26 0.00019 -0.00019 -0.00030
H27 -0.00058 -0.00022 -0.00080
H28 -0.01444 0.00000 0.07841
H29 -0.00079 0.00219 0.00253
H30 -0.00037 0.00063 -0.00048
H31 -0.00043 0.00050 0.00053
H32 -0.00009 -0.00034 -0.00032
H33 -0.00090 0.00008 -0.00061
H34 0.00047 -0.00040 -0.00036
H35 0.00138 0.00029 0.00127
H36 0.00084 0.00003 0.00142
Zn1 0.00071 -0.00244 0.00043
Zn2 -0.00038 0.00063 0.00013
Zn3 0.00087 -0.00061 0.00074
Zn4 -0.00027 -0.00043 0.00078
Zn5 -0.00024 0.00039 0.00087
Zn6 -0.00032 -0.00022 0.00071
Zn7 0.00124 0.00003 0.00094
Zn8 -0.00022 0.00002 0.00031
Zn9 0.00080 -0.00044 0.00073
Zn10 0.02071 0.01988 -0.03932
Zn11 -0.00099 0.00087 -0.00354
Zn12 -0.01018 -0.02037 -0.02642
Rb1 0.00053 0.00004 0.00052
Rb2 0.00031 -0.00037 0.00098
Rb3 -0.00020 0.00010 0.00048
Rb4 -0.00034 0.00025 0.00116
Cs1 0.00022 -0.00013 -0.00108
Cs2 0.00063 0.00076 -0.00037
Cs3 -0.00046 0.00002 -0.00098
Cs4 -0.00058 -0.00036 -0.00097
Au1 0.00110 -0.00023 -0.00160
Au2 -0.00071 0.00006 -0.00013
Au3 0.00297 -0.00230 -0.00627
Au4 0.00091 -0.00001 0.00050

H29 moved by 0.01500 -0.00001 0.00001; energy -128958.044693
H1 -0.00011 0.00005 -0.00004
H2 -0.00003 0.00009 -0.00014
H3 0.00001 0.00000 0.00008
H4 0.00000 0.00008 0.00009
H5 -0.00003 0.00012 0.00055
H6 0.00021 -0.00010 -0.00018
H7 -0.00011 -0.00005 -0.00004
H8 0.00016 -0.00036 0.00056
H9 -0.00011 0.00030 -0.00004
H10 0.00024 0.00017 -0.00032
H11 0.00023 0.00010 -0.00024
H12 0.00007 0.00000 0.00007
H13 -0.00066 0.00032 0.00005
H14 -0.00007 -0.00008 0.00007
H15 -0.00071 0.00010 -0.00019
H16 -0.00008 0.00017 -0.00054
H17 -0.00003 0.00012 0.00005
H18 0.00066 -0.00015 -0.00010
H19 -0.00020 -0.00010 -0.00002
H20 0.00064 0.00044 -0.00009
H21 -0.00036 0.00050 0.00022
H22 -0.00048 -0.00014 -0.00027
H23 -0.00007 -0.00005 -0.00014
H24 -0.00029 -0.00008 -0.00043
H25 0.00022 0.00027 0.00007
H26 0.00023 -0.00026 -0.00002
H27 -0.00018 -0.00002 0.00007
H28 0.00012 -0.00029 0.00094
H29 -0.04285 0.02842 0.00661
H30 0.00020 0.00011 0.00024
H31 -0.00026 0.00035 0.00114
H32 -0.00021 -0.00024 -0.00017
H33 -0.00078 0.00006 -0.00031
H34 -0.00012 -0.00060 0.00020
H35 0.00613 -0.00751 0.00354
H36 0.00778 -0.00011 -0.00649
Zn1 0.00012 -0.00035 -0.00006
Zn2 -0.00002 0.00011 0.00015
Zn3 0.00143 -0.00045 0.00080
Zn4 -0.00044 -0.00024 0.00024
Zn5 -0.00032 0.00030 0.00045
Zn6 -0.00011 -0.00021 0.00022
Zn7 0.00050 0.00008 0.00041
Zn8 -0.00005 -0.00011 -0.00004
Zn9 0.00061 -0.00047 0.00043
Zn10 0.00055 0.00098 -0.00077
Zn11 0.01089 -0.00034 -0.00726
Zn12 0.01660 -0.01875 0.00434
Rb1 0.00054 -0.00001 -0.00001
Rb2 0.00024 -0.00039 0.00014
Rb3 -0.00018 0.00017 -0.00018
Rb4 -0.00039 0.00025 0.00002
Cs1 -0.00029 -0.00001 -0.00070
Cs2 0.00072 -0.00039 0.00021
Cs3 -0.00003 -0.00014 -0.00084
Cs4 -0.00074 -0.00072 -0.00021
Au1 0.00111 -0.00014 -0.00154
Au2 -0.00054 0.00019 -0.00010
Au3 0.00216 -0.00026 -0.00018
Au4 -0.00151 -0.00072 -0.00031

H29 moved by -0.01500 0.00001 -0.00001; energy -128958.044691
H1 -0.00010 0.00007 -0.00005
H2 -0.00002 0.00010 -0.00016
H3 -0.00001 0.00001 0.00006
H4 0.00000 0.00007 0.00011
H5 -0.00002 0.00009 0.00054
H6 0.00023 -0.00011 -0.00018
H7 -0.00014 0.00013 0.00014
H8 0.00002 -0.00026 0.00012
H9 -0.00013 0.00006 0.00002
H10 0.00024 0.00016 -0.00019
H11 0.00022 0.00009 -0.00014
H12 0.00010 -0.00003 0.00015
H13 -0.00028 0.00011 0.00165
H14 -0.00009 -0.00005 0.00013
H15 -0.00080 -0.00008 -0.00027
H16 -0.00002 0.00012 -0.00038
H17 -0.00005 0.00012 0.00012
H18 0.00068 -0.00014 -0.00003
H19 -0.00013 0.00016 0.00011
H20 -0.00101 -0.00022 0.00022
H21 -0.00049 -0.00011 -0.00015
H22 0.00032 0.00012 -0.00016
H23 -0.00030 -0.00029 -0.00016
H24 -0.00039 0.00028 -0.00009
H25 0.00010 0.00015 0.00022
H26 0.00006 -0.00020 0.00013
H27 -0.00020 0.00007 0.00002
H28 0.00042 0.00040 -0.00069
H29 0.04312 -0.02743 -0.00781
H30 -0.00037 0.00033 0.00018
H31 -0.00026 0.00033 0.00118
H32 -0.00013 -0.00031 -0.00003
H33 -0.00076 0.00004 -0.00030
H34 0.00016 0.00023 -0.00025
H35 -0.00625 0.00740 -0.00388
H36 -0.00673 -0.00029 0.00729
Zn1 0.00028 -0.00003 0.00038
Zn2 0.00006 0.00031 -0.00002
Zn3 -0.00002 -0.00016 -0.00081
Zn4 -0.00047 -0.00016 0.00016
Zn5 -0.00035 0.00026 0.00035
Zn6 -0.00008 -0.00022 0.00013
Zn7 0.00054 0.00021 0.00030
Zn8 0.00012 -0.00012 -0.00016
Zn9 0.00064 -0.00055 0.00032
Zn10 -0.00075 -0.00126 0.00025
Zn11 -0.01206 0.00167 0.00775
Zn12 -0.01671 0.01733 -0.00486
Rb1 0.00052 -0.00001 -0.00009
Rb2 0.00020 -0.00036 -0.00013
Rb3 -0.00021 0.00014 -0.00038
Rb4 -0.00038 0.00020 -0.00020
Cs1 0.00090 -0.00011 0.00066
Cs2 -0.00027 0.00053 0.00000
Cs3 -0.00050 -0.00010 0.00007
Cs4 0.00018 0.00051 0.00062
Au1 0.00108 -0.00012 -0.00148
Au2 -0.00066 0.00020 -0.00006
Au3 0.00145 -0.00046 -0.00081
Au4 -0.00052 0.00118 0.00055

H29 moved by -0.00082 0.01498 -0.00002; energy -128958.044463
H1 -0.00009 0.00007 -0.00007
H2 -0.00003 0.00010 -0.00015
H3 -0.00001 0.00003 0.00006
H4 -0.00001 0.00007 0.00010
H5 -0.00004 0.00008 0.00056
H6 0.00022 -0.00013 -0.00018
H7 0.00004 0.00061 0.00026
H8 0.00006 -0.00003 0.00061
H9 -0.00018 0.00034 0.00023
H10 0.00025 0.00018 -0.00033
H11 0.00023 0.00010 -0.00028
H12 0.00006 0.00001 0.00006
H13 -0.00029 0.00122 -0.00043
H14 -0.00007 -0.00003 0.00017
H15 -0.00076 -0.00019 -0.00030
H16 -0.00007 0.00017 -0.00054
H17 -0.00001 0.00012 0.00002
H18 0.00065 -0.00016 -0.00013
H19 -0.00018 0.00013 0.00021
H20 0.00028 0.00001 -0.00010
H21 -0.00023 0.00007 -0.00007
H22 -0.00042 0.00037 -0.00025
H23 -0.00020 -0.00021 -0.00026
H24 -0.00048 0.00027 -0.00015
H25 0.00008 0.00031 0.00013
H26 0.00012 -0.00026 -0.00008
H27 -0.00027 0.00029 -0.00010
H28 0.00020 0.00677 -0.00181
H29 0.02901 -0.07156 0.02190
H30 0.00003 0.00091 0.00021
H31 -0.00032 0.00037 0.00113
H32 -0.00006 -0.00025 -0.00020
H33 -0.00080 -0.00002 -0.00043
H34 -0.00079 0.00257 -0.00001
H35 -0.00070 0.00301 -0.00264
H36 -0.00120 -0.00098 0.00288
Zn1 0.00079 -0.00058 -0.00021
Zn2 -0.00017 -0.00007 -0.00041
Zn3 -0.00009 0.00081 0.00034
Zn4 -0.00043 -0.00025 0.00027
Zn5 -0.00032 0.00031 0.00048
Zn6 -0.00014 -0.00022 0.00025
Zn7 0.00063 0.00011 0.00038
Zn8 -0.00008 -0.00017 -0.00003
Zn9 0.00069 -0.00045 0.00048
Zn10 -0.00155 -0.00141 0.00059
Zn11 0.00116 0.00575 -0.00718
Zn12 -0.02389 0.04322 -0.01142
Rb1 0.00052 -0.00002 0.00008
Rb2 0.00023 -0.00034 0.00016
Rb3 -0.00021 0.00016 -0.00027
Rb4 -0.00039 0.00026 0.00027
Cs1 -0.00019 -0.00055 -0.00049
Cs2 -0.00011 0.00171 -0.00114
Cs3 -0.00017 0.00013 -0.00043
Cs4 -0.00013 0.00105 0.00001
Au1 0.00106 -0.00015 -0.00157
Au2 -0.00057 0.00019 -0.00009
Au3 0.00119 0.00242 -0.00300
Au4 -0.00187 0.00376 0.00294

H29 moved by 0.00082 -0.01498 0.00002; energy -128958.044443
H1 -0.00011 0.00005 -0.00001
H2 -0.00002 0.00010 -0.00015
H3 0.00001 -0.00002 0.00007
H4 0.00000 0.00008 0.00010
H5 -0.00001 0.00013 0.00052
H6 0.00022 -0.00009 -0.00019
H7 -0.00029 -0.00053 -0.00016
H8 0.00012 -0.00059 0.00007
H9 -0.00006 0.00003 -0.00026
H10 0.00023 0.00015 -0.00018
H11 0.00022 0.00009 -0.00010
H12 0.00010 -0.00004 0.00016
H13 -0.00064 -0.00080 0.00217
H14 -0.00010 -0.00010 0.00003
H15 -0.00075 0.00020 -0.00015
H16 -0.00002 0.00012 -0.00038
H17 -0.00006 0.00012 0.00014
H18 0.00069 -0.00012 0.00000
H19 -0.00015 -0.00008 -0.00012
H20 -0.00066 0.00020 0.00023
H21 -0.00062 0.00032 0.00014
H22 0.00025 -0.00039 -0.00018
H23 -0.00017 -0.00013 -0.00004
H24 -0.00019 -0.00007 -0.00037
H25 0.00024 0.00011 0.00017
H26 0.00016 -0.00020 0.00019
H27 -0.00012 -0.00023 0.00018
H28 0.00034 -0.00687 0.00207
H29 -0.03140 0.07505 -0.02325
H30 -0.00022 -0.00046 0.00022
H31 -0.00020 0.00031 0.00119
H32 -0.00028 -0.00030 0.00001
H33 -0.00073 0.00012 -0.00019
H34 0.00080 -0.00286 0.00000
H35 0.00044 -0.00302 0.00228
H36 0.00243 0.00054 -0.00222
Zn1 -0.00038 0.00020 0.00055
Zn2 0.00022 0.00049 0.00054
Zn3 0.00151 -0.00143 -0.00033
Zn4 -0.00048 -0.00016 0.00013
Zn5 -0.00035 0.00025 0.00032
Zn6 -0.00006 -0.00021 0.00010
Zn7 0.00042 0.00019 0.00033
Zn8 0.00015 -0.00006 -0.00017
Zn9 0.00057 -0.00056 0.00027
Zn10 0.00138 0.00105 -0.00115
Zn11 -0.00204 -0.00447 0.00677
Zn12 0.02610 -0.04705 0.01205
Rb1 0.00054 -0.00001 -0.00017
Rb2 0.00021 -0.00042 -0.00015
Rb3 -0.00018 0.00015 -0.00028
Rb4 -0.00038 0.00020 -0.00044
Cs1 0.00079 0.00043 0.00045
Cs2 0.00053 -0.00147 0.00126
Cs3 -0.00036 -0.00036 -0.00033
Cs4 -0.00038 -0.00125 0.00039
Au1 0.00113 -0.00011 -0.00145
Au2 -0.00063 0.00021 -0.00007
Au3 0.00243 -0.00316 0.00205
Au4 -0.00017 -0.00326 -0.00266

H29 moved by -0.00199 -0.00056 0.01486; energy -128958.044530
H1 -0.00011 0.00008 0.00002
H2 0.00001 0.00012 -0.00021
H3 0.00003 -0.00004 0.00002
H4 0.00001 0.00009 0.00014
H5 0.00000 0.00012 0.00045
H6 0.00027 -0.00011 -0.00016
H7 0.00006 -0.00016 0.00082
H8 0.00030 -0.00004 0.00066
H9 0.00030 -0.00024 0.00027
H10 0.00023 0.00018 0.00034
H11 0.00018 0.00003 0.00036
H12 0.00019 -0.00007 0.00048
H13 -0.00021 -0.00119 0.00355
H14 -0.00025 -0.00002 0.00010
H15 -0.00057 0.00030 -0.00001
H16 0.00007 0.00003 0.00011
H17 -0.00014 0.00011 0.00044
H18 0.00076 -0.00009 0.00027
H19 -0.00016 0.00041 0.00015
H20 -0.00089 -0.00011 -0.00007
H21 -0.00045 0.00016 0.00010
H22 0.00049 -0.00004 0.00017
H23 -0.00022 -0.00058 -0.00009
H24 -0.00038 0.00020 -0.00028
H25 0.00023 0.00013 0.00053
H26 0.00011 -0.00030 0.00058
H27 0.00005 -0.00019 0.00051
H28 0.00098 0.00574 -0.00220
H29 0.01284 0.02148 -0.06310
H30 -0.00024 0.00049 -0.00085
H31 -0.00011 0.00021 0.00172
H32 -0.00032 -0.00037 0.00021
H33 -0.00061 0.00008 0.00010
H34 -0.00025 0.00137 -0.00160
H35 -0.00210 0.00125 -0.00268
H36 -0.00057 -0.00057 0.00208
Zn1 -0.00024 0.00085 0.00079
Zn2 0.00014 0.00022 0.00021
Zn3 -0.00157 -0.00238 -0.00070
Zn4 -0.00062 -0.00001 -0.00030
Zn5 -0.00040 0.00016 -0.00004
Zn6 0.00010 -0.00023 -0.00031
Zn7 0.00017 0.00026 0.00001
Zn8 0.00035 -0.00001 -0.00048
Zn9 0.00043 -0.00063 -0.00010
Zn10 -0.00037 -0.00078 0.00379
Zn11 -0.01685 0.00194 0.03362
Zn12 0.01018 -0.02208 0.01545
Rb1 0.00054 -0.00001 -0.00057
Rb2 0.00012 -0.00035 -0.00089
Rb3 -0.00020 0.00012 -0.00087
Rb4 -0.00043 0.00013 -0.00116
Cs1 0.00047 -0.00016 0.00120
Cs2 0.00004 -0.00157 0.00220
Cs3 -0.00036 -0.00030 0.00044
Cs4 -0.00079 -0.00045 0.00091
Au1 0.00109 -0.00002 -0.00137
Au2 -0.00065 0.00029 -0.00001
Au3 0.00050 -0.00497 0.00274
Au4 -0.00112 0.00155 0.00249

H29 moved by 0.00199 0.00056 -0.01486; energy -128958.044545
H1 -0.00009 0.00005 -0.00010
H2 -0.00005 0.00007 -0.00010
H3 -0.00003 0.00005 0.00011
H4 -0.00001 0.00006 0.00006
H5 -0.00004 0.00009 0.00064
H6 0.00017 -0.00010 -0.00021
H7 -0.00031 0.00024 -0.00072
H8 -0.00012 -0.00058 0.00003
H9 -0.00054 0.00061 -0.00030
H10 0.00025 0.00015 -0.00085
H11 0.00027 0.00016 -0.00075
H12 -0.00003 0.00004 -0.00026
H13 -0.00071 0.00162 -0.00182
H14 0.00008 -0.00011 0.00009
H15 -0.00094 -0.00028 -0.00045
H16 -0.00016 0.00026 -0.00104
H17 0.00007 0.00012 -0.00027
H18 0.00058 -0.00020 -0.00040
H19 -0.00016 -0.00036 -0.00008
H20 0.00052 0.00033 0.00021
H21 -0.00039 0.00022 -0.00004
H22 -0.00066 0.00001 -0.00061
H23 -0.00016 0.00025 -0.00021
H24 -0.00029 0.00001 -0.00023
H25 0.00008 0.00029 -0.00024
H26 0.00017 -0.00016 -0.00048
H27 -0.00044 0.00024 -0.00043
H28 -0.00046 -0.00564 0.00247
H29 -0.01090 -0.02179 0.06062
H30 0.00006 -0.00005 0.00128
H31 -0.00041 0.00047 0.00060
H32 -0.00001 -0.00018 -0.00040
H33 -0.00093 0.00003 -0.00071
H34 0.00028 -0.00171 0.00154
H35 0.00181 -0.00118 0.00229
H36 0.00179 0.00015 -0.00138
Zn1 0.00064 -0.00123 -0.00045
Zn2 -0.00010 0.00019 -0.00007
Zn3 0.00297 0.00174 0.00075
Zn4 -0.00029 -0.00040 0.00070
Zn5 -0.00026 0.00040 0.00084
Zn6 -0.00029 -0.00020 0.00066
Zn7 0.00087 0.00003 0.00070
Zn8 -0.00028 -0.00023 0.00028
Zn9 0.00083 -0.00038 0.00085
Zn10 0.00017 0.00048 -0.00430
Zn11 0.01401 -0.00028 -0.03111
Zn12 -0.01022 0.02147 -0.01670
Rb1 0.00053 -0.00002 0.00048
Rb2 0.00032 -0.00040 0.00090
Rb3 -0.00019 0.00020 0.00032
Rb4 -0.00033 0.00033 0.00100
Cs1 0.00014 0.00004 -0.00123
Cs2 0.00038 0.00183 -0.00209
Cs3 -0.00017 0.00006 -0.00118
Cs4 0.00026 0.00026 -0.00054
Au1 0.00110 -0.00024 -0.00165
Au2 -0.00055 0.00011 -0.00015
Au3 0.00309 0.00414 -0.00364
Au4 -0.00092 -0.00109 -0.00223

H30 moved by 0.01500 -0.00001 0.00001; energy -128958.043926
H1 -0.00006 0.00011 -0.00006
H2 -0.00001 0.00010 -0.00019
H3 -0.00001 0.00002 0.00006
H4 -0.00002 0.00008 0.00016
H5 -0.00007 0.00005 0.00052
H6 0.00025 -0.00013 -0.00017
H7 -0.00031 -0.00006 0.00047
H8 0.00011 -0.00036 0.00075
H9 0.00030 0.00007 0.00009
H10 0.00024 0.00016 -0.00010
H11 0.00021 0.00008 -0.00005
H12 0.00013 -0.00003 0.00021
H13 -0.00069 0.00047 0.00089
H14 -0.00042 -0.00010 0.00022
H15 -0.00020 0.00026 -0.00056
H16 0.00001 0.00009 -0.00027
H17 -0.00007 0.00011 0.00016
H18 0.00070 -0.00013 0.00001
H19 -0.00014 0.00003 -0.00002
H20 -0.00017 0.00004 -0.00016
H21 -0.00046 0.00047 0.00104
H22 -0.00015 -0.00009 -0.00002
H23 -0.00022 -0.00018 -0.00006
H24 0.00085 -0.00023 -0.00025
H25 0.00008 0.00019 0.00044
H26 0.00015 -0.00034 0.00033
H27 -0.00025 0.00001 0.00003
H28 0.00696 0.00271 0.00140
H29 0.00033 0.00022 -0.00020
H30 -0.14656 -0.01449 -0.03266
H31 -0.00026 0.00031 0.00137
H32 -0.00010 -0.00023 0.00000
H33 -0.00080 0.00005 -0.00030
H34 0.00496 -0.00044 0.00193
H35 0.00257 0.00127 0.00013
H36 0.00016 -0.00024 0.00012
Zn1 0.00009 -0.00010 -0.00050
Zn2 0.00042 0.00027 -0.00076
Zn3 -0.00032 -0.00032 -0.00016
Zn4 -0.00053 -0.00015 0.00008
Zn5 -0.00038 0.00025 0.00028
Zn6 -0.00003 -0.00021 0.00006
Zn7 0.00068 0.00025 0.00012
Zn8 -0.00002 -0.00016 -0.00035
Zn9 0.00072 -0.00055 0.00022
Zn10 0.12336 0.01239 0.02721
Zn11 -0.00010 0.00083 0.00028
Zn12 0.00010 -0.00343 -0.00153
Rb1 0.00052 -0.00002 -0.00015
Rb2 0.00016 -0.00034 -0.00013
Rb3 -0.00020 0.00016 -0.00034
Rb4 -0.00041 0.00021 -0.00033
Cs1 0.00194 0.00248 -0.00164
Cs2 0.00020 0.00058 0.00104
Cs3 -0.00063 0.00042 0.00060
Cs4 0.00093 -0.00123 0.00144
Au1 0.00105 -0.00011 -0.00151
Au2 -0.00066 0.00022 -0.00001
Au3 0.00401 -0.00088 -0.00015
Au4 0.00207 -0.00042 0.00094

H30 moved by -0.01500 0.00001 -0.00001; energy -128958.043973
H1 -0.00014 0.00001 -0.00003
H2 -0.00004 0.00010 -0.00011
H3 0.00001 -0.00001 0.00007
H4 0.00002 0.00008 0.00004
H5 0.00002 0.00016 0.00056
H6 0.00019 -0.00008 -0.00019
H7 0.00006 0.00014 -0.00037
H8 0.00007 -0.00026 -0.00008
H9 -0.00054 0.00029 -0.00012
H10 0.00024 0.00016 -0.00041
H11 0.00023 0.00011 -0.00033
H12 0.00003 0.00000 0.00001
H13 -0.00024 -0.00005 0.00081
H14 0.00025 -0.00003 -0.00002
H15 -0.00131 -0.00024 0.00011
H16 -0.00010 0.00019 -0.00066
H17 0.00000 0.00012 0.00001
H18 0.00064 -0.00016 -0.00014
H19 -0.00018 0.00002 0.00011
H20 -0.00023 0.00016 0.00030
H21 -0.00040 -0.00009 -0.00100
H22 -0.00001 0.00008 -0.00041
H23 -0.00015 -0.00016 -0.00024
H24 -0.00155 0.00045 -0.00028
H25 0.00024 0.00023 -0.00014
H26 0.00013 -0.00012 -0.00022
H27 -0.00014 0.00004 0.00006
H28 -0.00635 -0.00259 -0.00117
H29 -0.00024 -0.00005 0.00002
H30 0.13753 0.01392 0.03029
H31 -0.00026 0.00037 0.00095
H32 -0.00024 -0.00032 -0.00019
H33 -0.00073 0.00006 -0.00031
H34 -0.00487 0.00002 -0.00195
H35 -0.00284 -0.00123 -0.00050
H36 0.00105 -0.00017 0.00057
Zn1 0.00032 -0.00028 0.00084
Zn2 -0.00038 0.00015 0.00090
Zn3 0.00175 -0.00031 0.00015
Zn4 -0.00038 -0.00026 0.00031
Zn5 -0.00029 0.00031 0.00051
Zn6 -0.00017 -0.00022 0.00029
Zn7 0.00036 0.00004 0.00059
Zn8 0.00009 -0.00008 0.00015
Zn9 0.00054 -0.00046 0.00052
Zn10 -0.11479 -0.01158 -0.02493
Zn11 -0.00096 0.00043 -0.00044
Zn12 -0.00011 0.00289 0.00066
Rb1 0.00054 -0.00001 0.00005
Rb2 0.00028 -0.00041 0.00014
Rb3 -0.00019 0.00015 -0.00021
Rb4 -0.00036 0.00024 0.00015
Cs1 -0.00136 -0.00269 0.00167
Cs2 0.00025 -0.00042 -0.00085
Cs3 0.00009 -0.00065 -0.00137
Cs4 -0.00145 0.00100 -0.00100
Au1 0.00114 -0.00016 -0.00150
Au2 -0.00054 0.00017 -0.00015
Au3 -0.00044 0.00012 -0.00082
Au4 -0.00410 0.00088 -0.00070

H30 moved by -0.00082 0.01498 -0.00002; energy -128958.044870
H1 -0.00014 -0.00001 -0.00001
H2 -0.00003 0.00011 -0.00012
H3 0.00001 -0.00004 0.00005
H4 0.00001 0.00008 0.00005
H5 0.00001 0.00019 0.00053
H6 0.00021 -0.00007 -0.00018
H7 -0.00008 -0.00024 -0.00026
H8 0.00019 -0.00015 -0.00005
H9 -0.00018 0.00016 0.00000
H10 0.00024 0.00014 -0.00032
H11 0.00023 0.00012 -0.00026
H12 0.00006 -0.00003 0.00006
H13 -0.00107 -0.00011 0.00216
H14 -0.00003 0.00000 -0.00037
H15 -0.00067 0.00028 -0.00036
H16 -0.00004 0.00016 -0.00050
H17 -0.00003 0.00013 0.00004
H18 0.00066 -0.00014 -0.00009
H19 -0.00017 -0.00001 0.00005
H20 -0.00026 0.00013 -0.00015
H21 -0.00034 0.00032 0.00026
H22 -0.00007 -0.00015 -0.00005
H23 -0.00022 -0.00013 -0.00013
H24 -0.00030 -0.00003 -0.00032
H25 0.00018 0.00011 0.00043
H26 0.00010 0.00007 -0.00020
H27 -0.00020 -0.00007 0.00004
H28 0.00315 0.00029 0.00008
H29 -0.00007 0.00076 0.00020
H30 -0.00588 -0.01987 0.00771
H31 -0.00025 0.00034 0.00092
H32 -0.00025 -0.00023 -0.00002
H33 -0.00075 0.00011 -0.00031
H34 -0.00589 0.00219 -0.00224
H35 0.00056 0.00094 -0.00043
H36 0.00060 0.00049 0.00056
Zn1 0.00016 0.00081 0.00018
Zn2 0.00005 0.00018 0.00077
Zn3 0.00099 -0.00086 -0.00049
Zn4 -0.00040 -0.00015 0.00025
Zn5 -0.00031 0.00029 0.00044
Zn6 -0.00014 -0.00025 0.00023
Zn7 0.00059 0.00036 0.00026
Zn8 0.00013 -0.00037 -0.00015
Zn9 0.00056 -0.00054 0.00049
Zn10 0.00318 0.00663 0.00205
Zn11 -0.00036 -0.00029 -0.00060
Zn12 0.00173 -0.00015 -0.00063
Rb1 0.00053 -0.00001 -0.00001
Rb2 0.00022 -0.00038 0.00017
Rb3 -0.00019 0.00016 -0.00019
Rb4 -0.00035 0.00019 -0.00006
Cs1 0.00248 0.00290 -0.00224
Cs2 0.00084 -0.00046 -0.00125
Cs3 0.00005 -0.00025 -0.00139
Cs4 -0.00083 0.00445 -0.00311
Au1 0.00111 -0.00013 -0.00142
Au2 -0.00064 0.00019 -0.00007
Au3 0.00464 0.00016 0.00050
Au4 -0.00335 0.00173 -0.00048

H30 moved by 0.00082 -0.01498 0.00002; energy -128958.044863
H1 -0.00007 0.00013 -0.00007
H2 -0.00002 0.00009 -0.00019
H3 -0.00001 0.00005 0.00008
H4 -0.00002 0.00008 0.00015
H5 -0.00005 0.00002 0.00056
H6 0.00023 -0.00015 -0.00018
H7 -0.00017 0.00032 0.00036
H8 -0.00001 -0.00048 0.00072
H9 -0.00006 0.00021 -0.00003
H10 0.00024 0.00019 -0.00019
H11 0.00021 0.00007 -0.00012
H12 0.00010 0.00000 0.00016
H13 0.00014 0.00051 -0.00043
H14 -0.00014 -0.00013 0.00057
H15 -0.00083 -0.00026 -0.00008
H16 -0.00005 0.00013 -0.00042
H17 -0.00004 0.00011 0.00012
H18 0.00068 -0.00015 -0.00004
H19 -0.00015 0.00006 0.00004
H20 -0.00013 0.00007 0.00030
H21 -0.00051 0.00006 -0.00019
H22 -0.00009 0.00014 -0.00038
H23 -0.00016 -0.00021 -0.00017
H24 -0.00037 0.00023 -0.00019
H25 0.00014 0.00031 -0.00013
H26 0.00018 -0.00053 0.00031
H27 -0.00018 0.00012 0.00005
H28 -0.00264 -0.00025 0.00014
H29 0.00017 -0.00059 -0.00038
H30 0.00690 0.02045 -0.00694
H31 -0.00027 0.00034 0.00140
H32 -0.00008 -0.00032 -0.00017
H33 -0.00079 0.00000 -0.00030
H34 0.00595 -0.00256 0.00221
H35 -0.00083 -0.00094 0.00004
H36 0.00061 -0.00090 0.00013
Zn1 0.00024 -0.00118 0.00015
Zn2 -0.00001 0.00025 -0.00063
Zn3 0.00044 0.00022 0.00047
Zn4 -0.00051 -0.00026 0.00015
Zn5 -0.00035 0.00027 0.00036
Zn6 -0.00006 -0.00018 0.00012
Zn7 0.00045 -0.00006 0.00045
Zn8 -0.00005 0.00014 -0.00006
Zn9 0.00069 -0.00048 0.00026
Zn10 -0.00441 -0.00714 -0.00280
Zn11 -0.00070 0.00157 0.00044
Zn12 -0.00180 -0.00039 -0.00021
Rb1 0.00053 -0.00002 -0.00008
Rb2 0.00022 -0.00038 -0.00016
Rb3 -0.00020 0.00015 -0.00036
Rb4 -0.00041 0.00026 -0.00012
Cs1 -0.00196 -0.00309 0.00231
Cs2 -0.00041 0.00062 0.00145
Cs3 -0.00058 0.00003 0.00063
Cs4 0.00028 -0.00448 0.00334
Au1 0.00108 -0.00013 -0.00159
Au2 -0.00057 0.00021 -0.00009
Au3 -0.00106 -0.00089 -0.00147
Au4 0.00129 -0.00125 0.00072

H30 moved by -0.00199 -0.00056 0.01486; energy -128958.044878
H1 -0.00013 0.00007 0.00004
H2 -0.00001 0.00010 -0.00018
H3 0.00004 -0.00002 0.00002
H4 0.00000 0.00009 0.00014
H5 0.00001 0.00014 0.00049
H6 0.00022 -0.00012 -0.00015
H7 -0.00016 0.00007 0.00015
H8 0.00004 -0.00003 0.00062
H9 0.00001 0.00024 0.00082
H10 0.00022 0.00016 0.00019
H11 0.00018 0.00005 0.00020
H12 0.00017 -0.00006 0.00034
H13 -0.00141 0.00062 0.00120
H14 -0.00013 -0.00001 0.00029
H15 -0.00108 -0.00012 -0.00006
H16 0.00006 0.00004 0.00003
H17 -0.00011 0.00011 0.00032
H18 0.00073 -0.00011 0.00014
H19 -0.00014 0.00003 -0.00001
H20 -0.00024 -0.00001 -0.00009
H21 -0.00002 0.00025 0.00060
H22 -0.00009 -0.00007 -0.00011
H23 -0.00016 -0.00014 -0.00013
H24 -0.00040 0.00004 -0.00037
H25 0.00026 0.00029 0.00100
H26 0.00016 -0.00037 0.00052
H27 -0.00019 0.00000 0.00027
H28 -0.00682 -0.00459 -0.00032
H29 0.00005 0.00004 -0.00114
H30 -0.01133 0.00842 -0.01978
H31 -0.00019 0.00023 0.00160
H32 -0.00018 -0.00022 0.00011
H33 -0.00077 0.00007 -0.00017
H34 0.00002 0.00165 -0.00160
H35 -0.00054 -0.00026 -0.00203
H36 0.00047 -0.00070 -0.00068
Zn1 0.00099 0.00037 -0.00123
Zn2 -0.00027 -0.00005 -0.00020
Zn3 0.00024 -0.00057 -0.00004
Zn4 -0.00057 -0.00002 -0.00014
Zn5 -0.00039 0.00020 0.00009
Zn6 0.00005 -0.00022 -0.00016
Zn7 0.00059 0.00041 -0.00018
Zn8 -0.00006 -0.00032 -0.00058
Zn9 0.00068 -0.00060 0.00007
Zn10 0.01399 0.00233 0.01054
Zn11 -0.00140 0.00085 0.00119
Zn12 0.00033 0.00063 0.00384
Rb1 0.00052 -0.00002 -0.00033
Rb2 0.00023 -0.00033 -0.00067
Rb3 -0.00019 0.00017 -0.00053
Rb4 -0.00045 0.00022 -0.00074
Cs1 -0.00232 -0.00329 0.00322
Cs2 0.00116 -0.00091 -0.00037
Cs3 -0.00017 -0.00084 -0.00089
Cs4 -0.00024 -0.00308 0.00394
Au1 0.00101 -0.00007 -0.00145
Au2 -0.00068 0.00027 0.00005
Au3 0.00691 -0.00014 0.00011
Au4 0.00153 -0.00085 0.00219

H30 moved by 0.00199 0.00056 -0.01486; energy -128958.044870
H1 -0.00008 0.00005 -0.00012
H2 -0.00003 0.00009 -0.00012
H3 -0.00004 0.00003 0.00011
H4 -0.00001 0.00006 0.00006
H5 -0.00005 0.00007 0.00059
H6 0.00022 -0.00009 -0.00021
H7 -0.00008 0.00002 -0.00005
H8 0.00014 -0.00059 0.00006
H9 -0.00024 0.00012 -0.00085
H10 0.00025 0.00017 -0.00070
H11 0.00026 0.00013 -0.00058
H12 0.00000 0.00003 -0.00012
H13 0.00049 -0.00021 0.00052
H14 -0.00004 -0.00012 -0.00009
H15 -0.00043 0.00014 -0.00039
H16 -0.00015 0.00024 -0.00096
H17 0.00003 0.00012 -0.00015
H18 0.00061 -0.00018 -0.00026
H19 -0.00018 0.00002 0.00010
H20 -0.00016 0.00021 0.00023
H21 -0.00083 0.00014 -0.00053
H22 -0.00007 0.00005 -0.00032
H23 -0.00021 -0.00020 -0.00017
H24 -0.00028 0.00017 -0.00015
H25 0.00005 0.00013 -0.00071
H26 0.00012 -0.00009 -0.00041
H27 -0.00019 0.00005 -0.00018
H28 0.00735 0.00467 0.00058
H29 0.00006 0.00013 0.00097
H30 0.01222 -0.00796 0.02073
H31 -0.00033 0.00045 0.00072
H32 -0.00016 -0.00033 -0.00031
H33 -0.00077 0.00004 -0.00045
H34 -0.00001 -0.00201 0.00153
H35 0.00027 0.00026 0.00165
H36 0.00074 0.00028 0.00137
Zn1 -0.00058 -0.00075 0.00155
Zn2 0.00032 0.00047 0.00034
Zn3 0.00118 -0.00007 0.00003
Zn4 -0.00034 -0.00039 0.00054
Zn5 -0.00027 0.00036 0.00071
Zn6 -0.00025 -0.00020 0.00051
Zn7 0.00044 -0.00012 0.00090
Zn8 0.00014 0.00009 0.00038
Zn9 0.00057 -0.00041 0.00068
Zn10 -0.01505 -0.00271 -0.01154
Zn11 0.00034 0.00041 -0.00134
Zn12 -0.00042 -0.00119 -0.00469
Rb1 0.00054 0.00000 0.00024
Rb2 0.00022 -0.00043 0.00068
Rb3 -0.00020 0.00014 -0.00003
Rb4 -0.00031 0.00024 0.00056
Cs1 0.00285 0.00305 -0.00319
Cs2 -0.00073 0.00108 0.00056
Cs3 -0.00036 0.00062 0.00016
Cs4 -0.00030 0.00304 -0.00362
Au1 0.00118 -0.00019 -0.00157
Au2 -0.00053 0.00013 -0.00021
Au3 -0.00332 -0.00058 -0.00107
Au4 -0.00358 0.00131 -0.00194

H31 moved by 0.01500 -0.00001 0.00001; energy -128958.044888
H1 -0.00016 0.00003 0.00016
H2 -0.00005 0.00002 -0.00014
H3 0.00005 -0.00007 0.00000
H4 0.00003 0.00018 0.00009
H5 -0.00002 0.00012 0.00043
H6 0.00017 -0.00004 -0.00010
H7 -0.00014 0.00004 0.00010
H8 0.00006 -0.00034 0.00044
H9 -0.00007 0.00019 0.00009
H10 0.00013 0.00013 0.00081
H11 -0.00006 0.00002 0.00056
H12 -0.00045 -0.00057 -0.00109
H13 -0.00045 0.00017 0.00101
H14 -0.00012 -0.00010 0.00017
H15 -0.00071 0.00001 -0.00014
H16 0.00044 0.00024 0.00003
H17 -0.00063 -0.00046 0.00146
H18 0.00061 0.00011 -0.00044
H19 -0.00020 0.00013 0.00006
H20 -0.00020 0.00011 0.00006
H21 -0.00041 0.00019 0.00004
H22 -0.00007 -0.00002 -0.00022
H23 -0.00017 -0.00035 -0.00027
H24 -0.00036 0.00008 -0.00021
H25 -0.00007 0.00039 -0.00026
H26 0.00004 -0.00098 -0.00050
H27 0.00469 -0.00595 -0.00028
H28 0.00027 0.00007 0.00030
H29 0.00005 0.00003 0.00006
H30 -0.00009 0.00022 0.00028
H31 -0.01659 0.01223 -0.00115
H32 0.00010 -0.00061 0.00006
H33 -0.00011 0.00150 -0.00071
H34 0.00001 -0.00020 0.00015
H35 -0.00019 0.00000 -0.00010
H36 0.00060 -0.00022 0.00038
Zn1 0.00009 -0.00018 0.00008
Zn2 0.00012 0.00024 0.00000
Zn3 0.00066 -0.00034 -0.00011
Zn4 -0.00334 0.00023 0.00240
Zn5 -0.00123 -0.00035 0.00128
Zn6 -0.00083 0.00124 -0.00235
Zn7 0.00978 -0.00777 0.00228
Zn8 -0.00032 0.00081 -0.00037
Zn9 0.00247 -0.00041 0.00036
Zn10 -0.00009 -0.00012 -0.00037
Zn11 -0.00049 0.00061 -0.00017
Zn12 -0.00004 -0.00030 -0.00053
Rb1 0.00051 0.00011 0.00055
Rb2 0.00009 -0.00027 0.00000
Rb3 -0.00131 -0.00009 0.00043
Rb4 -0.00032 0.00017 -0.00001
Cs1 0.00030 -0.00006 -0.00011
Cs2 0.00034 0.00021 -0.00042
Cs3 -0.00026 -0.00012 -0.00054
Cs4 -0.00056 -0.00032 -0.00024
Au1 0.00906 -0.00050 -0.00274
Au2 -0.00136 0.00100 -0.00018
Au3 0.00180 -0.00035 -0.00045
Au4 -0.00101 0.00025 0.00011

H31 moved by -0.01500 0.00001 -0.00001; energy -128958.044897
H1 -0.00004 0.00009 -0.00024
H2 0.00001 0.00017 -0.00016
H3 -0.00005 0.00008 0.00013
H4 -0.00004 -0.00003 0.00012
H5 -0.00003 0.00010 0.00065
H6 0.00027 -0.00017 -0.00026
H7 -0.00011 0.00004 0.00001
H8 0.00012 -0.00029 0.00025
H9 -0.00016 0.00017 -0.00012
H10 0.00035 0.00021 -0.00128
H11 0.00051 0.00016 -0.00093
H12 0.00062 0.00055 0.00132
H13 -0.00048 0.00024 0.00072
H14 -0.00005 -0.00004 0.00003
H15 -0.00079 0.00001 -0.00031
H16 -0.00053 0.00005 -0.00094
H17 0.00056 0.00070 -0.00131
H18 0.00073 -0.00041 0.00030
H19 -0.00013 -0.00008 0.00002
H20 -0.00020 0.00009 0.00009
H21 -0.00044 0.00019 0.00003
H22 -0.00009 0.00001 -0.00021
H23 -0.00021 0.00001 -0.00003
H24 -0.00031 0.00012 -0.00030
H25 0.00039 0.00006 0.00055
H26 0.00025 0.00052 0.00060
H27 -0.00499 0.00592 0.00038
H28 0.00026 -0.00001 -0.00005
H29 0.00005 0.00015 -0.00024
H30 -0.00010 0.00021 0.00014
H31 0.01596 -0.01121 0.00260
H32 -0.00043 0.00006 -0.00025
H33 -0.00143 -0.00139 0.00009
H34 0.00003 -0.00016 -0.00019
H35 -0.00008 0.00001 -0.00028
H36 0.00060 -0.00019 0.00030
Zn1 0.00031 -0.00019 0.00024
Zn2 -0.00007 0.00018 0.00013
Zn3 0.00075 -0.00030 0.00009
Zn4 0.00241 -0.00068 -0.00199
Zn5 0.00056 0.00093 -0.00046
Zn6 0.00071 -0.00164 0.00272
Zn7 -0.00879 0.00780 -0.00161
Zn8 0.00038 -0.00104 0.00017
Zn9 -0.00121 -0.00058 0.00038
Zn10 -0.00010 -0.00016 -0.00014
Zn11 -0.00056 0.00066 0.00002
Zn12 -0.00004 -0.00028 -0.00032
Rb1 0.00055 -0.00014 -0.00064
Rb2 0.00035 -0.00049 0.00000
Rb3 0.00092 0.00040 -0.00096
Rb4 -0.00045 0.00029 -0.00017
Cs1 0.00031 -0.00007 0.00009
Cs2 0.00010 -0.00005 0.00061
Cs3 -0.00027 -0.00011 -0.00022
Cs4 0.00004 0.00012 0.00060
Au1 -0.00686 0.00017 0.00055
Au2 0.00016 -0.00058 0.00003
Au3 0.00180 -0.00040 -0.00051
Au4 -0.00102 0.00022 0.00014

H31 moved by -0.00082 0.01498 -0.00002; energy -128958.044765
H1 -0.00002 0.00006 -0.00017
H2 -0.00001 0.00012 -0.00016
H3 -0.00005 0.00003 0.00009
H4 -0.00004 0.00004 0.00007
H5 -0.00006 0.00011 0.00061
H6 0.00028 -0.00013 -0.00025
H7 -0.00013 0.00002 -0.00008
H8 0.00011 -0.00029 0.00022
H9 -0.00016 0.00018 -0.00012
H10 0.00052 -0.00052 -0.00129
H11 0.00026 0.00114 -0.00163
H12 0.00030 -0.00045 0.00041
H13 -0.00048 0.00025 0.00071
H14 -0.00006 -0.00005 0.00003
H15 -0.00078 0.00000 -0.00032
H16 0.00001 0.00134 -0.00042
H17 0.00017 0.00020 -0.00018
H18 0.00061 0.00063 0.00028
H19 -0.00015 0.00004 0.00008
H20 -0.00020 0.00008 0.00007
H21 -0.00041 0.00020 0.00002
H22 -0.00011 -0.00001 -0.00017
H23 -0.00013 -0.00015 -0.00017
H24 -0.00039 0.00009 -0.00021
H25 0.00013 0.00331 0.00038
H26 -0.00021 0.00225 0.00163
H27 -0.00039 0.00255 0.00188
H28 0.00026 0.00001 -0.00005
H29 0.00006 0.00012 -0.00023
H30 -0.00013 0.00021 0.00009
H31 0.01170 -0.03268 -0.00913
H32 -0.00016 -0.00024 -0.00007
H33 -0.00086 0.00004 -0.00061
H34 0.00002 -0.00015 -0.00021
H35 -0.00012 0.00000 -0.00027
H36 0.00058 -0.00021 0.00023
Zn1 0.00028 -0.00022 0.00027
Zn2 -0.00004 0.00021 0.00017
Zn3 0.00074 -0.00030 0.00011
Zn4 0.00032 0.00319 0.00026
Zn5 0.00007 -0.00008 -0.00238
Zn6 -0.00144 -0.00050 0.00015
Zn7 -0.01051 0.02226 -0.00496
Zn8 -0.00115 -0.00032 -0.00032
Zn9 0.00205 -0.00004 0.00172
Zn10 -0.00005 -0.00018 -0.00012
Zn11 -0.00051 0.00066 0.00002
Zn12 -0.00007 -0.00029 -0.00031
Rb1 0.00052 0.00003 -0.00037
Rb2 0.00024 -0.00040 0.00012
Rb3 -0.00001 0.00011 -0.00055
Rb4 -0.00013 0.00015 0.00018
Cs1 0.00030 -0.00007 0.00012
Cs2 0.00032 -0.00009 0.00048
Cs3 -0.00027 -0.00011 -0.00023
Cs4 -0.00041 -0.00010 0.00236
Au1 0.00133 -0.00324 0.00971
Au2 -0.00228 0.00135 0.00289
Au3 0.00179 -0.00041 -0.00050
Au4 -0.00104 0.00020 0.00012

H31 moved by 0.00082 -0.01498 0.00002; energy -128958.044742
H1 -0.00018 0.00006 0.00009
H2 -0.00003 0.00007 -0.00015
H3 0.00005 -0.00002 0.00004
H4 0.00004 0.00011 0.00013
H5 0.00002 0.00010 0.00047
H6 0.00017 -0.00008 -0.00012
H7 -0.00012 0.00007 0.00019
H8 0.00007 -0.00034 0.00046
H9 -0.00008 0.00018 0.00010
H10 -0.00004 0.00085 0.00082
H11 0.00019 -0.00096 0.00127
H12 -0.00013 0.00042 -0.00019
H13 -0.00045 0.00017 0.00102
H14 -0.00011 -0.00008 0.00018
H15 -0.00072 0.00002 -0.00013
H16 -0.00012 -0.00104 -0.00053
H17 -0.00024 0.00004 0.00035
H18 0.00074 -0.00092 -0.00041
H19 -0.00018 0.00002 0.00001
H20 -0.00020 0.00013 0.00007
H21 -0.00044 0.00018 0.00005
H22 -0.00005 -0.00001 -0.00027
H23 -0.00024 -0.00020 -0.00013
H24 -0.00028 0.00011 -0.00031
H25 0.00020 -0.00300 -0.00007
H26 0.00047 -0.00265 -0.00150
H27 0.00003 -0.00256 -0.00180
H28 0.00027 0.00006 0.00030
H29 0.00004 0.00005 0.00005
H30 -0.00006 0.00022 0.00033
H31 -0.01349 0.03576 0.01073
H32 -0.00018 -0.00031 -0.00013
H33 -0.00066 0.00009 -0.00003
H34 0.00001 -0.00021 0.00017
H35 -0.00015 0.00001 -0.00010
H36 0.00062 -0.00021 0.00045
Zn1 0.00011 -0.00015 0.00005
Zn2 0.00009 0.00021 -0.00004
Zn3 0.00067 -0.00034 -0.00013
Zn4 -0.00124 -0.00362 0.00016
Zn5 -0.00076 0.00063 0.00318
Zn6 0.00128 0.00008 0.00018
Zn7 0.01272 -0.02412 0.00561
Zn8 0.00124 0.00005 0.00017
Zn9 -0.00077 -0.00104 -0.00086
Zn10 -0.00014 -0.00010 -0.00039
Zn11 -0.00054 0.00061 -0.00017
Zn12 -0.00001 -0.00030 -0.00054
Rb1 0.00054 -0.00006 0.00028
Rb2 0.00020 -0.00036 -0.00012
Rb3 -0.00039 0.00020 0.00000
Rb4 -0.00063 0.00030 -0.00036
Cs1 0.00031 -0.00006 -0.00014
Cs2 0.00012 0.00024 -0.00028
Cs3 -0.00025 -0.00012 -0.00054
Cs4 -0.00010 -0.00013 -0.00201
Au1 0.00088 0.00302 -0.01210
Au2 0.00109 -0.00102 -0.00306
Au3 0.00181 -0.00033 -0.00046
Au4 -0.00099 0.00027 0.00013

H31 moved by -0.00199 -0.00056 0.01486; energy -128958.044096
H1 -0.00028 0.00003 0.00025
H2 -0.00008 -0.00002 -0.00025
H3 0.00021 -0.00007 0.00000
H4 0.00007 0.00023 0.00019
H5 0.00010 0.00015 0.00036
H6 0.00009 -0.00007 -0.00010
H7 -0.00010 0.00016 0.00078
H8 0.00002 -0.00039 0.00090
H9 0.00003 0.00019 0.00052
H10 0.00035 0.00128 0.00437
H11 -0.00035 -0.00129 0.00247
H12 0.00054 0.00144 0.00064
H13 -0.00039 0.00005 0.00155
H14 -0.00018 -0.00008 0.00045
H15 -0.00062 0.00005 0.00019
H16 0.00042 0.00018 -0.00005
H17 -0.00010 -0.00023 0.00010
H18 0.00093 -0.00106 -0.00080
H19 -0.00014 -0.00007 0.00016
H20 -0.00024 0.00013 0.00015
H21 -0.00041 0.00010 -0.00002
H22 0.00000 0.00005 -0.00031
H23 -0.00024 -0.00009 -0.00026
H24 -0.00030 0.00016 -0.00030
H25 0.00000 -0.00543 0.00057
H26 0.00025 -0.00026 -0.00140
H27 0.00064 -0.00102 -0.00153
H28 0.00029 -0.00004 0.00074
H29 0.00003 0.00007 0.00046
H30 0.00011 -0.00001 0.00066
H31 0.00021 -0.01042 -0.12400
H32 -0.00034 -0.00051 -0.00066
H33 -0.00122 -0.00084 -0.00081
H34 0.00007 -0.00036 0.00065
H35 -0.00049 -0.00001 0.00028
H36 0.00087 0.00010 0.00112
Zn1 -0.00010 0.00004 -0.00044
Zn2 0.00022 0.00012 -0.00045
Zn3 0.00066 -0.00042 -0.00052
Zn4 -0.00178 -0.00468 0.00301
Zn5 -0.00028 0.00329 0.00387
Zn6 0.00409 0.00145 0.00232
Zn7 -0.00686 0.01704 0.00772
Zn8 0.00068 0.00088 0.00236
Zn9 0.00014 0.00124 0.00100
Zn10 -0.00046 0.00016 -0.00084
Zn11 -0.00085 0.00049 -0.00057
Zn12 0.00036 -0.00025 -0.00086
Rb1 0.00034 0.00008 0.00111
Rb2 0.00014 -0.00036 -0.00065
Rb3 -0.00025 -0.00006 0.00133
Rb4 -0.00091 0.00052 -0.00104
Cs1 0.00035 -0.00009 -0.00055
Cs2 0.00009 -0.00001 0.00005
Cs3 -0.00022 -0.00009 -0.00114
Cs4 -0.00045 0.00130 0.00751
Au1 0.00500 -0.00551 0.08929
Au2 -0.00059 0.00265 0.00048
Au3 0.00179 -0.00026 -0.00041
Au4 -0.00086 0.00041 0.00033

H31 moved by 0.00199 0.00056 -0.01486; energy -128958.044022
H1 0.00008 0.00009 -0.00034
H2 0.00004 0.00022 -0.00005
H3 -0.00022 0.00008 0.00013
H4 -0.00008 -0.00007 0.00001
H5 -0.00015 0.00006 0.00072
H6 0.00036 -0.00014 -0.00026
H7 -0.00015 -0.00008 -0.00067
H8 0.00016 -0.00024 -0.00021
H9 -0.00026 0.00017 -0.00054
H10 0.00013 -0.00096 -0.00489
H11 0.00081 0.00150 -0.00287
H12 -0.00038 -0.00147 -0.00041
H13 -0.00053 0.00037 0.00018
H14 0.00001 -0.00005 -0.00025
H15 -0.00088 -0.00003 -0.00063
H16 -0.00052 0.00012 -0.00088
H17 0.00001 0.00046 0.00009
H18 0.00042 0.00077 0.00068
H19 -0.00018 0.00012 -0.00007
H20 -0.00015 0.00008 -0.00001
H21 -0.00044 0.00028 0.00008
H22 -0.00016 -0.00007 -0.00012
H23 -0.00013 -0.00025 -0.00004
H24 -0.00038 0.00005 -0.00022
H25 0.00031 0.00578 -0.00028
H26 0.00003 -0.00021 0.00148
H27 -0.00103 0.00109 0.00161
H28 0.00025 0.00010 -0.00049
H29 0.00007 0.00011 -0.00063
H30 -0.00030 0.00044 -0.00024
H31 0.00041 0.01046 0.13425
H32 0.00000 -0.00004 0.00046
H33 -0.00032 0.00095 0.00019
H34 -0.00004 0.00000 -0.00069
H35 0.00022 0.00002 -0.00065
H36 0.00034 -0.00051 -0.00042
Zn1 0.00050 -0.00041 0.00076
Zn2 -0.00017 0.00030 0.00058
Zn3 0.00075 -0.00021 0.00050
Zn4 0.00081 0.00421 -0.00277
Zn5 -0.00041 -0.00269 -0.00313
Zn6 -0.00427 -0.00182 -0.00219
Zn7 0.00778 -0.01657 -0.00678
Zn8 -0.00062 -0.00112 -0.00253
Zn9 0.00112 -0.00226 -0.00021
Zn10 0.00027 -0.00043 0.00033
Zn11 -0.00021 0.00078 0.00042
Zn12 -0.00044 -0.00033 0.00001
Rb1 0.00073 -0.00010 -0.00120
Rb2 0.00031 -0.00039 0.00064
Rb3 -0.00014 0.00037 -0.00186
Rb4 0.00015 -0.00006 0.00085
Cs1 0.00026 -0.00004 0.00052
Cs2 0.00035 0.00017 0.00016
Cs3 -0.00031 -0.00014 0.00037
Cs4 -0.00007 -0.00140 -0.00669
Au1 -0.00376 0.00565 -0.10051
Au2 -0.00063 -0.00228 -0.00064
Au3 0.00181 -0.00049 -0.00055
Au4 -0.00117 0.00006 -0.00007

H32 moved by 0.01500 -0.00001 0.00001; energy -128958.043710
H1 -0.00010 0.00005 -0.00006
H2 0.00002 0.00015 -0.00012
H3 -0.00001 0.00001 0.00008
H4 -0.00004 0.00004 0.00014
H5 -0.00003 0.00011 0.00056
H6 0.00022 -0.00010 -0.00019
H7 -0.00013 0.00002 -0.00009
H8 0.00010 -0.00029 0.00023
H9 -0.00015 0.00018 -0.00009
H10 0.00020 0.00014 -0.00040
H11 0.00019 0.00009 -0.00035
H12 -0.00026 -0.00004 0.00008
H13 -0.00047 0.00023 0.00074
H14 -0.00005 -0.00006 0.00004
H15 -0.00078 0.00000 -0.00029
H16 -0.00057 0.00029 -0.00053
H17 0.00001 0.00012 0.00001
H18 0.00045 -0.00005 0.00001
H19 0.00015 -0.00032 0.00019
H20 -0.00014 0.00006 0.00000
H21 -0.00046 0.00021 -0.00001
H22 0.00001 0.00003 -0.00012
H23 -0.00024 0.00012 -0.00030
H24 -0.00007 0.00009 -0.00029
H25 0.00508 0.00095 -0.00100
H26 0.00633 -0.00051 -0.00144
H27 0.00304 0.00072 -0.00015
H28 0.00028 -0.00004 0.00004
H29 0.00001 0.00019 -0.00025
H30 -0.00002 0.00014 0.00021
H31 0.00000 0.00036 0.00103
H32 -0.17571 -0.00229 0.01044
H33 0.00323 -0.00041 -0.00053
H34 0.00001 -0.00016 -0.00034
H35 -0.00019 0.00002 -0.00020
H36 0.00063 -0.00017 0.00031
Zn1 0.00027 -0.00018 0.00026
Zn2 -0.00004 0.00019 0.00017
Zn3 0.00073 -0.00032 0.00007
Zn4 -0.00022 -0.00057 0.00046
Zn5 0.00021 0.00056 0.00070
Zn6 -0.00023 -0.00020 0.00034
Zn7 0.00062 -0.00179 0.00156
Zn8 0.14703 0.00127 -0.00513
Zn9 0.00040 0.00079 0.00245
Zn10 -0.00014 -0.00005 -0.00015
Zn11 -0.00058 0.00059 0.00006
Zn12 0.00004 -0.00038 -0.00031
Rb1 0.00171 -0.00016 0.00166
Rb2 0.00021 -0.00037 0.00024
Rb3 -0.00033 -0.00008 -0.00070
Rb4 -0.00034 0.00021 0.00009
Cs1 0.00029 -0.00007 0.00004
Cs2 0.00570 0.00088 -0.00503
Cs3 -0.00027 -0.00012 -0.00031
Cs4 -0.00032 -0.00021 -0.00027
Au1 0.00146 -0.00017 -0.00155
Au2 0.00251 0.00044 -0.00171
Au3 0.00178 -0.00040 -0.00052
Au4 -0.00102 0.00021 0.00021

H32 moved by -0.01500 0.00001 -0.00001; energy -128958.043769
H1 -0.00010 0.00007 -0.00002
H2 -0.00006 0.00004 -0.00018
H3 0.00001 0.00000 0.00005
H4 0.00003 0.00012 0.00007
H5 -0.00002 0.00010 0.00052
H6 0.00023 -0.00011 -0.00017
H7 -0.00012 0.00006 0.00020
H8 0.00008 -0.00034 0.00046
H9 -0.00009 0.00018 0.00007
H10 0.00028 0.00019 -0.00011
H11 0.00025 0.00010 -0.00002
H12 0.00043 0.00001 0.00015
H13 -0.00046 0.00019 0.00099
H14 -0.00012 -0.00007 0.00017
H15 -0.00072 0.00002 -0.00016
H16 0.00049 -0.00001 -0.00037
H17 -0.00008 0.00011 0.00015
H18 0.00090 -0.00024 -0.00013
H19 -0.00048 0.00038 -0.00011
H20 -0.00026 0.00015 0.00014
H21 -0.00038 0.00017 0.00008
H22 -0.00017 -0.00005 -0.00032
H23 -0.00013 -0.00047 0.00000
H24 -0.00060 0.00011 -0.00023
H25 -0.00472 -0.00052 0.00130
H26 -0.00600 0.00002 0.00155
H27 -0.00343 -0.00066 0.00023
H28 0.00026 0.00010 0.00020
H29 0.00009 -0.00002 0.00007
H30 -0.00017 0.00030 0.00021
H31 -0.00053 0.00031 0.00130
H32 0.16458 0.00155 -0.01014
H33 -0.00478 0.00050 -0.00009
H34 0.00003 -0.00020 0.00030
H35 -0.00007 0.00000 -0.00018
H36 0.00057 -0.00025 0.00037
Zn1 0.00012 -0.00019 0.00006
Zn2 0.00009 0.00023 -0.00004
Zn3 0.00068 -0.00032 -0.00008
Zn4 -0.00070 0.00017 -0.00007
Zn5 -0.00089 -0.00001 0.00009
Zn6 0.00004 -0.00022 0.00001
Zn7 0.00048 0.00213 -0.00085
Zn8 -0.13609 -0.00127 0.00423
Zn9 0.00091 -0.00184 -0.00172
Zn10 -0.00005 -0.00024 -0.00036
Zn11 -0.00047 0.00068 -0.00021
Zn12 -0.00013 -0.00021 -0.00054
Rb1 -0.00067 0.00014 -0.00181
Rb2 0.00023 -0.00039 -0.00024
Rb3 -0.00007 0.00039 0.00015
Rb4 -0.00043 0.00025 -0.00027
Cs1 0.00032 -0.00006 -0.00006
Cs2 -0.00546 -0.00074 0.00544
Cs3 -0.00026 -0.00012 -0.00046
Cs4 -0.00018 0.00002 0.00068
Au1 0.00073 -0.00009 -0.00146
Au2 -0.00375 -0.00005 0.00156
Au3 0.00183 -0.00035 -0.00044
Au4 -0.00101 0.00026 0.00004

H32 moved by -0.00082 0.01498 -0.00002; energy -128958.044919
H1 -0.00010 0.00007 -0.00005
H2 -0.00003 0.00008 -0.00015
H3 0.00000 0.00000 0.00006
H4 0.00001 0.00009 0.00007
H5 -0.00002 0.00010 0.00054
H6 0.00022 -0.00010 -0.00018
H7 -0.00013 0.00004 0.00003
H8 0.00009 -0.00031 0.00034
H9 -0.00012 0.00019 -0.00002
H10 0.00029 0.00020 -0.00029
H11 0.00018 0.00018 -0.00011
H12 0.00010 0.00007 0.00016
H13 -0.00047 0.00022 0.00085
H14 -0.00008 -0.00007 0.00009
H15 -0.00076 0.00000 -0.00023
H16 -0.00056 0.00016 -0.00080
H17 -0.00003 0.00019 0.00010
H18 0.00068 -0.00021 0.00014
H19 -0.00004 -0.00052 0.00027
H20 -0.00010 0.00034 0.00008
H21 -0.00017 0.00011 0.00026
H22 -0.00021 -0.00015 -0.00024
H23 -0.00025 0.00031 -0.00039
H24 -0.00053 0.00023 -0.00042
H25 0.00483 0.00190 0.00038
H26 -0.00744 0.00245 0.00089
H27 0.00059 0.00091 -0.00023
H28 0.00025 0.00013 0.00020
H29 0.00008 0.00011 -0.00017
H30 -0.00005 0.00027 0.00027
H31 -0.00061 0.00035 0.00089
H32 0.00779 -0.01209 0.00008
H33 -0.00152 0.00045 0.00084
H34 0.00001 -0.00018 -0.00004
H35 -0.00012 0.00009 -0.00021
H36 0.00059 -0.00020 0.00031
Zn1 0.00020 -0.00020 0.00016
Zn2 0.00002 0.00021 0.00008
Zn3 0.00071 -0.00031 0.00001
Zn4 -0.00039 -0.00047 0.00026
Zn5 -0.00030 0.00020 0.00017
Zn6 -0.00015 -0.00039 0.00023
Zn7 0.00256 0.00044 0.00203
Zn8 -0.00652 0.00552 0.00024
Zn9 -0.00063 -0.00005 -0.00241
Zn10 -0.00013 -0.00012 -0.00031
Zn11 -0.00053 0.00066 0.00000
Zn12 -0.00007 -0.00040 -0.00044
Rb1 0.00021 0.00101 -0.00069
Rb2 0.00022 -0.00036 0.00002
Rb3 -0.00028 -0.00141 -0.00052
Rb4 -0.00038 0.00020 -0.00010
Cs1 0.00030 -0.00001 -0.00001
Cs2 0.00038 0.00115 -0.00002
Cs3 -0.00026 -0.00012 -0.00038
Cs4 -0.00019 -0.00085 0.00033
Au1 0.00128 -0.00001 -0.00107
Au2 0.00075 0.00005 -0.00052
Au3 0.00184 -0.00036 -0.00048
Au4 -0.00102 0.00022 0.00011

H32 moved by 0.00082 -0.01498 0.00002; energy -128958.044928
H1 -0.00010 0.00006 -0.00004
H2 -0.00002 0.00012 -0.00015
H3 0.00000 0.00001 0.00007
H4 -0.00001 0.00007 0.00013
H5 -0.00002 0.00011 0.00054
H6 0.00022 -0.00011 -0.00018
H7 -0.00012 0.00004 0.00007
H8 0.00009 -0.00031 0.00034
H9 -0.00011 0.00018 -0.00001
H10 0.00018 0.00013 -0.00021
H11 0.00027 0.00001 -0.00027
H12 0.00006 -0.00010 0.00006
H13 -0.00045 0.00020 0.00088
H14 -0.00009 -0.00006 0.00011
H15 -0.00075 0.00002 -0.00022
H16 0.00047 0.00013 -0.00012
H17 -0.00004 0.00004 0.00007
H18 0.00066 -0.00008 -0.00027
H19 -0.00028 0.00059 -0.00019
H20 -0.00030 -0.00014 0.00006
H21 -0.00067 0.00027 -0.00018
H22 0.00005 0.00013 -0.00020
H23 -0.00013 -0.00067 0.00010
H24 -0.00015 -0.00002 -0.00009
H25 -0.00452 -0.00148 -0.00006
H26 0.00774 -0.00292 -0.00077
H27 -0.00099 -0.00087 0.00032
H28 0.00029 -0.00007 0.00005
H29 0.00002 0.00007 -0.00001
H30 -0.00014 0.00017 0.00015
H31 0.00009 0.00032 0.00144
H32 -0.00689 0.01148 -0.00035
H33 -0.00003 -0.00033 -0.00146
H34 0.00003 -0.00018 0.00000
H35 -0.00014 -0.00008 -0.00017
H36 0.00061 -0.00021 0.00038
Zn1 0.00019 -0.00018 0.00016
Zn2 0.00003 0.00021 0.00006
Zn3 0.00070 -0.00033 -0.00002
Zn4 -0.00052 0.00007 0.00013
Zn5 -0.00038 0.00036 0.00063
Zn6 -0.00005 -0.00004 0.00012
Zn7 -0.00152 -0.00011 -0.00133
Zn8 0.00536 -0.00566 -0.00040
Zn9 0.00189 -0.00099 0.00315
Zn10 -0.00006 -0.00016 -0.00020
Zn11 -0.00052 0.00061 -0.00014
Zn12 -0.00001 -0.00019 -0.00041
Rb1 0.00085 -0.00105 0.00060
Rb2 0.00022 -0.00040 -0.00002
Rb3 -0.00010 0.00173 -0.00002
Rb4 -0.00039 0.00026 -0.00008
Cs1 0.00031 -0.00011 -0.00001
Cs2 0.00008 -0.00099 0.00019
Cs3 -0.00026 -0.00011 -0.00038
Cs4 -0.00032 0.00065 0.00008
Au1 0.00090 -0.00025 -0.00195
Au2 -0.00199 0.00035 0.00038
Au3 0.00176 -0.00039 -0.00048
Au4 -0.00102 0.00025 0.00014

H32 moved by -0.00199 -0.00056 0.01486; energy -128958.044824
H1 -0.00009 0.00009 -0.00001
H2 0.00002 0.00016 -0.00018
H3 0.00000 0.00000 0.00005
H4 -0.00004 0.00004 0.00019
H5 -0.00002 0.00011 0.00051
H6 0.00025 -0.00013 -0.00017
H7 -0.00015 0.00005 0.00045
H8 0.00004 -0.00037 0.00070
H9 -0.00005 0.00015 0.00022
H10 0.00018 0.00020 -0.00014
H11 0.00017 0.00020 -0.00007
H12 0.00019 -0.00051 0.00037
H13 -0.00044 0.00014 0.00124
H14 -0.00014 -0.00008 0.00033
H15 -0.00070 0.00004 -0.00001
H16 0.00126 -0.00002 -0.00050
H17 -0.00009 0.00013 0.00027
H18 0.00052 0.00000 0.00007
H19 -0.00033 0.00037 0.00023
H20 -0.00068 0.00003 0.00001
H21 0.00003 0.00027 0.00012
H22 0.00031 0.00012 -0.00016
H23 -0.00013 -0.00044 -0.00024
H24 -0.00083 -0.00006 -0.00031
H25 0.00449 0.00347 -0.00065
H26 0.00287 -0.00258 -0.00203
H27 -0.00061 -0.00052 -0.00177
H28 0.00020 0.00011 0.00035
H29 -0.00001 -0.00003 0.00023
H30 -0.00001 0.00031 0.00043
H31 -0.00013 0.00037 0.00066
H32 0.03327 0.00117 -0.02126
H33 -0.00148 0.00114 -0.00154
H34 0.00001 -0.00026 0.00046
H35 -0.00015 -0.00002 -0.00003
H36 0.00064 -0.00025 0.00053
Zn1 0.00009 -0.00009 -0.00016
Zn2 0.00015 0.00023 -0.00024
Zn3 0.00068 -0.00037 -0.00028
Zn4 -0.00007 0.00058 0.00001
Zn5 -0.00041 -0.00019 0.00014
Zn6 -0.00018 -0.00023 0.00006
Zn7 -0.00085 0.00042 0.00391
Zn8 -0.02733 -0.00073 0.00901
Zn9 -0.00120 -0.00149 0.00321
Zn10 -0.00026 -0.00015 -0.00054
Zn11 -0.00055 0.00061 -0.00039
Zn12 0.00007 -0.00022 -0.00065
Rb1 0.00240 -0.00034 0.00366
Rb2 0.00017 -0.00038 -0.00070
Rb3 -0.00027 0.00009 0.00008
Rb4 -0.00039 0.00022 -0.00076
Cs1 0.00030 -0.00005 -0.00045
Cs2 -0.00486 -0.00058 0.00607
Cs3 -0.00026 -0.00012 -0.00069
Cs4 -0.00041 -0.00001 0.00050
Au1 0.00109 -0.00019 -0.00144
Au2 -0.00708 -0.00037 0.00163
Au3 0.00181 -0.00031 -0.00043
Au4 -0.00101 0.00030 0.00013

H32 moved by 0.00199 0.00056 -0.01486; energy -128958.044829
H1 -0.00011 0.00003 -0.00007
H2 -0.00007 0.00003 -0.00012
H3 0.00000 0.00001 0.00008
H4 0.00004 0.00012 0.00001
H5 -0.00003 0.00010 0.00057
H6 0.00020 -0.00008 -0.00019
H7 -0.00010 0.00003 -0.00035
H8 0.00013 -0.00026 -0.00001
H9 -0.00018 0.00021 -0.00024
H10 0.00030 0.00013 -0.00036
H11 0.00028 -0.00001 -0.00030
H12 -0.00003 0.00048 -0.00015
H13 -0.00048 0.00028 0.00049
H14 -0.00003 -0.00005 -0.00013
H15 -0.00080 -0.00002 -0.00044
H16 -0.00136 0.00031 -0.00041
H17 0.00002 0.00010 -0.00010
H18 0.00083 -0.00029 -0.00020
H19 0.00001 -0.00031 -0.00015
H20 0.00027 0.00017 0.00013
H21 -0.00087 0.00013 -0.00005
H22 -0.00047 -0.00015 -0.00026
H23 -0.00025 0.00009 -0.00006
H24 0.00015 0.00026 -0.00021
H25 -0.00422 -0.00306 0.00094
H26 -0.00265 0.00212 0.00215
H27 0.00022 0.00056 0.00187
H28 0.00033 -0.00005 -0.00011
H29 0.00012 0.00021 -0.00041
H30 -0.00018 0.00013 -0.00001
H31 -0.00039 0.00031 0.00167
H32 -0.03232 -0.00171 0.02059
H33 -0.00005 -0.00104 0.00095
H34 0.00002 -0.00009 -0.00051
H35 -0.00011 0.00003 -0.00035
H36 0.00056 -0.00017 0.00016
Zn1 0.00031 -0.00028 0.00048
Zn2 -0.00011 0.00020 0.00037
Zn3 0.00073 -0.00027 0.00027
Zn4 -0.00085 -0.00098 0.00038
Zn5 -0.00025 0.00075 0.00065
Zn6 -0.00002 -0.00020 0.00029
Zn7 0.00190 -0.00010 -0.00322
Zn8 0.02656 0.00048 -0.00868
Zn9 0.00246 0.00046 -0.00250
Zn10 0.00007 -0.00013 0.00003
Zn11 -0.00050 0.00066 0.00024
Zn12 -0.00015 -0.00036 -0.00020
Rb1 -0.00147 0.00034 -0.00396
Rb2 0.00027 -0.00037 0.00070
Rb3 -0.00012 0.00022 -0.00064
Rb4 -0.00038 0.00024 0.00058
Cs1 0.00031 -0.00007 0.00043
Cs2 0.00507 0.00072 -0.00571
Cs3 -0.00026 -0.00011 -0.00007
Cs4 -0.00011 -0.00018 -0.00008
Au1 0.00110 -0.00007 -0.00157
Au2 0.00590 0.00078 -0.00180
Au3 0.00179 -0.00044 -0.00053
Au4 -0.00102 0.00017 0.00012

H33 moved by 0.01500 -0.00001 0.00001; energy -128958.044016
H1 -0.00011 0.00007 -0.00003
H2 -0.00002 0.00006 -0.00015
H3 0.00002 0.00000 0.00006
H4 0.00004 0.00008 0.00011
H5 -0.00001 0.00010 0.00052
H6 0.00021 -0.00011 -0.00018
H7 -0.00012 0.00004 0.00014
H8 0.00008 -0.00033 0.00045
H9 -0.00009 0.00017 0.00005
H10 0.00025 0.00007 -0.00002
H11 0.00038 0.00006 -0.00002
H12 0.00076 0.00009 -0.00037
H13 -0.00045 0.00018 0.00100
H14 -0.00011 -0.00008 0.00015
H15 -0.00073 0.00002 -0.00017
H16 -0.00007 0.00008 -0.00018
H17 -0.00024 0.00012 -0.00008
H18 0.00298 0.00000 0.00128
H19 -0.00064 -0.00020 0.00014
H20 -0.00023 0.00011 0.00018
H21 -0.00039 0.00017 -0.00004
H22 -0.00003 -0.00001 -0.00027
H23 0.00051 -0.00019 0.00003
H24 -0.00038 0.00012 -0.00020
H25 0.00046 0.00001 -0.00010
H26 0.00641 -0.00174 -0.00044
H27 -0.00078 -0.00006 -0.00009
H28 0.00025 0.00005 0.00026
H29 0.00004 0.00005 0.00007
H30 -0.00013 0.00024 0.00021
H31 0.00039 0.00027 0.00079
H32 0.00384 -0.00079 -0.00030
H33 -0.13102 0.00060 -0.02010
H34 -0.00001 -0.00020 0.00023
H35 -0.00010 0.00000 -0.00014
H36 0.00058 -0.00022 0.00035
Zn1 0.00013 -0.00018 0.00009
Zn2 0.00008 0.00025 -0.00001
Zn3 0.00068 -0.00032 -0.00008
Zn4 -0.00143 -0.00007 -0.00014
Zn5 0.00094 0.00000 -0.00211
Zn6 0.00052 -0.00025 -0.00023
Zn7 0.00159 0.00004 0.00120
Zn8 -0.00013 0.00284 0.00073
Zn9 0.10633 -0.00135 0.02204
Zn10 -0.00004 -0.00013 -0.00034
Zn11 -0.00046 0.00064 -0.00018
Zn12 -0.00007 -0.00026 -0.00055
Rb1 0.00168 0.00251 -0.00154
Rb2 0.00024 -0.00034 -0.00021
Rb3 0.00180 -0.00377 -0.00122
Rb4 -0.00046 0.00011 -0.00020
Cs1 0.00030 -0.00006 -0.00005
Cs2 0.00142 -0.00007 -0.00003
Cs3 -0.00026 -0.00012 -0.00045
Cs4 -0.00015 -0.00020 0.00044
Au1 0.00386 0.00185 -0.00002
Au2 0.00113 0.00018 0.00010
Au3 0.00179 -0.00035 -0.00045
Au4 -0.00102 0.00025 0.00008

H33 moved by -0.01500 0.00001 -0.00001; energy -128958.043996
H1 -0.00009 0.00005 -0.00006
H2 -0.00003 0.00013 -0.00015
H3 -0.00002 0.00001 0.00008
H4 -0.00004 0.00007 0.00009
H5 -0.00004 0.00011 0.00056
H6 0.00023 -0.00011 -0.00019
H7 -0.00013 0.00004 -0.00004
H8 0.00010 -0.00029 0.00024
H9 -0.00014 0.00019 -0.00008
H10 0.00023 0.00026 -0.00048
H11 0.00007 0.00013 -0.00035
H12 -0.00059 -0.00012 0.00059
H13 -0.00048 0.00023 0.00072
H14 -0.00006 -0.00006 0.00005
H15 -0.00077 0.00000 -0.00028
H16 -0.00002 0.00021 -0.00074
H17 0.00016 0.00012 0.00024
H18 -0.00163 -0.00028 -0.00142
H19 0.00031 0.00025 -0.00005
H20 -0.00017 0.00009 -0.00004
H21 -0.00046 0.00021 0.00011
H22 -0.00013 -0.00001 -0.00016
H23 -0.00087 -0.00016 -0.00032
H24 -0.00030 0.00009 -0.00032
H25 -0.00013 0.00041 0.00039
H26 -0.00621 0.00129 0.00059
H27 0.00039 0.00011 0.00017
H28 0.00029 0.00001 -0.00001
H29 0.00006 0.00012 -0.00025
H30 -0.00006 0.00020 0.00021
H31 -0.00092 0.00039 0.00154
H32 -0.00417 0.00027 0.00012
H33 0.13801 -0.00036 0.02185
H34 0.00004 -0.00016 -0.00028
H35 -0.00016 0.00001 -0.00023
H36 0.00062 -0.00019 0.00034
Zn1 0.00026 -0.00019 0.00023
Zn2 -0.00003 0.00018 0.00014
Zn3 0.00073 -0.00031 0.00007
Zn4 0.00051 -0.00034 0.00053
Zn5 -0.00165 0.00056 0.00287
Zn6 -0.00071 -0.00018 0.00056
Zn7 -0.00054 0.00026 -0.00048
Zn8 0.00012 -0.00304 -0.00089
Zn9 -0.11355 0.00023 -0.02361
Zn10 -0.00015 -0.00014 -0.00017
Zn11 -0.00059 0.00063 0.00003
Zn12 -0.00001 -0.00033 -0.00030
Rb1 -0.00060 -0.00248 0.00141
Rb2 0.00020 -0.00041 0.00021
Rb3 -0.00214 0.00395 0.00062
Rb4 -0.00030 0.00035 0.00003
Cs1 0.00031 -0.00006 0.00003
Cs2 -0.00097 0.00022 0.00020
Cs3 -0.00026 -0.00011 -0.00031
Cs4 -0.00037 0.00000 -0.00004
Au1 -0.00165 -0.00210 -0.00298
Au2 -0.00233 0.00022 -0.00026
Au3 0.00182 -0.00039 -0.00051
Au4 -0.00101 0.00022 0.00017

H33 moved by -0.00082 0.01498 -0.00002; energy -128958.044848
H1 -0.00011 0.00007 -0.00002
H2 -0.00004 0.00006 -0.00014
H3 0.00000 0.00000 0.00005
H4 0.00003 0.00011 0.00008
H5 -0.00002 0.00010 0.00051
H6 0.00022 -0.00010 -0.00017
H7 -0.00013 0.00006 0.00011
H8 0.00008 -0.00033 0.00040
H9 -0.00011 0.00019 0.00002
H10 0.00024 0.00057 -0.00037
H11 0.00036 -0.00005 0.00006
H12 0.00012 0.00039 0.00008
H13 -0.00047 0.00020 0.00090
H14 -0.00009 -0.00008 0.00013
H15 -0.00074 0.00000 -0.00020
H16 0.00019 0.00093 -0.00148
H17 0.00006 0.00006 0.00026
H18 0.00068 -0.00120 0.00009
H19 -0.00017 0.00034 -0.00005
H20 -0.00021 0.00010 0.00002
H21 -0.00041 0.00021 0.00010
H22 -0.00005 -0.00001 -0.00020
H23 -0.00034 -0.00026 -0.00024
H24 -0.00035 0.00009 -0.00032
H25 0.00022 0.00056 0.00003
H26 -0.00035 -0.00078 -0.00023
H27 -0.00029 0.00077 -0.00050
H28 0.00028 0.00012 0.00009
H29 0.00006 0.00002 -0.00007
H30 -0.00010 0.00027 0.00023
H31 0.00113 0.00038 0.00048
H32 -0.00084 0.00011 0.00097
H33 0.00641 -0.02198 -0.00053
H34 -0.00001 -0.00018 0.00022
H35 -0.00011 0.00001 -0.00022
H36 0.00059 -0.00024 0.00033
Zn1 0.00017 -0.00022 0.00013
Zn2 0.00006 0.00024 0.00002
Zn3 0.00070 -0.00031 -0.00003
Zn4 -0.00044 -0.00094 -0.00013
Zn5 -0.00029 0.00225 0.00086
Zn6 0.00017 -0.00026 -0.00020
Zn7 0.00044 -0.00109 0.00122
Zn8 -0.00191 0.00004 -0.00062
Zn9 -0.00322 0.00569 -0.00071
Zn10 -0.00012 -0.00023 -0.00026
Zn11 -0.00051 0.00068 -0.00009
Zn12 -0.00008 -0.00028 -0.00043
Rb1 0.00225 0.00335 -0.00261
Rb2 0.00023 -0.00032 -0.00007
Rb3 -0.00345 0.00532 0.00172
Rb4 -0.00040 0.00021 -0.00032
Cs1 0.00030 -0.00005 -0.00007
Cs2 0.00027 0.00107 0.00075
Cs3 -0.00026 -0.00012 -0.00041
Cs4 -0.00047 -0.00022 0.00076
Au1 0.00561 0.00283 0.00081
Au2 -0.00561 0.00196 -0.00033
Au3 0.00183 -0.00034 -0.00048
Au4 -0.00101 0.00023 0.00005

H33 moved by 0.00082 -0.01498 0.00002; energy -128958.044844
H1 -0.00010 0.00005 -0.00007
H2 -0.00001 0.00014 -0.00017
H3 0.00000 0.00001 0.00008
H4 -0.00004 0.00004 0.00012
H5 -0.00002 0.00011 0.00057
H6 0.00022 -0.00011 -0.00020
H7 -0.00012 0.00003 0.00000
H8 0.00010 -0.00029 0.00028
H9 -0.00013 0.00017 -0.00004
H10 0.00024 -0.00024 -0.00013
H11 0.00009 0.00024 -0.00044
H12 0.00005 -0.00042 0.00014
H13 -0.00046 0.00021 0.00082
H14 -0.00008 -0.00006 0.00007
H15 -0.00076 0.00002 -0.00025
H16 -0.00028 -0.00064 0.00055
H17 -0.00013 0.00018 -0.00009
H18 0.00067 0.00091 -0.00021
H19 -0.00016 -0.00029 0.00014
H20 -0.00019 0.00010 0.00012
H21 -0.00044 0.00017 -0.00004
H22 -0.00010 -0.00001 -0.00024
H23 -0.00003 -0.00008 -0.00006
H24 -0.00032 0.00011 -0.00020
H25 0.00009 -0.00015 0.00026
H26 0.00067 0.00031 0.00034
H27 -0.00010 -0.00072 0.00058
H28 0.00026 -0.00006 0.00015
H29 0.00004 0.00015 -0.00011
H30 -0.00009 0.00017 0.00019
H31 -0.00168 0.00027 0.00185
H32 0.00051 -0.00068 -0.00116
H33 -0.00926 0.02228 -0.00009
H34 0.00005 -0.00018 -0.00027
H35 -0.00016 0.00000 -0.00016
H36 0.00061 -0.00018 0.00036
Zn1 0.00023 -0.00015 0.00020
Zn2 -0.00001 0.00018 0.00012
Zn3 0.00071 -0.00033 0.00002
Zn4 -0.00048 0.00053 0.00053
Zn5 -0.00037 -0.00168 -0.00009
Zn6 -0.00036 -0.00018 0.00054
Zn7 0.00060 0.00140 -0.00050
Zn8 0.00197 -0.00024 0.00042
Zn9 0.00545 -0.00680 0.00168
Zn10 -0.00007 -0.00005 -0.00025
Zn11 -0.00054 0.00059 -0.00006
Zn12 0.00000 -0.00030 -0.00042
Rb1 -0.00109 -0.00327 0.00238
Rb2 0.00021 -0.00044 0.00007
Rb3 0.00325 -0.00522 -0.00240
Rb4 -0.00036 0.00024 0.00014
Cs1 0.00031 -0.00007 0.00004
Cs2 0.00017 -0.00090 -0.00052
Cs3 -0.00026 -0.00011 -0.00035
Cs4 -0.00004 0.00002 -0.00035
Au1 -0.00340 -0.00306 -0.00382
Au2 0.00439 -0.00156 0.00017
Au3 0.00177 -0.00040 -0.00048
Au4 -0.00102 0.00023 0.00020

H33 moved by -0.00199 -0.00056 0.01486; energy -128958.044851
H1 -0.00008 0.00010 -0.00002
H2 0.00007 0.00012 -0.00018
H3 -0.00001 0.00000 0.00004
H4 -0.00006 0.00006 0.00014
H5 -0.00002 0.00010 0.00051
H6 0.00026 -0.00012 -0.00017
H7 -0.00015 0.00005 0.00042
H8 0.00004 -0.00037 0.00069
H9 -0.00005 0.00016 0.00018
H10 0.00019 0.00013 -0.00017
H11 0.00022 0.00001 -0.00003
H12 -0.00032 -0.00008 0.00031
H13 -0.00044 0.00013 0.00126
H14 -0.00014 -0.00008 0.00030
H15 -0.00070 0.00003 -0.00004
H16 -0.00046 0.00040 -0.00121
H17 0.00007 0.00033 0.00027
H18 0.00174 0.00013 0.00140
H19 -0.00009 -0.00014 0.00027
H20 -0.00020 -0.00001 0.00015
H21 -0.00033 0.00016 -0.00004
H22 -0.00004 0.00011 -0.00030
H23 0.00003 -0.00017 -0.00014
H24 -0.00040 0.00016 -0.00017
H25 0.00014 0.00057 -0.00078
H26 -0.00752 0.00232 0.00131
H27 -0.00027 0.00025 -0.00093
H28 0.00027 0.00012 0.00041
H29 0.00005 -0.00003 0.00029
H30 -0.00008 0.00021 0.00035
H31 -0.00079 0.00003 0.00067
H32 -0.00090 0.00091 -0.00134
H33 -0.00421 -0.00068 -0.02244
H34 -0.00001 -0.00026 0.00065
H35 -0.00015 -0.00002 -0.00003
H36 0.00061 -0.00022 0.00051
Zn1 0.00008 -0.00012 -0.00011
Zn2 0.00016 0.00027 -0.00022
Zn3 0.00067 -0.00036 -0.00027
Zn4 -0.00031 -0.00052 0.00008
Zn5 0.00271 0.00032 0.00055
Zn6 -0.00043 -0.00051 0.00014
Zn7 0.00054 -0.00002 0.00177
Zn8 -0.00058 -0.00221 0.00342
Zn9 0.01042 -0.00168 0.01089
Zn10 -0.00013 -0.00015 -0.00050
Zn11 -0.00049 0.00063 -0.00037
Zn12 -0.00002 -0.00022 -0.00069
Rb1 -0.00138 -0.00331 0.00375
Rb2 0.00017 -0.00033 -0.00056
Rb3 -0.00203 0.00249 0.00223
Rb4 -0.00031 0.00011 -0.00082
Cs1 0.00031 -0.00007 -0.00026
Cs2 0.00003 0.00076 0.00246
Cs3 -0.00026 -0.00011 -0.00065
Cs4 0.00015 0.00062 -0.00055
Au1 0.00225 0.00001 -0.00140
Au2 0.00145 0.00003 -0.00067
Au3 0.00179 -0.00030 -0.00043
Au4 -0.00101 0.00028 0.00007

H33 moved by 0.00199 0.00056 -0.01486; energy -128958.044859
H1 -0.00012 0.00002 -0.00006
H2 -0.00011 0.00007 -0.00013
H3 0.00001 0.00001 0.00009
H4 0.00006 0.00010 0.00006
H5 -0.00002 0.00011 0.00057
H6 0.00019 -0.00009 -0.00019
H7 -0.00010 0.00003 -0.00031
H8 0.00013 -0.00025 -0.00001
H9 -0.00018 0.00020 -0.00021
H10 0.00029 0.00019 -0.00034
H11 0.00023 0.00018 -0.00034
H12 0.00049 0.00006 -0.00009
H13 -0.00049 0.00028 0.00047
H14 -0.00003 -0.00005 -0.00010
H15 -0.00080 -0.00001 -0.00041
H16 0.00036 -0.00011 0.00029
H17 -0.00015 -0.00010 -0.00011
H18 -0.00039 -0.00041 -0.00152
H19 -0.00024 0.00019 -0.00018
H20 -0.00020 0.00022 -0.00001
H21 -0.00051 0.00022 0.00011
H22 -0.00012 -0.00012 -0.00013
H23 -0.00040 -0.00017 -0.00016
H24 -0.00027 0.00005 -0.00034
H25 0.00018 -0.00016 0.00107
H26 0.00779 -0.00277 -0.00121
H27 -0.00011 -0.00021 0.00101
H28 0.00026 -0.00005 -0.00017
H29 0.00005 0.00020 -0.00047
H30 -0.00011 0.00022 0.00007
H31 0.00028 0.00064 0.00165
H32 0.00057 -0.00146 0.00114
H33 0.00164 0.00058 0.02137
H34 0.00005 -0.00010 -0.00069
H35 -0.00011 0.00003 -0.00035
H36 0.00059 -0.00020 0.00018
Zn1 0.00032 -0.00025 0.00043
Zn2 -0.00012 0.00016 0.00035
Zn3 0.00073 -0.00028 0.00026
Zn4 -0.00061 0.00012 0.00031
Zn5 -0.00338 0.00022 0.00021
Zn6 0.00024 0.00008 0.00020
Zn7 0.00050 0.00031 -0.00105
Zn8 0.00065 0.00199 -0.00361
Zn9 -0.00831 0.00064 -0.00977
Zn10 -0.00005 -0.00013 -0.00002
Zn11 -0.00055 0.00064 0.00022
Zn12 -0.00007 -0.00037 -0.00016
Rb1 0.00254 0.00345 -0.00394
Rb2 0.00027 -0.00043 0.00056
Rb3 0.00167 -0.00222 -0.00277
Rb4 -0.00045 0.00034 0.00064
Cs1 0.00031 -0.00005 0.00023
Cs2 0.00043 -0.00051 -0.00209
Cs3 -0.00026 -0.00012 -0.00011
Cs4 -0.00065 -0.00081 0.00096
Au1 -0.00004 -0.00025 -0.00160
Au2 -0.00264 0.00037 0.00051
Au3 0.00182 -0.00045 -0.00053
Au4 -0.00102 0.00018 0.00018

H34 moved by 0.01500 -0.00001 0.00001; energy -128958.044859
H1 -0.00007 0.00019 -0.00009
H2 -0.00004 0.00008 -0.00019
H3 -0.00002 0.00007 0.00010
H4 -0.00001 0.00008 0.00018
H5 -0.00007 0.00000 0.00058
H6 0.00021 -0.00017 -0.00023
H7 -0.00021 -0.00019 -0.00013
H8 -0.00003 -0.00006 0.00037
H9 -0.00052 -0.00052 -0.00103
H10 0.00022 0.00014 -0.00031
H11 0.00021 0.00009 -0.00018
H12 0.00010 -0.00001 0.00012
H13 -0.00020 0.00028 0.00133
H14 -0.00065 -0.00056 0.00147
H15 -0.00094 0.00035 -0.00036
H16 -0.00004 0.00014 -0.00044
H17 -0.00005 0.00010 0.00010
H18 0.00068 -0.00015 -0.00005
H19 -0.00016 0.00002 0.00004
H20 -0.00020 0.00005 0.00005
H21 -0.00050 0.00004 0.00019
H22 -0.00019 0.00009 -0.00013
H23 -0.00018 -0.00018 -0.00015
H24 -0.00025 0.00026 -0.00041
H25 0.00019 0.00026 0.00019
H26 0.00014 -0.00029 0.00010
H27 -0.00022 0.00005 0.00003
H28 0.00017 0.00076 -0.00032
H29 -0.00009 -0.00072 -0.00040
H30 0.00478 -0.00541 0.00065
H31 -0.00027 0.00034 0.00122
H32 -0.00018 -0.00028 -0.00010
H33 -0.00079 0.00002 -0.00034
H34 -0.02081 0.01312 0.01349
H35 0.00009 -0.00025 -0.00003
H36 0.00124 0.00103 0.00009
Zn1 -0.00182 0.00128 0.00137
Zn2 -0.00190 0.00110 -0.00258
Zn3 0.00016 -0.00151 0.00001
Zn4 -0.00049 -0.00023 0.00022
Zn5 -0.00036 0.00028 0.00038
Zn6 -0.00004 -0.00017 0.00018
Zn7 0.00057 0.00012 0.00034
Zn8 -0.00003 -0.00013 -0.00012
Zn9 0.00067 -0.00050 0.00036
Zn10 0.01033 -0.01068 0.00169
Zn11 0.00114 0.00034 0.00000
Zn12 -0.00031 0.00048 -0.00096
Rb1 0.00052 -0.00002 -0.00006
Rb2 0.00041 -0.00049 0.00012
Rb3 -0.00020 0.00016 -0.00028
Rb4 -0.00048 0.00033 -0.00005
Cs1 0.00034 -0.00028 0.00075
Cs2 0.00024 0.00003 0.00041
Cs3 -0.00019 -0.00006 -0.00010
Cs4 -0.00015 0.00001 -0.00011
Au1 0.00107 -0.00014 -0.00154
Au2 -0.00060 0.00021 -0.00007
Au3 0.00118 0.00011 -0.00070
Au4 0.00860 0.00100 -0.01462

H34 moved by -0.01500 0.00001 -0.00001; energy -128958.044861
H1 -0.00013 -0.00007 0.00001
H2 0.00000 0.00012 -0.00011
H3 0.00003 -0.00006 0.00004
H4 0.00000 0.00008 0.00002
H5 0.00003 0.00021 0.00050
H6 0.00023 -0.00004 -0.00014
H7 -0.00004 0.00027 0.00019
H8 0.00021 -0.00055 0.00030
H9 0.00029 0.00087 0.00100
H10 0.00026 0.00019 -0.00020
H11 0.00024 0.00010 -0.00021
H12 0.00007 -0.00002 0.00011
H13 -0.00073 0.00013 0.00038
H14 0.00048 0.00043 -0.00126
H15 -0.00056 -0.00033 -0.00008
H16 -0.00005 0.00015 -0.00049
H17 -0.00003 0.00013 0.00007
H18 0.00066 -0.00014 -0.00008
H19 -0.00016 0.00003 0.00004
H20 -0.00020 0.00015 0.00009
H21 -0.00035 0.00034 -0.00012
H22 0.00003 -0.00010 -0.00030
H23 -0.00020 -0.00016 -0.00015
H24 -0.00042 -0.00005 -0.00011
H25 0.00013 0.00016 0.00010
H26 0.00014 -0.00017 0.00001
H27 -0.00017 0.00000 0.00005
H28 0.00036 -0.00071 0.00057
H29 0.00018 0.00089 0.00023
H30 -0.00504 0.00591 -0.00026
H31 -0.00025 0.00033 0.00111
H32 -0.00016 -0.00027 -0.00009
H33 -0.00075 0.00008 -0.00027
H34 0.02047 -0.01391 -0.01277
H35 -0.00036 0.00026 -0.00035
H36 -0.00004 -0.00145 0.00060
Zn1 0.00226 -0.00162 -0.00106
Zn2 0.00190 -0.00071 0.00271
Zn3 0.00126 0.00086 -0.00004
Zn4 -0.00042 -0.00018 0.00019
Zn5 -0.00030 0.00028 0.00042
Zn6 -0.00015 -0.00026 0.00017
Zn7 0.00047 0.00018 0.00037
Zn8 0.00010 -0.00010 -0.00008
Zn9 0.00058 -0.00051 0.00039
Zn10 -0.01047 0.01078 -0.00217
Zn11 -0.00219 0.00091 -0.00014
Zn12 0.00024 -0.00107 0.00012
Rb1 0.00054 0.00000 -0.00003
Rb2 0.00003 -0.00027 -0.00012
Rb3 -0.00019 0.00015 -0.00027
Rb4 -0.00028 0.00013 -0.00013
Cs1 0.00033 0.00016 -0.00077
Cs2 0.00020 0.00014 -0.00017
Cs3 -0.00034 -0.00017 -0.00067
Cs4 -0.00036 -0.00020 0.00052
Au1 0.00112 -0.00012 -0.00147
Au2 -0.00060 0.00019 -0.00009
Au3 0.00242 -0.00088 -0.00027
Au4 -0.01030 -0.00048 0.01416

H34 moved by -0.00082 0.01498 -0.00002; energy -128958.044750
H1 -0.00018 -0.00002 -0.00005
H2 -0.00004 0.00011 -0.00009
H3 0.00008 -0.00007 0.00006
H4 0.00005 0.00008 -0.00001
H5 0.00004 0.00018 0.00051
H6 0.00018 -0.00005 -0.00020
H7 0.00024 -0.00056 -0.00104
H8 0.00018 0.00066 -0.00104
H9 0.00010 -0.00012 0.00041
H10 0.00023 0.00015 -0.00039
H11 0.00024 0.00011 -0.00032
H12 0.00004 -0.00001 0.00001
H13 -0.00039 0.00124 0.00106
H14 0.00015 0.00004 -0.00030
H15 -0.00084 0.00076 0.00006
H16 -0.00009 0.00018 -0.00062
H17 -0.00002 0.00013 0.00001
H18 0.00064 -0.00015 -0.00015
H19 -0.00018 0.00002 0.00005
H20 -0.00018 0.00010 0.00008
H21 -0.00053 0.00023 0.00001
H22 0.00000 -0.00002 -0.00024
H23 -0.00019 -0.00018 -0.00014
H24 -0.00032 0.00009 -0.00017
H25 0.00015 0.00019 -0.00002
H26 0.00014 -0.00020 -0.00009
H27 -0.00022 0.00002 -0.00005
H28 0.00003 0.00295 0.00044
H29 -0.00035 0.00279 0.00152
H30 -0.00060 0.00293 0.00210
H31 -0.00028 0.00037 0.00098
H32 -0.00015 -0.00028 -0.00018
H33 -0.00079 0.00005 -0.00039
H34 0.01521 -0.03472 -0.00758
H35 -0.00015 0.00007 -0.00015
H36 0.00030 -0.00063 0.00014
Zn1 0.00114 0.00301 0.00020
Zn2 -0.00112 -0.00012 0.00005
Zn3 0.00136 -0.00060 -0.00258
Zn4 -0.00037 -0.00024 0.00030
Zn5 -0.00029 0.00030 0.00051
Zn6 -0.00016 -0.00022 0.00029
Zn7 0.00055 0.00011 0.00048
Zn8 0.00001 -0.00011 0.00001
Zn9 0.00064 -0.00048 0.00047
Zn10 -0.01148 0.02263 -0.00701
Zn11 0.00043 0.00128 0.00112
Zn12 -0.00113 -0.00050 -0.00070
Rb1 0.00053 -0.00001 0.00009
Rb2 0.00043 -0.00041 0.00027
Rb3 -0.00020 0.00015 -0.00016
Rb4 -0.00034 0.00023 0.00006
Cs1 0.00048 -0.00005 -0.00041
Cs2 0.00019 0.00029 0.00215
Cs3 -0.00031 -0.00005 -0.00076
Cs4 -0.00018 -0.00024 0.00060
Au1 0.00110 -0.00016 -0.00151
Au2 -0.00059 0.00016 -0.00010
Au3 -0.00023 0.00092 0.00233
Au4 -0.00296 -0.00237 0.01008

H34 moved by 0.00082 -0.01498 0.00002; energy -128958.044767
H1 -0.00002 0.00014 -0.00004
H2 -0.00001 0.00008 -0.00021
H3 -0.00008 0.00008 0.00008
H4 -0.00005 0.00008 0.00021
H5 -0.00009 0.00003 0.00057
H6 0.00027 -0.00016 -0.00016
H7 -0.00049 0.00064 0.00110
H8 0.00000 -0.00128 0.00171
H9 -0.00033 0.00049 -0.00043
H10 0.00025 0.00018 -0.00012
H11 0.00021 0.00008 -0.00006
H12 0.00013 -0.00002 0.00022
H13 -0.00053 -0.00085 0.00070
H14 -0.00032 -0.00017 0.00049
H15 -0.00067 -0.00075 -0.00051
H16 -0.00001 0.00011 -0.00031
H17 -0.00006 0.00010 0.00015
H18 0.00070 -0.00014 0.00002
H19 -0.00015 0.00003 0.00003
H20 -0.00022 0.00010 0.00007
H21 -0.00032 0.00015 0.00006
H22 -0.00016 0.00000 -0.00019
H23 -0.00018 -0.00016 -0.00016
H24 -0.00035 0.00011 -0.00034
H25 0.00016 0.00023 0.00032
H26 0.00014 -0.00027 0.00020
H27 -0.00016 0.00003 0.00014
H28 0.00049 -0.00277 -0.00021
H29 0.00046 -0.00269 -0.00172
H30 0.00039 -0.00243 -0.00167
H31 -0.00024 0.00031 0.00135
H32 -0.00019 -0.00028 -0.00001
H33 -0.00075 0.00005 -0.00022
H34 -0.01401 0.03208 0.00836
H35 -0.00012 -0.00006 -0.00022
H36 0.00090 0.00019 0.00056
Zn1 -0.00073 -0.00336 0.00010
Zn2 0.00114 0.00054 0.00010
Zn3 0.00007 -0.00003 0.00258
Zn4 -0.00054 -0.00017 0.00010
Zn5 -0.00037 0.00026 0.00028
Zn6 -0.00003 -0.00021 0.00006
Zn7 0.00049 0.00018 0.00023
Zn8 0.00006 -0.00012 -0.00022
Zn9 0.00062 -0.00053 0.00028
Zn10 0.01012 -0.02089 0.00641
Zn11 -0.00148 0.00005 -0.00139
Zn12 0.00103 -0.00005 -0.00021
Rb1 0.00053 -0.00002 -0.00018
Rb2 0.00002 -0.00034 -0.00026
Rb3 -0.00019 0.00016 -0.00039
Rb4 -0.00042 0.00022 -0.00023
Cs1 0.00013 -0.00008 0.00038
Cs2 0.00024 -0.00010 -0.00191
Cs3 -0.00022 -0.00019 -0.00001
Cs4 -0.00033 0.00005 -0.00020
Au1 0.00109 -0.00010 -0.00150
Au2 -0.00061 0.00024 -0.00006
Au3 0.00382 -0.00160 -0.00328
Au4 0.00099 0.00282 -0.01041

H34 moved by -0.00199 -0.00056 0.01486; energy -128958.044074
H1 0.00006 0.00031 -0.00002
H2 0.00007 0.00011 -0.00035
H3 -0.00014 0.00011 0.00000
H4 -0.00016 0.00005 0.00043
H5 -0.00017 -0.00013 0.00051
H6 0.00040 -0.00023 -0.00013
H7 -0.00023 0.00112 0.00494
H8 -0.00065 -0.00167 0.00305
H9 0.00006 0.00137 0.00019
H10 0.00029 0.00027 0.00049
H11 0.00017 0.00003 0.00041
H12 0.00025 -0.00003 0.00063
H13 0.00006 0.00037 0.00119
H14 -0.00044 -0.00067 0.00068
H15 -0.00052 -0.00082 -0.00102
H16 0.00012 -0.00002 0.00024
H17 -0.00014 0.00010 0.00045
H18 0.00081 -0.00011 0.00034
H19 -0.00011 0.00004 0.00002
H20 -0.00018 0.00016 -0.00009
H21 -0.00023 0.00042 0.00003
H22 -0.00007 -0.00012 -0.00013
H23 -0.00021 -0.00013 -0.00014
H24 -0.00025 -0.00014 -0.00034
H25 0.00017 0.00012 0.00083
H26 0.00017 -0.00025 0.00067
H27 -0.00001 -0.00018 0.00049
H28 0.00039 -0.00538 0.00033
H29 0.00030 0.00010 -0.00163
H30 0.00118 -0.00123 -0.00130
H31 -0.00009 0.00016 0.00185
H32 -0.00048 -0.00031 0.00034
H33 -0.00052 0.00031 0.00041
H34 0.01564 -0.00773 -0.12628
H35 -0.00030 -0.00027 -0.00078
H36 0.00028 -0.00098 -0.00015
Zn1 -0.00224 -0.00450 0.00330
Zn2 0.00346 0.00221 0.00170
Zn3 0.00010 0.00236 0.00360
Zn4 -0.00076 0.00003 -0.00040
Zn5 -0.00041 0.00016 -0.00012
Zn6 0.00012 -0.00030 -0.00038
Zn7 0.00019 0.00048 -0.00023
Zn8 0.00042 -0.00009 -0.00062
Zn9 0.00031 -0.00066 -0.00013
Zn10 -0.00793 0.01523 0.00669
Zn11 -0.00094 0.00259 0.00060
Zn12 0.00044 0.00071 0.00207
Rb1 0.00055 0.00001 -0.00080
Rb2 -0.00020 -0.00015 -0.00090
Rb3 -0.00018 0.00012 -0.00082
Rb4 -0.00054 0.00025 -0.00076
Cs1 0.00129 -0.00039 0.00197
Cs2 0.00023 0.00129 0.00545
Cs3 -0.00035 0.00000 0.00089
Cs4 -0.00030 -0.00009 0.00013
Au1 0.00116 0.00005 -0.00132
Au2 -0.00069 0.00032 0.00002
Au3 0.00164 0.00225 0.00011
Au4 -0.01088 -0.00663 0.09381

H34 moved by 0.00199 0.00056 -0.01486; energy -128958.044115
H1 -0.00026 -0.00019 -0.00007
H2 -0.00011 0.00009 0.00004
H3 0.00013 -0.00010 0.00013
H4 0.00015 0.00010 -0.00023
H5 0.00013 0.00034 0.00057
H6 0.00004 0.00002 -0.00023
H7 -0.00002 -0.00104 -0.00482
H8 0.00082 0.00102 -0.00235
H9 -0.00031 -0.00101 -0.00024
H10 0.00019 0.00006 -0.00100
H11 0.00028 0.00016 -0.00080
H12 -0.00009 0.00000 -0.00040
H13 -0.00099 0.00003 0.00054
H14 0.00029 0.00054 -0.00049
H15 -0.00099 0.00084 0.00056
H16 -0.00022 0.00031 -0.00117
H17 0.00006 0.00013 -0.00029
H18 0.00053 -0.00018 -0.00047
H19 -0.00022 0.00002 0.00006
H20 -0.00022 0.00004 0.00023
H21 -0.00062 -0.00005 0.00004
H22 -0.00009 0.00010 -0.00031
H23 -0.00016 -0.00021 -0.00016
H24 -0.00042 0.00035 -0.00018
H25 0.00015 0.00030 -0.00054
H26 0.00011 -0.00021 -0.00057
H27 -0.00038 0.00024 -0.00041
H28 0.00016 0.00552 -0.00006
H29 -0.00021 0.00008 0.00148
H30 -0.00137 0.00165 0.00174
H31 -0.00043 0.00052 0.00047
H32 0.00015 -0.00024 -0.00054
H33 -0.00103 -0.00021 -0.00103
H34 -0.01497 0.00815 0.11818
H35 0.00004 0.00028 0.00041
H36 0.00092 0.00056 0.00086
Zn1 0.00268 0.00419 -0.00282
Zn2 -0.00345 -0.00186 -0.00133
Zn3 0.00132 -0.00303 -0.00356
Zn4 -0.00015 -0.00044 0.00080
Zn5 -0.00025 0.00040 0.00093
Zn6 -0.00031 -0.00013 0.00074
Zn7 0.00085 -0.00019 0.00095
Zn8 -0.00036 -0.00014 0.00042
Zn9 0.00095 -0.00035 0.00088
Zn10 0.00786 -0.01571 -0.00740
Zn11 -0.00011 -0.00132 -0.00080
Zn12 -0.00052 -0.00130 -0.00296
Rb1 0.00051 -0.00004 0.00071
Rb2 0.00064 -0.00060 0.00092
Rb3 -0.00021 0.00019 0.00027
Rb4 -0.00023 0.00021 0.00060
Cs1 -0.00066 0.00026 -0.00202
Cs2 0.00019 -0.00121 -0.00560
Cs3 -0.00017 -0.00023 -0.00165
Cs4 -0.00021 -0.00010 0.00027
Au1 0.00102 -0.00031 -0.00170
Au2 -0.00052 0.00008 -0.00018
Au3 0.00198 -0.00297 -0.00106
Au4 0.00811 0.00660 -0.08534

H35 moved by 0.01500 -0.00001 0.00001; energy -128958.043780
H1 -0.00015 0.00001 0.00001
H2 -0.00003 0.00010 -0.00013
H3 0.00001 0.00000 0.00007
H4 0.00000 0.00007 0.00008
H5 0.00002 0.00020 0.00057
H6 0.00019 -0.00009 -0.00017
H7 -0.00014 0.00004 -0.00012
H8 0.00010 -0.00031 0.00016
H9 -0.00047 0.00021 -0.00010
H10 0.00023 0.00014 -0.00040
H11 0.00023 0.00012 -0.00030
H12 0.00005 -0.00002 0.00004
H13 -0.00099 0.00039 0.00054
H14 -0.00001 -0.00005 0.00004
H15 -0.00095 0.00006 -0.00021
H16 -0.00007 0.00016 -0.00056
H17 -0.00001 0.00012 0.00003
H18 0.00064 -0.00015 -0.00012
H19 -0.00012 0.00004 0.00014
H20 -0.00022 0.00046 -0.00024
H21 0.00004 0.00036 0.00024
H22 0.00034 -0.00047 0.00008
H23 -0.00018 -0.00018 -0.00024
H24 -0.00039 -0.00009 -0.00053
H25 0.00019 0.00014 0.00008
H26 0.00013 -0.00014 -0.00007
H27 -0.00013 -0.00002 0.00006
H28 0.00479 0.00071 -0.00079
H29 0.00622 -0.00013 -0.00125
H30 0.00261 0.00106 0.00019
H31 -0.00031 0.00035 0.00079
H32 -0.00023 -0.00027 -0.00012
H33 -0.00074 0.00008 -0.00032
H34 0.00025 -0.00018 -0.00017
H35 -0.16270 -0.00406 0.00301
H36 0.00496 -0.00053 0.00028
Zn1 0.00041 -0.00061 0.00043
Zn2 -0.00017 0.00020 0.00024
Zn3 0.00122 0.00002 0.00040
Zn4 -0.00039 -0.00018 0.00028
Zn5 -0.00030 0.00026 0.00046
Zn6 -0.00016 -0.00023 0.00028
Zn7 0.00045 0.00025 0.00045
Zn8 0.00010 -0.00018 0.00000
Zn9 0.00058 -0.00055 0.00049
Zn10 0.00020 -0.00213 0.00080
Zn11 -0.00090 0.00208 0.00192
Zn12 0.13487 0.00303 0.00079
Rb1 0.00053 -0.00001 0.00000
Rb2 0.00028 -0.00041 0.00018
Rb3 -0.00020 0.00015 -0.00024
Rb4 -0.00042 0.00024 0.00011
Cs1 0.00048 -0.00034 -0.00052
Cs2 0.00017 -0.00002 -0.00039
Cs3 0.00072 -0.00021 0.00143
Cs4 0.00414 0.00044 -0.00459
Au1 0.00113 -0.00016 -0.00141
Au2 -0.00060 0.00017 -0.00011
Au3 0.00534 -0.00013 -0.00173
Au4 -0.00064 0.00019 0.00014

H35 moved by -0.01500 0.00001 -0.00001; energy -128958.043730
H1 -0.00006 0.00011 -0.00010
H2 -0.00002 0.00009 -0.00017
H3 -0.00001 0.00001 0.00007
H4 -0.00001 0.00008 0.00012
H5 -0.00006 0.00002 0.00051
H6 0.00025 -0.00012 -0.00019
H7 -0.00011 0.00004 0.00022
H8 0.00008 -0.00032 0.00052
H9 0.00023 0.00015 0.00007
H10 0.00025 0.00019 -0.00011
H11 0.00022 0.00007 -0.00008
H12 0.00011 -0.00001 0.00019
H13 0.00006 0.00003 0.00116
H14 -0.00015 -0.00009 0.00016
H15 -0.00055 -0.00004 -0.00024
H16 -0.00002 0.00012 -0.00036
H17 -0.00006 0.00011 0.00014
H18 0.00070 -0.00014 -0.00001
H19 -0.00021 0.00001 -0.00005
H20 -0.00018 -0.00025 0.00038
H21 -0.00089 0.00003 -0.00017
H22 -0.00050 0.00044 -0.00051
H23 -0.00020 -0.00016 -0.00006
H24 -0.00028 0.00030 0.00001
H25 0.00012 0.00028 0.00021
H26 0.00014 -0.00032 0.00018
H27 -0.00026 0.00007 0.00003
H28 -0.00429 -0.00065 0.00102
H29 -0.00617 0.00033 0.00106
H30 -0.00280 -0.00063 0.00023
H31 -0.00021 0.00033 0.00153
H32 -0.00011 -0.00028 -0.00007
H33 -0.00080 0.00003 -0.00030
H34 -0.00020 -0.00017 0.00012
H35 0.17322 0.00450 -0.00328
H36 -0.00374 0.00012 0.00042
Zn1 -0.00001 0.00023 -0.00010
Zn2 0.00021 0.00022 -0.00010
Zn3 0.00020 -0.00065 -0.00040
Zn4 -0.00052 -0.00023 0.00012
Zn5 -0.00036 0.00030 0.00034
Zn6 -0.00004 -0.00020 0.00007
Zn7 0.00059 0.00005 0.00026
Zn8 -0.00003 -0.00005 -0.00021
Zn9 0.00067 -0.00046 0.00026
Zn10 -0.00044 0.00181 -0.00131
Zn11 -0.00021 -0.00077 -0.00205
Zn12 -0.14575 -0.00408 -0.00155
Rb1 0.00053 -0.00002 -0.00010
Rb2 0.00017 -0.00035 -0.00017
Rb3 -0.00019 0.00016 -0.00032
Rb4 -0.00035 0.00022 -0.00029
Cs1 0.00014 0.00021 0.00049
Cs2 0.00026 0.00018 0.00058
Cs3 -0.00123 -0.00002 -0.00216
Cs4 -0.00450 -0.00062 0.00481
Au1 0.00106 -0.00010 -0.00160
Au2 -0.00061 0.00023 -0.00005
Au3 -0.00172 -0.00062 0.00076
Au4 -0.00139 0.00028 0.00011

H35 moved by -0.00082 0.01498 -0.00002; energy -128958.044924
H1 -0.00009 0.00007 -0.00007
H2 -0.00002 0.00009 -0.00015
H3 0.00000 0.00001 0.00007
H4 0.00000 0.00008 0.00010
H5 -0.00003 0.00007 0.00053
H6 0.00022 -0.00011 -0.00019
H7 -0.00009 0.00007 0.00006
H8 0.00007 -0.00027 0.00041
H9 -0.00012 0.00024 0.00005
H10 0.00024 0.00017 -0.00026
H11 0.00022 0.00009 -0.00018
H12 0.00008 -0.00001 0.00011
H13 -0.00095 0.00024 0.00036
H14 -0.00008 -0.00002 0.00013
H15 -0.00070 -0.00004 -0.00005
H16 -0.00006 0.00015 -0.00046
H17 -0.00003 0.00012 0.00008
H18 0.00067 -0.00015 -0.00007
H19 -0.00018 -0.00003 0.00009
H20 -0.00025 0.00084 -0.00042
H21 -0.00073 -0.00004 -0.00022
H22 0.00016 -0.00054 0.00021
H23 -0.00017 -0.00007 -0.00019
H24 -0.00002 0.00057 0.00015
H25 0.00008 0.00029 0.00032
H26 0.00019 -0.00023 -0.00006
H27 -0.00018 0.00006 0.00010
H28 0.00493 0.00184 0.00059
H29 -0.00774 0.00271 0.00029
H30 0.00101 0.00118 0.00015
H31 -0.00026 0.00033 0.00117
H32 -0.00015 -0.00019 -0.00012
H33 -0.00078 0.00005 -0.00034
H34 -0.00025 -0.00012 -0.00033
H35 0.00413 -0.01195 -0.00002
H36 -0.00017 0.00020 0.00142
Zn1 0.00027 -0.00050 0.00021
Zn2 -0.00002 0.00009 0.00009
Zn3 0.00074 -0.00040 -0.00026
Zn4 -0.00046 -0.00021 0.00019
Zn5 -0.00033 0.00029 0.00040
Zn6 -0.00010 -0.00021 0.00018
Zn7 0.00052 0.00019 0.00024
Zn8 -0.00002 -0.00025 -0.00012
Zn9 0.00062 -0.00048 0.00046
Zn10 0.00171 0.00011 0.00158
Zn11 -0.00152 0.00113 -0.00295
Zn12 -0.00303 0.00546 -0.00030
Rb1 0.00053 -0.00002 -0.00005
Rb2 0.00022 -0.00040 -0.00003
Rb3 -0.00019 0.00018 -0.00027
Rb4 -0.00038 0.00024 -0.00009
Cs1 0.00026 -0.00215 -0.00033
Cs2 0.00028 -0.00061 0.00028
Cs3 -0.00046 0.00060 -0.00119
Cs4 -0.00044 0.00128 0.00042
Au1 0.00109 -0.00014 -0.00153
Au2 -0.00057 0.00023 -0.00008
Au3 0.00326 -0.00048 -0.00080
Au4 -0.00093 0.00032 0.00065

H35 moved by 0.00082 -0.01498 0.00002; energy -128958.044923
H1 -0.00012 0.00005 -0.00001
H2 -0.00002 0.00010 -0.00015
H3 0.00000 0.00000 0.00006
H4 0.00000 0.00008 0.00010
H5 -0.00001 0.00014 0.00055
H6 0.00022 -0.00010 -0.00017
H7 -0.00017 0.00001 0.00005
H8 0.00011 -0.00036 0.00027
H9 -0.00011 0.00012 -0.00008
H10 0.00024 0.00016 -0.00025
H11 0.00022 0.00010 -0.00020
H12 0.00008 -0.00002 0.00011
H13 0.00001 0.00017 0.00136
H14 -0.00009 -0.00011 0.00007
H15 -0.00081 0.00006 -0.00040
H16 -0.00004 0.00014 -0.00046
H17 -0.00004 0.00012 0.00009
H18 0.00067 -0.00014 -0.00006
H19 -0.00015 0.00008 -0.00001
H20 -0.00014 -0.00061 0.00054
H21 -0.00011 0.00043 0.00029
H22 -0.00032 0.00051 -0.00064
H23 -0.00020 -0.00027 -0.00011
H24 -0.00066 -0.00038 -0.00068
H25 0.00024 0.00013 -0.00003
H26 0.00009 -0.00023 0.00017
H27 -0.00020 -0.00001 -0.00002
H28 -0.00438 -0.00177 -0.00037
H29 0.00782 -0.00253 -0.00049
H30 -0.00119 -0.00074 0.00026
H31 -0.00026 0.00035 0.00116
H32 -0.00018 -0.00036 -0.00008
H33 -0.00076 0.00005 -0.00028
H34 0.00028 -0.00023 0.00028
H35 -0.00563 0.01195 -0.00031
H36 0.00139 -0.00063 -0.00073
Zn1 0.00013 0.00013 0.00012
Zn2 0.00006 0.00033 0.00004
Zn3 0.00068 -0.00024 0.00025
Zn4 -0.00045 -0.00020 0.00020
Zn5 -0.00034 0.00027 0.00039
Zn6 -0.00009 -0.00022 0.00017
Zn7 0.00052 0.00011 0.00047
Zn8 0.00009 0.00001 -0.00008
Zn9 0.00064 -0.00054 0.00029
Zn10 -0.00191 -0.00042 -0.00208
Zn11 0.00047 0.00016 0.00281
Zn12 0.00417 -0.00607 -0.00053
Rb1 0.00053 0.00000 -0.00005
Rb2 0.00022 -0.00036 0.00003
Rb3 -0.00020 0.00013 -0.00029
Rb4 -0.00039 0.00022 -0.00009
Cs1 0.00034 0.00203 0.00029
Cs2 0.00016 0.00077 -0.00009
Cs3 -0.00007 -0.00082 0.00042
Cs4 -0.00010 -0.00148 0.00001
Au1 0.00110 -0.00012 -0.00149
Au2 -0.00064 0.00017 -0.00008
Au3 0.00037 -0.00026 -0.00017
Au4 -0.00110 0.00014 -0.00040

H35 moved by -0.00199 -0.00056 0.01486; energy -128958.044840
H1 -0.00016 0.00003 0.00008
H2 -0.00002 0.00010 -0.00018
H3 0.00004 -0.00004 0.00002
H4 0.00001 0.00009 0.00013
H5 0.00004 0.00021 0.00049
H6 0.00020 -0.00010 -0.00015
H7 -0.00018 -0.00002 0.00014
H8 0.00005 -0.00022 0.00037
H9 -0.00001 -0.00028 0.00018
H10 0.00022 0.00017 0.00014
H11 0.00018 0.00005 0.00018
H12 0.00015 -0.00004 0.00032
H13 0.00087 -0.00005 0.00125
H14 -0.00014 -0.00004 0.00023
H15 -0.00092 0.00016 -0.00016
H16 0.00002 0.00007 -0.00010
H17 -0.00010 0.00010 0.00032
H18 0.00072 -0.00012 0.00013
H19 0.00000 0.00015 -0.00001
H20 -0.00011 -0.00046 0.00006
H21 -0.00075 -0.00018 0.00017
H22 -0.00042 0.00054 0.00000
H23 -0.00035 -0.00024 -0.00024
H24 -0.00004 0.00046 -0.00025
H25 0.00011 0.00026 0.00041
H26 0.00010 -0.00034 0.00038
H27 -0.00013 0.00007 0.00024
H28 0.00485 0.00345 -0.00038
H29 0.00321 -0.00222 -0.00203
H30 -0.00018 -0.00015 -0.00159
H31 -0.00016 0.00026 0.00168
H32 -0.00017 -0.00030 0.00006
H33 -0.00073 0.00003 -0.00014
H34 0.00015 -0.00014 -0.00057
H35 0.02468 0.00131 -0.01988
H36 -0.00012 0.00078 -0.00102
Zn1 0.00054 0.00068 0.00011
Zn2 -0.00009 0.00020 0.00002
Zn3 0.00065 -0.00088 -0.00027
Zn4 -0.00056 -0.00011 -0.00010
Zn5 -0.00038 0.00023 0.00013
Zn6 0.00006 -0.00020 -0.00014
Zn7 0.00041 0.00014 0.00007
Zn8 0.00013 -0.00005 -0.00036
Zn9 0.00059 -0.00053 0.00007
Zn10 -0.00144 0.00012 0.00331
Zn11 -0.00231 -0.00040 0.00277
Zn12 -0.02056 -0.00113 0.00719
Rb1 0.00052 -0.00002 -0.00032
Rb2 0.00024 -0.00038 -0.00061
Rb3 -0.00021 0.00015 -0.00063
Rb4 -0.00046 0.00021 -0.00076
Cs1 0.00024 -0.00013 0.00071
Cs2 0.00009 0.00022 0.00026
Cs3 0.00150 -0.00048 0.00351
Cs4 -0.00450 -0.00046 0.00565
Au1 0.00103 -0.00006 -0.00151
Au2 -0.00064 0.00027 -0.00002
Au3 -0.00475 -0.00092 0.00048
Au4 -0.00103 0.00016 0.00018

H35 moved by 0.00199 0.00056 -0.01486; energy -128958.044843
H1 -0.00004 0.00009 -0.00016
H2 -0.00003 0.00009 -0.00013
H3 -0.00004 0.00005 0.00011
H4 -0.00001 0.00006 0.00007
H5 -0.00008 0.00001 0.00059
H6 0.00024 -0.00012 -0.00022
H7 -0.00007 0.00010 -0.00004
H8 0.00013 -0.00040 0.00031
H9 -0.00022 0.00064 -0.00021
H10 0.00026 0.00016 -0.00065
H11 0.00026 0.00014 -0.00056
H12 0.00001 0.00001 -0.00010
H13 -0.00180 0.00047 0.00046
H14 -0.00003 -0.00009 -0.00003
H15 -0.00058 -0.00014 -0.00029
H16 -0.00012 0.00022 -0.00082
H17 0.00003 0.00013 -0.00015
H18 0.00062 -0.00017 -0.00025
H19 -0.00032 -0.00010 0.00009
H20 -0.00029 0.00068 0.00008
H21 -0.00010 0.00056 -0.00011
H22 0.00026 -0.00057 -0.00043
H23 -0.00002 -0.00010 -0.00006
H24 -0.00063 -0.00027 -0.00027
H25 0.00021 0.00016 -0.00011
H26 0.00019 -0.00013 -0.00028
H27 -0.00025 -0.00003 -0.00015
H28 -0.00428 -0.00338 0.00064
H29 -0.00306 0.00239 0.00185
H30 0.00000 0.00059 0.00201
H31 -0.00035 0.00042 0.00064
H32 -0.00016 -0.00025 -0.00025
H33 -0.00081 0.00008 -0.00047
H34 -0.00012 -0.00022 0.00052
H35 -0.02637 -0.00131 0.01983
H36 0.00132 -0.00121 0.00170
Zn1 -0.00014 -0.00105 0.00022
Zn2 0.00013 0.00022 0.00012
Zn3 0.00075 0.00024 0.00027
Zn4 -0.00035 -0.00030 0.00050
Zn5 -0.00029 0.00033 0.00067
Zn6 -0.00026 -0.00023 0.00049
Zn7 0.00063 0.00016 0.00064
Zn8 -0.00006 -0.00019 0.00015
Zn9 0.00066 -0.00048 0.00068
Zn10 0.00125 -0.00043 -0.00381
Zn11 0.00125 0.00169 -0.00289
Zn12 0.02149 0.00059 -0.00842
Rb1 0.00054 -0.00001 0.00022
Rb2 0.00020 -0.00038 0.00062
Rb3 -0.00018 0.00016 0.00008
Rb4 -0.00031 0.00024 0.00059
Cs1 0.00038 0.00001 -0.00072
Cs2 0.00035 -0.00006 -0.00008
Cs3 -0.00191 0.00022 -0.00406
Cs4 0.00421 0.00028 -0.00542
Au1 0.00116 -0.00020 -0.00150
Au2 -0.00056 0.00013 -0.00014
Au3 0.00835 0.00017 -0.00143
Au4 -0.00101 0.00031 0.00007

H36 moved by 0.01500 -0.00001 0.00001; energy -128958.043988
H1 -0.00006 0.00007 -0.00003
H2 -0.00001 0.00009 -0.00017
H3 -0.00002 0.00002 0.00007
H4 -0.00001 0.00008 0.00012
H5 -0.00002 0.00008 0.00053
H6 0.00026 -0.00012 -0.00019
H7 -0.00013 -0.00003 0.00022
H8 0.00014 -0.00032 0.00054
H9 0.00047 0.00028 -0.00032
H10 0.00025 0.00017 -0.00016
H11 0.00022 0.00007 -0.00007
H12 0.00011 -0.00002 0.00017
H13 -0.00061 0.00010 0.00114
H14 -0.00026 -0.00003 -0.00006
H15 0.00097 0.00016 0.00123
H16 -0.00001 0.00012 -0.00032
H17 -0.00006 0.00010 0.00013
H18 0.00069 -0.00014 -0.00001
H19 -0.00014 0.00003 -0.00001
H20 0.00032 0.00022 0.00009
H21 -0.00050 0.00023 0.00010
H22 -0.00053 -0.00015 -0.00013
H23 -0.00019 -0.00016 -0.00008
H24 -0.00025 0.00003 -0.00033
H25 0.00014 0.00027 0.00027
H26 0.00012 -0.00027 0.00022
H27 -0.00022 0.00004 0.00004
H28 0.00058 -0.00016 -0.00008
H29 0.00735 -0.00135 -0.00039
H30 -0.00054 0.00019 0.00001
H31 -0.00026 0.00032 0.00143
H32 -0.00014 -0.00029 -0.00005
H33 -0.00079 0.00004 -0.00030
H34 0.00066 -0.00043 -0.00027
H35 0.00421 -0.00055 -0.00036
H36 -0.13884 -0.00298 -0.03193
Zn1 -0.00053 -0.00008 -0.00021
Zn2 0.00060 0.00009 -0.00022
Zn3 0.00228 -0.00044 -0.00206
Zn4 -0.00051 -0.00020 0.00013
Zn5 -0.00036 0.00028 0.00032
Zn6 -0.00005 -0.00018 0.00009
Zn7 0.00057 0.00015 0.00028
Zn8 0.00000 -0.00008 -0.00023
Zn9 0.00068 -0.00050 0.00025
Zn10 0.00081 -0.00017 0.00049
Zn11 0.11436 0.00410 0.03188
Zn12 -0.00011 0.00285 0.00009
Rb1 0.00053 -0.00002 -0.00011
Rb2 0.00015 -0.00051 -0.00016
Rb3 -0.00020 0.00016 -0.00032
Rb4 -0.00035 0.00028 -0.00029
Cs1 0.00269 -0.00431 -0.00091
Cs2 0.00035 -0.00008 0.00045
Cs3 0.00023 0.00117 -0.00116
Cs4 0.00085 0.00004 0.00062
Au1 0.00106 -0.00011 -0.00155
Au2 -0.00063 0.00022 -0.00005
Au3 0.00351 -0.00038 -0.00017
Au4 0.00115 0.00201 0.00177

H36 moved by -0.01500 0.00001 -0.00001; energy -128958.044011
H1 -0.00014 0.00005 -0.00005
H2 -0.00003 0.00010 -0.00014
H3 0.00002 -0.00001 0.00006
H4 0.00000 0.00007 0.00008
H5 -0.00002 0.00014 0.00055
H6 0.00019 -0.00009 -0.00017
H7 -0.00013 0.00011 -0.00012
H8 0.00004 -0.00030 0.00013
H9 -0.00071 0.00008 0.00029
H10 0.00023 0.00016 -0.00035
H11 0.00022 0.00012 -0.00031
H12 0.00005 -0.00001 0.00005
H13 -0.00032 0.00031 0.00059
H14 0.00009 -0.00011 0.00027
H15 -0.00248 -0.00015 -0.00168
H16 -0.00008 0.00017 -0.00060
H17 -0.00001 0.00013 0.00003
H18 0.00065 -0.00015 -0.00012
H19 -0.00019 0.00002 0.00009
H20 -0.00073 -0.00001 0.00005
H21 -0.00034 0.00016 -0.00003
H22 0.00037 0.00013 -0.00030
H23 -0.00018 -0.00018 -0.00022
H24 -0.00042 0.00017 -0.00019
H25 0.00018 0.00015 0.00003
H26 0.00016 -0.00019 -0.00011
H27 -0.00016 0.00001 0.00005
H28 -0.00006 0.00022 0.00033
H29 -0.00715 0.00150 0.00016
H30 0.00035 0.00025 0.00041
H31 -0.00026 0.00036 0.00090
H32 -0.00020 -0.00026 -0.00014
H33 -0.00074 0.00007 -0.00031
H34 -0.00062 0.00010 0.00022
H35 -0.00448 0.00053 -0.00003
H36 0.13182 0.00204 0.02957
Zn1 0.00094 -0.00030 0.00054
Zn2 -0.00057 0.00033 0.00037
Zn3 -0.00084 -0.00019 0.00209
Zn4 -0.00040 -0.00021 0.00027
Zn5 -0.00031 0.00028 0.00048
Zn6 -0.00015 -0.00025 0.00026
Zn7 0.00047 0.00015 0.00043
Zn8 0.00007 -0.00015 0.00002
Zn9 0.00057 -0.00051 0.00049
Zn10 -0.00100 -0.00011 -0.00103
Zn11 -0.10725 -0.00236 -0.02901
Zn12 0.00011 -0.00347 -0.00098
Rb1 0.00054 -0.00001 0.00001
Rb2 0.00029 -0.00025 0.00017
Rb3 -0.00019 0.00015 -0.00023
Rb4 -0.00042 0.00018 0.00011
Cs1 -0.00215 0.00434 0.00093
Cs2 0.00009 0.00024 -0.00026
Cs3 -0.00077 -0.00142 0.00042
Cs4 -0.00137 -0.00021 -0.00017
Au1 0.00113 -0.00015 -0.00147
Au2 -0.00057 0.00018 -0.00011
Au3 0.00009 -0.00037 -0.00079
Au4 -0.00321 -0.00157 -0.00154

H36 moved by -0.00082 0.01498 -0.00002; energy -128958.044864
H1 -0.00006 0.00011 -0.00007
H2 -0.00002 0.00008 -0.00017
H3 -0.00001 0.00004 0.00008
H4 -0.00001 0.00009 0.00012
H5 -0.00005 0.00005 0.00055
H6 0.00023 -0.00013 -0.00020
H7 -0.00011 0.00047 -0.00005
H8 0.00019 -0.00053 0.00069
H9 0.00002 0.00054 -0.00002
H10 0.00024 0.00018 -0.00019
H11 0.00022 0.00007 -0.00012
H12 0.00009 -0.00001 0.00014
H13 -0.00011 0.00095 -0.00012
H14 -0.00004 -0.00012 0.00028
H15 -0.00069 -0.00091 -0.00010
H16 -0.00005 0.00014 -0.00042
H17 -0.00005 0.00011 0.00011
H18 0.00068 -0.00015 -0.00004
H19 -0.00015 0.00004 0.00005
H20 -0.00031 -0.00002 0.00008
H21 -0.00041 0.00010 -0.00004
H22 -0.00009 0.00026 -0.00035
H23 -0.00019 -0.00019 -0.00018
H24 -0.00037 0.00022 -0.00016
H25 0.00016 0.00031 0.00014
H26 0.00015 -0.00029 0.00005
H27 -0.00020 0.00007 0.00005
H28 0.00035 0.00033 -0.00008
H29 -0.00027 -0.00059 -0.00046
H30 -0.00010 0.00091 -0.00025
H31 -0.00028 0.00034 0.00145
H32 -0.00013 -0.00027 -0.00013
H33 -0.00078 0.00002 -0.00032
H34 0.00124 -0.00049 -0.00063
H35 -0.00070 0.00044 0.00079
H36 0.00617 -0.01964 -0.00250
Zn1 0.00027 -0.00104 -0.00028
Zn2 0.00045 0.00008 -0.00038
Zn3 0.00053 0.00159 0.00039
Zn4 -0.00049 -0.00024 0.00016
Zn5 -0.00034 0.00030 0.00037
Zn6 -0.00006 -0.00019 0.00013
Zn7 0.00052 0.00005 0.00035
Zn8 -0.00003 -0.00012 -0.00011
Zn9 0.00064 -0.00045 0.00036
Zn10 -0.00014 -0.00131 0.00064
Zn11 -0.00151 0.00631 -0.00081
Zn12 -0.00198 -0.00013 -0.00097
Rb1 0.00053 -0.00002 -0.00007
Rb2 0.00017 -0.00041 -0.00023
Rb3 -0.00020 0.00016 -0.00032
Rb4 -0.00036 0.00029 -0.00017
Cs1 -0.00310 0.00497 0.00178
Cs2 -0.00006 -0.00007 0.00073
Cs3 0.00014 0.00129 -0.00164
Cs4 -0.00003 0.00134 0.00176
Au1 0.00106 -0.00013 -0.00160
Au2 -0.00057 0.00024 -0.00008
Au3 -0.00296 0.00160 -0.00133
Au4 0.00294 0.00338 0.00332

H36 moved by 0.00082 -0.01498 0.00002; energy -128958.044872
H1 -0.00014 0.00002 -0.00001
H2 -0.00002 0.00011 -0.00014
H3 0.00001 -0.00003 0.00006
H4 0.00000 0.00007 0.00008
H5 0.00001 0.00016 0.00053
H6 0.00021 -0.00008 -0.00017
H7 -0.00014 -0.00039 0.00015
H8 -0.00001 -0.00009 -0.00001
H9 -0.00026 -0.00017 0.00000
H10 0.00024 0.00015 -0.00031
H11 0.00023 0.00012 -0.00026
H12 0.00007 -0.00002 0.00008
H13 -0.00082 -0.00054 0.00185
H14 -0.00013 -0.00002 -0.00008
H15 -0.00082 0.00093 -0.00036
H16 -0.00005 0.00015 -0.00051
H17 -0.00003 0.00013 0.00006
H18 0.00066 -0.00014 -0.00008
H19 -0.00018 0.00001 0.00003
H20 -0.00009 0.00023 0.00006
H21 -0.00044 0.00029 0.00010
H22 -0.00007 -0.00027 -0.00009
H23 -0.00019 -0.00015 -0.00013
H24 -0.00031 -0.00001 -0.00036
H25 0.00016 0.00011 0.00016
H26 0.00013 -0.00017 0.00005
H27 -0.00018 -0.00002 0.00004
H28 0.00019 -0.00025 0.00034
H29 0.00032 0.00077 0.00028
H30 -0.00009 -0.00048 0.00067
H31 -0.00024 0.00034 0.00087
H32 -0.00021 -0.00028 -0.00006
H33 -0.00075 0.00009 -0.00029
H34 -0.00118 0.00017 0.00058
H35 0.00043 -0.00042 -0.00118
H36 -0.00367 0.01913 0.00339
Zn1 0.00014 0.00066 0.00060
Zn2 -0.00040 0.00035 0.00052
Zn3 0.00087 -0.00223 -0.00038
Zn4 -0.00042 -0.00016 0.00023
Zn5 -0.00032 0.00026 0.00042
Zn6 -0.00013 -0.00024 0.00022
Zn7 0.00051 0.00025 0.00036
Zn8 0.00010 -0.00011 -0.00009
Zn9 0.00061 -0.00057 0.00038
Zn10 -0.00006 0.00102 -0.00117
Zn11 -0.00055 -0.00506 0.00035
Zn12 0.00190 -0.00049 0.00011
Rb1 0.00053 0.00000 -0.00003
Rb2 0.00027 -0.00035 0.00023
Rb3 -0.00019 0.00015 -0.00023
Rb4 -0.00041 0.00016 0.00000
Cs1 0.00353 -0.00493 -0.00172
Cs2 0.00049 0.00023 -0.00053
Cs3 -0.00071 -0.00156 0.00096
Cs4 -0.00049 -0.00155 -0.00141
Au1 0.00113 -0.00013 -0.00142
Au2 -0.00063 0.00016 -0.00008
Au3 0.00658 -0.00234 0.00037
Au4 -0.00499 -0.00294 -0.00307

H36 moved by -0.00199 -0.00056 0.01486; energy -128958.044847
H1 -0.00015 0.00004 0.00002
H2 -0.00002 0.00009 -0.00017
H3 0.00005 -0.00001 0.00003
H4 0.00001 0.00010 0.00012
H5 0.00005 0.00016 0.00048
H6 0.00020 -0.00012 -0.00016
H7 -0.00019 0.00003 0.00014
H8 0.00010 -0.00039 0.00057
H9 -0.00055 0.00001 0.00015
H10 0.00021 0.00017 0.00015
H11 0.00018 0.00004 0.00021
H12 0.00016 -0.00004 0.00032
H13 -0.00068 0.00040 0.00010
H14 -0.00003 0.00010 0.00022
H15 0.00049 0.00025 0.00129
H16 0.00004 0.00006 -0.00004
H17 -0.00010 0.00010 0.00032
H18 0.00073 -0.00012 0.00012
H19 -0.00012 0.00011 -0.00003
H20 -0.00009 0.00019 -0.00001
H21 -0.00050 0.00021 0.00008
H22 0.00003 -0.00013 0.00000
H23 -0.00019 -0.00025 -0.00007
H24 -0.00030 0.00011 -0.00031
H25 0.00017 0.00034 0.00048
H26 0.00014 -0.00034 0.00048
H27 -0.00019 0.00001 0.00018
H28 0.00027 0.00037 -0.00089
H29 -0.00774 0.00246 0.00087
H30 -0.00025 0.00039 -0.00079
H31 -0.00022 0.00024 0.00188
H32 -0.00020 -0.00031 0.00008
H33 -0.00076 0.00004 -0.00014
H34 -0.00037 -0.00035 -0.00051
H35 -0.00077 0.00113 -0.00153
H36 -0.01136 -0.00365 -0.02442
Zn1 0.00035 -0.00048 0.00002
Zn2 -0.00014 -0.00011 -0.00005
Zn3 0.00350 -0.00009 0.00041
Zn4 -0.00058 -0.00013 -0.00010
Zn5 -0.00038 0.00023 0.00011
Zn6 0.00008 -0.00016 -0.00015
Zn7 0.00049 0.00015 0.00010
Zn8 0.00006 -0.00004 -0.00042
Zn9 0.00064 -0.00052 0.00004
Zn10 -0.00003 -0.00035 0.00125
Zn11 0.01601 -0.00028 0.01224
Zn12 -0.00071 -0.00247 0.00308
Rb1 0.00052 -0.00002 -0.00031
Rb2 0.00028 -0.00048 -0.00075
Rb3 -0.00020 0.00015 -0.00053
Rb4 -0.00045 0.00028 -0.00071
Cs1 -0.00154 0.00200 0.00225
Cs2 0.00073 0.00096 -0.00081
Cs3 -0.00130 -0.00206 0.00286
Cs4 -0.00001 0.00145 0.00415
Au1 0.00100 -0.00007 -0.00156
Au2 -0.00067 0.00029 -0.00001
Au3 0.00377 -0.00046 -0.00080
Au4 0.00052 0.00075 0.00048

H36 moved by 0.00199 0.00056 -0.01486; energy -128958.044836
H1 -0.00006 0.00008 -0.00011
H2 -0.00003 0.00010 -0.00013
H3 -0.00005 0.00002 0.00010
H4 -0.00002 0.00005 0.00008
H5 -0.00010 0.00005 0.00060
H6 0.00025 -0.00009 -0.00020
H7 -0.00006 0.00005 -0.00004
H8 0.00007 -0.00024 0.00010
H9 0.00031 0.00034 -0.00018
H10 0.00026 0.00016 -0.00066
H11 0.00026 0.00015 -0.00060
H12 0.00001 0.00001 -0.00010
H13 -0.00024 0.00001 0.00162
H14 -0.00014 -0.00024 -0.00002
H15 -0.00200 -0.00023 -0.00174
H16 -0.00013 0.00023 -0.00089
H17 0.00002 0.00014 -0.00015
H18 0.00061 -0.00017 -0.00025
H19 -0.00020 -0.00006 0.00012
H20 -0.00031 0.00001 0.00015
H21 -0.00035 0.00017 -0.00001
H22 -0.00019 0.00011 -0.00044
H23 -0.00018 -0.00009 -0.00024
H24 -0.00037 0.00010 -0.00021
H25 0.00015 0.00007 -0.00018
H26 0.00014 -0.00012 -0.00038
H27 -0.00020 0.00004 -0.00009
H28 0.00027 -0.00030 0.00115
H29 0.00784 -0.00229 -0.00103
H30 0.00007 0.00005 0.00121
H31 -0.00030 0.00044 0.00044
H32 -0.00013 -0.00024 -0.00027
H33 -0.00078 0.00006 -0.00047
H34 0.00040 0.00000 0.00047
H35 0.00050 -0.00111 0.00116
H36 0.01340 0.00349 0.02576
Zn1 0.00005 0.00010 0.00031
Zn2 0.00019 0.00054 0.00019
Zn3 -0.00209 -0.00054 -0.00039
Zn4 -0.00033 -0.00028 0.00050
Zn5 -0.00028 0.00033 0.00069
Zn6 -0.00027 -0.00027 0.00050
Zn7 0.00054 0.00015 0.00061
Zn8 0.00001 -0.00019 0.00022
Zn9 0.00061 -0.00049 0.00071
Zn10 -0.00017 0.00007 -0.00177
Zn11 -0.01773 0.00155 -0.01294
Zn12 0.00062 0.00187 -0.00394
Rb1 0.00054 -0.00001 0.00022
Rb2 0.00016 -0.00028 0.00076
Rb3 -0.00019 0.00016 -0.00002
Rb4 -0.00031 0.00017 0.00054
Cs1 0.00214 -0.00210 -0.00230
Cs2 -0.00030 -0.00081 0.00101
Cs3 0.00070 0.00170 -0.00350
Cs4 -0.00053 -0.00178 -0.00397
Au1 0.00119 -0.00019 -0.00145
Au2 -0.00054 0.00011 -0.00015
Au3 -0.00018 -0.00029 -0.00016
Au4 -0.00256 -0.00030 -0.00026

Zn1 moved by 0.01500 -0.00001 0.00001; energy -128958.043608
H1 0.00004 0.00002 -0.00020
H2 0.00016 0.00021 -0.00038
H3 -0.00053 0.00030 0.00014
H4 -0.00014 0.00003 0.00025
H5 -0.00010 0.00023 0.00069
H6 0.00090 -0.00052 -0.00076
H7 0.01535 0.00759 -0.02090
H8 0.00060 -0.00176 0.00008
H9 0.12978 0.00179 0.02261
H10 0.00037 0.00014 -0.00119
H11 0.00028 0.00015 -0.00053
H12 0.00024 0.00013 0.00028
H13 0.00916 -0.01075 -0.00547
H14 0.00007 0.00183 -0.00105
H15 0.00022 0.00034 0.00000
H16 0.00000 0.00017 -0.00077
H17 -0.00015 0.00003 -0.00009
H18 0.00074 -0.00016 -0.00006
H19 -0.00016 0.00002 0.00001
H20 -0.00015 0.00015 0.00011
H21 -0.00049 0.00019 0.00005
H22 -0.00015 -0.00005 -0.00020
H23 -0.00020 -0.00017 -0.00012
H24 -0.00029 0.00011 -0.00026
H25 0.00016 0.00023 -0.00006
H26 0.00014 -0.00021 -0.00014
H27 -0.00028 0.00008 -0.00008
H28 0.00023 -0.00025 -0.00040
H29 -0.00003 0.00067 -0.00052
H30 -0.00021 0.00017 0.00098
H31 -0.00037 0.00042 0.00085
H32 -0.00010 -0.00027 -0.00019
H33 -0.00083 0.00002 -0.00044
H34 -0.00201 0.00065 -0.00274
H35 0.00008 0.00009 0.00018
H36 -0.00013 -0.00018 0.00040
Zn1 -0.18951 -0.01681 -0.02101
Zn2 0.02003 0.02615 0.00161
Zn3 -0.00225 -0.00091 0.00096
Zn4 -0.00098 -0.00056 0.00061
Zn5 -0.00050 0.00037 0.00060
Zn6 0.00011 0.00006 0.00063
Zn7 0.00064 0.00004 0.00048
Zn8 -0.00009 -0.00011 0.00003
Zn9 0.00071 -0.00048 0.00052
Zn10 0.00162 0.00007 -0.00038
Zn11 -0.00083 0.00027 0.00045
Zn12 -0.00126 -0.00081 -0.00051
Rb1 0.00055 -0.00002 -0.00004
Rb2 0.00152 -0.00476 0.00448
Rb3 -0.00018 0.00016 -0.00018
Rb4 -0.00078 -0.00040 -0.00112
Cs1 0.00102 -0.00133 -0.00273
Cs2 0.00027 0.00003 0.00040
Cs3 0.00255 0.00207 -0.00271
Cs4 -0.00008 -0.00010 0.00054
Au1 0.00126 -0.00017 -0.00165
Au2 -0.00047 0.00014 -0.00009
Au3 0.00733 -0.01117 0.01530
Au4 0.00707 0.00684 0.01375

Zn1 moved by -0.01500 0.00001 -0.00001; energy -128958.043651
H1 -0.00025 0.00010 0.00011
H2 -0.00021 -0.00002 0.00008
H3 0.00053 -0.00029 0.00000
H4 0.00014 0.00013 -0.00005
H5 0.00006 -0.00002 0.00039
H6 -0.00046 0.00030 0.00041
H7 -0.01562 -0.00791 0.02167
H8 -0.00043 0.00115 0.00060
H9 -0.12030 -0.00126 -0.02087
H10 0.00011 0.00019 0.00069
H11 0.00016 0.00004 0.00015
H12 -0.00007 -0.00016 -0.00005
H13 -0.01001 0.01142 0.00719
H14 -0.00027 -0.00199 0.00124
H15 -0.00173 -0.00032 -0.00045
H16 -0.00009 0.00012 -0.00015
H17 0.00007 0.00020 0.00026
H18 0.00060 -0.00013 -0.00006
H19 -0.00016 0.00003 0.00008
H20 -0.00025 0.00005 0.00003
H21 -0.00036 0.00020 0.00002
H22 -0.00001 0.00003 -0.00024
H23 -0.00018 -0.00017 -0.00018
H24 -0.00038 0.00010 -0.00026
H25 0.00016 0.00019 0.00036
H26 0.00014 -0.00025 0.00025
H27 -0.00011 -0.00003 0.00017
H28 0.00031 0.00032 0.00065
H29 0.00013 -0.00050 0.00034
H30 0.00002 0.00026 -0.00056
H31 -0.00015 0.00026 0.00148
H32 -0.00024 -0.00028 0.00001
H33 -0.00070 0.00009 -0.00018
H34 0.00207 -0.00099 0.00271
H35 -0.00034 -0.00008 -0.00057
H36 0.00134 -0.00024 0.00029
Zn1 0.17997 0.01731 0.01855
Zn2 -0.02030 -0.02659 -0.00133
Zn3 0.00367 0.00029 -0.00096
Zn4 0.00007 0.00015 -0.00022
Zn5 -0.00017 0.00019 0.00020
Zn6 -0.00030 -0.00048 -0.00028
Zn7 0.00040 0.00026 0.00023
Zn8 0.00016 -0.00012 -0.00024
Zn9 0.00054 -0.00054 0.00022
Zn10 -0.00182 -0.00034 -0.00015
Zn11 -0.00023 0.00101 -0.00060
Zn12 0.00119 0.00023 -0.00034
Rb1 0.00051 -0.00001 -0.00006
Rb2 -0.00105 0.00397 -0.00442
Rb3 -0.00021 0.00015 -0.00038
Rb4 0.00002 0.00085 0.00095
Cs1 -0.00038 0.00119 0.00269
Cs2 0.00017 0.00013 -0.00021
Cs3 -0.00303 -0.00225 0.00193
Cs4 -0.00043 -0.00009 -0.00013
Au1 0.00093 -0.00009 -0.00136
Au2 -0.00074 0.00025 -0.00007
Au3 -0.00352 0.01034 -0.01616
Au4 -0.00894 -0.00635 -0.01343

Zn1 moved by -0.00082 0.01498 -0.00002; energy -128958.044109
H1 0.00000 0.00047 -0.00022
H2 0.00011 0.00021 -0.00040
H3 -0.00036 0.00035 0.00004
H4 -0.00009 0.00003 0.00030
H5 -0.00013 -0.00032 0.00066
H6 0.00064 -0.00046 -0.00008
H7 0.00817 0.01338 -0.01913
H8 0.00119 -0.00143 -0.00014
H9 -0.00510 0.00639 -0.00014
H10 0.00016 0.00036 -0.00024
H11 0.00017 0.00003 -0.00012
H12 0.00020 0.00018 0.00042
H13 -0.01160 0.02663 0.01758
H14 -0.00210 -0.00012 0.00030
H15 -0.00088 -0.00105 -0.00048
H16 0.00001 0.00009 -0.00014
H17 0.00004 0.00015 0.00011
H18 0.00069 -0.00023 -0.00006
H19 -0.00019 0.00002 0.00017
H20 -0.00029 -0.00007 0.00011
H21 -0.00035 0.00003 0.00008
H22 0.00002 0.00019 -0.00026
H23 -0.00017 -0.00017 -0.00024
H24 -0.00042 0.00027 -0.00028
H25 0.00016 0.00026 0.00038
H26 0.00010 -0.00027 0.00024
H27 -0.00013 0.00007 0.00022
H28 0.00025 0.00151 0.00249
H29 -0.00010 -0.00034 0.00094
H30 0.00000 0.00122 0.00078
H31 -0.00025 0.00030 0.00140
H32 -0.00017 -0.00029 0.00001
H33 -0.00076 0.00002 -0.00023
H34 0.00157 0.00303 -0.00395
H35 -0.00056 -0.00034 0.00059
H36 0.00075 -0.00105 0.00003
Zn1 -0.00438 -0.12140 0.02862
Zn2 0.02338 0.02662 -0.00308
Zn3 -0.00065 0.00859 -0.00120
Zn4 -0.00075 -0.00028 0.00003
Zn5 -0.00036 0.00031 0.00030
Zn6 -0.00004 -0.00024 0.00005
Zn7 0.00043 0.00016 0.00016
Zn8 0.00009 -0.00012 -0.00029
Zn9 0.00062 -0.00053 0.00023
Zn10 0.00016 -0.00647 -0.00090
Zn11 -0.00124 0.00527 0.00188
Zn12 0.00121 0.00158 -0.00228
Rb1 0.00052 0.00000 -0.00034
Rb2 -0.00355 0.00340 -0.00446
Rb3 -0.00020 0.00013 -0.00047
Rb4 -0.00158 0.00126 0.00325
Cs1 -0.00024 0.00003 0.00115
Cs2 0.00017 0.00013 0.00009
Cs3 0.00174 0.00164 -0.00123
Cs4 -0.00039 0.00006 -0.00031
Au1 0.00117 -0.00006 -0.00151
Au2 -0.00061 0.00021 -0.00011
Au3 -0.00712 0.02428 -0.04322
Au4 0.00108 0.00637 0.02292

Zn1 moved by 0.00082 -0.01498 0.00002; energy -128958.044129
H1 -0.00020 -0.00035 0.00013
H2 -0.00016 -0.00001 0.00009
H3 0.00036 -0.00034 0.00009
H4 0.00008 0.00012 -0.00010
H5 0.00009 0.00053 0.00042
H6 -0.00019 0.00024 -0.00028
H7 -0.00878 -0.01329 0.01973
H8 -0.00101 0.00071 0.00081
H9 0.00350 -0.00603 -0.00012
H10 0.00032 -0.00002 -0.00027
H11 0.00028 0.00016 -0.00026
H12 -0.00003 -0.00021 -0.00019
H13 0.00937 -0.02374 -0.01564
H14 0.00192 -0.00004 -0.00012
H15 -0.00061 0.00107 0.00005
H16 -0.00010 0.00019 -0.00078
H17 -0.00011 0.00009 0.00006
H18 0.00066 -0.00006 -0.00007
H19 -0.00013 0.00004 -0.00009
H20 -0.00010 0.00028 0.00003
H21 -0.00049 0.00035 -0.00002
H22 -0.00018 -0.00021 -0.00018
H23 -0.00021 -0.00017 -0.00006
H24 -0.00025 -0.00006 -0.00023
H25 0.00016 0.00016 -0.00008
H26 0.00018 -0.00019 -0.00014
H27 -0.00025 -0.00002 -0.00013
H28 0.00029 -0.00145 -0.00223
H29 0.00020 0.00052 -0.00113
H30 -0.00019 -0.00079 -0.00037
H31 -0.00027 0.00038 0.00092
H32 -0.00017 -0.00026 -0.00020
H33 -0.00078 0.00008 -0.00038
H34 -0.00155 -0.00339 0.00389
H35 0.00030 0.00035 -0.00097
H36 0.00045 0.00064 0.00066
Zn1 0.00955 0.11844 -0.02664
Zn2 -0.02441 -0.02705 0.00350
Zn3 0.00209 -0.00923 0.00119
Zn4 -0.00017 -0.00012 0.00037
Zn5 -0.00031 0.00025 0.00049
Zn6 -0.00015 -0.00019 0.00030
Zn7 0.00061 0.00013 0.00055
Zn8 -0.00001 -0.00012 0.00008
Zn9 0.00064 -0.00049 0.00052
Zn10 -0.00037 0.00618 0.00042
Zn11 0.00022 -0.00399 -0.00206
Zn12 -0.00128 -0.00214 0.00142
Rb1 0.00054 -0.00003 0.00024
Rb2 0.00405 -0.00419 0.00457
Rb3 -0.00019 0.00018 -0.00009
Rb4 0.00079 -0.00079 -0.00339
Cs1 0.00087 -0.00015 -0.00118
Cs2 0.00027 0.00003 0.00010
Cs3 -0.00222 -0.00185 0.00045
Cs4 -0.00012 -0.00025 0.00072
Au1 0.00102 -0.00020 -0.00150
Au2 -0.00059 0.00018 -0.00005
Au3 0.01011 -0.02385 0.04054
Au4 -0.00331 -0.00601 -0.02341

Zn1 moved by -0.00199 -0.00056 0.01486; energy -128958.044139
H1 -0.00004 0.00000 -0.00001
H2 -0.00029 -0.00016 0.00017
H3 0.00055 -0.00028 0.00017
H4 0.00008 0.00015 0.00000
H5 -0.00006 0.00020 0.00057
H6 -0.00066 0.00028 -0.00013
H7 -0.01553 -0.00943 0.04567
H8 -0.00047 0.00071 0.00429
H9 -0.00223 0.00085 0.00723
H10 0.00001 -0.00007 -0.00088
H11 0.00025 0.00008 -0.00043
H12 -0.00011 -0.00015 -0.00049
H13 0.00040 -0.00598 0.00880
H14 0.00096 0.00148 0.00398
H15 -0.00017 0.00100 0.00131
H16 -0.00022 0.00029 -0.00105
H17 0.00003 0.00002 -0.00011
H18 0.00059 -0.00013 -0.00026
H19 -0.00020 0.00000 0.00004
H20 -0.00021 0.00011 0.00014
H21 -0.00046 0.00020 0.00000
H22 -0.00007 -0.00003 -0.00025
H23 -0.00019 -0.00018 -0.00014
H24 -0.00038 0.00013 -0.00020
H25 0.00017 0.00019 -0.00043
H26 0.00017 -0.00017 -0.00044
H27 -0.00029 0.00006 -0.00028
H28 -0.00002 -0.00006 -0.00019
H29 -0.00015 -0.00036 0.00050
H30 -0.00074 0.00016 -0.00139
H31 -0.00032 0.00043 0.00059
H32 -0.00008 -0.00027 -0.00039
H33 -0.00083 0.00002 -0.00057
H34 0.00144 -0.00028 0.00365
H35 0.00012 0.00007 -0.00029
H36 0.00032 -0.00064 0.00013
Zn1 0.00799 0.03382 -0.11569
Zn2 -0.00887 -0.01505 -0.01952
Zn3 0.00157 0.00016 -0.00357
Zn4 -0.00003 -0.00033 0.00073
Zn5 -0.00022 0.00031 0.00063
Zn6 -0.00019 0.00006 0.00063
Zn7 0.00065 -0.00002 0.00082
Zn8 -0.00012 -0.00010 0.00033
Zn9 0.00069 -0.00044 0.00072
Zn10 -0.00073 -0.00092 0.00353
Zn11 0.00020 0.00220 0.00220
Zn12 0.00050 -0.00118 0.00068
Rb1 0.00052 -0.00005 0.00047
Rb2 0.00422 -0.00496 0.00263
Rb3 -0.00020 0.00019 0.00011
Rb4 -0.00140 0.00323 0.00212
Cs1 -0.00034 0.00081 0.00029
Cs2 0.00025 0.00018 0.00094
Cs3 -0.00176 -0.00160 -0.00108
Cs4 -0.00024 -0.00023 0.00108
Au1 0.00100 -0.00027 -0.00157
Au2 -0.00053 0.00012 -0.00012
Au3 0.00979 -0.02671 0.01740
Au4 0.00589 0.02255 0.03692

Zn1 moved by 0.00199 0.00056 -0.01486; energy -128958.044136
H1 -0.00016 0.00012 -0.00008
H2 0.00025 0.00035 -0.00048
H3 -0.00055 0.00029 -0.00004
H4 -0.00009 0.00001 0.00020
H5 0.00001 0.00001 0.00051
H6 0.00112 -0.00050 -0.00023
H7 0.01334 0.00768 -0.04307
H8 0.00066 -0.00135 -0.00363
H9 0.00074 -0.00046 -0.00750
H10 0.00046 0.00040 0.00036
H11 0.00019 0.00010 0.00005
H12 0.00028 0.00012 0.00073
H13 -0.00123 0.00614 -0.00710
H14 -0.00116 -0.00162 -0.00379
H15 -0.00133 -0.00097 -0.00178
H16 0.00013 -0.00001 0.00013
H17 -0.00010 0.00021 0.00027
H18 0.00076 -0.00016 0.00013
H19 -0.00013 0.00006 0.00005
H20 -0.00018 0.00010 0.00000
H21 -0.00038 0.00019 0.00007
H22 -0.00009 0.00001 -0.00018
H23 -0.00018 -0.00016 -0.00017
H24 -0.00029 0.00008 -0.00031
H25 0.00014 0.00024 0.00073
H26 0.00011 -0.00029 0.00056
H27 -0.00010 -0.00001 0.00037
H28 0.00056 0.00012 0.00045
H29 0.00025 0.00054 -0.00068
H30 0.00056 0.00027 0.00182
H31 -0.00020 0.00025 0.00174
H32 -0.00025 -0.00028 0.00020
H33 -0.00071 0.00009 -0.00004
H34 -0.00139 -0.00006 -0.00384
H35 -0.00038 -0.00006 -0.00009
H36 0.00089 0.00023 0.00055
Zn1 -0.00325 -0.03206 0.11646
Zn2 0.00898 0.01551 0.01960
Zn3 -0.00016 -0.00080 0.00363
Zn4 -0.00089 -0.00009 -0.00034
Zn5 -0.00044 0.00026 0.00016
Zn6 0.00000 -0.00048 -0.00028
Zn7 0.00039 0.00032 -0.00011
Zn8 0.00019 -0.00014 -0.00054
Zn9 0.00057 -0.00058 0.00002
Zn10 0.00055 0.00061 -0.00408
Zn11 -0.00126 -0.00094 -0.00237
Zn12 -0.00057 0.00060 -0.00155
Rb1 0.00054 0.00003 -0.00057
Rb2 -0.00371 0.00413 -0.00259
Rb3 -0.00019 0.00012 -0.00067
Rb4 0.00060 -0.00272 -0.00225
Cs1 0.00098 -0.00096 -0.00033
Cs2 0.00018 -0.00002 -0.00076
Cs3 0.00125 0.00139 0.00034
Cs4 -0.00028 0.00003 -0.00068
Au1 0.00119 0.00001 -0.00145
Au2 -0.00067 0.00028 -0.00004
Au3 -0.00677 0.02736 -0.01914
Au4 -0.00873 -0.02353 -0.03839

Zn2 moved by 0.01500 -0.00001 0.00001; energy -128958.043375
H1 -0.00030 0.00197 -0.00090
H2 -0.00048 -0.00017 -0.00038
H3 0.00094 0.00028 0.00010
H4 0.00042 0.00033 0.00012
H5 0.00042 -0.00067 0.00063
H6 -0.00032 -0.00133 -0.00106
H7 0.01021 0.00905 0.01252
H8 0.01593 -0.02288 0.01162
H9 0.00001 0.00210 0.00044
H10 -0.00007 0.00002 -0.00013
H11 0.00005 0.00001 0.00010
H12 0.00008 0.00000 -0.00007
H13 -0.00083 -0.00097 0.00148
H14 0.13434 0.00505 -0.00654
H15 -0.00092 -0.00198 -0.00102
H16 -0.00009 0.00014 -0.00012
H17 -0.00001 0.00005 0.00036
H18 0.00069 -0.00018 -0.00002
H19 -0.00016 0.00003 0.00008
H20 -0.00026 0.00002 0.00003
H21 -0.00034 0.00020 0.00001
H22 -0.00001 0.00005 -0.00026
H23 -0.00018 -0.00016 -0.00019
H24 -0.00036 0.00009 -0.00025
H25 0.00016 0.00021 0.00037
H26 0.00014 -0.00026 0.00025
H27 -0.00012 -0.00001 0.00019
H28 0.00011 -0.00052 0.00049
H29 0.00001 -0.00011 0.00002
H30 0.00031 0.00027 -0.00004
H31 -0.00017 0.00028 0.00137
H32 -0.00023 -0.00028 0.00003
H33 -0.00071 0.00009 -0.00016
H34 -0.00190 -0.00141 0.00318
H35 -0.00032 -0.00004 -0.00033
H36 0.00119 0.00025 0.00027
Zn1 0.02052 0.02525 -0.00525
Zn2 -0.21704 -0.00363 0.01289
Zn3 0.02130 -0.01837 -0.01430
Zn4 -0.00026 -0.00015 0.00011
Zn5 -0.00029 0.00022 0.00015
Zn6 0.00015 -0.00005 0.00002
Zn7 0.00043 0.00019 0.00021
Zn8 0.00014 -0.00011 -0.00026
Zn9 0.00056 -0.00053 0.00022
Zn10 -0.00134 0.00069 -0.00003
Zn11 -0.00125 -0.00064 -0.00105
Zn12 0.00076 -0.00017 -0.00038
Rb1 0.00048 -0.00005 -0.00035
Rb2 0.00575 -0.00042 -0.00075
Rb3 -0.00022 0.00016 -0.00043
Rb4 -0.00091 0.00064 0.00081
Cs1 0.00230 -0.00058 0.00400
Cs2 0.00013 0.00004 -0.00040
Cs3 -0.00008 0.00049 0.00106
Cs4 -0.00037 -0.00009 -0.00003
Au1 0.00091 -0.00012 -0.00145
Au2 -0.00072 0.00027 -0.00008
Au3 0.00174 0.00128 -0.00008
Au4 0.01011 0.00618 -0.01683

Zn2 moved by -0.01500 0.00001 -0.00001; energy -128958.043322
H1 0.00010 -0.00182 0.00080
H2 0.00044 0.00036 0.00007
H3 -0.00095 -0.00026 0.00004
H4 -0.00043 -0.00017 0.00009
H5 -0.00047 0.00085 0.00047
H6 0.00077 0.00110 0.00069
H7 -0.01057 -0.00870 -0.01217
H8 -0.01584 0.02153 -0.01068
H9 -0.00022 -0.00172 -0.00048
H10 0.00055 0.00031 -0.00037
H11 0.00039 0.00017 -0.00047
H12 0.00009 -0.00003 0.00029
H13 -0.00009 0.00136 0.00025
H14 -0.14536 -0.00577 0.00723
H15 -0.00057 0.00197 0.00055
H16 0.00000 0.00014 -0.00080
H17 -0.00006 0.00018 -0.00019
H18 0.00066 -0.00011 -0.00011
H19 -0.00016 0.00003 0.00000
H20 -0.00014 0.00018 0.00011
H21 -0.00051 0.00019 0.00006
H22 -0.00015 -0.00006 -0.00018
H23 -0.00020 -0.00018 -0.00012
H24 -0.00032 0.00012 -0.00026
H25 0.00015 0.00021 -0.00007
H26 0.00014 -0.00020 -0.00014
H27 -0.00026 0.00006 -0.00010
H28 0.00042 0.00058 -0.00024
H29 0.00009 0.00028 -0.00020
H30 -0.00049 0.00017 0.00045
H31 -0.00035 0.00040 0.00096
H32 -0.00011 -0.00027 -0.00022
H33 -0.00082 0.00002 -0.00046
H34 0.00191 0.00104 -0.00320
H35 0.00006 0.00006 -0.00005
H36 0.00002 -0.00066 0.00041
Zn1 -0.01981 -0.02476 0.00550
Zn2 0.22749 0.00490 -0.01307
Zn3 -0.01949 0.01702 0.01386
Zn4 -0.00065 -0.00026 0.00028
Zn5 -0.00037 0.00034 0.00064
Zn6 -0.00034 -0.00038 0.00033
Zn7 0.00061 0.00011 0.00049
Zn8 -0.00007 -0.00013 0.00005
Zn9 0.00069 -0.00048 0.00052
Zn10 0.00113 -0.00096 -0.00048
Zn11 0.00019 0.00190 0.00090
Zn12 -0.00083 -0.00041 -0.00047
Rb1 0.00058 0.00002 0.00025
Rb2 -0.00526 -0.00034 0.00080
Rb3 -0.00017 0.00015 -0.00013
Rb4 0.00015 -0.00017 -0.00099
Cs1 -0.00173 0.00046 -0.00406
Cs2 0.00030 0.00012 0.00059
Cs3 -0.00044 -0.00072 -0.00181
Cs4 -0.00014 -0.00010 0.00044
Au1 0.00128 -0.00014 -0.00156
Au2 -0.00049 0.00013 -0.00008
Au3 0.00187 -0.00201 -0.00088
Au4 -0.01221 -0.00564 0.01689

Zn2 moved by -0.00082 0.01498 -0.00002; energy -128958.044152
H1 0.00062 -0.00002 -0.00005
H2 -0.00016 -0.00032 -0.00012
H3 -0.00011 0.00071 0.00063
H4 0.00010 0.00036 0.00003
H5 0.00023 0.00116 -0.00012
H6 -0.00085 0.00023 0.00017
H7 0.00640 0.01916 0.02151
H8 -0.01598 0.04027 -0.02143
H9 -0.00328 0.00037 0.00091
H10 0.00007 -0.00019 -0.00053
H11 0.00032 -0.00003 0.00007
H12 0.00006 -0.00028 -0.00021
H13 0.00048 -0.00001 0.00190
H14 -0.00175 0.00570 0.00026
H15 0.00240 0.00043 -0.00222
H16 -0.00008 0.00019 -0.00051
H17 -0.00016 -0.00006 0.00015
H18 0.00074 -0.00012 0.00012
H19 -0.00017 0.00002 0.00006
H20 -0.00021 0.00008 0.00006
H21 -0.00044 0.00022 0.00004
H22 -0.00007 0.00000 -0.00021
H23 -0.00019 -0.00018 -0.00015
H24 -0.00033 0.00008 -0.00026
H25 0.00017 0.00019 0.00015
H26 0.00015 -0.00023 0.00004
H27 -0.00019 0.00000 0.00003
H28 0.00010 -0.00012 -0.00035
H29 -0.00004 -0.00019 -0.00010
H30 -0.00005 0.00019 -0.00003
H31 -0.00023 0.00034 0.00107
H32 -0.00019 -0.00027 -0.00009
H33 -0.00074 0.00008 -0.00025
H34 0.00103 -0.00038 0.00195
H35 -0.00013 -0.00011 -0.00019
H36 0.00045 -0.00038 0.00000
Zn1 0.02597 0.02716 -0.01035
Zn2 0.00469 -0.11477 0.00134
Zn3 -0.02190 0.01404 0.02351
Zn4 -0.00025 -0.00021 0.00050
Zn5 -0.00040 0.00021 0.00022
Zn6 0.00005 0.00022 0.00032
Zn7 0.00053 0.00013 0.00040
Zn8 0.00005 -0.00013 -0.00008
Zn9 0.00062 -0.00053 0.00036
Zn10 -0.00052 0.00154 -0.00130
Zn11 0.00070 0.00180 0.00070
Zn12 0.00005 -0.00027 -0.00072
Rb1 0.00052 -0.00009 -0.00008
Rb2 -0.00020 -0.00272 -0.00061
Rb3 -0.00019 0.00020 -0.00030
Rb4 -0.00051 0.00300 -0.00123
Cs1 0.00009 -0.00085 -0.00020
Cs2 0.00021 0.00017 0.00022
Cs3 0.00027 0.00122 -0.00008
Cs4 -0.00025 -0.00006 0.00027
Au1 0.00097 -0.00021 -0.00152
Au2 -0.00061 0.00022 -0.00002
Au3 0.00102 -0.00084 -0.00284
Au4 0.00116 0.00389 -0.01081

Zn2 moved by 0.00082 -0.01498 0.00002; energy -128958.044135
H1 -0.00081 0.00014 -0.00004
H2 0.00012 0.00051 -0.00019
H3 0.00009 -0.00069 -0.00048
H4 -0.00011 -0.00020 0.00018
H5 -0.00030 -0.00097 0.00122
H6 0.00130 -0.00044 -0.00052
H7 -0.00582 -0.01814 -0.02023
H8 0.01838 -0.04412 0.02352
H9 0.00305 0.00001 -0.00098
H10 0.00040 0.00052 0.00002
H11 0.00012 0.00022 -0.00045
H12 0.00011 0.00025 0.00044
H13 -0.00139 0.00048 -0.00019
H14 0.00313 -0.00577 -0.00017
H15 -0.00389 -0.00042 0.00174
H16 -0.00001 0.00010 -0.00041
H17 0.00009 0.00029 0.00002
H18 0.00060 -0.00017 -0.00025
H19 -0.00015 0.00003 0.00003
H20 -0.00018 0.00012 0.00008
H21 -0.00041 0.00017 0.00003
H22 -0.00009 -0.00002 -0.00023
H23 -0.00018 -0.00016 -0.00015
H24 -0.00034 0.00012 -0.00025
H25 0.00015 0.00023 0.00015
H26 0.00013 -0.00023 0.00007
H27 -0.00019 0.00005 0.00006
H28 0.00044 0.00019 0.00060
H29 0.00015 0.00036 -0.00007
H30 -0.00014 0.00026 0.00045
H31 -0.00029 0.00034 0.00126
H32 -0.00015 -0.00028 -0.00010
H33 -0.00080 0.00003 -0.00036
H34 -0.00099 0.00004 -0.00202
H35 -0.00013 0.00012 -0.00019
H36 0.00075 -0.00004 0.00069
Zn1 -0.02452 -0.02663 0.01065
Zn2 -0.01095 0.11709 -0.00324
Zn3 0.02402 -0.01510 -0.02389
Zn4 -0.00067 -0.00020 -0.00010
Zn5 -0.00027 0.00035 0.00058
Zn6 -0.00024 -0.00065 0.00003
Zn7 0.00051 0.00016 0.00031
Zn8 0.00003 -0.00011 -0.00012
Zn9 0.00063 -0.00048 0.00038
Zn10 0.00033 -0.00183 0.00077
Zn11 -0.00175 -0.00052 -0.00085
Zn12 -0.00013 -0.00032 -0.00014
Rb1 0.00054 0.00007 -0.00002
Rb2 0.00062 0.00196 0.00063
Rb3 -0.00020 0.00011 -0.00026
Rb4 -0.00026 -0.00255 0.00104
Cs1 0.00052 0.00072 0.00018
Cs2 0.00023 -0.00001 -0.00003
Cs3 -0.00080 -0.00146 -0.00068
Cs4 -0.00026 -0.00013 0.00013
Au1 0.00122 -0.00005 -0.00150
Au2 -0.00059 0.00017 -0.00014
Au3 0.00259 0.00008 0.00187
Au4 -0.00324 -0.00360 0.01112

Zn2 moved by -0.00199 -0.00056 0.01486; energy -128958.044357
H1 -0.00025 -0.00022 0.00007
H2 0.00004 0.00046 0.00024
H3 -0.00018 0.00045 0.00047
H4 -0.00060 -0.00067 0.00080
H5 -0.00024 -0.00019 0.00094
H6 -0.00044 0.00039 0.00007
H7 0.00158 0.00629 0.02401
H8 0.00265 -0.00918 0.01566
H9 -0.00079 -0.00039 0.00399
H10 0.00011 0.00000 -0.00068
H11 0.00025 0.00015 -0.00054
H12 -0.00012 -0.00010 -0.00038
H13 -0.00088 0.00005 0.00347
H14 -0.02152 -0.00078 0.00891
H15 -0.00022 -0.00010 0.00345
H16 -0.00020 0.00027 -0.00101
H17 0.00008 0.00010 -0.00013
H18 0.00052 -0.00013 -0.00036
H19 -0.00019 0.00000 0.00001
H20 -0.00020 0.00012 0.00015
H21 -0.00047 0.00018 0.00001
H22 -0.00010 -0.00004 -0.00026
H23 -0.00019 -0.00017 -0.00012
H24 -0.00036 0.00014 -0.00023
H25 0.00017 0.00020 -0.00039
H26 0.00016 -0.00017 -0.00044
H27 -0.00029 0.00008 -0.00028
H28 0.00034 0.00014 0.00005
H29 0.00014 -0.00034 0.00004
H30 -0.00097 0.00086 -0.00010
H31 -0.00034 0.00045 0.00062
H32 -0.00006 -0.00026 -0.00040
H33 -0.00085 -0.00001 -0.00063
H34 -0.00239 -0.00013 0.00051
H35 0.00006 0.00005 -0.00020
H36 0.00024 -0.00073 0.00019
Zn1 -0.00202 -0.00778 -0.01813
Zn2 0.04098 0.00722 -0.08220
Zn3 -0.00986 0.01606 -0.00674
Zn4 -0.00005 -0.00030 0.00066
Zn5 -0.00019 0.00035 0.00069
Zn6 -0.00028 -0.00012 0.00054
Zn7 0.00067 -0.00001 0.00080
Zn8 -0.00014 -0.00012 0.00031
Zn9 0.00070 -0.00041 0.00075
Zn10 0.00017 -0.00223 0.00075
Zn11 0.00007 0.00397 0.00242
Zn12 -0.00012 -0.00067 -0.00048
Rb1 0.00053 -0.00002 0.00053
Rb2 0.00076 -0.00093 0.00054
Rb3 -0.00020 0.00017 0.00014
Rb4 -0.00029 0.00053 0.00065
Cs1 0.00201 -0.00011 0.00093
Cs2 0.00027 0.00007 0.00110
Cs3 -0.00027 -0.00019 -0.00161
Cs4 -0.00018 -0.00013 0.00102
Au1 0.00105 -0.00027 -0.00158
Au2 -0.00054 0.00012 -0.00017
Au3 0.00044 -0.00020 -0.00037
Au4 -0.00800 -0.01179 0.04193

Zn2 moved by 0.00199 0.00056 -0.01486; energy -128958.044337
H1 0.00005 0.00035 -0.00016
H2 -0.00007 -0.00024 -0.00054
H3 0.00017 -0.00042 -0.00032
H4 0.00058 0.00079 -0.00057
H5 0.00019 0.00040 0.00015
H6 0.00089 -0.00061 -0.00044
H7 -0.00129 -0.00545 -0.02351
H8 -0.00244 0.00863 -0.01522
H9 0.00059 0.00076 -0.00402
H10 0.00037 0.00033 0.00017
H11 0.00020 0.00004 0.00016
H12 0.00028 0.00006 0.00061
H13 -0.00004 0.00037 -0.00174
H14 0.02234 0.00067 -0.00914
H15 -0.00127 0.00011 -0.00392
H16 0.00010 0.00002 0.00009
H17 -0.00015 0.00013 0.00030
H18 0.00082 -0.00016 0.00024
H19 -0.00013 0.00005 0.00008
H20 -0.00019 0.00009 -0.00001
H21 -0.00038 0.00021 0.00006
H22 -0.00006 0.00002 -0.00018
H23 -0.00018 -0.00017 -0.00018
H24 -0.00031 0.00006 -0.00029
H25 0.00014 0.00022 0.00069
H26 0.00011 -0.00029 0.00055
H27 -0.00009 -0.00003 0.00037
H28 0.00020 -0.00005 0.00021
H29 -0.00004 0.00052 -0.00020
H30 0.00078 -0.00042 0.00053
H31 -0.00018 0.00023 0.00171
H32 -0.00028 -0.00029 0.00021
H33 -0.00068 0.00011 0.00002
H34 0.00241 -0.00015 -0.00080
H35 -0.00033 -0.00004 -0.00019
H36 0.00097 0.00030 0.00050
Zn1 0.00237 0.00739 0.01861
Zn2 -0.04404 -0.00828 0.08560
Zn3 0.01159 -0.01705 0.00682
Zn4 -0.00086 -0.00011 -0.00027
Zn5 -0.00048 0.00021 0.00011
Zn6 0.00008 -0.00031 -0.00019
Zn7 0.00037 0.00031 -0.00009
Zn8 0.00021 -0.00012 -0.00052
Zn9 0.00055 -0.00060 -0.00001
Zn10 -0.00035 0.00191 -0.00132
Zn11 -0.00114 -0.00272 -0.00259
Zn12 0.00003 0.00008 -0.00038
Rb1 0.00053 -0.00001 -0.00063
Rb2 -0.00035 0.00018 -0.00053
Rb3 -0.00019 0.00014 -0.00070
Rb4 -0.00047 -0.00009 -0.00083
Cs1 -0.00145 -0.00001 -0.00099
Cs2 0.00017 0.00009 -0.00090
Cs3 -0.00025 -0.00005 0.00086
Cs4 -0.00033 -0.00006 -0.00062
Au1 0.00114 0.00001 -0.00144
Au2 -0.00067 0.00028 0.00001
Au3 0.00316 -0.00056 -0.00058
Au4 0.00731 0.01321 -0.04463

Zn3 moved by 0.01500 -0.00001 0.00001; energy -128958.043703
H1 0.00043 0.00032 -0.00017
H2 0.00005 0.00003 -0.00027
H3 -0.00014 -0.00001 0.00009
H4 -0.00011 0.00014 0.00020
H5 -0.00070 -0.00007 0.00060
H6 0.00040 -0.00012 -0.00023
H7 0.00061 0.00250 0.00067
H8 0.01200 0.00166 -0.01362
H9 0.00031 0.00023 -0.00082
H10 0.00034 0.00017 -0.00037
H11 0.00028 0.00015 -0.00044
H12 0.00016 -0.00004 0.00021
H13 0.00133 0.00130 0.00065
H14 -0.00057 -0.00116 -0.00163
H15 0.11514 0.00798 0.03239
H16 0.00002 0.00014 -0.00069
H17 -0.00011 0.00012 0.00001
H18 0.00075 -0.00014 -0.00001
H19 -0.00015 0.00002 0.00001
H20 -0.00007 0.00019 0.00006
H21 -0.00049 0.00020 0.00003
H22 -0.00019 -0.00007 -0.00018
H23 -0.00019 -0.00016 -0.00012
H24 -0.00031 0.00010 -0.00027
H25 0.00014 0.00022 0.00008
H26 0.00014 -0.00022 0.00001
H27 -0.00023 0.00003 -0.00001
H28 0.00002 -0.00021 -0.00008
H29 0.00077 -0.00068 -0.00230
H30 -0.00112 0.00043 -0.00039
H31 -0.00031 0.00037 0.00111
H32 -0.00014 -0.00027 -0.00012
H33 -0.00079 0.00004 -0.00034
H34 -0.00052 0.00043 -0.00070
H35 0.00038 0.00007 -0.00017
H36 0.00215 -0.00029 0.00336
Zn1 -0.00275 -0.00172 0.00059
Zn2 0.02020 -0.02134 -0.00861
Zn3 -0.17699 0.00540 -0.03042
Zn4 -0.00063 -0.00022 0.00027
Zn5 -0.00048 0.00029 0.00053
Zn6 -0.00004 -0.00028 0.00030
Zn7 0.00058 0.00014 0.00039
Zn8 -0.00002 -0.00012 -0.00007
Zn9 0.00068 -0.00050 0.00040
Zn10 -0.00052 -0.00087 0.00041
Zn11 0.01103 0.00456 0.01930
Zn12 -0.00079 0.00099 0.00022
Rb1 0.00054 -0.00002 -0.00007
Rb2 -0.00021 0.00123 0.00320
Rb3 -0.00018 0.00016 -0.00026
Rb4 -0.00082 0.00044 -0.00022
Cs1 0.00395 0.00377 -0.00395
Cs2 0.00029 0.00012 0.00020
Cs3 0.00439 -0.00229 -0.00113
Cs4 -0.00009 -0.00017 -0.00002
Au1 0.00117 -0.00014 -0.00157
Au2 -0.00054 0.00018 -0.00003
Au3 0.00714 0.00490 -0.00017
Au4 0.00482 -0.00791 0.00416

Zn3 moved by -0.01500 0.00001 -0.00001; energy -128958.043723
H1 -0.00064 -0.00020 0.00008
H2 -0.00009 0.00016 -0.00004
H3 0.00014 0.00002 0.00005
H4 0.00011 0.00002 0.00000
H5 0.00066 0.00028 0.00049
H6 0.00004 -0.00009 -0.00013
H7 -0.00088 -0.00244 -0.00059
H8 -0.01191 -0.00220 0.01495
H9 -0.00054 0.00013 0.00079
H10 0.00013 0.00016 -0.00014
H11 0.00016 0.00004 0.00007
H12 0.00000 0.00001 0.00001
H13 -0.00226 -0.00091 0.00106
H14 0.00037 0.00106 0.00184
H15 -0.10829 -0.00729 -0.02996
H16 -0.00011 0.00015 -0.00023
H17 0.00004 0.00011 0.00016
H18 0.00060 -0.00015 -0.00011
H19 -0.00017 0.00004 0.00008
H20 -0.00033 0.00001 0.00008
H21 -0.00036 0.00019 0.00004
H22 0.00004 0.00006 -0.00025
H23 -0.00018 -0.00018 -0.00018
H24 -0.00036 0.00011 -0.00025
H25 0.00017 0.00020 0.00022
H26 0.00014 -0.00024 0.00010
H27 -0.00015 0.00002 0.00010
H28 0.00052 0.00028 0.00033
H29 -0.00068 0.00086 0.00215
H30 0.00094 0.00000 0.00082
H31 -0.00021 0.00031 0.00122
H32 -0.00019 -0.00028 -0.00007
H33 -0.00074 0.00006 -0.00027
H34 0.00057 -0.00079 0.00064
H35 -0.00064 -0.00005 -0.00021
H36 -0.00096 -0.00013 -0.00269
Zn1 0.00317 0.00136 -0.00025
Zn2 -0.02057 0.02244 0.00925
Zn3 0.17025 -0.00773 0.02675
Zn4 -0.00028 -0.00019 0.00012
Zn5 -0.00019 0.00026 0.00026
Zn6 -0.00015 -0.00014 0.00004
Zn7 0.00046 0.00016 0.00032
Zn8 0.00010 -0.00011 -0.00014
Zn9 0.00057 -0.00051 0.00034
Zn10 0.00033 0.00060 -0.00092
Zn11 -0.01203 -0.00333 -0.01986
Zn12 0.00072 -0.00160 -0.00106
Rb1 0.00052 0.00000 -0.00003
Rb2 0.00066 -0.00199 -0.00318
Rb3 -0.00021 0.00015 -0.00030
Rb4 0.00006 0.00002 0.00003
Cs1 -0.00326 -0.00382 0.00388
Cs2 0.00014 0.00005 -0.00001
Cs3 -0.00488 0.00197 0.00037
Cs4 -0.00042 -0.00003 0.00043
Au1 0.00102 -0.00012 -0.00145
Au2 -0.00067 0.00022 -0.00013
Au3 -0.00344 -0.00540 -0.00069
Au4 -0.00681 0.00843 -0.00393

Zn3 moved by -0.00082 0.01498 -0.00002; energy -128958.044391
H1 -0.00030 -0.00017 0.00001
H2 -0.00005 0.00015 -0.00004
H3 0.00005 -0.00020 0.00002
H4 0.00006 0.00006 -0.00007
H5 0.00006 0.00033 0.00045
H6 0.00017 0.00011 -0.00012
H7 -0.00073 0.00022 -0.00026
H8 -0.00170 0.00486 0.00256
H9 0.00005 -0.00064 0.00019
H10 0.00026 0.00014 -0.00024
H11 0.00025 0.00014 -0.00029
H12 0.00004 -0.00004 0.00005
H13 -0.00064 0.00082 0.00276
H14 0.00138 0.00060 -0.00081
H15 -0.00210 0.00564 -0.00151
H16 -0.00007 0.00017 -0.00058
H17 -0.00006 0.00016 0.00005
H18 0.00065 -0.00010 -0.00010
H19 -0.00015 0.00000 0.00000
H20 -0.00011 0.00020 0.00002
H21 -0.00039 0.00027 0.00001
H22 -0.00019 -0.00012 -0.00020
H23 -0.00018 -0.00013 -0.00013
H24 -0.00031 0.00001 -0.00025
H25 0.00016 0.00020 0.00005
H26 0.00016 -0.00021 -0.00005
H27 -0.00022 0.00004 -0.00002
H28 0.00000 -0.00114 0.00035
H29 -0.00013 0.00124 -0.00203
H30 -0.00004 -0.00033 -0.00003
H31 -0.00028 0.00036 0.00106
H32 -0.00017 -0.00027 -0.00015
H33 -0.00077 0.00006 -0.00034
H34 -0.00115 -0.00054 0.00257
H35 0.00017 -0.00006 -0.00071
H36 0.00038 0.00169 0.00045
Zn1 -0.00022 0.00874 0.00090
Zn2 -0.01912 0.01516 0.01568
Zn3 0.01810 -0.08182 -0.01611
Zn4 -0.00037 -0.00017 0.00022
Zn5 -0.00031 0.00029 0.00050
Zn6 -0.00015 -0.00030 0.00024
Zn7 0.00055 0.00015 0.00043
Zn8 0.00001 -0.00013 -0.00001
Zn9 0.00063 -0.00048 0.00045
Zn10 -0.00063 0.00442 0.00115
Zn11 0.00294 -0.00929 0.00061
Zn12 -0.00134 0.00084 0.00280
Rb1 0.00054 0.00000 0.00010
Rb2 0.00131 0.00041 0.00189
Rb3 -0.00019 0.00016 -0.00019
Rb4 0.00005 0.00008 -0.00114
Cs1 0.00264 0.00127 -0.00227
Cs2 0.00023 -0.00003 -0.00007
Cs3 -0.00230 0.00093 -0.00028
Cs4 -0.00016 -0.00002 0.00062
Au1 0.00110 -0.00015 -0.00151
Au2 -0.00059 0.00018 -0.00008
Au3 0.00385 0.03079 0.00460
Au4 -0.00063 0.01546 -0.01121

Zn3 moved by 0.00082 -0.01498 0.00002; energy -128958.044398
H1 0.00010 0.00029 -0.00010
H2 0.00000 0.00004 -0.00026
H3 -0.00005 0.00021 0.00011
H4 -0.00007 0.00010 0.00027
H5 -0.00011 -0.00012 0.00063
H6 0.00027 -0.00032 -0.00025
H7 0.00049 -0.00005 0.00039
H8 0.00195 -0.00547 -0.00210
H9 -0.00029 0.00102 -0.00021
H10 0.00021 0.00019 -0.00027
H11 0.00020 0.00004 -0.00009
H12 0.00012 0.00001 0.00017
H13 -0.00029 -0.00040 -0.00098
H14 -0.00157 -0.00070 0.00100
H15 -0.00054 -0.00570 0.00074
H16 -0.00002 0.00012 -0.00034
H17 -0.00001 0.00007 0.00012
H18 0.00069 -0.00019 -0.00003
H19 -0.00017 0.00005 0.00009
H20 -0.00029 0.00001 0.00012
H21 -0.00045 0.00011 0.00006
H22 0.00003 0.00010 -0.00024
H23 -0.00019 -0.00021 -0.00017
H24 -0.00036 0.00020 -0.00026
H25 0.00016 0.00022 0.00025
H26 0.00012 -0.00025 0.00016
H27 -0.00017 0.00001 0.00011
H28 0.00054 0.00122 -0.00010
H29 0.00023 -0.00106 0.00183
H30 -0.00014 0.00077 0.00045
H31 -0.00024 0.00032 0.00127
H32 -0.00017 -0.00028 -0.00004
H33 -0.00077 0.00004 -0.00027
H34 0.00117 0.00020 -0.00258
H35 -0.00044 0.00007 0.00033
H36 0.00079 -0.00212 0.00022
Zn1 0.00065 -0.00919 -0.00054
Zn2 0.01840 -0.01441 -0.01500
Zn3 -0.01400 0.08209 0.01805
Zn4 -0.00054 -0.00024 0.00018
Zn5 -0.00035 0.00027 0.00030
Zn6 -0.00004 -0.00013 0.00010
Zn7 0.00049 0.00015 0.00028
Zn8 0.00006 -0.00010 -0.00019
Zn9 0.00063 -0.00053 0.00029
Zn10 0.00043 -0.00468 -0.00171
Zn11 -0.00392 0.01063 -0.00067
Zn12 0.00126 -0.00140 -0.00367
Rb1 0.00052 -0.00003 -0.00020
Rb2 -0.00086 -0.00118 -0.00186
Rb3 -0.00020 0.00015 -0.00037
Rb4 -0.00083 0.00039 0.00099
Cs1 -0.00199 -0.00140 0.00222
Cs2 0.00020 0.00020 0.00026
Cs3 0.00182 -0.00117 -0.00049
Cs4 -0.00035 -0.00017 -0.00022
Au1 0.00109 -0.00011 -0.00151
Au2 -0.00062 0.00022 -0.00008
Au3 -0.00073 -0.03404 -0.00674
Au4 -0.00188 -0.01385 0.01054

Zn3 moved by -0.00199 -0.00056 0.01486; energy -128958.044285
H1 -0.00065 -0.00009 -0.00002
H2 -0.00003 0.00037 -0.00012
H3 -0.00004 -0.00006 0.00007
H4 0.00000 -0.00020 0.00010
H5 0.00043 0.00018 0.00065
H6 0.00029 -0.00002 -0.00014
H7 -0.00096 -0.00217 0.00320
H8 -0.01008 -0.00752 0.03574
H9 0.00026 -0.00037 0.00136
H10 0.00024 0.00026 -0.00053
H11 0.00019 0.00021 -0.00073
H12 -0.00005 0.00010 -0.00013
H13 -0.00075 0.00151 0.00170
H14 0.00198 -0.00258 0.00318
H15 0.01250 0.00054 0.01144
H16 -0.00017 0.00023 -0.00091
H17 0.00011 0.00022 -0.00020
H18 0.00054 -0.00017 -0.00042
H19 -0.00017 0.00000 -0.00003
H20 -0.00018 0.00016 0.00009
H21 -0.00044 0.00027 0.00000
H22 -0.00014 -0.00010 -0.00022
H23 -0.00019 -0.00015 -0.00010
H24 -0.00035 0.00004 -0.00021
H25 0.00017 0.00019 -0.00032
H26 0.00018 -0.00017 -0.00039
H27 -0.00030 0.00006 -0.00025
H28 0.00039 -0.00052 -0.00062
H29 0.00075 0.00052 -0.00036
H30 -0.00011 -0.00027 0.00023
H31 -0.00035 0.00045 0.00066
H32 -0.00010 -0.00026 -0.00035
H33 -0.00084 0.00002 -0.00057
H34 0.00016 -0.00277 0.00344
H35 0.00018 -0.00023 -0.00040
H36 -0.00165 0.00000 0.00007
Zn1 0.00156 -0.00146 -0.00342
Zn2 -0.01609 0.02551 -0.00709
Zn3 -0.00268 -0.01721 -0.09931
Zn4 -0.00026 -0.00031 0.00043
Zn5 -0.00019 0.00039 0.00080
Zn6 -0.00036 -0.00041 0.00044
Zn7 0.00066 0.00002 0.00071
Zn8 -0.00011 -0.00012 0.00026
Zn9 0.00067 -0.00041 0.00073
Zn10 0.00030 0.00169 0.00198
Zn11 0.01675 0.00209 0.03265
Zn12 -0.00089 0.00019 0.00167
Rb1 0.00053 0.00003 0.00040
Rb2 0.00291 0.00208 0.00334
Rb3 -0.00019 0.00014 0.00013
Rb4 -0.00038 -0.00172 0.00214
Cs1 -0.00280 -0.00273 0.00102
Cs2 0.00030 -0.00003 0.00094
Cs3 -0.00150 0.00053 -0.00245
Cs4 -0.00014 -0.00004 0.00128
Au1 0.00116 -0.00020 -0.00155
Au2 -0.00055 0.00011 -0.00019
Au3 0.00100 0.01538 0.00276
Au4 -0.00049 -0.01122 0.00746

Zn3 moved by 0.00199 0.00056 -0.01486; energy -128958.044294
H1 0.00045 0.00022 -0.00006
H2 -0.00002 -0.00017 -0.00018
H3 0.00004 0.00007 0.00006
H4 -0.00001 0.00036 0.00011
H5 -0.00048 0.00003 0.00043
H6 0.00015 -0.00019 -0.00022
H7 0.00071 0.00230 -0.00309
H8 0.00852 0.00725 -0.03223
H9 -0.00049 0.00073 -0.00140
H10 0.00023 0.00007 0.00002
H11 0.00026 -0.00002 0.00036
H12 0.00021 -0.00014 0.00036
H13 -0.00019 -0.00103 0.00004
H14 -0.00218 0.00245 -0.00298
H15 -0.01498 -0.00061 -0.01251
H16 0.00007 0.00005 -0.00001
H17 -0.00019 0.00001 0.00037
H18 0.00081 -0.00012 0.00029
H19 -0.00015 0.00006 0.00012
H20 -0.00021 0.00004 0.00005
H21 -0.00041 0.00011 0.00006
H22 -0.00002 0.00009 -0.00021
H23 -0.00018 -0.00019 -0.00020
H24 -0.00033 0.00016 -0.00031
H25 0.00014 0.00023 0.00062
H26 0.00010 -0.00030 0.00050
H27 -0.00009 -0.00002 0.00034
H28 0.00016 0.00060 0.00088
H29 -0.00066 -0.00035 0.00011
H30 -0.00008 0.00071 0.00019
H31 -0.00017 0.00023 0.00167
H32 -0.00024 -0.00029 0.00016
H33 -0.00070 0.00008 -0.00004
H34 -0.00012 0.00247 -0.00353
H35 -0.00045 0.00025 0.00002
H36 0.00286 -0.00042 0.00062
Zn1 -0.00118 0.00107 0.00377
Zn2 0.01585 -0.02474 0.00723
Zn3 0.00822 0.01573 0.09866
Zn4 -0.00065 -0.00010 -0.00004
Zn5 -0.00048 0.00017 -0.00001
Zn6 0.00017 -0.00002 -0.00010
Zn7 0.00038 0.00027 0.00000
Zn8 0.00018 -0.00011 -0.00047
Zn9 0.00058 -0.00061 0.00001
Zn10 -0.00049 -0.00198 -0.00250
Zn11 -0.01885 -0.00100 -0.03436
Zn12 0.00081 -0.00076 -0.00253
Rb1 0.00053 -0.00006 -0.00050
Rb2 -0.00241 -0.00278 -0.00326
Rb3 -0.00020 0.00017 -0.00068
Rb4 -0.00040 0.00216 -0.00228
Cs1 0.00348 0.00266 -0.00105
Cs2 0.00014 0.00019 -0.00075
Cs3 0.00098 -0.00077 0.00172
Cs4 -0.00038 -0.00016 -0.00088
Au1 0.00103 -0.00006 -0.00146
Au2 -0.00065 0.00029 0.00003
Au3 0.00260 -0.01628 -0.00368
Au4 -0.00167 0.01201 -0.00728

Zn4 moved by 0.01500 -0.00001 0.00001; energy -128958.043669
H1 -0.00023 0.00004 -0.00005
H2 0.00000 0.00043 0.00021
H3 0.00055 -0.00014 -0.00024
H4 0.00001 -0.00020 -0.00021
H5 0.00017 0.00022 0.00044
H6 -0.00015 0.00002 0.00002
H7 0.00000 0.00003 -0.00084
H8 0.00013 -0.00024 0.00000
H9 0.00001 0.00033 0.00017
H10 0.01392 0.00699 -0.02000
H11 0.00075 -0.00125 -0.00032
H12 0.11408 0.00111 0.01424
H13 -0.00039 0.00023 0.00057
H14 -0.00020 -0.00011 -0.00005
H15 -0.00070 0.00001 -0.00022
H16 0.00857 -0.01139 -0.00646
H17 -0.00007 0.00218 -0.00119
H18 0.00178 0.00004 0.00011
H19 -0.00022 -0.00001 0.00005
H20 -0.00022 0.00010 0.00009
H21 -0.00041 0.00021 0.00002
H22 -0.00008 -0.00002 -0.00024
H23 -0.00015 -0.00013 -0.00010
H24 -0.00038 0.00010 -0.00023
H25 -0.00002 -0.00014 -0.00031
H26 0.00001 0.00031 -0.00021
H27 -0.00050 -0.00006 0.00081
H28 0.00027 0.00005 -0.00007
H29 0.00006 0.00011 -0.00026
H30 -0.00017 0.00026 0.00008
H31 -0.00315 0.00095 -0.00051
H32 0.00007 -0.00019 0.00034
H33 -0.00174 0.00002 -0.00029
H34 -0.00002 -0.00010 -0.00033
H35 -0.00007 0.00001 -0.00029
H36 0.00054 -0.00024 0.00021
Zn1 -0.00033 -0.00051 0.00051
Zn2 0.00022 0.00043 0.00051
Zn3 0.00053 -0.00025 0.00017
Zn4 -0.17732 -0.01435 -0.01571
Zn5 -0.00317 -0.00014 0.00150
Zn6 0.02019 0.02601 -0.00069
Zn7 0.00222 0.00032 0.00039
Zn8 -0.00107 -0.00079 -0.00004
Zn9 0.00018 -0.00073 0.00128
Zn10 0.00003 -0.00023 -0.00013
Zn11 -0.00045 0.00066 0.00007
Zn12 -0.00015 -0.00028 -0.00031
Rb1 0.00256 0.00270 -0.00295
Rb2 0.00007 -0.00128 -0.00129
Rb3 0.00135 -0.00165 -0.00344
Rb4 0.00039 -0.00416 0.00422
Cs1 0.00030 -0.00007 0.00009
Cs2 0.00041 0.00008 0.00041
Cs3 -0.00019 -0.00010 -0.00036
Cs4 -0.00024 -0.00015 0.00049
Au1 0.01247 0.00899 0.01429
Au2 0.00895 -0.01376 0.01646
Au3 0.00190 -0.00043 -0.00046
Au4 -0.00091 0.00019 0.00001

Zn4 moved by -0.01500 0.00001 -0.00001; energy -128958.043634
H1 0.00003 0.00008 -0.00004
H2 -0.00004 -0.00023 -0.00051
H3 -0.00055 0.00015 0.00037
H4 -0.00002 0.00035 0.00041
H5 -0.00021 -0.00001 0.00064
H6 0.00060 -0.00023 -0.00038
H7 -0.00025 0.00006 0.00094
H8 0.00005 -0.00038 0.00068
H9 -0.00025 0.00003 -0.00020
H10 -0.01351 -0.00638 0.01899
H11 -0.00030 0.00142 -0.00005
H12 -0.12343 -0.00126 -0.01509
H13 -0.00054 0.00019 0.00115
H14 0.00003 -0.00002 0.00025
H15 -0.00081 0.00001 -0.00023
H16 -0.00876 0.01147 0.00554
H17 0.00001 -0.00192 0.00135
H18 -0.00044 -0.00032 -0.00024
H19 -0.00011 0.00007 0.00003
H20 -0.00018 0.00010 0.00005
H21 -0.00043 0.00018 0.00005
H22 -0.00008 0.00000 -0.00020
H23 -0.00022 -0.00021 -0.00020
H24 -0.00030 0.00011 -0.00028
H25 0.00034 0.00056 0.00060
H26 0.00027 -0.00077 0.00031
H27 0.00011 0.00011 -0.00072
H28 0.00027 0.00002 0.00031
H29 0.00004 0.00006 0.00008
H30 -0.00002 0.00017 0.00034
H31 0.00260 -0.00029 0.00282
H32 -0.00041 -0.00036 -0.00052
H33 0.00020 0.00009 -0.00033
H34 0.00006 -0.00026 0.00028
H35 -0.00020 0.00000 -0.00009
H36 0.00066 -0.00017 0.00047
Zn1 0.00072 0.00013 -0.00019
Zn2 -0.00017 -0.00001 -0.00037
Zn3 0.00088 -0.00039 -0.00018
Zn4 0.18625 0.01318 0.01769
Zn5 0.00248 0.00069 -0.00071
Zn6 -0.02008 -0.02559 0.00084
Zn7 -0.00117 -0.00002 0.00034
Zn8 0.00113 0.00056 -0.00016
Zn9 0.00108 -0.00028 -0.00053
Zn10 -0.00022 -0.00005 -0.00038
Zn11 -0.00060 0.00061 -0.00022
Zn12 0.00007 -0.00030 -0.00053
Rb1 -0.00155 -0.00278 0.00288
Rb2 0.00037 0.00053 0.00128
Rb3 -0.00178 0.00198 0.00292
Rb4 -0.00118 0.00466 -0.00444
Cs1 0.00031 -0.00006 -0.00011
Cs2 0.00003 0.00008 -0.00021
Cs3 -0.00033 -0.00013 -0.00040
Cs4 -0.00028 -0.00005 -0.00008
Au1 -0.01043 -0.00917 -0.01722
Au2 -0.01031 0.01404 -0.01655
Au3 0.00171 -0.00031 -0.00050
Au4 -0.00113 0.00028 0.00024

Zn4 moved by -0.00082 0.01498 -0.00002; energy -128958.044128
H1 -0.00015 -0.00002 0.00010
H2 -0.00003 -0.00034 -0.00013
H3 0.00042 -0.00012 -0.00013
H4 0.00010 0.00054 0.00002
H5 0.00008 0.00027 0.00034
H6 -0.00007 -0.00002 0.00000
H7 -0.00021 0.00026 0.00005
H8 0.00003 -0.00039 0.00044
H9 -0.00003 0.00043 0.00032
H10 0.00691 0.01219 -0.01890
H11 0.00129 -0.00080 -0.00070
H12 -0.00375 0.00698 -0.00010
H13 -0.00046 0.00016 0.00120
H14 -0.00001 -0.00005 0.00012
H15 -0.00075 -0.00009 -0.00022
H16 -0.00702 0.02515 0.01725
H17 -0.00206 0.00008 0.00028
H18 0.00047 -0.00134 -0.00029
H19 -0.00010 0.00019 0.00005
H20 -0.00016 0.00013 -0.00006
H21 -0.00050 0.00024 0.00016
H22 -0.00013 -0.00003 -0.00005
H23 -0.00023 -0.00032 -0.00016
H24 -0.00022 0.00004 -0.00036
H25 0.00032 0.00180 0.00250
H26 0.00001 -0.00068 0.00123
H27 -0.00001 0.00115 0.00073
H28 0.00025 0.00010 0.00036
H29 0.00001 0.00004 0.00011
H30 -0.00004 0.00027 0.00041
H31 0.00035 0.00373 -0.00304
H32 -0.00055 -0.00057 0.00061
H33 -0.00058 -0.00068 -0.00064
H34 -0.00001 -0.00022 0.00022
H35 -0.00011 0.00000 -0.00009
H36 0.00061 -0.00025 0.00043
Zn1 -0.00013 -0.00027 -0.00003
Zn2 0.00007 0.00020 -0.00005
Zn3 0.00070 -0.00029 -0.00012
Zn4 -0.00669 -0.11805 0.02563
Zn5 -0.00197 0.00954 -0.00087
Zn6 0.02394 0.02641 -0.00474
Zn7 0.00076 -0.00640 -0.00052
Zn8 0.00135 0.00165 -0.00207
Zn9 0.00019 0.00404 0.00251
Zn10 -0.00020 -0.00013 -0.00048
Zn11 -0.00052 0.00062 -0.00023
Zn12 0.00001 -0.00030 -0.00061
Rb1 0.00273 0.00161 -0.00136
Rb2 -0.00105 0.00051 0.00345
Rb3 -0.00102 0.00037 0.00116
Rb4 -0.00388 0.00411 -0.00435
Cs1 0.00030 -0.00008 -0.00025
Cs2 0.00008 0.00027 -0.00041
Cs3 -0.00024 -0.00007 -0.00074
Cs4 -0.00033 -0.00004 0.00021
Au1 0.00553 0.00581 0.02153
Au2 -0.01424 0.02270 -0.03937
Au3 0.00183 -0.00036 -0.00052
Au4 -0.00090 0.00030 0.00013

Zn4 moved by 0.00082 -0.01498 0.00002; energy -128958.044119
H1 -0.00005 0.00014 -0.00018
H2 -0.00001 0.00053 -0.00017
H3 -0.00043 0.00013 0.00026
H4 -0.00010 -0.00039 0.00018
H5 -0.00013 -0.00006 0.00074
H6 0.00052 -0.00019 -0.00036
H7 -0.00004 -0.00018 0.00005
H8 0.00015 -0.00023 0.00024
H9 -0.00021 -0.00007 -0.00036
H10 -0.00613 -0.01188 0.01796
H11 -0.00084 0.00109 0.00033
H12 0.00520 -0.00703 0.00047
H13 -0.00047 0.00026 0.00052
H14 -0.00016 -0.00009 0.00008
H15 -0.00076 0.00011 -0.00023
H16 0.00815 -0.02743 -0.01852
H17 0.00199 0.00019 -0.00009
H18 0.00086 0.00105 0.00015
H19 -0.00023 -0.00014 0.00004
H20 -0.00023 0.00008 0.00020
H21 -0.00035 0.00015 -0.00010
H22 -0.00003 0.00001 -0.00038
H23 -0.00015 -0.00002 -0.00014
H24 -0.00045 0.00016 -0.00016
H25 -0.00001 -0.00137 -0.00221
H26 0.00027 0.00022 -0.00111
H27 -0.00038 -0.00110 -0.00064
H28 0.00029 -0.00004 -0.00012
H29 0.00009 0.00013 -0.00029
H30 -0.00015 0.00016 0.00001
H31 -0.00086 -0.00305 0.00538
H32 0.00022 0.00002 -0.00080
H33 -0.00096 0.00078 0.00002
H34 0.00004 -0.00014 -0.00028
H35 -0.00015 0.00001 -0.00029
H36 0.00059 -0.00017 0.00026
Zn1 0.00053 -0.00010 0.00035
Zn2 -0.00002 0.00023 0.00018
Zn3 0.00071 -0.00035 0.00011
Zn4 0.00101 0.12036 -0.02652
Zn5 0.00127 -0.00897 0.00166
Zn6 -0.02309 -0.02604 0.00474
Zn7 0.00030 0.00671 0.00120
Zn8 -0.00129 -0.00191 0.00187
Zn9 0.00104 -0.00507 -0.00173
Zn10 0.00001 -0.00015 -0.00003
Zn11 -0.00053 0.00065 0.00008
Zn12 -0.00009 -0.00029 -0.00024
Rb1 -0.00172 -0.00165 0.00130
Rb2 0.00151 -0.00127 -0.00348
Rb3 0.00061 -0.00006 -0.00169
Rb4 0.00305 -0.00361 0.00407
Cs1 0.00031 -0.00005 0.00023
Cs2 0.00035 -0.00011 0.00061
Cs3 -0.00029 -0.00016 -0.00002
Cs4 -0.00018 -0.00015 0.00020
Au1 -0.00310 -0.00597 -0.02385
Au2 0.01386 -0.02344 0.04081
Au3 0.00177 -0.00038 -0.00044
Au4 -0.00113 0.00017 0.00012

Zn4 moved by -0.00199 -0.00056 0.01486; energy -128958.044170
H1 -0.00016 0.00005 0.00025
H2 -0.00002 0.00012 -0.00014
H3 -0.00083 0.00008 0.00033
H4 0.00009 0.00006 0.00012
H5 -0.00021 -0.00019 0.00055
H6 0.00073 -0.00005 -0.00036
H7 -0.00034 -0.00021 -0.00052
H8 0.00014 -0.00032 0.00012
H9 -0.00029 0.00000 -0.00069
H10 -0.01059 -0.00636 0.04308
H11 -0.00024 0.00127 0.00388
H12 -0.00662 0.00005 0.00774
H13 -0.00055 0.00035 0.00027
H14 -0.00002 -0.00019 -0.00010
H15 -0.00082 0.00002 -0.00043
H16 0.00089 -0.00445 0.00754
H17 0.00128 0.00152 0.00401
H18 0.00132 0.00078 0.00144
H19 -0.00019 0.00000 0.00002
H20 -0.00018 0.00011 0.00007
H21 -0.00046 0.00024 0.00002
H22 -0.00013 -0.00006 -0.00020
H23 -0.00016 -0.00015 -0.00011
H24 -0.00035 0.00008 -0.00021
H25 -0.00012 0.00016 -0.00010
H26 -0.00003 -0.00078 0.00061
H27 -0.00097 0.00001 -0.00156
H28 0.00030 0.00000 -0.00043
H29 0.00010 0.00016 -0.00057
H30 -0.00020 0.00025 -0.00013
H31 0.00229 0.00029 0.00480
H32 0.00008 -0.00020 -0.00033
H33 -0.00098 -0.00027 -0.00047
H34 0.00004 -0.00009 -0.00059
H35 -0.00006 0.00000 -0.00047
H36 0.00054 -0.00024 0.00005
Zn1 0.00070 -0.00028 0.00071
Zn2 -0.00009 0.00047 0.00048
Zn3 0.00080 -0.00030 0.00023
Zn4 0.00553 0.02975 -0.11195
Zn5 0.00058 0.00078 -0.00348
Zn6 -0.01118 -0.01722 -0.01868
Zn7 0.00012 -0.00071 0.00433
Zn8 0.00073 -0.00088 0.00116
Zn9 0.00192 0.00112 0.00240
Zn10 0.00005 -0.00029 0.00021
Zn11 -0.00048 0.00070 0.00027
Zn12 -0.00018 -0.00029 -0.00002
Rb1 -0.00130 -0.00192 0.00000
Rb2 -0.00103 0.00286 0.00242
Rb3 -0.00123 0.00140 0.00003
Rb4 0.00335 -0.00405 0.00206
Cs1 0.00029 -0.00004 0.00042
Cs2 0.00024 -0.00001 0.00097
Cs3 -0.00033 -0.00021 0.00018
Cs4 -0.00021 0.00000 0.00107
Au1 0.00955 0.02235 0.03505
Au2 0.00830 -0.02491 0.01511
Au3 0.00179 -0.00044 -0.00051
Au4 -0.00119 0.00009 0.00006

Zn4 moved by 0.00199 0.00056 -0.01486; energy -128958.044157
H1 -0.00004 0.00007 -0.00033
H2 -0.00002 0.00007 -0.00016
H3 0.00083 -0.00007 -0.00020
H4 -0.00010 0.00009 0.00008
H5 0.00017 0.00040 0.00054
H6 -0.00028 -0.00017 0.00000
H7 0.00009 0.00030 0.00063
H8 0.00004 -0.00030 0.00056
H9 0.00005 0.00036 0.00065
H10 0.01289 0.00850 -0.04631
H11 0.00068 -0.00106 -0.00425
H12 0.00797 -0.00011 -0.00745
H13 -0.00037 0.00006 0.00145
H14 -0.00015 0.00006 0.00030
H15 -0.00068 0.00000 -0.00002
H16 -0.00106 0.00500 -0.00840
H17 -0.00132 -0.00127 -0.00383
H18 0.00002 -0.00107 -0.00155
H19 -0.00013 0.00005 0.00007
H20 -0.00021 0.00010 0.00007
H21 -0.00038 0.00015 0.00005
H22 -0.00003 0.00005 -0.00024
H23 -0.00022 -0.00019 -0.00019
H24 -0.00032 0.00013 -0.00030
H25 0.00043 0.00025 0.00039
H26 0.00031 0.00031 -0.00050
H27 0.00057 0.00004 0.00163
H28 0.00024 0.00007 0.00067
H29 0.00001 0.00001 0.00038
H30 0.00001 0.00019 0.00055
H31 -0.00279 0.00036 -0.00233
H32 -0.00041 -0.00036 0.00014
H33 -0.00056 0.00037 -0.00014
H34 0.00000 -0.00027 0.00054
H35 -0.00021 0.00001 0.00009
H36 0.00066 -0.00018 0.00063
Zn1 -0.00029 -0.00009 -0.00038
Zn2 0.00013 -0.00006 -0.00034
Zn3 0.00061 -0.00033 -0.00023
Zn4 -0.01077 -0.03245 0.11275
Zn5 -0.00125 -0.00021 0.00421
Zn6 0.01097 0.01681 0.01909
Zn7 0.00092 0.00104 -0.00358
Zn8 -0.00067 0.00064 -0.00135
Zn9 -0.00064 -0.00212 -0.00164
Zn10 -0.00024 0.00001 -0.00072
Zn11 -0.00057 0.00057 -0.00042
Zn12 0.00010 -0.00030 -0.00082
Rb1 0.00233 0.00185 -0.00012
Rb2 0.00151 -0.00367 -0.00247
Rb3 0.00080 -0.00106 -0.00057
Rb4 -0.00417 0.00458 -0.00227
Cs1 0.00032 -0.00009 -0.00043
Cs2 0.00020 0.00017 -0.00077
Cs3 -0.00019 -0.00002 -0.00093
Cs4 -0.00031 -0.00019 -0.00065
Au1 -0.00651 -0.02128 -0.03657
Au2 -0.00891 0.02416 -0.01474
Au3 0.00181 -0.00030 -0.00045
Au4 -0.00085 0.00038 0.00019

Zn5 moved by 0.01500 -0.00001 0.00001; energy -128958.043731
H1 -0.00030 0.00016 0.00008
H2 -0.00058 0.00010 -0.00030
H3 0.00017 0.00000 0.00004
H4 0.00043 0.00033 0.00009
H5 0.00014 -0.00001 0.00044
H6 0.00011 -0.00012 -0.00019
H7 -0.00003 0.00008 -0.00010
H8 0.00013 -0.00026 0.00008
H9 -0.00006 0.00017 0.00006
H10 0.00111 0.00241 0.00056
H11 0.01026 0.00113 -0.01241
H12 0.00055 0.00021 -0.00063
H13 -0.00040 0.00020 0.00062
H14 -0.00014 -0.00008 0.00002
H15 -0.00069 0.00001 -0.00019
H16 0.00185 0.00173 -0.00070
H17 -0.00034 -0.00129 -0.00176
H18 0.10719 0.00239 0.02202
H19 -0.00032 -0.00008 0.00012
H20 -0.00022 0.00013 0.00012
H21 -0.00042 0.00020 0.00003
H22 -0.00005 -0.00002 -0.00029
H23 -0.00003 -0.00006 -0.00015
H24 -0.00036 0.00011 -0.00024
H25 -0.00013 -0.00024 0.00006
H26 0.00071 -0.00099 -0.00244
H27 -0.00153 0.00031 -0.00050
H28 0.00026 0.00004 0.00003
H29 0.00006 0.00010 -0.00016
H30 -0.00014 0.00024 0.00014
H31 -0.00116 0.00070 0.00113
H32 0.00039 -0.00021 -0.00009
H33 0.00053 0.00016 0.00296
H34 -0.00001 -0.00014 -0.00011
H35 -0.00010 0.00001 -0.00023
H36 0.00057 -0.00022 0.00029
Zn1 0.00003 -0.00022 0.00025
Zn2 0.00006 0.00014 0.00022
Zn3 0.00056 -0.00030 0.00013
Zn4 -0.00330 -0.00199 0.00067
Zn5 -0.16934 0.01119 -0.02372
Zn6 0.01824 -0.02093 -0.01055
Zn7 -0.00002 -0.00033 0.00155
Zn8 -0.00092 0.00150 0.00098
Zn9 0.01754 0.00310 0.02309
Zn10 -0.00002 -0.00015 -0.00020
Zn11 -0.00047 0.00065 -0.00002
Zn12 -0.00011 -0.00031 -0.00037
Rb1 0.00334 -0.00289 -0.00149
Rb2 -0.00001 -0.00017 -0.00009
Rb3 0.00351 0.00427 -0.00368
Rb4 -0.00069 0.00209 0.00364
Cs1 0.00031 -0.00006 0.00005
Cs2 0.00042 0.00000 -0.00011
Cs3 -0.00022 -0.00013 -0.00037
Cs4 -0.00017 -0.00010 0.00035
Au1 0.00835 -0.00946 0.00219
Au2 0.00457 0.00708 -0.00056
Au3 0.00184 -0.00040 -0.00042
Au4 -0.00095 0.00022 0.00007

Zn5 moved by -0.01500 0.00001 -0.00001; energy -128958.043698
H1 0.00010 -0.00004 -0.00017
H2 0.00053 0.00009 0.00000
H3 -0.00017 0.00001 0.00009
H4 -0.00043 -0.00017 0.00012
H5 -0.00019 0.00023 0.00064
H6 0.00033 -0.00009 -0.00017
H7 -0.00022 0.00000 0.00020
H8 0.00005 -0.00036 0.00060
H9 -0.00018 0.00020 -0.00009
H10 -0.00062 -0.00206 -0.00104
H11 -0.00987 -0.00100 0.01168
H12 -0.00039 -0.00024 0.00086
H13 -0.00053 0.00021 0.00111
H14 -0.00002 -0.00005 0.00018
H15 -0.00081 0.00001 -0.00026
H16 -0.00195 -0.00142 -0.00022
H17 0.00029 0.00149 0.00191
H18 -0.11453 -0.00288 -0.02430
H19 -0.00001 0.00013 -0.00004
H20 -0.00017 0.00007 0.00002
H21 -0.00043 0.00019 0.00004
H22 -0.00011 0.00001 -0.00014
H23 -0.00034 -0.00028 -0.00015
H24 -0.00031 0.00010 -0.00027
H25 0.00044 0.00065 0.00023
H26 -0.00042 0.00052 0.00251
H27 0.00114 -0.00025 0.00059
H28 0.00027 0.00003 0.00021
H29 0.00004 0.00007 -0.00002
H30 -0.00005 0.00020 0.00027
H31 0.00064 -0.00003 0.00121
H32 -0.00072 -0.00035 -0.00009
H33 -0.00205 -0.00006 -0.00355
H34 0.00005 -0.00021 0.00006
H35 -0.00016 0.00000 -0.00015
H36 0.00063 -0.00020 0.00040
Zn1 0.00036 -0.00016 0.00007
Zn2 -0.00001 0.00028 -0.00008
Zn3 0.00085 -0.00033 -0.00014
Zn4 0.00236 0.00157 -0.00028
Zn5 0.17734 -0.00954 0.02683
Zn6 -0.01814 0.01989 0.01041
Zn7 0.00106 0.00063 -0.00084
Zn8 0.00098 -0.00171 -0.00119
Zn9 -0.01618 -0.00404 -0.02166
Zn10 -0.00016 -0.00013 -0.00031
Zn11 -0.00058 0.00062 -0.00013
Zn12 0.00002 -0.00028 -0.00047
Rb1 -0.00234 0.00293 0.00140
Rb2 0.00045 -0.00059 0.00010
Rb3 -0.00400 -0.00404 0.00317
Rb4 -0.00010 -0.00164 -0.00383
Cs1 0.00030 -0.00007 -0.00007
Cs2 0.00002 0.00017 0.00031
Cs3 -0.00030 -0.00010 -0.00039
Cs4 -0.00034 -0.00009 0.00007
Au1 -0.00620 0.00911 -0.00517
Au2 -0.00589 -0.00686 0.00032
Au3 0.00176 -0.00035 -0.00054
Au4 -0.00108 0.00025 0.00018

Zn5 moved by -0.00082 0.01498 -0.00002; energy -128958.044387
H1 0.00003 0.00005 -0.00031
H2 -0.00008 0.00032 -0.00018
H3 -0.00006 0.00015 0.00017
H4 -0.00011 -0.00014 0.00009
H5 -0.00010 0.00015 0.00075
H6 0.00026 -0.00024 -0.00028
H7 -0.00010 0.00000 0.00007
H8 0.00012 -0.00025 0.00025
H9 -0.00016 0.00015 -0.00009
H10 -0.00040 0.00021 -0.00062
H11 -0.00142 0.00517 0.00227
H12 0.00029 -0.00087 0.00032
H13 -0.00047 0.00023 0.00073
H14 -0.00010 -0.00001 0.00007
H15 -0.00077 0.00006 -0.00027
H16 0.00002 0.00060 0.00129
H17 0.00132 0.00076 -0.00073
H18 -0.00473 0.00588 -0.00181
H19 -0.00024 -0.00005 0.00002
H20 -0.00022 0.00013 0.00015
H21 -0.00045 0.00019 0.00000
H22 -0.00005 -0.00002 -0.00031
H23 -0.00017 -0.00011 -0.00016
H24 -0.00031 0.00011 -0.00025
H25 -0.00012 -0.00094 0.00037
H26 -0.00016 0.00090 -0.00176
H27 -0.00010 -0.00056 -0.00023
H28 0.00028 0.00001 0.00002
H29 0.00007 0.00012 -0.00020
H30 -0.00013 0.00023 0.00013
H31 -0.00085 -0.00007 0.00405
H32 0.00009 -0.00034 -0.00054
H33 -0.00110 0.00200 -0.00039
H34 0.00002 -0.00016 -0.00014
H35 -0.00015 0.00002 -0.00024
H36 0.00060 -0.00019 0.00030
Zn1 0.00029 -0.00015 0.00019
Zn2 -0.00003 0.00014 0.00012
Zn3 0.00073 -0.00031 0.00010
Zn4 -0.00073 0.00917 0.00095
Zn5 0.01807 -0.08324 -0.01823
Zn6 -0.01785 0.01527 0.01663
Zn7 0.00018 0.00469 0.00195
Zn8 -0.00106 0.00091 0.00318
Zn9 0.00332 -0.01085 0.00050
Zn10 -0.00006 -0.00014 -0.00017
Zn11 -0.00054 0.00066 0.00002
Zn12 -0.00006 -0.00031 -0.00033
Rb1 -0.00169 0.00124 0.00035
Rb2 0.00063 -0.00056 -0.00105
Rb3 0.00218 0.00176 -0.00223
Rb4 0.00074 0.00083 0.00170
Cs1 0.00031 -0.00006 0.00011
Cs2 0.00031 0.00012 0.00055
Cs3 -0.00027 -0.00010 -0.00019
Cs4 -0.00022 -0.00022 0.00005
Au1 0.00165 0.01333 -0.01223
Au2 0.00277 0.03449 0.00586
Au3 0.00180 -0.00039 -0.00048
Au4 -0.00103 0.00021 0.00013

Zn5 moved by 0.00082 -0.01498 0.00002; energy -128958.044381
H1 -0.00023 0.00007 0.00022
H2 0.00003 -0.00012 -0.00012
H3 0.00006 -0.00014 -0.00004
H4 0.00011 0.00029 0.00011
H5 0.00006 0.00007 0.00033
H6 0.00018 0.00002 -0.00008
H7 -0.00016 0.00008 0.00003
H8 0.00006 -0.00038 0.00043
H9 -0.00008 0.00021 0.00006
H10 0.00087 0.00003 0.00009
H11 0.00183 -0.00499 -0.00244
H12 -0.00012 0.00082 -0.00010
H13 -0.00046 0.00018 0.00099
H14 -0.00007 -0.00012 0.00013
H15 -0.00073 -0.00004 -0.00018
H16 -0.00011 -0.00032 -0.00227
H17 -0.00138 -0.00056 0.00090
H18 0.00717 -0.00625 0.00191
H19 -0.00008 0.00010 0.00006
H20 -0.00018 0.00007 -0.00001
H21 -0.00040 0.00020 0.00006
H22 -0.00011 0.00000 -0.00012
H23 -0.00021 -0.00024 -0.00014
H24 -0.00036 0.00009 -0.00027
H25 0.00045 0.00136 -0.00007
H26 0.00045 -0.00137 0.00189
H27 -0.00029 0.00061 0.00032
H28 0.00026 0.00005 0.00023
H29 0.00003 0.00005 0.00002
H30 -0.00006 0.00021 0.00029
H31 0.00034 0.00073 -0.00177
H32 -0.00042 -0.00020 0.00034
H33 -0.00040 -0.00188 -0.00021
H34 0.00002 -0.00020 0.00009
H35 -0.00011 0.00000 -0.00014
H36 0.00060 -0.00023 0.00039
Zn1 0.00010 -0.00022 0.00013
Zn2 0.00008 0.00028 0.00002
Zn3 0.00068 -0.00033 -0.00011
Zn4 -0.00021 -0.00950 -0.00059
Zn5 -0.02156 0.08305 0.01736
Zn6 0.01840 -0.01605 -0.01689
Zn7 0.00088 -0.00440 -0.00119
Zn8 0.00112 -0.00117 -0.00335
Zn9 -0.00216 0.00976 0.00015
Zn10 -0.00013 -0.00014 -0.00034
Zn11 -0.00051 0.00061 -0.00016
Zn12 -0.00003 -0.00028 -0.00051
Rb1 0.00269 -0.00124 -0.00043
Rb2 -0.00018 -0.00020 0.00103
Rb3 -0.00263 -0.00145 0.00171
Rb4 -0.00151 -0.00036 -0.00190
Cs1 0.00030 -0.00007 -0.00013
Cs2 0.00013 0.00004 -0.00035
Cs3 -0.00025 -0.00013 -0.00057
Cs4 -0.00029 0.00003 0.00036
Au1 0.00106 -0.01474 0.01010
Au2 -0.00332 -0.03156 -0.00493
Au3 0.00180 -0.00036 -0.00048
Au4 -0.00100 0.00025 0.00012

Zn5 moved by -0.00199 -0.00056 0.01486; energy -128958.044328
H1 0.00008 -0.00039 -0.00012
H2 0.00025 0.00013 0.00000
H3 0.00006 0.00000 0.00007
H4 -0.00031 -0.00013 0.00001
H5 -0.00021 0.00053 0.00070
H6 0.00010 -0.00010 -0.00015
H7 -0.00012 0.00012 -0.00021
H8 0.00008 -0.00017 -0.00015
H9 -0.00025 0.00031 -0.00027
H10 -0.00057 -0.00233 0.00283
H11 -0.00567 -0.00739 0.03276
H12 0.00060 -0.00056 0.00161
H13 -0.00052 0.00029 0.00041
H14 0.00006 0.00006 -0.00017
H15 -0.00089 0.00000 -0.00063
H16 -0.00041 0.00131 0.00025
H17 0.00207 -0.00217 0.00325
H18 0.00754 -0.00024 0.00997
H19 -0.00016 -0.00001 0.00000
H20 -0.00022 0.00011 0.00015
H21 -0.00044 0.00021 -0.00002
H22 -0.00008 -0.00004 -0.00029
H23 -0.00022 -0.00014 -0.00014
H24 -0.00037 0.00011 -0.00020
H25 0.00018 -0.00030 -0.00066
H26 0.00074 0.00032 0.00025
H27 0.00003 -0.00065 0.00018
H28 0.00030 0.00001 -0.00033
H29 0.00010 0.00016 -0.00051
H30 -0.00020 0.00025 -0.00011
H31 0.00075 -0.00242 0.00459
H32 0.00005 -0.00050 -0.00030
H33 -0.00341 0.00030 -0.00089
H34 0.00000 -0.00007 -0.00054
H35 -0.00008 0.00001 -0.00044
H36 0.00053 -0.00024 0.00005
Zn1 0.00041 -0.00027 0.00041
Zn2 -0.00023 0.00003 0.00030
Zn3 0.00086 -0.00021 0.00040
Zn4 0.00104 -0.00150 -0.00365
Zn5 -0.00476 -0.01665 -0.09376
Zn6 -0.01716 0.02605 -0.00560
Zn7 0.00138 0.00216 0.00234
Zn8 -0.00053 0.00011 0.00189
Zn9 0.02104 0.00095 0.03198
Zn10 0.00007 -0.00025 0.00011
Zn11 -0.00050 0.00073 0.00029
Zn12 -0.00017 -0.00030 -0.00008
Rb1 -0.00056 0.00110 -0.00141
Rb2 0.00019 -0.00228 0.00190
Rb3 -0.00304 -0.00257 -0.00006
Rb4 0.00257 0.00253 0.00308
Cs1 0.00029 -0.00008 0.00042
Cs2 0.00033 0.00016 0.00122
Cs3 -0.00029 -0.00005 0.00011
Cs4 -0.00018 -0.00019 0.00106
Au1 0.00089 -0.01053 0.00564
Au2 -0.00178 0.01496 0.00297
Au3 0.00180 -0.00046 -0.00058
Au4 -0.00103 0.00016 0.00010

Zn5 moved by 0.00199 0.00056 -0.01486; energy -128958.044305
H1 -0.00028 0.00051 0.00003
H2 -0.00029 0.00007 -0.00030
H3 -0.00006 0.00001 0.00006
H4 0.00030 0.00029 0.00020
H5 0.00016 -0.00032 0.00038
H6 0.00034 -0.00012 -0.00022
H7 -0.00013 -0.00004 0.00031
H8 0.00010 -0.00045 0.00083
H9 0.00002 0.00005 0.00024
H10 0.00105 0.00261 -0.00335
H11 0.00762 0.00716 -0.03622
H12 -0.00044 0.00053 -0.00137
H13 -0.00041 0.00012 0.00131
H14 -0.00023 -0.00020 0.00037
H15 -0.00061 0.00002 0.00018
H16 0.00032 -0.00109 -0.00119
H17 -0.00211 0.00240 -0.00309
H18 -0.00508 0.00000 -0.00967
H19 -0.00016 0.00006 0.00008
H20 -0.00018 0.00010 -0.00001
H21 -0.00041 0.00018 0.00008
H22 -0.00008 0.00003 -0.00014
H23 -0.00015 -0.00020 -0.00016
H24 -0.00031 0.00009 -0.00032
H25 0.00013 0.00071 0.00095
H26 -0.00045 -0.00078 -0.00007
H27 -0.00041 0.00069 -0.00010
H28 0.00024 0.00006 0.00057
H29 0.00001 0.00001 0.00032
H30 0.00001 0.00019 0.00052
H31 -0.00126 0.00306 -0.00223
H32 -0.00039 -0.00006 0.00011
H33 0.00185 -0.00020 0.00027
H34 0.00003 -0.00028 0.00048
H35 -0.00019 0.00000 0.00006
H36 0.00068 -0.00018 0.00063
Zn1 -0.00002 -0.00011 -0.00008
Zn2 0.00027 0.00039 -0.00016
Zn3 0.00055 -0.00042 -0.00041
Zn4 -0.00194 0.00112 0.00402
Zn5 -0.00002 0.01828 0.09610
Zn6 0.01733 -0.02691 0.00589
Zn7 -0.00033 -0.00185 -0.00162
Zn8 0.00061 -0.00035 -0.00209
Zn9 -0.01869 -0.00180 -0.02998
Zn10 -0.00026 -0.00003 -0.00062
Zn11 -0.00054 0.00054 -0.00043
Zn12 0.00009 -0.00028 -0.00076
Rb1 0.00162 -0.00111 0.00128
Rb2 0.00026 0.00154 -0.00192
Rb3 0.00260 0.00283 -0.00051
Rb4 -0.00339 -0.00213 -0.00334
Cs1 0.00032 -0.00005 -0.00044
Cs2 0.00011 0.00000 -0.00101
Cs3 -0.00023 -0.00018 -0.00087
Cs4 -0.00033 0.00000 -0.00064
Au1 0.00139 0.01000 -0.00859
Au2 0.00059 -0.01449 -0.00318
Au3 0.00181 -0.00029 -0.00038
Au4 -0.00101 0.00030 0.00015

Zn6 moved by 0.01500 -0.00001 0.00001; energy -128958.043332
H1 0.00064 0.00028 0.00001
H2 0.00029 -0.00044 -0.00016
H3 -0.00074 -0.00072 -0.00082
H4 -0.00025 0.00122 -0.00013
H5 -0.00080 0.00016 -0.00028
H6 0.00114 0.00003 -0.00016
H7 -0.00046 -0.00010 0.00017
H8 -0.00009 -0.00042 0.00063
H9 -0.00007 0.00018 -0.00021
H10 0.01186 0.01003 0.01295
H11 0.01745 -0.02282 0.01097
H12 0.00003 0.00187 0.00051
H13 -0.00055 0.00021 0.00119
H14 -0.00011 -0.00017 0.00033
H15 -0.00072 -0.00003 -0.00017
H16 -0.00046 -0.00108 0.00026
H17 0.14526 0.00502 -0.01045
H18 0.00041 -0.00211 -0.00077
H19 -0.00010 0.00009 0.00001
H20 -0.00019 0.00011 0.00004
H21 -0.00043 0.00018 0.00005
H22 -0.00008 0.00000 -0.00018
H23 -0.00025 -0.00024 -0.00018
H24 -0.00030 0.00010 -0.00030
H25 0.00003 -0.00039 0.00052
H26 0.00017 -0.00048 0.00011
H27 0.00031 0.00005 -0.00030
H28 0.00027 0.00004 0.00035
H29 0.00003 0.00005 0.00010
H30 -0.00003 0.00018 0.00037
H31 -0.00102 -0.00105 0.00521
H32 -0.00030 -0.00033 -0.00020
H33 -0.00015 0.00035 -0.00055
H34 0.00007 -0.00024 0.00020
H35 -0.00019 0.00000 -0.00004
H36 0.00065 -0.00017 0.00053
Zn1 0.00040 -0.00012 0.00010
Zn2 0.00027 0.00037 -0.00008
Zn3 0.00076 -0.00037 -0.00027
Zn4 0.01953 0.02399 -0.00731
Zn5 0.01771 -0.01658 -0.01503
Zn6 -0.22607 -0.00278 0.01548
Zn7 -0.00060 0.00116 0.00084
Zn8 0.00080 -0.00003 -0.00009
Zn9 -0.00033 -0.00161 -0.00036
Zn10 -0.00021 -0.00010 -0.00041
Zn11 -0.00058 0.00060 -0.00023
Zn12 0.00006 -0.00028 -0.00057
Rb1 0.00095 0.00040 0.00126
Rb2 -0.00053 0.00002 0.00099
Rb3 0.00180 -0.00048 0.00406
Rb4 0.00628 0.00017 -0.00008
Cs1 0.00029 -0.00006 -0.00020
Cs2 0.00010 0.00009 -0.00014
Cs3 -0.00034 -0.00014 -0.00079
Cs4 -0.00031 -0.00014 -0.00033
Au1 0.00872 0.00480 -0.01637
Au2 -0.00061 0.00179 0.00025
Au3 0.00173 -0.00031 -0.00050
Au4 -0.00117 0.00025 0.00016

Zn6 moved by -0.01500 0.00001 -0.00001; energy -128958.043387
H1 -0.00084 -0.00015 -0.00010
H2 -0.00033 0.00065 -0.00015
H3 0.00074 0.00074 0.00096
H4 0.00025 -0.00108 0.00034
H5 0.00075 0.00004 0.00137
H6 -0.00069 -0.00026 -0.00022
H7 0.00021 0.00018 -0.00006
H8 0.00027 -0.00020 0.00005
H9 -0.00016 0.00018 0.00019
H10 -0.01133 -0.01009 -0.01379
H11 -0.01697 0.02385 -0.01164
H12 0.00011 -0.00193 -0.00028
H13 -0.00038 0.00021 0.00053
H14 -0.00006 0.00004 -0.00013
H15 -0.00078 0.00005 -0.00028
H16 0.00036 0.00138 -0.00118
H17 -0.13450 -0.00429 0.00980
H18 0.00091 0.00185 0.00066
H19 -0.00022 -0.00003 0.00008
H20 -0.00021 0.00009 0.00010
H21 -0.00041 0.00020 0.00002
H22 -0.00008 -0.00002 -0.00025
H23 -0.00012 -0.00010 -0.00012
H24 -0.00038 0.00011 -0.00022
H25 0.00028 0.00082 -0.00022
H26 0.00012 0.00002 -0.00001
H27 -0.00069 0.00000 0.00039
H28 0.00027 0.00003 -0.00010
H29 0.00007 0.00012 -0.00029
H30 -0.00016 0.00025 0.00005
H31 0.00052 0.00175 -0.00293
H32 -0.00003 -0.00022 0.00001
H33 -0.00138 -0.00025 -0.00006
H34 -0.00004 -0.00011 -0.00025
H35 -0.00007 0.00001 -0.00034
H36 0.00055 -0.00025 0.00016
Zn1 -0.00001 -0.00025 0.00023
Zn2 -0.00022 0.00005 0.00021
Zn3 0.00065 -0.00026 0.00026
Zn4 -0.02075 -0.02525 0.00783
Zn5 -0.01867 0.01777 0.01624
Zn6 0.21549 0.00161 -0.01420
Zn7 0.00166 -0.00087 -0.00014
Zn8 -0.00074 -0.00021 -0.00011
Zn9 0.00159 0.00060 0.00110
Zn10 0.00002 -0.00018 -0.00010
Zn11 -0.00047 0.00067 0.00009
Zn12 -0.00015 -0.00030 -0.00028
Rb1 0.00011 -0.00042 -0.00136
Rb2 0.00097 -0.00078 -0.00099
Rb3 -0.00214 0.00079 -0.00458
Rb4 -0.00714 0.00029 -0.00016
Cs1 0.00032 -0.00007 0.00018
Cs2 0.00034 0.00008 0.00034
Cs3 -0.00018 -0.00009 0.00004
Cs4 -0.00021 -0.00006 0.00074
Au1 -0.00642 -0.00508 0.01337
Au2 -0.00060 -0.00141 -0.00042
Au3 0.00188 -0.00044 -0.00046
Au4 -0.00087 0.00022 0.00009

Zn6 moved by -0.00082 0.01498 -0.00002; energy -128958.044140
H1 -0.00001 0.00059 -0.00046
H2 0.00006 0.00067 -0.00038
H3 -0.00079 0.00005 0.00060
H4 0.00042 -0.00009 0.00010
H5 0.00015 -0.00037 0.00012
H6 0.00023 0.00042 0.00030
H7 -0.00031 -0.00033 -0.00024
H8 0.00016 -0.00044 0.00059
H9 -0.00013 -0.00013 -0.00041
H10 0.00720 0.01919 0.02033
H11 -0.01977 0.04418 -0.02266
H12 -0.00313 0.00020 0.00111
H13 -0.00050 0.00025 0.00081
H14 -0.00019 -0.00025 0.00018
H15 -0.00068 0.00001 -0.00001
H16 0.00097 -0.00009 0.00060
H17 -0.00404 0.00571 0.00033
H18 0.00360 0.00022 -0.00195
H19 -0.00017 0.00002 0.00010
H20 -0.00019 0.00011 0.00006
H21 -0.00042 0.00019 0.00003
H22 -0.00010 -0.00003 -0.00019
H23 -0.00020 -0.00016 -0.00018
H24 -0.00036 0.00010 -0.00024
H25 -0.00008 -0.00002 -0.00026
H26 0.00006 -0.00065 -0.00005
H27 -0.00029 0.00000 -0.00025
H28 0.00028 0.00001 0.00011
H29 0.00006 0.00009 -0.00012
H30 -0.00009 0.00019 0.00019
H31 0.00123 0.00020 0.00278
H32 -0.00015 -0.00044 -0.00011
H33 -0.00084 -0.00001 -0.00060
H34 0.00006 -0.00018 -0.00012
H35 -0.00015 0.00001 -0.00018
H36 0.00063 -0.00018 0.00039
Zn1 0.00046 -0.00020 0.00048
Zn2 0.00018 0.00064 0.00021
Zn3 0.00063 -0.00040 -0.00020
Zn4 0.02371 0.02564 -0.01198
Zn5 -0.02205 0.01600 0.02599
Zn6 0.01296 -0.11629 0.00334
Zn7 -0.00009 0.00179 -0.00056
Zn8 0.00009 0.00010 -0.00038
Zn9 0.00220 0.00058 0.00093
Zn10 -0.00009 -0.00016 -0.00019
Zn11 -0.00052 0.00061 -0.00008
Zn12 -0.00003 -0.00031 -0.00040
Rb1 0.00070 0.00099 0.00001
Rb2 0.00004 0.00259 -0.00099
Rb3 -0.00051 -0.00083 -0.00053
Rb4 -0.00100 -0.00217 -0.00080
Cs1 0.00031 -0.00003 -0.00001
Cs2 0.00024 0.00011 0.00016
Cs3 -0.00028 -0.00024 -0.00040
Cs4 -0.00026 -0.00002 0.00032
Au1 0.00218 0.00308 -0.01268
Au2 -0.00196 -0.00035 -0.00221
Au3 0.00178 -0.00034 -0.00043
Au4 -0.00117 0.00015 0.00010

Zn6 moved by 0.00082 -0.01498 0.00002; energy -128958.044158
H1 -0.00019 -0.00047 0.00037
H2 -0.00009 -0.00046 0.00006
H3 0.00078 -0.00003 -0.00047
H4 -0.00043 0.00024 0.00011
H5 -0.00019 0.00058 0.00096
H6 0.00023 -0.00065 -0.00068
H7 0.00006 0.00041 0.00034
H8 0.00002 -0.00019 0.00009
H9 -0.00010 0.00049 0.00038
H10 -0.00766 -0.01984 -0.02200
H11 0.01789 -0.04077 0.02098
H12 0.00330 -0.00025 -0.00084
H13 -0.00043 0.00016 0.00091
H14 0.00002 0.00012 0.00002
H15 -0.00083 0.00001 -0.00044
H16 -0.00108 0.00033 -0.00150
H17 0.00241 -0.00551 -0.00001
H18 -0.00227 -0.00049 0.00185
H19 -0.00016 0.00003 -0.00001
H20 -0.00020 0.00009 0.00009
H21 -0.00043 0.00020 0.00004
H22 -0.00006 0.00001 -0.00025
H23 -0.00018 -0.00018 -0.00012
H24 -0.00031 0.00011 -0.00027
H25 0.00039 0.00044 0.00055
H26 0.00021 0.00020 0.00014
H27 -0.00009 0.00004 0.00034
H28 0.00026 0.00005 0.00013
H29 0.00004 0.00009 -0.00007
H30 -0.00009 0.00025 0.00023
H31 -0.00174 0.00046 -0.00044
H32 -0.00018 -0.00011 -0.00008
H33 -0.00070 0.00011 -0.00002
H34 -0.00003 -0.00017 0.00006
H35 -0.00011 0.00001 -0.00020
H36 0.00057 -0.00024 0.00029
Zn1 -0.00006 -0.00018 -0.00015
Zn2 -0.00013 -0.00022 -0.00007
Zn3 0.00078 -0.00024 0.00019
Zn4 -0.02566 -0.02691 0.01247
Zn5 0.02067 -0.01500 -0.02477
Zn6 -0.00664 0.11393 -0.00124
Zn7 0.00114 -0.00148 0.00128
Zn8 -0.00002 -0.00033 0.00018
Zn9 -0.00095 -0.00161 -0.00018
Zn10 -0.00010 -0.00012 -0.00031
Zn11 -0.00053 0.00066 -0.00007
Zn12 -0.00005 -0.00028 -0.00045
Rb1 0.00036 -0.00101 -0.00010
Rb2 0.00040 -0.00334 0.00100
Rb3 0.00012 0.00115 -0.00002
Rb4 0.00026 0.00263 0.00061
Cs1 0.00031 -0.00010 -0.00001
Cs2 0.00020 0.00005 0.00004
Cs3 -0.00025 0.00001 -0.00035
Cs4 -0.00025 -0.00017 0.00010
Au1 0.00004 -0.00315 0.00960
Au2 0.00076 0.00076 0.00205
Au3 0.00183 -0.00040 -0.00053
Au4 -0.00086 0.00032 0.00016

Zn6 moved by -0.00199 -0.00056 0.01486; energy -128958.044313
H1 -0.00111 -0.00119 0.00158
H2 -0.00003 0.00014 0.00003
H3 -0.00048 0.00023 0.00053
H4 0.00002 -0.00013 0.00010
H5 0.00006 0.00041 0.00098
H6 -0.00022 0.00042 0.00047
H7 -0.00022 -0.00012 -0.00040
H8 0.00015 -0.00023 -0.00004
H9 -0.00030 0.00011 -0.00054
H10 0.00192 0.00559 0.02230
H11 0.00280 -0.00762 0.01458
H12 -0.00012 -0.00052 0.00412
H13 -0.00053 0.00033 0.00028
H14 0.00004 -0.00005 -0.00016
H15 -0.00089 0.00002 -0.00057
H16 -0.00023 0.00008 0.00206
H17 -0.02540 -0.00073 0.00990
H18 0.00146 -0.00026 0.00370
H19 -0.00020 0.00001 0.00001
H20 -0.00020 0.00011 0.00010
H21 -0.00046 0.00023 0.00001
H22 -0.00012 -0.00006 -0.00024
H23 -0.00016 -0.00015 -0.00010
H24 -0.00036 0.00009 -0.00021
H25 0.00026 0.00021 0.00002
H26 0.00021 -0.00071 0.00011
H27 -0.00114 0.00069 -0.00017
H28 0.00029 0.00001 -0.00044
H29 0.00010 0.00016 -0.00059
H30 -0.00021 0.00028 -0.00016
H31 -0.00269 0.00035 0.00258
H32 0.00001 -0.00020 -0.00017
H33 -0.00124 -0.00037 -0.00036
H34 0.00001 -0.00006 -0.00061
H35 -0.00002 0.00002 -0.00052
H36 0.00051 -0.00027 -0.00003
Zn1 0.00061 -0.00029 0.00067
Zn2 -0.00017 0.00031 0.00043
Zn3 0.00083 -0.00023 0.00033
Zn4 -0.00484 -0.00929 -0.01758
Zn5 -0.01254 0.01828 -0.00499
Zn6 0.04537 0.00805 -0.08896
Zn7 0.00083 -0.00200 0.00154
Zn8 -0.00006 -0.00045 -0.00007
Zn9 0.00173 0.00290 0.00281
Zn10 0.00009 -0.00029 0.00022
Zn11 -0.00046 0.00073 0.00033
Zn12 -0.00022 -0.00030 -0.00002
Rb1 0.00046 -0.00015 -0.00110
Rb2 0.00021 0.00002 0.00064
Rb3 0.00129 0.00011 -0.00007
Rb4 0.00074 -0.00031 0.00038
Cs1 0.00029 -0.00005 0.00046
Cs2 0.00032 0.00007 0.00101
Cs3 -0.00029 -0.00014 0.00023
Cs4 -0.00020 -0.00014 0.00131
Au1 -0.00409 -0.01350 0.04455
Au2 -0.00204 0.00023 0.00025
Au3 0.00180 -0.00045 -0.00056
Au4 -0.00110 0.00009 0.00005

Zn6 moved by 0.00199 0.00056 -0.01486; energy -128958.044328
H1 0.00095 0.00137 -0.00171
H2 -0.00002 0.00005 -0.00033
H3 0.00048 -0.00022 -0.00039
H4 -0.00002 0.00028 0.00010
H5 -0.00012 -0.00023 0.00012
H6 0.00069 -0.00065 -0.00085
H7 -0.00003 0.00020 0.00050
H8 0.00003 -0.00039 0.00072
H9 0.00007 0.00026 0.00051
H10 -0.00194 -0.00590 -0.02306
H11 -0.00233 0.00766 -0.01471
H12 0.00025 0.00048 -0.00390
H13 -0.00040 0.00008 0.00145
H14 -0.00021 -0.00008 0.00036
H15 -0.00061 0.00000 0.00012
H16 0.00014 0.00020 -0.00297
H17 0.02447 0.00095 -0.00922
H18 -0.00013 -0.00002 -0.00380
H19 -0.00013 0.00004 0.00007
H20 -0.00020 0.00010 0.00004
H21 -0.00039 0.00015 0.00006
H22 -0.00004 0.00004 -0.00020
H23 -0.00021 -0.00019 -0.00020
H24 -0.00031 0.00012 -0.00030
H25 0.00005 0.00019 0.00027
H26 0.00007 0.00024 -0.00002
H27 0.00076 -0.00066 0.00025
H28 0.00025 0.00005 0.00068
H29 0.00001 0.00001 0.00041
H30 0.00003 0.00016 0.00058
H31 0.00224 0.00026 -0.00004
H32 -0.00035 -0.00035 -0.00002
H33 -0.00030 0.00048 -0.00025
H34 0.00002 -0.00030 0.00056
H35 -0.00024 0.00000 0.00014
H36 0.00069 -0.00015 0.00071
Zn1 -0.00021 -0.00008 -0.00034
Zn2 0.00022 0.00011 -0.00030
Zn3 0.00058 -0.00041 -0.00034
Zn4 0.00393 0.00884 0.01780
Zn5 0.01150 -0.01728 0.00576
Zn6 -0.04278 -0.00704 0.08556
Zn7 0.00021 0.00234 -0.00078
Zn8 0.00013 0.00022 -0.00013
Zn9 -0.00046 -0.00390 -0.00204
Zn10 -0.00027 0.00001 -0.00073
Zn11 -0.00059 0.00054 -0.00047
Zn12 0.00014 -0.00028 -0.00083
Rb1 0.00060 0.00012 0.00100
Rb2 0.00022 -0.00076 -0.00063
Rb3 -0.00163 0.00019 -0.00046
Rb4 -0.00148 0.00076 -0.00056
Cs1 0.00032 -0.00007 -0.00048
Cs2 0.00012 0.00010 -0.00081
Cs3 -0.00023 -0.00009 -0.00100
Cs4 -0.00031 -0.00006 -0.00090
Au1 0.00510 0.01225 -0.04437
Au2 0.00083 0.00018 -0.00042
Au3 0.00180 -0.00029 -0.00040
Au4 -0.00093 0.00038 0.00020

Zn7 moved by 0.01500 -0.00001 0.00001; energy -128958.043649
H1 -0.00008 0.00006 -0.00007
H2 0.00001 0.00015 -0.00010
H3 -0.00004 0.00000 0.00008
H4 -0.00005 0.00003 0.00011
H5 -0.00006 0.00010 0.00058
H6 0.00024 -0.00009 -0.00019
H7 -0.00014 0.00004 -0.00016
H8 0.00010 -0.00029 0.00016
H9 -0.00018 0.00021 -0.00015
H10 0.00006 -0.00020 -0.00081
H11 0.00011 0.00076 -0.00056
H12 -0.00018 -0.00009 0.00095
H13 -0.00050 0.00028 0.00058
H14 -0.00003 -0.00006 0.00001
H15 -0.00080 -0.00002 -0.00033
H16 -0.00309 0.00067 -0.00150
H17 0.00018 0.00022 0.00041
H18 -0.00027 -0.00023 -0.00002
H19 -0.00016 -0.00022 -0.00029
H20 -0.00008 0.00022 -0.00006
H21 -0.00073 0.00025 0.00031
H22 -0.00015 -0.00004 -0.00018
H23 -0.00017 0.00009 0.00021
H24 0.00016 0.00000 -0.00062
H25 0.01340 0.00660 -0.01814
H26 0.00074 -0.00149 -0.00002
H27 0.12147 0.00660 0.02061
H28 0.00026 -0.00001 -0.00060
H29 0.00003 0.00019 -0.00044
H30 0.00006 0.00030 0.00031
H31 0.00906 -0.01064 -0.00540
H32 -0.00011 0.00176 -0.00139
H33 0.00030 0.00003 -0.00014
H34 0.00007 -0.00014 -0.00035
H35 -0.00020 0.00001 -0.00031
H36 0.00065 -0.00020 0.00033
Zn1 0.00031 -0.00027 0.00031
Zn2 -0.00007 0.00021 0.00021
Zn3 0.00076 -0.00029 0.00015
Zn4 0.00123 0.00012 0.00003
Zn5 -0.00088 -0.00010 0.00117
Zn6 -0.00122 -0.00090 0.00031
Zn7 -0.18418 -0.01952 -0.02480
Zn8 0.01943 0.02514 -0.00061
Zn9 -0.00203 -0.00095 0.00151
Zn10 -0.00046 -0.00034 0.00006
Zn11 -0.00068 0.00069 0.00011
Zn12 0.00014 -0.00017 -0.00006
Rb1 0.00231 -0.00196 -0.00337
Rb2 0.00017 -0.00038 0.00031
Rb3 0.00195 0.00284 -0.00318
Rb4 -0.00017 0.00025 0.00022
Cs1 0.00033 -0.00004 0.00000
Cs2 0.00111 -0.00367 0.00418
Cs3 -0.00027 -0.00012 -0.00027
Cs4 -0.00129 -0.00083 -0.00074
Au1 0.01072 -0.01435 0.01607
Au2 0.01198 0.01003 0.01602
Au3 0.00188 -0.00042 -0.00058
Au4 -0.00098 0.00019 0.00015

Zn7 moved by -0.01500 0.00001 -0.00001; energy -128958.043682
H1 -0.00013 0.00006 -0.00001
H2 -0.00006 0.00004 -0.00021
H3 0.00004 0.00001 0.00005
H4 0.00005 0.00012 0.00009
H5 0.00001 0.00011 0.00050
H6 0.00020 -0.00012 -0.00017
H7 -0.00011 0.00004 0.00027
H8 0.00008 -0.00033 0.00052
H9 -0.00006 0.00015 0.00012
H10 0.00042 0.00053 0.00030
H11 0.00034 -0.00057 0.00018
H12 0.00035 0.00006 -0.00073
H13 -0.00042 0.00013 0.00115
H14 -0.00014 -0.00007 0.00020
H15 -0.00070 0.00004 -0.00011
H16 0.00303 -0.00036 0.00059
H17 -0.00026 0.00002 -0.00025
H18 0.00162 -0.00006 -0.00011
H19 -0.00016 0.00028 0.00038
H20 -0.00032 -0.00002 0.00020
H21 -0.00012 0.00014 -0.00024
H22 -0.00001 0.00003 -0.00026
H23 -0.00021 -0.00044 -0.00052
H24 -0.00084 0.00020 0.00011
H25 -0.01302 -0.00645 0.01892
H26 -0.00047 0.00104 0.00012
H27 -0.11261 -0.00589 -0.01884
H28 0.00027 0.00008 0.00085
H29 0.00007 -0.00002 0.00026
H30 -0.00025 0.00014 0.00011
H31 -0.00952 0.01162 0.00773
H32 -0.00025 -0.00233 0.00120
H33 -0.00184 0.00007 -0.00047
H34 -0.00003 -0.00021 0.00030
H35 -0.00006 0.00001 -0.00007
H36 0.00055 -0.00022 0.00036
Zn1 0.00008 -0.00010 0.00002
Zn2 0.00012 0.00021 -0.00007
Zn3 0.00065 -0.00035 -0.00016
Zn4 -0.00216 -0.00052 0.00035
Zn5 0.00020 0.00066 -0.00038
Zn6 0.00104 0.00047 0.00004
Zn7 0.17567 0.01992 0.02334
Zn8 -0.01965 -0.02621 0.00060
Zn9 0.00330 -0.00005 -0.00076
Zn10 0.00027 0.00006 -0.00057
Zn11 -0.00037 0.00057 -0.00026
Zn12 -0.00022 -0.00041 -0.00079
Rb1 -0.00121 0.00191 0.00325
Rb2 0.00028 -0.00038 -0.00031
Rb3 -0.00229 -0.00248 0.00260
Rb4 -0.00060 0.00020 -0.00040
Cs1 0.00028 -0.00008 -0.00003
Cs2 -0.00065 0.00380 -0.00395
Cs3 -0.00026 -0.00011 -0.00050
Cs4 0.00079 0.00064 0.00114
Au1 -0.00836 0.01420 -0.01916
Au2 -0.01302 -0.00972 -0.01626
Au3 0.00172 -0.00033 -0.00038
Au4 -0.00106 0.00028 0.00010

Zn7 moved by -0.00082 0.01498 -0.00002; energy -128958.044140
H1 -0.00020 0.00003 0.00017
H2 -0.00005 -0.00005 -0.00016
H3 0.00010 -0.00007 0.00001
H4 0.00005 0.00024 0.00010
H5 0.00003 0.00013 0.00041
H6 0.00014 -0.00004 -0.00009
H7 -0.00013 0.00013 0.00028
H8 0.00005 -0.00035 0.00052
H9 -0.00007 0.00025 0.00017
H10 0.00050 0.00179 0.00211
H11 0.00014 -0.00034 0.00102
H12 0.00029 0.00110 0.00080
H13 -0.00047 0.00016 0.00110
H14 -0.00007 -0.00008 0.00019
H15 -0.00074 -0.00003 -0.00015
H16 0.00024 0.00358 -0.00497
H17 -0.00042 -0.00020 0.00090
H18 0.00082 -0.00081 -0.00038
H19 -0.00007 0.00045 -0.00002
H20 -0.00011 0.00025 -0.00012
H21 -0.00069 0.00026 0.00035
H22 -0.00010 -0.00009 -0.00010
H23 -0.00022 -0.00058 -0.00015
H24 0.00009 0.00004 -0.00060
H25 0.00650 0.01175 -0.01734
H26 0.00118 -0.00123 -0.00051
H27 -0.00001 0.00707 0.00080
H28 0.00018 0.00020 0.00028
H29 -0.00001 0.00004 0.00003
H30 0.00000 0.00043 0.00050
H31 -0.00917 0.02489 0.01843
H32 -0.00213 -0.00024 -0.00004
H33 -0.00094 -0.00119 -0.00054
H34 -0.00001 -0.00021 0.00033
H35 -0.00002 0.00005 -0.00018
H36 0.00060 -0.00031 0.00034
Zn1 0.00008 -0.00017 -0.00003
Zn2 0.00007 0.00020 -0.00010
Zn3 0.00070 -0.00032 -0.00014
Zn4 -0.00039 -0.00678 -0.00089
Zn5 -0.00077 0.00483 0.00246
Zn6 0.00099 0.00152 -0.00182
Zn7 -0.00695 -0.11769 0.02462
Zn8 0.02309 0.02577 -0.00472
Zn9 -0.00095 0.00870 -0.00081
Zn10 -0.00031 -0.00015 -0.00047
Zn11 -0.00050 0.00064 -0.00021
Zn12 -0.00004 -0.00035 -0.00059
Rb1 -0.00037 0.00016 0.00135
Rb2 0.00012 -0.00033 0.00012
Rb3 0.00195 0.00185 -0.00158
Rb4 -0.00052 0.00043 -0.00050
Cs1 0.00031 -0.00002 -0.00034
Cs2 -0.00263 0.00328 -0.00371
Cs3 -0.00026 -0.00013 -0.00062
Cs4 -0.00127 0.00115 0.00469
Au1 -0.01246 0.02429 -0.04267
Au2 0.00395 0.00617 0.02287
Au3 0.00187 -0.00033 -0.00047
Au4 -0.00097 0.00027 0.00009

Zn7 moved by 0.00082 -0.01498 0.00002; energy -128958.044149
H1 0.00000 0.00009 -0.00025
H2 0.00000 0.00024 -0.00015
H3 -0.00010 0.00008 0.00012
H4 -0.00005 -0.00009 0.00010
H5 -0.00007 0.00008 0.00067
H6 0.00030 -0.00017 -0.00027
H7 -0.00012 -0.00005 -0.00018
H8 0.00013 -0.00027 0.00017
H9 -0.00016 0.00011 -0.00020
H10 -0.00002 -0.00147 -0.00260
H11 0.00030 0.00053 -0.00141
H12 -0.00012 -0.00113 -0.00058
H13 -0.00046 0.00025 0.00062
H14 -0.00010 -0.00005 0.00001
H15 -0.00076 0.00005 -0.00030
H16 -0.00035 -0.00329 0.00403
H17 0.00035 0.00043 -0.00073
H18 0.00053 0.00052 0.00026
H19 -0.00025 -0.00039 0.00010
H20 -0.00028 -0.00005 0.00026
H21 -0.00016 0.00012 -0.00028
H22 -0.00006 0.00007 -0.00034
H23 -0.00016 0.00023 -0.00015
H24 -0.00075 0.00016 0.00008
H25 -0.00648 -0.01131 0.01808
H26 -0.00090 0.00066 0.00061
H27 -0.00166 -0.00718 -0.00092
H28 0.00036 -0.00014 -0.00003
H29 0.00011 0.00014 -0.00022
H30 -0.00019 0.00001 -0.00007
H31 0.00743 -0.02192 -0.01578
H32 0.00179 -0.00034 -0.00017
H33 -0.00060 0.00131 -0.00006
H34 0.00005 -0.00014 -0.00038
H35 -0.00024 -0.00004 -0.00021
H36 0.00061 -0.00011 0.00034
Zn1 0.00031 -0.00020 0.00036
Zn2 -0.00002 0.00022 0.00023
Zn3 0.00071 -0.00031 0.00013
Zn4 -0.00054 0.00635 0.00132
Zn5 0.00013 -0.00425 -0.00170
Zn6 -0.00117 -0.00193 0.00217
Zn7 0.01279 0.11572 -0.02248
Zn8 -0.02406 -0.02681 0.00488
Zn9 0.00224 -0.00973 0.00155
Zn10 0.00012 -0.00013 -0.00004
Zn11 -0.00055 0.00063 0.00006
Zn12 -0.00004 -0.00024 -0.00026
Rb1 0.00146 -0.00018 -0.00147
Rb2 0.00032 -0.00043 -0.00012
Rb3 -0.00229 -0.00153 0.00100
Rb4 -0.00025 0.00003 0.00031
Cs1 0.00030 -0.00010 0.00031
Cs2 0.00310 -0.00314 0.00398
Cs3 -0.00026 -0.00010 -0.00014
Cs4 0.00074 -0.00134 -0.00423
Au1 0.01383 -0.02338 0.03802
Au2 -0.00541 -0.00589 -0.02376
Au3 0.00173 -0.00041 -0.00049
Au4 -0.00107 0.00020 0.00016

Zn7 moved by -0.00199 -0.00056 0.01486; energy -128958.044157
H1 -0.00015 0.00002 -0.00004
H2 0.00000 0.00012 -0.00009
H3 -0.00001 -0.00001 0.00010
H4 -0.00002 0.00005 0.00006
H5 -0.00002 0.00009 0.00057
H6 0.00019 -0.00006 -0.00019
H7 -0.00011 0.00000 -0.00051
H8 0.00015 -0.00025 -0.00011
H9 -0.00020 0.00022 -0.00034
H10 -0.00006 0.00007 -0.00048
H11 0.00006 -0.00045 0.00039
H12 -0.00076 -0.00004 -0.00142
H13 -0.00048 0.00030 0.00034
H14 -0.00002 -0.00007 -0.00019
H15 -0.00080 -0.00002 -0.00049
H16 0.00254 0.00013 0.00292
H17 0.00018 0.00021 -0.00009
H18 0.00044 -0.00039 -0.00018
H19 -0.00003 0.00004 0.00002
H20 -0.00029 -0.00015 0.00007
H21 0.00000 0.00026 -0.00038
H22 -0.00016 -0.00003 0.00000
H23 -0.00023 -0.00018 -0.00010
H24 -0.00104 0.00011 0.00025
H25 -0.01207 -0.00751 0.04481
H26 -0.00037 0.00095 0.00415
H27 -0.00216 0.00058 0.00827
H28 0.00024 -0.00013 -0.00037
H29 0.00011 0.00010 -0.00038
H30 -0.00035 0.00009 -0.00039
H31 0.00075 -0.00429 0.00869
H32 0.00108 0.00118 0.00387
H33 -0.00008 0.00101 0.00123
H34 0.00000 -0.00006 -0.00058
H35 -0.00003 -0.00010 -0.00045
H36 0.00052 -0.00022 0.00008
Zn1 0.00031 -0.00036 0.00062
Zn2 -0.00010 0.00025 0.00048
Zn3 0.00073 -0.00025 0.00034
Zn4 -0.00067 -0.00087 0.00416
Zn5 0.00093 0.00178 0.00240
Zn6 0.00050 -0.00107 0.00141
Zn7 0.00350 0.03017 -0.11423
Zn8 -0.01065 -0.01693 -0.01899
Zn9 0.00146 -0.00014 -0.00347
Zn10 0.00035 -0.00027 0.00017
Zn11 -0.00042 0.00069 0.00022
Zn12 -0.00026 -0.00017 -0.00011
Rb1 -0.00052 0.00120 0.00007
Rb2 0.00030 -0.00026 0.00077
Rb3 -0.00196 -0.00168 -0.00040
Rb4 -0.00042 0.00010 0.00069
Cs1 0.00028 -0.00014 0.00053
Cs2 0.00355 -0.00396 0.00268
Cs3 -0.00026 -0.00011 0.00005
Cs4 -0.00119 0.00397 0.00440
Au1 0.01009 -0.02496 0.01380
Au2 0.00699 0.02176 0.03586
Au3 0.00172 -0.00048 -0.00053
Au4 -0.00106 0.00015 0.00005

Zn7 moved by 0.00199 0.00056 -0.01486; energy -128958.044153
H1 -0.00005 0.00010 -0.00004
H2 -0.00004 0.00007 -0.00021
H3 0.00001 0.00002 0.00003
H4 0.00001 0.00011 0.00014
H5 -0.00003 0.00012 0.00051
H6 0.00026 -0.00016 -0.00017
H7 -0.00014 0.00008 0.00062
H8 0.00003 -0.00037 0.00080
H9 -0.00003 0.00014 0.00031
H10 0.00055 0.00027 -0.00002
H11 0.00039 0.00064 -0.00076
H12 0.00094 0.00000 0.00167
H13 -0.00045 0.00011 0.00139
H14 -0.00015 -0.00006 0.00039
H15 -0.00070 0.00004 0.00005
H16 -0.00267 0.00018 -0.00399
H17 -0.00026 0.00003 0.00026
H18 0.00091 0.00010 0.00005
H19 -0.00029 0.00002 0.00006
H20 -0.00010 0.00035 0.00007
H21 -0.00085 0.00012 0.00045
H22 0.00000 0.00001 -0.00043
H23 -0.00014 -0.00017 -0.00020
H24 0.00037 0.00009 -0.00077
H25 0.01062 0.00617 -0.04184
H26 0.00066 -0.00143 -0.00405
H27 0.00060 -0.00056 -0.00841
H28 0.00030 0.00020 0.00062
H29 -0.00001 0.00007 0.00020
H30 0.00016 0.00035 0.00081
H31 -0.00120 0.00472 -0.00643
H32 -0.00144 -0.00174 -0.00407
H33 -0.00147 -0.00090 -0.00186
H34 0.00004 -0.00029 0.00053
H35 -0.00024 0.00012 0.00007
H36 0.00068 -0.00020 0.00061
Zn1 0.00008 -0.00001 -0.00030
Zn2 0.00015 0.00017 -0.00035
Zn3 0.00068 -0.00039 -0.00035
Zn4 -0.00025 0.00042 -0.00382
Zn5 -0.00162 -0.00123 -0.00163
Zn6 -0.00068 0.00064 -0.00108
Zn7 0.00183 -0.02762 0.11479
Zn8 0.01074 0.01668 0.01871
Zn9 -0.00020 -0.00088 0.00428
Zn10 -0.00054 -0.00001 -0.00068
Zn11 -0.00063 0.00058 -0.00037
Zn12 0.00018 -0.00041 -0.00074
Rb1 0.00162 -0.00126 -0.00017
Rb2 0.00014 -0.00049 -0.00077
Rb3 0.00161 0.00203 -0.00014
Rb4 -0.00035 0.00036 -0.00088
Cs1 0.00034 0.00001 -0.00056
Cs2 -0.00307 0.00406 -0.00245
Cs3 -0.00026 -0.00012 -0.00082
Cs4 0.00065 -0.00410 -0.00391
Au1 -0.00851 0.02588 -0.01735
Au2 -0.00906 -0.02273 -0.03756
Au3 0.00188 -0.00027 -0.00043
Au4 -0.00097 0.00032 0.00020

Zn8 moved by 0.01500 -0.00001 0.00001; energy -128958.043373
H1 -0.00012 0.00006 0.00000
H2 -0.00010 0.00001 -0.00020
H3 0.00005 0.00000 0.00004
H4 0.00006 0.00014 0.00006
H5 0.00000 0.00012 0.00050
H6 0.00021 -0.00012 -0.00017
H7 -0.00011 0.00005 0.00029
H8 0.00007 -0.00034 0.00053
H9 -0.00006 0.00016 0.00014
H10 0.00010 -0.00048 0.00006
H11 0.00023 -0.00014 -0.00017
H12 0.00064 -0.00004 -0.00029
H13 -0.00042 0.00015 0.00110
H14 -0.00015 -0.00008 0.00023
H15 -0.00070 0.00004 -0.00008
H16 -0.00030 -0.00126 0.00387
H17 -0.00016 0.00005 -0.00001
H18 0.00131 0.00015 -0.00034
H19 -0.00057 0.00097 -0.00018
H20 -0.00077 0.00006 -0.00018
H21 0.00046 0.00016 -0.00024
H22 0.00043 0.00016 -0.00034
H23 0.00018 -0.00053 -0.00016
H24 -0.00118 -0.00023 -0.00060
H25 0.01187 0.01108 0.01378
H26 0.01768 -0.02566 0.01156
H27 -0.00032 0.00180 0.00044
H28 0.00011 0.00004 0.00036
H29 -0.00003 -0.00004 0.00021
H30 -0.00015 0.00031 0.00010
H31 -0.00061 -0.00088 0.00173
H32 0.13590 0.00139 -0.00799
H33 -0.00089 -0.00191 -0.00102
H34 -0.00005 -0.00021 0.00036
H35 -0.00007 -0.00004 -0.00009
H36 0.00057 -0.00027 0.00036
Zn1 0.00008 -0.00014 -0.00001
Zn2 0.00013 0.00023 -0.00010
Zn3 0.00064 -0.00034 -0.00016
Zn4 -0.00156 0.00106 0.00081
Zn5 -0.00129 -0.00087 -0.00035
Zn6 0.00068 -0.00012 0.00018
Zn7 0.02021 0.02522 -0.00697
Zn8 -0.21724 0.00250 0.01061
Zn9 0.01897 -0.01839 -0.01511
Zn10 0.00008 -0.00012 -0.00043
Zn11 -0.00041 0.00062 -0.00032
Zn12 -0.00004 -0.00020 -0.00063
Rb1 0.00260 -0.00067 0.00434
Rb2 0.00027 -0.00043 -0.00052
Rb3 0.00022 0.00056 0.00101
Rb4 -0.00051 0.00024 -0.00029
Cs1 0.00027 -0.00007 -0.00029
Cs2 0.00675 -0.00011 -0.00018
Cs3 -0.00026 -0.00011 -0.00053
Cs4 -0.00036 0.00026 0.00115
Au1 0.00115 0.00136 -0.00118
Au2 0.00583 0.00493 -0.01434
Au3 0.00173 -0.00034 -0.00042
Au4 -0.00105 0.00028 0.00007

Zn8 moved by -0.01500 0.00001 -0.00001; energy -128958.043319
H1 -0.00008 0.00006 -0.00008
H2 0.00005 0.00018 -0.00010
H3 -0.00005 0.00001 0.00009
H4 -0.00006 0.00001 0.00014
H5 -0.00005 0.00009 0.00058
H6 0.00023 -0.00009 -0.00019
H7 -0.00014 0.00004 -0.00018
H8 0.00011 -0.00028 0.00015
H9 -0.00017 0.00020 -0.00017
H10 0.00038 0.00080 -0.00056
H11 0.00021 0.00033 -0.00021
H12 -0.00047 0.00001 0.00052
H13 -0.00051 0.00027 0.00063
H14 -0.00002 -0.00006 -0.00003
H15 -0.00080 -0.00002 -0.00037
H16 0.00019 0.00153 -0.00475
H17 0.00009 0.00018 0.00017
H18 0.00004 -0.00044 0.00021
H19 0.00025 -0.00090 0.00026
H20 0.00037 0.00014 0.00032
H21 -0.00131 0.00023 0.00032
H22 -0.00059 -0.00018 -0.00009
H23 -0.00056 0.00017 -0.00013
H24 0.00051 0.00042 0.00008
H25 -0.01163 -0.01027 -0.01315
H26 -0.01749 0.02437 -0.01117
H27 -0.00004 -0.00172 -0.00036
H28 0.00043 0.00002 -0.00011
H29 0.00013 0.00021 -0.00039
H30 -0.00004 0.00013 0.00032
H31 0.00009 0.00154 0.00060
H32 -0.14722 -0.00215 0.00845
H33 -0.00063 0.00199 0.00040
H34 0.00008 -0.00015 -0.00041
H35 -0.00020 0.00006 -0.00029
H36 0.00063 -0.00015 0.00033
Zn1 0.00032 -0.00023 0.00033
Zn2 -0.00008 0.00020 0.00023
Zn3 0.00076 -0.00029 0.00015
Zn4 0.00064 -0.00146 -0.00041
Zn5 0.00061 0.00142 0.00114
Zn6 -0.00086 -0.00031 0.00016
Zn7 -0.01888 -0.02408 0.00755
Zn8 0.22794 -0.00228 -0.01156
Zn9 -0.01743 0.01674 0.01543
Zn10 -0.00027 -0.00016 -0.00008
Zn11 -0.00063 0.00065 0.00017
Zn12 -0.00004 -0.00038 -0.00022
Rb1 -0.00160 0.00065 -0.00448
Rb2 0.00017 -0.00032 0.00052
Rb3 -0.00061 -0.00025 -0.00156
Rb4 -0.00026 0.00022 0.00011
Cs1 0.00034 -0.00006 0.00027
Cs2 -0.00625 0.00026 0.00045
Cs3 -0.00026 -0.00012 -0.00023
Cs4 -0.00015 -0.00044 -0.00074
Au1 0.00105 -0.00160 -0.00183
Au2 -0.00714 -0.00450 0.01417
Au3 0.00187 -0.00041 -0.00054
Au4 -0.00098 0.00019 0.00018

Zn8 moved by -0.00082 0.01498 -0.00002; energy -128958.044125
H1 -0.00012 0.00004 -0.00001
H2 -0.00004 0.00011 -0.00019
H3 -0.00002 0.00001 0.00007
H4 -0.00001 0.00008 0.00015
H5 -0.00001 0.00011 0.00053
H6 0.00023 -0.00011 -0.00019
H7 -0.00012 0.00003 0.00007
H8 0.00009 -0.00031 0.00032
H9 -0.00012 0.00016 -0.00002
H10 0.00000 -0.00007 -0.00063
H11 0.00014 -0.00036 -0.00030
H12 -0.00005 -0.00004 -0.00018
H13 -0.00044 0.00020 0.00081
H14 -0.00010 -0.00007 0.00011
H15 -0.00074 0.00003 -0.00020
H16 0.00156 0.00015 0.00115
H17 -0.00002 -0.00005 0.00008
H18 0.00062 -0.00018 -0.00032
H19 0.00041 -0.00003 -0.00004
H20 -0.00012 -0.00037 -0.00022
H21 -0.00029 0.00048 0.00021
H22 0.00000 0.00039 -0.00035
H23 -0.00018 0.00031 -0.00032
H24 -0.00100 0.00009 0.00038
H25 0.00866 0.02085 0.02211
H26 -0.01894 0.04387 -0.02185
H27 -0.00345 0.00009 0.00071
H28 0.00025 -0.00013 -0.00004
H29 0.00006 0.00004 0.00000
H30 -0.00013 -0.00005 -0.00001
H31 0.00069 0.00030 0.00225
H32 -0.00582 0.00526 0.00005
H33 0.00218 0.00045 -0.00200
H34 0.00001 -0.00017 -0.00002
H35 -0.00020 -0.00013 -0.00014
H36 0.00064 -0.00021 0.00043
Zn1 0.00021 -0.00019 0.00019
Zn2 0.00003 0.00020 0.00008
Zn3 0.00070 -0.00033 -0.00001
Zn4 -0.00107 0.00147 -0.00064
Zn5 0.00132 0.00148 0.00092
Zn6 -0.00005 0.00000 -0.00015
Zn7 0.02563 0.02691 -0.01174
Zn8 0.01118 -0.11765 0.00113
Zn9 -0.02085 0.01504 0.02549
Zn10 0.00005 -0.00019 -0.00011
Zn11 -0.00056 0.00060 -0.00017
Zn12 0.00004 -0.00010 -0.00036
Rb1 0.00016 -0.00102 -0.00040
Rb2 0.00025 -0.00036 0.00006
Rb3 0.00001 0.00115 -0.00022
Rb4 -0.00037 0.00025 -0.00005
Cs1 0.00030 -0.00015 -0.00002
Cs2 -0.00032 -0.00204 -0.00066
Cs3 -0.00026 -0.00010 -0.00037
Cs4 -0.00060 0.00247 -0.00057
Au1 -0.00033 -0.00070 -0.00361
Au2 0.00022 0.00265 -0.01086
Au3 0.00171 -0.00039 -0.00049
Au4 -0.00102 0.00024 0.00014

Zn8 moved by 0.00082 -0.01498 0.00002; energy -128958.044116
H1 -0.00008 0.00008 -0.00007
H2 0.00000 0.00008 -0.00012
H3 0.00002 0.00000 0.00006
H4 0.00001 0.00008 0.00005
H5 -0.00003 0.00010 0.00055
H6 0.00022 -0.00010 -0.00018
H7 -0.00013 0.00005 0.00004
H8 0.00008 -0.00032 0.00036
H9 -0.00012 0.00020 0.00000
H10 0.00048 0.00041 0.00013
H11 0.00031 0.00054 -0.00006
H12 0.00020 0.00001 0.00041
H13 -0.00049 0.00021 0.00092
H14 -0.00007 -0.00007 0.00010
H15 -0.00076 -0.00001 -0.00024
H16 -0.00167 0.00015 -0.00209
H17 -0.00005 0.00028 0.00009
H18 0.00073 -0.00011 0.00020
H19 -0.00073 0.00008 0.00013
H20 -0.00027 0.00058 0.00036
H21 -0.00056 -0.00009 -0.00013
H22 -0.00016 -0.00041 -0.00007
H23 -0.00021 -0.00067 0.00003
H24 0.00033 0.00011 -0.00090
H25 -0.00738 -0.01941 -0.02062
H26 0.02165 -0.04778 0.02332
H27 0.00307 -0.00002 -0.00067
H28 0.00029 0.00020 0.00028
H29 0.00004 0.00014 -0.00018
H30 -0.00006 0.00048 0.00043
H31 -0.00120 0.00043 0.00006
H32 0.00706 -0.00587 -0.00037
H33 -0.00370 -0.00036 0.00136
H34 0.00003 -0.00019 -0.00003
H35 -0.00006 0.00014 -0.00024
H36 0.00057 -0.00021 0.00026
Zn1 0.00019 -0.00018 0.00013
Zn2 0.00002 0.00022 0.00006
Zn3 0.00071 -0.00031 -0.00001
Zn4 0.00015 -0.00189 0.00102
Zn5 -0.00199 -0.00090 -0.00013
Zn6 -0.00014 -0.00043 0.00049
Zn7 -0.02355 -0.02576 0.01235
Zn8 -0.01778 0.11963 -0.00319
Zn9 0.02283 -0.01651 -0.02518
Zn10 -0.00025 -0.00008 -0.00040
Zn11 -0.00049 0.00067 0.00002
Zn12 -0.00012 -0.00049 -0.00049
Rb1 0.00090 0.00099 0.00029
Rb2 0.00019 -0.00039 -0.00006
Rb3 -0.00040 -0.00084 -0.00034
Rb4 -0.00040 0.00020 -0.00013
Cs1 0.00031 0.00002 0.00000
Cs2 0.00073 0.00220 0.00086
Cs3 -0.00026 -0.00013 -0.00039
Cs4 0.00008 -0.00267 0.00096
Au1 0.00251 0.00043 0.00059
Au2 -0.00145 -0.00244 0.01076
Au3 0.00189 -0.00035 -0.00047
Au4 -0.00101 0.00023 0.00011

Zn8 moved by -0.00199 -0.00056 0.01486; energy -128958.044351
H1 -0.00012 0.00002 -0.00008
H2 0.00000 0.00011 -0.00008
H3 -0.00002 0.00000 0.00009
H4 -0.00002 0.00008 0.00005
H5 -0.00004 0.00010 0.00059
H6 0.00019 -0.00006 -0.00020
H7 -0.00011 0.00004 -0.00050
H8 0.00014 -0.00025 -0.00015
H9 -0.00021 0.00024 -0.00035
H10 0.00035 0.00013 -0.00031
H11 0.00031 -0.00041 -0.00009
H12 -0.00086 0.00068 -0.00004
H13 -0.00049 0.00032 0.00032
H14 0.00001 -0.00006 -0.00022
H15 -0.00083 -0.00004 -0.00054
H16 -0.00251 0.00020 0.00069
H17 0.00012 0.00019 0.00000
H18 0.00021 -0.00052 -0.00008
H19 -0.00014 -0.00012 0.00003
H20 0.00012 0.00046 0.00015
H21 -0.00093 0.00061 0.00068
H22 -0.00095 -0.00091 0.00095
H23 -0.00025 -0.00022 0.00005
H24 -0.00062 0.00015 0.00020
H25 0.00273 0.00682 0.02299
H26 0.00292 -0.00845 0.01460
H27 -0.00053 -0.00039 0.00408
H28 0.00028 -0.00004 -0.00032
H29 0.00012 0.00017 -0.00050
H30 -0.00033 0.00016 -0.00028
H31 -0.00052 0.00025 0.00344
H32 -0.02312 -0.00064 0.00900
H33 -0.00005 -0.00018 0.00345
H34 0.00001 -0.00006 -0.00059
H35 -0.00003 0.00001 -0.00045
H36 0.00048 -0.00022 0.00000
Zn1 0.00035 -0.00037 0.00063
Zn2 -0.00014 0.00022 0.00049
Zn3 0.00075 -0.00022 0.00039
Zn4 -0.00023 -0.00240 0.00131
Zn5 0.00080 0.00368 0.00272
Zn6 -0.00019 -0.00051 0.00021
Zn7 -0.00362 -0.00895 -0.01725
Zn8 0.03906 0.00590 -0.08311
Zn9 -0.01096 0.01708 -0.00507
Zn10 0.00027 -0.00028 0.00018
Zn11 -0.00042 0.00074 0.00029
Zn12 -0.00024 -0.00026 -0.00012
Rb1 0.00224 -0.00011 0.00031
Rb2 0.00024 -0.00038 0.00106
Rb3 -0.00025 0.00002 -0.00133
Rb4 -0.00032 0.00021 0.00073
Cs1 0.00029 -0.00008 0.00057
Cs2 0.00092 -0.00047 0.00127
Cs3 -0.00027 -0.00011 0.00008
Cs4 -0.00016 0.00025 0.00104
Au1 -0.00026 -0.00015 -0.00113
Au2 -0.00387 -0.01164 0.04067
Au3 0.00178 -0.00048 -0.00054
Au4 -0.00105 0.00015 0.00003

Zn8 moved by 0.00199 0.00056 -0.01486; energy -128958.044335
H1 -0.00008 0.00010 -0.00001
H2 -0.00004 0.00009 -0.00022
H3 0.00002 0.00001 0.00004
H4 0.00002 0.00008 0.00015
H5 -0.00001 0.00012 0.00049
H6 0.00025 -0.00015 -0.00017
H7 -0.00014 0.00005 0.00061
H8 0.00004 -0.00038 0.00083
H9 -0.00002 0.00012 0.00033
H10 0.00014 0.00022 -0.00019
H11 0.00013 0.00061 -0.00027
H12 0.00102 -0.00070 0.00028
H13 -0.00043 0.00009 0.00141
H14 -0.00018 -0.00007 0.00042
H15 -0.00067 0.00006 0.00010
H16 0.00234 0.00016 -0.00181
H17 -0.00019 0.00005 0.00017
H18 0.00113 0.00023 -0.00005
H19 -0.00018 0.00018 0.00005
H20 -0.00050 -0.00024 -0.00002
H21 0.00006 -0.00021 -0.00059
H22 0.00076 0.00086 -0.00134
H23 -0.00013 -0.00012 -0.00035
H24 -0.00005 0.00005 -0.00072
H25 -0.00190 -0.00574 -0.02244
H26 -0.00267 0.00815 -0.01476
H27 0.00018 0.00045 -0.00399
H28 0.00026 0.00010 0.00057
H29 -0.00002 0.00000 0.00032
H30 0.00014 0.00028 0.00071
H31 0.00000 0.00043 -0.00112
H32 0.02372 0.00009 -0.00966
H33 -0.00147 0.00027 -0.00408
H34 0.00003 -0.00029 0.00055
H35 -0.00023 0.00001 0.00007
H36 0.00072 -0.00020 0.00068
Zn1 0.00005 -0.00001 -0.00030
Zn2 0.00019 0.00020 -0.00035
Zn3 0.00066 -0.00041 -0.00040
Zn4 -0.00069 0.00196 -0.00097
Zn5 -0.00149 -0.00314 -0.00195
Zn6 0.00000 0.00008 0.00014
Zn7 0.00466 0.00929 0.01813
Zn8 -0.04179 -0.00755 0.08646
Zn9 0.01259 -0.01853 0.00585
Zn10 -0.00046 0.00000 -0.00069
Zn11 -0.00063 0.00053 -0.00044
Zn12 0.00016 -0.00032 -0.00073
Rb1 -0.00123 0.00009 -0.00043
Rb2 0.00020 -0.00037 -0.00106
Rb3 -0.00013 0.00029 0.00079
Rb4 -0.00045 0.00025 -0.00091
Cs1 0.00032 -0.00005 -0.00059
Cs2 -0.00051 0.00063 -0.00107
Cs3 -0.00026 -0.00012 -0.00085
Cs4 -0.00034 -0.00046 -0.00064
Au1 0.00246 -0.00012 -0.00187
Au2 0.00380 0.01298 -0.04389
Au3 0.00183 -0.00027 -0.00042
Au4 -0.00099 0.00032 0.00022

Zn9 moved by 0.01500 -0.00001 0.00001; energy -128958.043709
H1 -0.00004 0.00004 -0.00011
H2 0.00015 0.00020 -0.00014
H3 -0.00003 0.00001 0.00007
H4 -0.00015 -0.00002 0.00018
H5 -0.00006 0.00014 0.00058
H6 0.00023 -0.00010 -0.00019
H7 -0.00015 0.00002 -0.00006
H8 0.00010 -0.00030 0.00028
H9 -0.00015 0.00019 -0.00008
H10 -0.00006 -0.00033 -0.00037
H11 0.00075 -0.00072 -0.00259
H12 -0.00129 0.00036 -0.00037
H13 -0.00049 0.00024 0.00076
H14 -0.00005 -0.00005 0.00006
H15 -0.00078 0.00000 -0.00028
H16 -0.00097 0.00041 -0.00034
H17 0.00051 0.00020 0.00007
H18 0.00200 -0.00001 0.00316
H19 0.00028 0.00029 -0.00001
H20 -0.00009 -0.00001 -0.00009
H21 -0.00052 0.00020 0.00005
H22 -0.00020 0.00006 -0.00005
H23 -0.00064 -0.00025 -0.00026
H24 -0.00018 0.00007 -0.00032
H25 0.00104 0.00244 0.00097
H26 0.01011 0.00113 -0.01201
H27 0.00027 0.00035 -0.00072
H28 0.00030 -0.00002 -0.00005
H29 0.00004 0.00015 -0.00029
H30 0.00000 0.00016 0.00028
H31 0.00158 0.00184 0.00097
H32 -0.00044 -0.00154 -0.00202
H33 0.11346 0.00180 0.02510
H34 0.00007 -0.00017 -0.00034
H35 -0.00018 -0.00001 -0.00023
H36 0.00066 -0.00019 0.00037
Zn1 0.00028 -0.00019 0.00023
Zn2 -0.00004 0.00020 0.00014
Zn3 0.00076 -0.00031 0.00005
Zn4 -0.00091 -0.00065 0.00141
Zn5 0.01647 0.00395 0.02252
Zn6 -0.00105 0.00130 0.00121
Zn7 -0.00214 -0.00159 0.00077
Zn8 0.01809 -0.02069 -0.01010
Zn9 -0.17616 0.01102 -0.02727
Zn10 -0.00024 -0.00015 -0.00016
Zn11 -0.00064 0.00062 0.00003
Zn12 0.00005 -0.00032 -0.00029
Rb1 0.00436 0.00422 -0.00341
Rb2 0.00026 -0.00041 0.00019
Rb3 0.00275 -0.00270 -0.00162
Rb4 -0.00017 0.00010 -0.00032
Cs1 0.00032 -0.00008 -0.00002
Cs2 0.00002 0.00170 0.00343
Cs3 -0.00027 -0.00011 -0.00033
Cs4 -0.00083 -0.00008 0.00046
Au1 0.00623 0.00682 -0.00174
Au2 0.00695 -0.00905 0.00320
Au3 0.00183 -0.00040 -0.00053
Au4 -0.00101 0.00022 0.00020

Zn9 moved by -0.01500 0.00001 -0.00001; energy -128958.043733
H1 -0.00016 0.00009 0.00003
H2 -0.00020 -0.00001 -0.00016
H3 0.00003 0.00000 0.00006
H4 0.00015 0.00018 0.00002
H5 0.00001 0.00007 0.00050
H6 0.00021 -0.00012 -0.00018
H7 -0.00011 0.00006 0.00017
H8 0.00008 -0.00032 0.00041
H9 -0.00008 0.00017 0.00006
H10 0.00054 0.00066 -0.00014
H11 -0.00031 0.00091 0.00225
H12 0.00147 -0.00039 0.00059
H13 -0.00043 0.00017 0.00097
H14 -0.00012 -0.00008 0.00014
H15 -0.00072 0.00002 -0.00017
H16 0.00089 -0.00013 -0.00060
H17 -0.00059 0.00004 0.00009
H18 -0.00068 -0.00028 -0.00331
H19 -0.00061 -0.00024 0.00009
H20 -0.00031 0.00021 0.00023
H21 -0.00032 0.00018 0.00001
H22 0.00004 -0.00007 -0.00038
H23 0.00027 -0.00010 -0.00004
H24 -0.00050 0.00013 -0.00019
H25 -0.00074 -0.00204 -0.00069
H26 -0.00979 -0.00153 0.01251
H27 -0.00066 -0.00031 0.00081
H28 0.00024 0.00008 0.00030
H29 0.00006 0.00003 0.00011
H30 -0.00018 0.00027 0.00014
H31 -0.00210 -0.00119 0.00135
H32 0.00008 0.00102 0.00184
H33 -0.10642 -0.00159 -0.02342
H34 -0.00003 -0.00019 0.00029
H35 -0.00009 0.00002 -0.00015
H36 0.00055 -0.00023 0.00032
Zn1 0.00011 -0.00018 0.00009
Zn2 0.00009 0.00022 0.00000
Zn3 0.00065 -0.00032 -0.00006
Zn4 -0.00001 0.00025 -0.00102
Zn5 -0.01725 -0.00346 -0.02241
Zn6 0.00087 -0.00175 -0.00085
Zn7 0.00320 0.00190 -0.00005
Zn8 -0.01831 0.02108 0.01039
Zn9 0.16888 -0.01302 0.02553
Zn10 0.00005 -0.00013 -0.00036
Zn11 -0.00041 0.00065 -0.00018
Zn12 -0.00013 -0.00026 -0.00056
Rb1 -0.00320 -0.00416 0.00328
Rb2 0.00018 -0.00034 -0.00019
Rb3 -0.00308 0.00294 0.00107
Rb4 -0.00061 0.00035 0.00014
Cs1 0.00029 -0.00005 -0.00001
Cs2 0.00043 -0.00154 -0.00322
Cs3 -0.00026 -0.00012 -0.00044
Cs4 0.00032 -0.00011 -0.00006
Au1 -0.00393 -0.00690 -0.00120
Au2 -0.00810 0.00953 -0.00339
Au3 0.00178 -0.00034 -0.00043
Au4 -0.00103 0.00025 0.00005

Zn9 moved by -0.00082 0.01498 -0.00002; energy -128958.044381
H1 -0.00004 0.00005 -0.00015
H2 -0.00003 0.00015 -0.00015
H3 0.00002 0.00003 0.00009
H4 -0.00007 0.00001 0.00007
H5 -0.00005 0.00013 0.00062
H6 0.00022 -0.00013 -0.00022
H7 -0.00012 0.00002 -0.00005
H8 0.00011 -0.00028 0.00022
H9 -0.00014 0.00018 -0.00008
H10 -0.00008 -0.00101 -0.00012
H11 -0.00014 0.00126 -0.00199
H12 0.00020 -0.00066 -0.00015
H13 -0.00047 0.00023 0.00073
H14 -0.00010 -0.00004 0.00005
H15 -0.00076 0.00003 -0.00028
H16 -0.00050 -0.00024 0.00260
H17 0.00022 0.00006 -0.00037
H18 0.00031 0.00172 -0.00014
H19 -0.00030 -0.00024 0.00003
H20 -0.00027 0.00014 0.00028
H21 -0.00039 0.00010 -0.00007
H22 0.00000 -0.00001 -0.00046
H23 -0.00017 0.00008 -0.00016
H24 -0.00040 0.00021 -0.00015
H25 -0.00045 0.00038 -0.00015
H26 -0.00139 0.00463 0.00202
H27 0.00001 -0.00087 0.00029
H28 0.00029 -0.00001 0.00006
H29 0.00009 0.00014 -0.00020
H30 -0.00015 0.00019 0.00010
H31 -0.00028 0.00077 0.00299
H32 0.00115 0.00036 -0.00078
H33 -0.00813 0.00621 -0.00281
H34 0.00002 -0.00015 -0.00016
H35 -0.00017 0.00003 -0.00022
H36 0.00060 -0.00015 0.00033
Zn1 0.00023 -0.00020 0.00023
Zn2 0.00000 0.00018 0.00015
Zn3 0.00071 -0.00030 0.00009
Zn4 -0.00067 0.00437 0.00187
Zn5 0.00232 -0.00999 0.00065
Zn6 -0.00115 0.00076 0.00342
Zn7 0.00024 0.00940 0.00101
Zn8 -0.01885 0.01600 0.01694
Zn9 0.02344 -0.08273 -0.01594
Zn10 -0.00001 -0.00013 -0.00019
Zn11 -0.00054 0.00065 0.00003
Zn12 -0.00006 -0.00032 -0.00035
Rb1 0.00296 0.00159 -0.00197
Rb2 0.00029 -0.00052 -0.00019
Rb3 -0.00235 0.00140 0.00005
Rb4 -0.00027 0.00030 0.00033
Cs1 0.00030 -0.00006 0.00017
Cs2 0.00110 0.00055 0.00166
Cs3 -0.00026 -0.00011 -0.00026
Cs4 -0.00001 -0.00010 -0.00071
Au1 0.00368 0.03186 0.00334
Au2 -0.00050 0.01422 -0.01162
Au3 0.00179 -0.00038 -0.00049
Au4 -0.00103 0.00022 0.00012

Zn9 moved by 0.00082 -0.01498 0.00002; energy -128958.044394
H1 -0.00016 0.00008 0.00007
H2 -0.00002 0.00005 -0.00015
H3 -0.00002 -0.00002 0.00005
H4 0.00006 0.00014 0.00013
H5 0.00000 0.00008 0.00046
H6 0.00023 -0.00008 -0.00014
H7 -0.00014 0.00006 0.00016
H8 0.00007 -0.00034 0.00046
H9 -0.00009 0.00018 0.00005
H10 0.00055 0.00135 -0.00038
H11 0.00058 -0.00107 0.00160
H12 -0.00003 0.00064 0.00038
H13 -0.00046 0.00018 0.00100
H14 -0.00007 -0.00009 0.00015
H15 -0.00074 -0.00001 -0.00017
H16 0.00040 0.00055 -0.00348
H17 -0.00029 0.00016 0.00055
H18 0.00099 -0.00202 0.00000
H19 -0.00002 0.00029 0.00005
H20 -0.00013 0.00006 -0.00015
H21 -0.00046 0.00028 0.00014
H22 -0.00016 -0.00001 0.00002
H23 -0.00020 -0.00042 -0.00014
H24 -0.00027 0.00000 -0.00037
H25 0.00077 0.00013 0.00047
H26 0.00172 -0.00508 -0.00213
H27 -0.00041 0.00094 -0.00020
H28 0.00025 0.00007 0.00018
H29 0.00001 0.00003 0.00002
H30 -0.00004 0.00025 0.00032
H31 -0.00024 -0.00008 -0.00062
H32 -0.00151 -0.00087 0.00059
H33 0.00550 -0.00601 0.00196
H34 0.00001 -0.00020 0.00011
H35 -0.00009 -0.00002 -0.00016
H36 0.00060 -0.00027 0.00036
Zn1 0.00017 -0.00017 0.00009
Zn2 0.00005 0.00024 -0.00002
Zn3 0.00070 -0.00034 -0.00011
Zn4 -0.00027 -0.00476 -0.00153
Zn5 -0.00290 0.01063 0.00024
Zn6 0.00096 -0.00116 -0.00310
Zn7 0.00084 -0.00918 -0.00027
Zn8 0.01817 -0.01588 -0.01652
Zn9 -0.01940 0.08246 0.01837
Zn10 -0.00018 -0.00015 -0.00033
Zn11 -0.00051 0.00062 -0.00018
Zn12 -0.00002 -0.00026 -0.00050
Rb1 -0.00184 -0.00162 0.00185
Rb2 0.00016 -0.00023 0.00019
Rb3 0.00202 -0.00110 -0.00062
Rb4 -0.00049 0.00016 -0.00052
Cs1 0.00031 -0.00007 -0.00019
Cs2 -0.00066 -0.00040 -0.00146
Cs3 -0.00027 -0.00013 -0.00050
Cs4 -0.00051 -0.00009 0.00115
Au1 -0.00214 -0.03466 -0.00745
Au2 -0.00121 -0.01270 0.01058
Au3 0.00181 -0.00036 -0.00047
Au4 -0.00101 0.00025 0.00013

Zn9 moved by -0.00199 -0.00056 0.01486; energy -128958.044318
H1 -0.00007 0.00003 -0.00014
H2 -0.00009 0.00013 -0.00013
H3 -0.00003 0.00004 0.00012
H4 0.00003 0.00005 0.00005
H5 -0.00006 0.00010 0.00064
H6 0.00022 -0.00011 -0.00022
H7 -0.00010 0.00002 -0.00038
H8 0.00014 -0.00024 -0.00008
H9 -0.00020 0.00021 -0.00031
H10 0.00022 -0.00035 -0.00102
H11 0.00081 0.00066 -0.00016
H12 0.00029 -0.00080 0.00023
H13 -0.00049 0.00031 0.00038
H14 -0.00003 -0.00005 -0.00015
H15 -0.00081 -0.00001 -0.00049
H16 0.00112 -0.00251 0.00297
H17 0.00016 -0.00010 -0.00015
H18 -0.00198 0.00006 -0.00059
H19 -0.00059 -0.00023 -0.00003
H20 -0.00029 0.00053 0.00023
H21 -0.00060 0.00023 0.00014
H22 -0.00004 -0.00037 -0.00037
H23 0.00009 -0.00006 -0.00005
H24 -0.00026 0.00009 -0.00031
H25 -0.00072 -0.00216 0.00329
H26 -0.00769 -0.00755 0.03564
H27 0.00030 -0.00049 0.00155
H28 0.00027 0.00008 -0.00021
H29 0.00010 0.00018 -0.00052
H30 -0.00025 0.00033 -0.00011
H31 -0.00052 0.00143 0.00178
H32 0.00187 -0.00276 0.00322
H33 0.00673 -0.00035 0.00964
H34 0.00000 -0.00009 -0.00048
H35 -0.00001 0.00010 -0.00047
H36 0.00048 -0.00023 -0.00001
Zn1 0.00033 -0.00032 0.00051
Zn2 -0.00011 0.00020 0.00041
Zn3 0.00073 -0.00024 0.00035
Zn4 0.00050 0.00184 0.00219
Zn5 0.01891 0.00152 0.03073
Zn6 -0.00066 0.00006 0.00225
Zn7 0.00201 -0.00109 -0.00348
Zn8 -0.01701 0.02661 -0.00589
Zn9 -0.00096 -0.01817 -0.09525
Zn10 0.00014 -0.00024 0.00005
Zn11 -0.00041 0.00075 0.00031
Zn12 -0.00028 -0.00039 -0.00017
Rb1 -0.00214 -0.00261 0.00001
Rb2 0.00029 -0.00046 0.00072
Rb3 -0.00130 0.00123 -0.00172
Rb4 -0.00030 0.00034 0.00092
Cs1 0.00029 -0.00001 0.00046
Cs2 0.00268 0.00209 0.00342
Cs3 -0.00027 -0.00012 0.00005
Cs4 0.00005 -0.00188 0.00235
Au1 0.00008 0.01466 0.00165
Au2 -0.00130 -0.00962 0.00713
Au3 0.00182 -0.00044 -0.00052
Au4 -0.00106 0.00016 0.00003

Zn9 moved by 0.00199 0.00056 -0.01486; energy -128958.044318
H1 -0.00013 0.00009 0.00006
H2 0.00005 0.00006 -0.00018
H3 0.00003 -0.00003 0.00001
H4 -0.00003 0.00010 0.00015
H5 0.00002 0.00011 0.00044
H6 0.00023 -0.00011 -0.00014
H7 -0.00015 0.00006 0.00049
H8 0.00004 -0.00038 0.00076
H9 -0.00003 0.00015 0.00028
H10 0.00027 0.00069 0.00053
H11 -0.00038 -0.00049 -0.00028
H12 -0.00013 0.00077 0.00000
H13 -0.00043 0.00011 0.00135
H14 -0.00014 -0.00008 0.00036
H15 -0.00069 0.00003 0.00004
H16 -0.00122 0.00284 -0.00393
H17 -0.00023 0.00034 0.00032
H18 0.00335 -0.00035 0.00046
H19 0.00027 0.00028 0.00011
H20 -0.00010 -0.00033 -0.00009
H21 -0.00025 0.00015 -0.00007
H22 -0.00012 0.00035 -0.00006
H23 -0.00047 -0.00028 -0.00025
H24 -0.00041 0.00012 -0.00021
H25 0.00104 0.00263 -0.00298
H26 0.00644 0.00750 -0.03251
H27 -0.00068 0.00054 -0.00147
H28 0.00027 -0.00002 0.00046
H29 0.00000 -0.00001 0.00035
H30 0.00007 0.00010 0.00054
H31 -0.00001 -0.00069 0.00056
H32 -0.00223 0.00222 -0.00341
H33 -0.00934 0.00042 -0.01072
H34 0.00004 -0.00027 0.00043
H35 -0.00026 -0.00008 0.00009
H36 0.00073 -0.00019 0.00070
Zn1 0.00006 -0.00005 -0.00019
Zn2 0.00016 0.00022 -0.00028
Zn3 0.00068 -0.00040 -0.00037
Zn4 -0.00143 -0.00226 -0.00180
Zn5 -0.02067 -0.00113 -0.03120
Zn6 0.00046 -0.00049 -0.00192
Zn7 -0.00099 0.00136 0.00421
Zn8 0.01673 -0.02641 0.00574
Zn9 0.00633 0.01610 0.09457
Zn10 -0.00033 -0.00004 -0.00056
Zn11 -0.00064 0.00052 -0.00046
Zn12 0.00020 -0.00020 -0.00068
Rb1 0.00326 0.00264 -0.00009
Rb2 0.00015 -0.00030 -0.00072
Rb3 0.00091 -0.00093 0.00120
Rb4 -0.00047 0.00011 -0.00111
Cs1 0.00033 -0.00011 -0.00049
Cs2 -0.00220 -0.00188 -0.00316
Cs3 -0.00026 -0.00011 -0.00082
Cs4 -0.00057 0.00167 -0.00191
Au1 0.00210 -0.01499 -0.00461
Au2 0.00001 0.01029 -0.00735
Au3 0.00178 -0.00031 -0.00044
Au4 -0.00098 0.00031 0.00023

Zn10 moved by 0.01500 -0.00001 0.00001; energy -128958.043705
H1 -0.00016 0.00001 -0.00003
H2 -0.00005 0.00009 -0.00011
H3 0.00005 0.00000 0.00007
H4 0.00002 0.00008 0.00005
H5 0.00003 0.00017 0.00058
H6 0.00017 -0.00010 -0.00017
H7 -0.00017 -0.00028 -0.00061
H8 0.00003 0.00043 -0.00024
H9 -0.00015 0.00016 0.00087
H10 0.00022 0.00017 -0.00049
H11 0.00023 0.00012 -0.00041
H12 0.00001 0.00002 -0.00003
H13 -0.00308 0.00087 -0.00102
H14 0.00012 0.00004 0.00031
H15 -0.00144 -0.00006 -0.00017
H16 -0.00015 0.00023 -0.00078
H17 0.00003 0.00013 -0.00003
H18 0.00061 -0.00017 -0.00018
H19 -0.00022 -0.00002 0.00020
H20 -0.00026 0.00021 0.00026
H21 0.00034 -0.00024 -0.00071
H22 0.00005 -0.00001 -0.00040
H23 -0.00009 -0.00007 -0.00037
H24 -0.00083 0.00044 -0.00015
H25 0.00015 0.00015 -0.00060
H26 0.00014 -0.00013 -0.00033
H27 -0.00002 0.00012 0.00012
H28 0.01501 0.00735 -0.01984
H29 0.00071 -0.00135 -0.00032
H30 0.11454 0.01005 0.02984
H31 -0.00026 0.00039 0.00080
H32 -0.00022 -0.00031 -0.00027
H33 -0.00071 0.00003 -0.00034
H34 0.01042 -0.01061 -0.00699
H35 0.00020 0.00185 -0.00143
H36 0.00151 -0.00020 0.00054
Zn1 0.00192 0.00017 -0.00023
Zn2 -0.00122 -0.00029 0.00015
Zn3 0.00029 -0.00088 0.00032
Zn4 -0.00033 -0.00030 0.00036
Zn5 -0.00026 0.00032 0.00057
Zn6 -0.00021 -0.00022 0.00034
Zn7 0.00015 -0.00009 0.00075
Zn8 0.00021 0.00004 0.00030
Zn9 0.00049 -0.00043 0.00059
Zn10 -0.17303 -0.02663 -0.03046
Zn11 -0.00326 0.00002 0.00102
Zn12 0.01909 0.02621 0.00180
Rb1 0.00054 -0.00001 0.00008
Rb2 0.00041 -0.00034 0.00035
Rb3 -0.00020 0.00016 -0.00026
Rb4 -0.00041 0.00022 0.00026
Cs1 0.00308 0.00191 -0.00230
Cs2 -0.00110 -0.00040 -0.00062
Cs3 0.00046 -0.00138 -0.00292
Cs4 0.00110 -0.00396 0.00427
Au1 0.00118 -0.00018 -0.00150
Au2 -0.00047 0.00014 -0.00021
Au3 0.01123 0.00688 0.01293
Au4 0.00355 -0.01052 0.01677

Zn10 moved by -0.01500 0.00001 -0.00001; energy -128958.043663
H1 -0.00005 0.00011 -0.00006
H2 0.00000 0.00010 -0.00019
H3 -0.00005 0.00001 0.00006
H4 -0.00003 0.00008 0.00015
H5 -0.00007 0.00005 0.00050
H6 0.00027 -0.00012 -0.00019
H7 -0.00008 0.00035 0.00071
H8 0.00014 -0.00105 0.00092
H9 -0.00009 0.00020 -0.00090
H10 0.00026 0.00016 -0.00002
H11 0.00022 0.00007 0.00002
H12 0.00016 -0.00005 0.00026
H13 0.00213 -0.00048 0.00272
H14 -0.00029 -0.00017 -0.00011
H15 -0.00007 0.00008 -0.00028
H16 0.00006 0.00006 -0.00015
H17 -0.00010 0.00011 0.00019
H18 0.00073 -0.00012 0.00005
H19 -0.00010 0.00008 -0.00011
H20 -0.00014 0.00000 -0.00012
H21 -0.00118 0.00063 0.00076
H22 -0.00021 -0.00001 -0.00003
H23 -0.00028 -0.00027 0.00007
H24 0.00016 -0.00024 -0.00037
H25 0.00016 0.00027 0.00090
H26 0.00014 -0.00033 0.00043
H27 -0.00036 -0.00007 -0.00004
H28 -0.01443 -0.00689 0.01943
H29 -0.00059 0.00151 0.00015
H30 -0.12360 -0.01068 -0.03219
H31 -0.00026 0.00029 0.00153
H32 -0.00012 -0.00024 0.00008
H33 -0.00083 0.00007 -0.00027
H34 -0.01039 0.00990 0.00694
H35 -0.00044 -0.00181 0.00106
H36 -0.00030 -0.00022 0.00015
Zn1 -0.00152 -0.00055 0.00057
Zn2 0.00125 0.00070 -0.00001
Zn3 0.00113 0.00024 -0.00033
Zn4 -0.00058 -0.00010 0.00004
Zn5 -0.00040 0.00024 0.00023
Zn6 0.00002 -0.00021 0.00001
Zn7 0.00088 0.00038 -0.00004
Zn8 -0.00014 -0.00028 -0.00050
Zn9 0.00077 -0.00058 0.00015
Zn10 0.18188 0.02651 0.03374
Zn11 0.00220 0.00124 -0.00118
Zn12 -0.01889 -0.02597 -0.00280
Rb1 0.00052 -0.00001 -0.00017
Rb2 0.00003 -0.00041 -0.00035
Rb3 -0.00019 0.00015 -0.00030
Rb4 -0.00036 0.00023 -0.00043
Cs1 -0.00251 -0.00209 0.00230
Cs2 0.00152 0.00057 0.00082
Cs3 -0.00101 0.00116 0.00218
Cs4 -0.00163 0.00380 -0.00390
Au1 0.00101 -0.00008 -0.00152
Au2 -0.00073 0.00025 0.00005
Au3 -0.00780 -0.00765 -0.01399
Au4 -0.00579 0.01109 -0.01663

Zn10 moved by -0.00082 0.01498 -0.00002; energy -128958.044141
H1 -0.00001 0.00027 -0.00009
H2 0.00001 0.00010 -0.00026
H3 -0.00007 0.00015 0.00006
H4 -0.00008 0.00006 0.00027
H5 -0.00011 -0.00008 0.00059
H6 0.00029 -0.00024 -0.00017
H7 0.00003 0.00161 0.00237
H8 -0.00001 -0.00071 0.00139
H9 0.00004 0.00118 0.00060
H10 0.00025 0.00024 -0.00005
H11 0.00019 0.00006 -0.00003
H12 0.00013 0.00004 0.00027
H13 0.00066 0.00349 -0.00357
H14 -0.00051 -0.00043 0.00103
H15 -0.00065 -0.00073 -0.00049
H16 -0.00002 0.00010 -0.00023
H17 -0.00002 0.00010 0.00017
H18 0.00068 -0.00018 -0.00001
H19 -0.00019 -0.00002 0.00023
H20 -0.00030 -0.00028 0.00017
H21 0.00001 -0.00026 0.00017
H22 0.00000 0.00039 -0.00035
H23 -0.00012 -0.00009 -0.00037
H24 -0.00077 0.00059 -0.00030
H25 0.00010 0.00033 0.00032
H26 0.00008 -0.00026 0.00014
H27 -0.00008 0.00019 0.00029
H28 0.00874 0.01288 -0.01848
H29 0.00114 -0.00096 -0.00061
H30 0.00597 0.00734 0.00309
H31 -0.00024 0.00030 0.00148
H32 -0.00007 -0.00025 -0.00008
H33 -0.00077 -0.00004 -0.00031
H34 -0.01064 0.02052 0.01522
H35 -0.00212 0.00008 -0.00010
H36 0.00052 -0.00138 0.00007
Zn1 0.00032 -0.00651 -0.00082
Zn2 0.00091 0.00196 -0.00185
Zn3 -0.00002 0.00421 0.00191
Zn4 -0.00055 -0.00019 0.00003
Zn5 -0.00035 0.00028 0.00028
Zn6 -0.00005 -0.00023 0.00002
Zn7 0.00034 0.00014 0.00017
Zn8 0.00004 -0.00018 -0.00027
Zn9 0.00063 -0.00050 0.00026
Zn10 -0.01927 -0.11727 0.02271
Zn11 -0.00193 0.00945 -0.00113
Zn12 0.02430 0.02756 -0.00358
Rb1 0.00052 -0.00004 -0.00023
Rb2 0.00012 -0.00024 -0.00038
Rb3 -0.00021 0.00017 -0.00054
Rb4 -0.00046 0.00029 0.00003
Cs1 0.00203 0.00150 -0.00074
Cs2 -0.00073 0.00161 0.00460
Cs3 -0.00079 -0.00006 0.00069
Cs4 -0.00355 0.00333 -0.00417
Au1 0.00109 -0.00009 -0.00154
Au2 -0.00056 0.00024 -0.00008
Au3 0.00409 0.00586 0.02336
Au4 -0.00796 0.02458 -0.04118

Zn10 moved by 0.00082 -0.01498 0.00002; energy -128958.044134
H1 -0.00019 -0.00014 0.00001
H2 -0.00006 0.00010 -0.00005
H3 0.00007 -0.00014 0.00007
H4 0.00007 0.00009 -0.00007
H5 0.00007 0.00029 0.00049
H6 0.00015 0.00003 -0.00019
H7 -0.00028 -0.00151 -0.00228
H8 0.00020 0.00009 -0.00070
H9 -0.00027 -0.00082 -0.00062
H10 0.00023 0.00009 -0.00046
H11 0.00026 0.00013 -0.00035
H12 0.00003 -0.00007 -0.00005
H13 -0.00157 -0.00307 0.00532
H14 0.00034 0.00030 -0.00083
H15 -0.00086 0.00074 0.00004
H16 -0.00007 0.00018 -0.00069
H17 -0.00005 0.00013 0.00000
H18 0.00066 -0.00011 -0.00012
H19 -0.00014 0.00007 -0.00015
H20 -0.00009 0.00049 -0.00003
H21 -0.00086 0.00065 -0.00010
H22 -0.00017 -0.00041 -0.00008
H23 -0.00026 -0.00025 0.00007
H24 0.00010 -0.00039 -0.00022
H25 0.00022 0.00009 -0.00002
H26 0.00020 -0.00020 -0.00003
H27 -0.00031 -0.00014 -0.00020
H28 -0.00783 -0.01279 0.01822
H29 -0.00103 0.00123 0.00044
H30 -0.00487 -0.00660 -0.00232
H31 -0.00028 0.00038 0.00084
H32 -0.00027 -0.00030 -0.00011
H33 -0.00077 0.00014 -0.00030
H34 0.01196 -0.02302 -0.01544
H35 0.00186 -0.00003 -0.00026
H36 0.00068 0.00095 0.00061
Zn1 0.00010 0.00615 0.00111
Zn2 -0.00087 -0.00155 0.00199
Zn3 0.00141 -0.00487 -0.00189
Zn4 -0.00036 -0.00022 0.00037
Zn5 -0.00032 0.00028 0.00052
Zn6 -0.00014 -0.00020 0.00033
Zn7 0.00070 0.00016 0.00054
Zn8 0.00003 -0.00005 0.00006
Zn9 0.00063 -0.00051 0.00048
Zn10 0.01438 0.11885 -0.02510
Zn11 0.00085 -0.00817 0.00098
Zn12 -0.02330 -0.02726 0.00245
Rb1 0.00054 0.00001 0.00013
Rb2 0.00032 -0.00052 0.00039
Rb3 -0.00018 0.00014 -0.00002
Rb4 -0.00031 0.00017 -0.00021
Cs1 -0.00146 -0.00164 0.00074
Cs2 0.00119 -0.00145 -0.00446
Cs3 0.00025 -0.00017 -0.00144
Cs4 0.00299 -0.00349 0.00450
Au1 0.00110 -0.00017 -0.00148
Au2 -0.00065 0.00016 -0.00008
Au3 -0.00030 -0.00648 -0.02356
Au4 0.00652 -0.02532 0.04320

Zn10 moved by -0.00199 -0.00056 0.01486; energy -128958.044121
H1 -0.00008 0.00003 -0.00008
H2 -0.00004 0.00008 -0.00012
H3 -0.00004 0.00006 0.00010
H4 -0.00003 0.00006 0.00009
H5 -0.00005 0.00011 0.00063
H6 0.00019 -0.00012 -0.00021
H7 -0.00046 -0.00011 -0.00029
H8 -0.00010 -0.00073 0.00093
H9 -0.00091 0.00015 -0.00154
H10 0.00025 0.00013 -0.00084
H11 0.00027 0.00014 -0.00067
H12 0.00000 0.00002 -0.00020
H13 0.00112 0.00015 0.00456
H14 0.00014 0.00003 0.00008
H15 -0.00106 -0.00034 -0.00036
H16 -0.00013 0.00025 -0.00100
H17 0.00003 0.00011 -0.00022
H18 0.00062 -0.00018 -0.00031
H19 -0.00019 0.00006 -0.00009
H20 -0.00029 0.00015 0.00018
H21 -0.00134 0.00066 0.00003
H22 0.00003 -0.00007 -0.00025
H23 -0.00029 -0.00033 0.00011
H24 0.00017 -0.00031 -0.00011
H25 0.00011 0.00010 -0.00043
H26 0.00017 -0.00020 -0.00028
H27 -0.00044 -0.00007 -0.00049
H28 -0.01239 -0.00650 0.04071
H29 -0.00059 0.00117 0.00398
H30 0.00999 0.00242 0.01084
H31 -0.00038 0.00046 0.00060
H32 -0.00007 -0.00032 -0.00035
H33 -0.00086 0.00005 -0.00055
H34 0.00090 -0.00603 0.00741
H35 0.00096 0.00164 0.00375
H36 0.00124 0.00077 0.00198
Zn1 -0.00016 -0.00064 0.00404
Zn2 0.00037 -0.00081 0.00116
Zn3 0.00145 0.00105 0.00227
Zn4 -0.00034 -0.00040 0.00066
Zn5 -0.00029 0.00036 0.00076
Zn6 -0.00024 -0.00016 0.00061
Zn7 0.00089 -0.00002 0.00077
Zn8 -0.00017 0.00000 0.00027
Zn9 0.00074 -0.00044 0.00067
Zn10 -0.00927 0.02863 -0.12028
Zn11 0.00023 0.00097 -0.00378
Zn12 -0.00796 -0.01491 -0.02012
Rb1 0.00053 0.00001 0.00035
Rb2 0.00022 -0.00053 0.00082
Rb3 -0.00019 0.00013 0.00024
Rb4 -0.00033 0.00035 0.00066
Cs1 -0.00109 -0.00155 -0.00090
Cs2 -0.00053 0.00402 0.00412
Cs3 -0.00089 0.00074 -0.00032
Cs4 0.00319 -0.00445 0.00316
Au1 0.00113 -0.00022 -0.00159
Au2 -0.00061 0.00009 -0.00015
Au3 0.00876 0.02337 0.03852
Au4 0.00810 -0.02906 0.02047

Zn10 moved by 0.00199 0.00056 -0.01486; energy -128958.044130
H1 -0.00013 0.00009 0.00000
H2 -0.00001 0.00012 -0.00018
H3 0.00004 -0.00005 0.00003
H4 0.00002 0.00009 0.00011
H5 0.00000 0.00010 0.00045
H6 0.00025 -0.00010 -0.00015
H7 0.00020 0.00018 0.00038
H8 0.00028 0.00011 -0.00025
H9 0.00066 0.00022 0.00150
H10 0.00023 0.00020 0.00033
H11 0.00018 0.00005 0.00029
H12 0.00016 -0.00005 0.00042
H13 -0.00205 0.00024 -0.00268
H14 -0.00031 -0.00016 0.00012
H15 -0.00045 0.00035 -0.00009
H16 0.00004 0.00004 0.00008
H17 -0.00011 0.00013 0.00038
H18 0.00072 -0.00011 0.00019
H19 -0.00014 0.00000 0.00017
H20 -0.00011 0.00006 -0.00004
H21 0.00049 -0.00027 0.00004
H22 -0.00019 0.00005 -0.00018
H23 -0.00009 -0.00001 -0.00041
H24 -0.00083 0.00051 -0.00041
H25 0.00021 0.00032 0.00073
H26 0.00011 -0.00026 0.00038
H27 0.00006 0.00011 0.00057
H28 0.01475 0.00830 -0.04281
H29 0.00068 -0.00098 -0.00414
H30 -0.00912 -0.00194 -0.00989
H31 -0.00014 0.00022 0.00172
H32 -0.00027 -0.00023 0.00015
H33 -0.00067 0.00006 -0.00006
H34 -0.00095 0.00591 -0.00743
H35 -0.00119 -0.00162 -0.00412
H36 -0.00003 -0.00119 -0.00128
Zn1 0.00055 0.00030 -0.00367
Zn2 -0.00034 0.00122 -0.00101
Zn3 -0.00003 -0.00168 -0.00226
Zn4 -0.00057 -0.00001 -0.00026
Zn5 -0.00038 0.00020 0.00004
Zn6 0.00004 -0.00027 -0.00026
Zn7 0.00015 0.00031 -0.00006
Zn8 0.00024 -0.00023 -0.00047
Zn9 0.00051 -0.00057 0.00008
Zn10 0.00507 -0.03092 0.11880
Zn11 -0.00127 0.00030 0.00357
Zn12 0.00781 0.01428 0.01933
Rb1 0.00053 -0.00003 -0.00045
Rb2 0.00023 -0.00023 -0.00081
Rb3 -0.00020 0.00018 -0.00079
Rb4 -0.00044 0.00011 -0.00083
Cs1 0.00168 0.00140 0.00085
Cs2 0.00099 -0.00393 -0.00399
Cs3 0.00034 -0.00095 -0.00042
Cs4 -0.00376 0.00432 -0.00279
Au1 0.00106 -0.00004 -0.00142
Au2 -0.00059 0.00031 -0.00001
Au3 -0.00439 -0.02262 -0.03771
Au4 -0.00954 0.02806 -0.01938

Zn11 moved by 0.01500 -0.00001 0.00001; energy -128958.043731
H1 -0.00020 0.00000 0.00000
H2 -0.00004 0.00011 -0.00012
H3 0.00001 0.00000 0.00005
H4 0.00002 0.00006 0.00006
H5 0.00012 0.00019 0.00054
H6 0.00017 -0.00011 -0.00019
H7 -0.00041 -0.00024 -0.00020
H8 0.00077 -0.00117 -0.00185
H9 -0.00125 0.00056 -0.00053
H10 0.00021 0.00014 -0.00036
H11 0.00022 0.00011 -0.00024
H12 0.00004 -0.00002 0.00005
H13 -0.00119 0.00066 0.00040
H14 0.00039 0.00000 0.00013
H15 0.00086 -0.00004 0.00277
H16 -0.00009 0.00018 -0.00055
H17 -0.00001 0.00012 0.00006
H18 0.00064 -0.00015 -0.00010
H19 -0.00021 0.00008 0.00016
H20 -0.00077 -0.00014 0.00016
H21 -0.00022 0.00016 -0.00003
H22 0.00051 0.00026 -0.00038
H23 -0.00016 -0.00023 -0.00026
H24 -0.00048 0.00011 -0.00023
H25 0.00020 0.00011 0.00000
H26 0.00014 -0.00016 -0.00013
H27 -0.00009 -0.00003 0.00013
H28 0.00100 0.00254 0.00079
H29 0.01158 0.00225 -0.01434
H30 0.00034 0.00041 -0.00060
H31 -0.00023 0.00035 0.00084
H32 -0.00022 -0.00028 -0.00013
H33 -0.00070 0.00007 -0.00027
H34 0.00169 0.00088 -0.00018
H35 -0.00046 -0.00103 -0.00207
H36 0.10728 0.00518 0.03095
Zn1 -0.00010 -0.00094 0.00083
Zn2 -0.00070 0.00141 0.00063
Zn3 0.01221 0.00381 0.01988
Zn4 -0.00038 -0.00020 0.00026
Zn5 -0.00028 0.00027 0.00043
Zn6 -0.00015 -0.00021 0.00023
Zn7 0.00036 0.00016 0.00045
Zn8 0.00015 -0.00014 0.00002
Zn9 0.00051 -0.00053 0.00048
Zn10 -0.00283 -0.00169 0.00007
Zn11 -0.16927 0.01079 -0.02832
Zn12 0.02086 -0.02311 -0.00955
Rb1 0.00054 -0.00001 -0.00003
Rb2 0.00040 -0.00049 -0.00022
Rb3 -0.00020 0.00015 -0.00030
Rb4 -0.00035 0.00023 0.00006
Cs1 0.00484 -0.00202 -0.00069
Cs2 -0.00055 0.00006 0.00033
Cs3 0.00341 0.00375 -0.00424
Cs4 -0.00055 0.00138 0.00317
Au1 0.00114 -0.00015 -0.00142
Au2 -0.00056 0.00017 -0.00013
Au3 0.00815 -0.00883 0.00324
Au4 0.00389 0.00521 0.00051

Zn11 moved by -0.01500 0.00001 -0.00001; energy -128958.043707
H1 -0.00001 0.00012 -0.00008
H2 -0.00001 0.00008 -0.00018
H3 -0.00001 0.00001 0.00008
H4 -0.00003 0.00009 0.00014
H5 -0.00016 0.00002 0.00054
H6 0.00027 -0.00011 -0.00017
H7 0.00015 0.00031 0.00030
H8 -0.00058 0.00054 0.00250
H9 0.00101 -0.00020 0.00050
H10 0.00027 0.00019 -0.00015
H11 0.00023 0.00008 -0.00015
H12 0.00012 -0.00001 0.00017
H13 0.00025 -0.00025 0.00134
H14 -0.00056 -0.00014 0.00008
H15 -0.00235 0.00006 -0.00320
H16 0.00000 0.00011 -0.00038
H17 -0.00007 0.00012 0.00010
H18 0.00070 -0.00014 -0.00003
H19 -0.00011 -0.00003 -0.00007
H20 0.00037 0.00034 -0.00002
H21 -0.00062 0.00023 0.00010
H22 -0.00067 -0.00028 -0.00006
H23 -0.00021 -0.00011 -0.00004
H24 -0.00019 0.00010 -0.00029
H25 0.00012 0.00031 0.00029
H26 0.00014 -0.00030 0.00023
H27 -0.00029 0.00008 -0.00005
H28 -0.00045 -0.00246 -0.00053
H29 -0.01137 -0.00215 0.01351
H30 -0.00052 0.00003 0.00102
H31 -0.00029 0.00033 0.00148
H32 -0.00012 -0.00027 -0.00006
H33 -0.00083 0.00004 -0.00035
H34 -0.00165 -0.00121 0.00014
H35 0.00023 0.00101 0.00168
H36 -0.11433 -0.00606 -0.03327
Zn1 0.00050 0.00056 -0.00051
Zn2 0.00074 -0.00097 -0.00050
Zn3 -0.01085 -0.00440 -0.01947
Zn4 -0.00053 -0.00021 0.00014
Zn5 -0.00039 0.00029 0.00037
Zn6 -0.00004 -0.00022 0.00012
Zn7 0.00067 0.00013 0.00027
Zn8 -0.00007 -0.00009 -0.00022
Zn9 0.00075 -0.00049 0.00027
Zn10 0.00262 0.00140 -0.00059
Zn11 0.17625 -0.00802 0.03196
Zn12 -0.02051 0.02183 0.00818
Rb1 0.00052 -0.00002 -0.00006
Rb2 0.00004 -0.00026 0.00023
Rb3 -0.00019 0.00016 -0.00025
Rb4 -0.00042 0.00022 -0.00023
Cs1 -0.00426 0.00198 0.00067
Cs2 0.00098 0.00009 -0.00013
Cs3 -0.00402 -0.00405 0.00354
Cs4 0.00003 -0.00157 -0.00276
Au1 0.00105 -0.00011 -0.00160
Au2 -0.00064 0.00023 -0.00003
Au3 -0.00459 0.00803 -0.00418
Au4 -0.00602 -0.00499 -0.00036

Zn11 moved by -0.00082 0.01498 -0.00002; energy -128958.044394
H1 -0.00019 -0.00003 -0.00003
H2 -0.00002 0.00014 -0.00012
H3 0.00002 -0.00008 0.00006
H4 0.00002 0.00005 0.00003
H5 0.00005 0.00019 0.00051
H6 0.00024 -0.00003 -0.00018
H7 -0.00042 -0.00119 0.00016
H8 -0.00017 0.00086 -0.00152
H9 -0.00006 -0.00045 -0.00027
H10 0.00024 0.00015 -0.00036
H11 0.00024 0.00012 -0.00030
H12 0.00005 -0.00001 0.00005
H13 -0.00145 -0.00008 0.00361
H14 0.00021 -0.00010 -0.00045
H15 -0.00092 0.00183 -0.00008
H16 -0.00007 0.00017 -0.00058
H17 -0.00004 0.00013 0.00003
H18 0.00066 -0.00013 -0.00011
H19 -0.00013 0.00001 -0.00010
H20 -0.00005 0.00035 -0.00003
H21 -0.00047 0.00043 0.00008
H22 -0.00031 -0.00029 -0.00014
H23 -0.00020 -0.00012 -0.00005
H24 -0.00028 -0.00010 -0.00029
H25 0.00016 0.00019 0.00009
H26 0.00018 -0.00019 -0.00006
H27 -0.00024 0.00000 -0.00004
H28 -0.00031 0.00017 -0.00022
H29 -0.00160 0.00502 0.00189
H30 0.00009 -0.00072 0.00046
H31 -0.00028 0.00036 0.00103
H32 -0.00021 -0.00025 -0.00012
H33 -0.00077 0.00010 -0.00031
H34 -0.00036 0.00036 0.00192
H35 0.00131 0.00061 -0.00093
H36 -0.00170 0.00535 -0.00154
Zn1 -0.00015 0.00446 0.00185
Zn2 -0.00121 0.00123 0.00329
Zn3 0.00394 -0.01033 0.00054
Zn4 -0.00043 -0.00022 0.00026
Zn5 -0.00032 0.00030 0.00049
Zn6 -0.00013 -0.00024 0.00026
Zn7 0.00059 0.00015 0.00041
Zn8 0.00002 -0.00015 -0.00001
Zn9 0.00062 -0.00049 0.00048
Zn10 -0.00057 0.00876 0.00030
Zn11 0.01696 -0.08278 -0.01703
Zn12 -0.01906 0.01464 0.01471
Rb1 0.00054 0.00000 0.00005
Rb2 0.00033 -0.00028 0.00039
Rb3 -0.00019 0.00016 -0.00013
Rb4 -0.00034 0.00009 -0.00028
Cs1 -0.00169 0.00099 0.00005
Cs2 0.00048 0.00012 -0.00089
Cs3 0.00205 0.00117 -0.00265
Cs4 0.00069 0.00059 0.00202
Au1 0.00110 -0.00015 -0.00151
Au2 -0.00060 0.00018 -0.00009
Au3 0.00256 0.01349 -0.01113
Au4 0.00156 0.03549 0.00654

Zn11 moved by 0.00082 -0.01498 0.00002; energy -128958.044378
H1 -0.00001 0.00015 -0.00005
H2 -0.00003 0.00006 -0.00018
H3 -0.00002 0.00009 0.00007
H4 -0.00003 0.00011 0.00017
H5 -0.00009 0.00002 0.00057
H6 0.00020 -0.00018 -0.00018
H7 0.00017 0.00126 -0.00006
H8 0.00035 -0.00149 0.00223
H9 -0.00018 0.00080 0.00023
H10 0.00024 0.00018 -0.00015
H11 0.00021 0.00007 -0.00008
H12 0.00011 -0.00002 0.00017
H13 0.00053 0.00047 -0.00193
H14 -0.00038 -0.00002 0.00064
H15 -0.00054 -0.00179 -0.00036
H16 -0.00003 0.00012 -0.00034
H17 -0.00003 0.00010 0.00014
H18 0.00068 -0.00016 -0.00002
H19 -0.00020 0.00004 0.00019
H20 -0.00035 -0.00015 0.00017
H21 -0.00038 -0.00005 -0.00001
H22 0.00015 0.00027 -0.00029
H23 -0.00017 -0.00022 -0.00025
H24 -0.00039 0.00031 -0.00023
H25 0.00015 0.00023 0.00021
H26 0.00010 -0.00027 0.00017
H27 -0.00014 0.00004 0.00013
H28 0.00084 -0.00019 0.00044
H29 0.00163 -0.00487 -0.00186
H30 -0.00026 0.00114 -0.00005
H31 -0.00024 0.00032 0.00129
H32 -0.00013 -0.00030 -0.00007
H33 -0.00077 0.00001 -0.00030
H34 0.00040 -0.00072 -0.00201
H35 -0.00156 -0.00063 0.00055
H36 0.00404 -0.00575 0.00256
Zn1 0.00056 -0.00485 -0.00147
Zn2 0.00125 -0.00083 -0.00313
Zn3 -0.00261 0.00961 -0.00063
Zn4 -0.00048 -0.00019 0.00014
Zn5 -0.00035 0.00026 0.00031
Zn6 -0.00007 -0.00019 0.00009
Zn7 0.00045 0.00014 0.00029
Zn8 0.00006 -0.00008 -0.00019
Zn9 0.00064 -0.00053 0.00027
Zn10 0.00035 -0.00897 -0.00085
Zn11 -0.02071 0.08314 0.01488
Zn12 0.01975 -0.01554 -0.01611
Rb1 0.00052 -0.00002 -0.00014
Rb2 0.00011 -0.00048 -0.00038
Rb3 -0.00020 0.00015 -0.00042
Rb4 -0.00043 0.00037 0.00011
Cs1 0.00226 -0.00111 -0.00006
Cs2 -0.00004 0.00003 0.00106
Cs3 -0.00262 -0.00140 0.00192
Cs4 -0.00121 -0.00078 -0.00163
Au1 0.00109 -0.00011 -0.00150
Au2 -0.00061 0.00021 -0.00007
Au3 0.00151 -0.01538 0.01109
Au4 -0.00312 -0.03244 -0.00509

Zn11 moved by -0.00199 -0.00056 0.01486; energy -128958.044293
H1 -0.00013 -0.00001 -0.00006
H2 -0.00005 0.00011 -0.00008
H3 -0.00001 -0.00004 0.00009
H4 0.00002 0.00005 0.00001
H5 -0.00004 0.00016 0.00058
H6 0.00021 -0.00004 -0.00019
H7 -0.00011 -0.00058 -0.00069
H8 0.00080 0.00016 0.00009
H9 -0.00013 -0.00046 -0.00003
H10 0.00025 0.00015 -0.00070
H11 0.00026 0.00016 -0.00063
H12 -0.00001 0.00002 -0.00017
H13 -0.00006 -0.00240 0.00453
H14 0.00021 -0.00030 -0.00016
H15 -0.00305 0.00014 -0.00043
H16 -0.00015 0.00024 -0.00095
H17 0.00002 0.00014 -0.00018
H18 0.00061 -0.00017 -0.00031
H19 -0.00021 -0.00024 0.00000
H20 0.00029 0.00030 0.00008
H21 -0.00036 0.00028 0.00005
H22 -0.00078 -0.00025 -0.00013
H23 -0.00016 0.00009 -0.00015
H24 -0.00040 0.00005 -0.00024
H25 0.00014 0.00028 -0.00022
H26 0.00017 -0.00016 -0.00043
H27 -0.00033 0.00013 -0.00025
H28 -0.00068 -0.00228 0.00333
H29 -0.00806 -0.00783 0.03144
H30 0.00020 -0.00026 0.00161
H31 -0.00036 0.00043 0.00070
H32 -0.00003 -0.00020 -0.00039
H33 -0.00088 0.00003 -0.00062
H34 -0.00012 0.00088 0.00067
H35 0.00184 -0.00263 0.00308
H36 0.01636 -0.00004 0.01309
Zn1 0.00077 0.00174 0.00244
Zn2 -0.00080 0.00073 0.00228
Zn3 0.01894 0.00134 0.03427
Zn4 -0.00033 -0.00035 0.00055
Zn5 -0.00028 0.00037 0.00076
Zn6 -0.00025 -0.00023 0.00054
Zn7 0.00072 0.00002 0.00065
Zn8 -0.00022 -0.00022 0.00021
Zn9 0.00074 -0.00039 0.00075
Zn10 0.00139 -0.00124 -0.00390
Zn11 -0.00976 -0.01473 -0.09884
Zn12 -0.01581 0.02468 -0.00762
Rb1 0.00054 -0.00002 0.00036
Rb2 0.00031 -0.00028 0.00098
Rb3 -0.00019 0.00019 0.00016
Rb4 -0.00032 0.00013 0.00062
Cs1 -0.00088 0.00060 -0.00217
Cs2 0.00056 -0.00173 0.00256
Cs3 -0.00348 -0.00286 0.00062
Cs4 0.00206 0.00215 0.00381
Au1 0.00112 -0.00021 -0.00161
Au2 -0.00052 0.00013 -0.00014
Au3 0.00208 -0.01207 0.00697
Au4 -0.00166 0.01636 0.00340

Zn11 moved by 0.00199 0.00056 -0.01486; energy -128958.044289
H1 -0.00007 0.00014 -0.00002
H2 0.00000 0.00008 -0.00022
H3 0.00001 0.00005 0.00004
H4 -0.00002 0.00010 0.00019
H5 -0.00001 0.00005 0.00050
H6 0.00024 -0.00018 -0.00018
H7 -0.00015 0.00064 0.00078
H8 -0.00061 -0.00078 0.00066
H9 -0.00011 0.00081 0.00000
H10 0.00023 0.00018 0.00019
H11 0.00018 0.00003 0.00025
H12 0.00017 -0.00005 0.00039
H13 -0.00087 0.00277 -0.00276
H14 -0.00038 0.00016 0.00036
H15 0.00154 -0.00012 -0.00001
H16 0.00005 0.00004 0.00002
H17 -0.00010 0.00010 0.00035
H18 0.00073 -0.00012 0.00018
H19 -0.00011 0.00029 0.00008
H20 -0.00068 -0.00009 0.00006
H21 -0.00049 0.00010 0.00002
H22 0.00062 0.00024 -0.00030
H23 -0.00022 -0.00044 -0.00015
H24 -0.00027 0.00015 -0.00028
H25 0.00017 0.00014 0.00051
H26 0.00011 -0.00030 0.00053
H27 -0.00006 -0.00008 0.00034
H28 0.00121 0.00229 -0.00309
H29 0.00987 0.00768 -0.03436
H30 -0.00039 0.00070 -0.00118
H31 -0.00016 0.00025 0.00162
H32 -0.00031 -0.00035 0.00020
H33 -0.00065 0.00008 0.00001
H34 0.00017 -0.00130 -0.00074
H35 -0.00207 0.00264 -0.00346
H36 -0.01424 -0.00031 -0.01176
Zn1 -0.00037 -0.00210 -0.00211
Zn2 0.00085 -0.00032 -0.00214
Zn3 -0.01648 -0.00180 -0.03272
Zn4 -0.00058 -0.00006 -0.00015
Zn5 -0.00038 0.00019 0.00004
Zn6 0.00005 -0.00020 -0.00019
Zn7 0.00032 0.00027 0.00006
Zn8 0.00029 -0.00002 -0.00041
Zn9 0.00051 -0.00062 -0.00001
Zn10 -0.00156 0.00099 0.00336
Zn11 0.00467 0.01685 0.09924
Zn12 0.01604 -0.02563 0.00678
Rb1 0.00053 -0.00001 -0.00045
Rb2 0.00013 -0.00047 -0.00096
Rb3 -0.00020 0.00012 -0.00071
Rb4 -0.00045 0.00033 -0.00079
Cs1 0.00149 -0.00071 0.00212
Cs2 -0.00012 0.00192 -0.00240
Cs3 0.00288 0.00257 -0.00137
Cs4 -0.00262 -0.00239 -0.00347
Au1 0.00107 -0.00005 -0.00141
Au2 -0.00069 0.00026 -0.00002
Au3 0.00165 0.01101 -0.00786
Au4 -0.00037 -0.01575 -0.00320

Zn12 moved by 0.01500 -0.00001 0.00001; energy -128958.043320
H1 -0.00003 0.00012 -0.00010
H2 0.00000 0.00011 -0.00020
H3 -0.00002 -0.00001 0.00007
H4 -0.00002 0.00007 0.00015
H5 -0.00008 0.00000 0.00050
H6 0.00030 -0.00011 -0.00020
H7 -0.00029 -0.00056 0.00036
H8 0.00004 -0.00047 0.00040
H9 0.00038 0.00014 -0.00033
H10 0.00026 0.00017 -0.00003
H11 0.00022 0.00007 0.00000
H12 0.00014 -0.00004 0.00026
H13 -0.00165 -0.00104 0.00462
H14 -0.00026 -0.00014 -0.00002
H15 -0.00015 0.00044 -0.00033
H16 0.00004 0.00008 -0.00023
H17 -0.00010 0.00011 0.00019
H18 0.00072 -0.00012 0.00006
H19 0.00012 0.00023 -0.00006
H20 0.00036 -0.00021 0.00002
H21 -0.00106 -0.00088 -0.00073
H22 -0.00060 0.00130 -0.00080
H23 -0.00046 -0.00037 -0.00012
H24 0.00064 0.00015 -0.00029
H25 -0.00002 0.00023 0.00040
H26 0.00006 -0.00033 0.00035
H27 -0.00028 0.00008 -0.00006
H28 0.01062 0.00925 0.01228
H29 0.01676 -0.02364 0.01141
H30 0.00000 0.00198 0.00067
H31 -0.00026 0.00031 0.00156
H32 -0.00008 -0.00030 0.00002
H33 -0.00080 0.00001 -0.00029
H34 -0.00026 -0.00126 0.00038
H35 0.14564 0.00428 -0.00254
H36 0.00048 -0.00215 -0.00041
Zn1 -0.00101 0.00099 0.00058
Zn2 0.00081 0.00034 0.00010
Zn3 -0.00004 -0.00166 -0.00101
Zn4 -0.00057 -0.00016 0.00004
Zn5 -0.00040 0.00026 0.00026
Zn6 0.00001 -0.00020 0.00001
Zn7 0.00070 0.00016 0.00016
Zn8 0.00003 -0.00003 -0.00030
Zn9 0.00071 -0.00053 0.00014
Zn10 0.01876 0.02429 -0.00471
Zn11 0.01996 -0.01732 -0.01386
Zn12 -0.22769 -0.00089 0.00599
Rb1 0.00051 -0.00001 -0.00017
Rb2 0.00009 -0.00036 -0.00020
Rb3 -0.00022 0.00014 -0.00048
Rb4 -0.00036 0.00017 -0.00058
Cs1 0.00046 0.00052 0.00136
Cs2 0.00032 0.00045 0.00097
Cs3 0.00173 -0.00066 0.00361
Cs4 0.00520 -0.00022 -0.00097
Au1 0.00101 -0.00008 -0.00156
Au2 -0.00071 0.00024 -0.00001
Au3 0.01137 0.00535 -0.01689
Au4 -0.00105 0.00173 0.00053

Zn12 moved by -0.01500 0.00001 -0.00001; energy -128958.043374
H1 -0.00017 0.00000 0.00002
H2 -0.00005 0.00009 -0.00011
H3 0.00002 0.00002 0.00006
H4 0.00002 0.00009 0.00005
H5 0.00004 0.00022 0.00059
H6 0.00015 -0.00011 -0.00017
H7 0.00004 0.00065 -0.00026
H8 0.00014 -0.00015 0.00028
H9 -0.00061 0.00022 0.00030
H10 0.00022 0.00016 -0.00048
H11 0.00023 0.00012 -0.00038
H12 0.00002 0.00001 -0.00003
H13 0.00075 0.00147 -0.00292
H14 0.00009 0.00001 0.00022
H15 -0.00136 -0.00042 -0.00012
H16 -0.00013 0.00021 -0.00069
H17 0.00003 0.00012 -0.00003
H18 0.00062 -0.00017 -0.00019
H19 -0.00044 -0.00018 0.00014
H20 -0.00075 0.00043 0.00011
H21 0.00020 0.00127 0.00080
H22 0.00044 -0.00133 0.00038
H23 0.00008 0.00003 -0.00017
H24 -0.00131 0.00004 -0.00024
H25 0.00033 0.00019 -0.00010
H26 0.00022 -0.00013 -0.00024
H27 -0.00011 -0.00004 0.00014
H28 -0.00993 -0.00940 -0.01224
H29 -0.01654 0.02456 -0.01187
H30 -0.00021 -0.00157 -0.00025
H31 -0.00026 0.00037 0.00076
H32 -0.00026 -0.00025 -0.00021
H33 -0.00074 0.00010 -0.00033
H34 0.00029 0.00093 -0.00043
H35 -0.13498 -0.00383 0.00210
H36 0.00070 0.00176 0.00111
Zn1 0.00143 -0.00136 -0.00026
Zn2 -0.00077 0.00008 0.00003
Zn3 0.00146 0.00103 0.00101
Zn4 -0.00034 -0.00024 0.00036
Zn5 -0.00027 0.00030 0.00054
Zn6 -0.00020 -0.00023 0.00034
Zn7 0.00034 0.00014 0.00055
Zn8 0.00004 -0.00020 0.00010
Zn9 0.00054 -0.00049 0.00061
Zn10 -0.01923 -0.02541 0.00427
Zn11 -0.02143 0.01932 0.01416
Zn12 0.21706 -0.00050 -0.00699
Rb1 0.00055 -0.00001 0.00007
Rb2 0.00035 -0.00040 0.00021
Rb3 -0.00017 0.00017 -0.00008
Rb4 -0.00041 0.00028 0.00041
Cs1 0.00015 -0.00064 -0.00139
Cs2 0.00011 -0.00030 -0.00077
Cs3 -0.00222 0.00042 -0.00433
Cs4 -0.00575 0.00004 0.00133
Au1 0.00118 -0.00018 -0.00146
Au2 -0.00050 0.00016 -0.00015
Au3 -0.00772 -0.00617 0.01612
Au4 -0.00099 -0.00128 -0.00029

Zn12 moved by -0.00082 0.01498 -0.00002; energy -128958.044098
H1 -0.00009 0.00008 -0.00004
H2 -0.00003 0.00009 -0.00015
H3 0.00000 -0.00001 0.00006
H4 -0.00002 0.00007 0.00012
H5 -0.00005 0.00008 0.00053
H6 0.00021 -0.00009 -0.00018
H7 -0.00031 -0.00015 -0.00038
H8 -0.00001 -0.00064 0.00029
H9 -0.00009 0.00015 -0.00027
H10 0.00025 0.00015 -0.00023
H11 0.00023 0.00010 -0.00020
H12 0.00008 -0.00004 0.00011
H13 0.00082 0.00017 0.00282
H14 -0.00008 -0.00018 0.00012
H15 -0.00088 -0.00011 -0.00054
H16 -0.00003 0.00014 -0.00052
H17 -0.00005 0.00012 0.00009
H18 0.00069 -0.00013 -0.00004
H19 -0.00007 0.00029 -0.00002
H20 -0.00006 0.00092 -0.00047
H21 -0.00155 0.00065 0.00037
H22 0.00073 0.00000 -0.00031
H23 -0.00030 -0.00054 -0.00006
H24 -0.00036 0.00059 0.00025
H25 0.00016 0.00007 -0.00002
H26 0.00016 -0.00027 0.00017
H27 -0.00024 -0.00019 -0.00012
H28 0.00633 0.01931 0.02121
H29 -0.02005 0.04723 -0.02422
H30 -0.00326 0.00006 0.00070
H31 -0.00027 0.00035 0.00118
H32 -0.00026 -0.00038 -0.00005
H33 -0.00073 0.00007 -0.00023
H34 0.00080 -0.00032 0.00106
H35 -0.00502 0.00574 -0.00021
H36 0.00375 0.00026 -0.00136
Zn1 -0.00025 0.00159 -0.00075
Zn2 0.00010 0.00024 -0.00029
Zn3 0.00204 0.00094 0.00075
Zn4 -0.00044 -0.00021 0.00021
Zn5 -0.00034 0.00027 0.00040
Zn6 -0.00009 -0.00023 0.00018
Zn7 0.00063 0.00010 0.00050
Zn8 0.00013 0.00008 -0.00004
Zn9 0.00059 -0.00054 0.00029
Zn10 0.02440 0.02686 -0.01012
Zn11 -0.02445 0.01572 0.02377
Zn12 0.01510 -0.12171 0.00276
Rb1 0.00053 0.00001 -0.00006
Rb2 0.00022 -0.00035 0.00005
Rb3 -0.00020 0.00011 -0.00028
Rb4 -0.00035 0.00025 -0.00003
Cs1 0.00089 0.00125 0.00028
Cs2 -0.00008 0.00250 -0.00078
Cs3 -0.00052 -0.00086 -0.00062
Cs4 -0.00060 -0.00227 -0.00045
Au1 0.00110 -0.00013 -0.00149
Au2 -0.00067 0.00018 -0.00007
Au3 0.00377 0.00276 -0.01149
Au4 -0.00192 -0.00018 -0.00217

Zn12 moved by 0.00082 -0.01498 0.00002; energy -128958.044118
H1 -0.00011 0.00004 -0.00005
H2 -0.00002 0.00010 -0.00015
H3 -0.00001 0.00002 0.00007
H4 0.00001 0.00008 0.00008
H5 0.00000 0.00013 0.00055
H6 0.00023 -0.00012 -0.00019
H7 0.00006 0.00023 0.00048
H8 0.00018 0.00002 0.00038
H9 -0.00014 0.00020 0.00024
H10 0.00023 0.00018 -0.00028
H11 0.00022 0.00009 -0.00018
H12 0.00008 0.00001 0.00012
H13 -0.00175 0.00023 -0.00108
H14 -0.00009 0.00004 0.00008
H15 -0.00062 0.00013 0.00009
H16 -0.00006 0.00015 -0.00040
H17 -0.00002 0.00011 0.00008
H18 0.00066 -0.00016 -0.00009
H19 -0.00025 -0.00024 0.00010
H20 -0.00031 -0.00069 0.00059
H21 0.00070 -0.00027 -0.00031
H22 -0.00090 -0.00002 -0.00012
H23 -0.00008 0.00020 -0.00024
H24 -0.00029 -0.00040 -0.00078
H25 0.00015 0.00036 0.00032
H26 0.00012 -0.00019 -0.00006
H27 -0.00015 0.00024 0.00020
H28 -0.00664 -0.02025 -0.02222
H29 0.01781 -0.04366 0.02255
H30 0.00306 0.00036 -0.00023
H31 -0.00025 0.00033 0.00114
H32 -0.00008 -0.00017 -0.00015
H33 -0.00080 0.00004 -0.00039
H34 -0.00078 -0.00008 -0.00110
H35 0.00319 -0.00574 -0.00011
H36 -0.00257 -0.00066 0.00207
Zn1 0.00065 -0.00195 0.00109
Zn2 -0.00005 0.00019 0.00043
Zn3 -0.00063 -0.00159 -0.00075
Zn4 -0.00047 -0.00020 0.00019
Zn5 -0.00032 0.00029 0.00040
Zn6 -0.00010 -0.00020 0.00017
Zn7 0.00041 0.00020 0.00021
Zn8 -0.00006 -0.00031 -0.00016
Zn9 0.00066 -0.00048 0.00046
Zn10 -0.02565 -0.02808 0.00962
Zn11 0.02267 -0.01403 -0.02354
Zn12 -0.00869 0.11911 -0.00137
Rb1 0.00053 -0.00004 -0.00004
Rb2 0.00022 -0.00040 -0.00004
Rb3 -0.00019 0.00020 -0.00027
Rb4 -0.00042 0.00020 -0.00014
Cs1 -0.00027 -0.00136 -0.00030
Cs2 0.00052 -0.00233 0.00099
Cs3 -0.00001 0.00063 -0.00014
Cs4 0.00010 0.00208 0.00085
Au1 0.00109 -0.00014 -0.00153
Au2 -0.00053 0.00022 -0.00008
Au3 -0.00012 -0.00332 0.01048
Au4 -0.00011 0.00065 0.00243

Zn12 moved by -0.00199 -0.00056 0.01486; energy -128958.044352
H1 -0.00010 0.00003 -0.00009
H2 -0.00004 0.00009 -0.00011
H3 -0.00003 0.00005 0.00009
H4 -0.00001 0.00007 0.00006
H5 -0.00004 0.00012 0.00063
H6 0.00020 -0.00012 -0.00021
H7 -0.00005 0.00005 0.00004
H8 0.00020 -0.00079 0.00046
H9 -0.00099 0.00087 -0.00027
H10 0.00025 0.00016 -0.00077
H11 0.00026 0.00015 -0.00066
H12 0.00000 0.00004 -0.00019
H13 -0.00285 0.00010 0.00186
H14 0.00009 -0.00002 0.00009
H15 -0.00110 -0.00046 -0.00035
H16 -0.00014 0.00025 -0.00097
H17 0.00006 0.00012 -0.00021
H18 0.00060 -0.00019 -0.00034
H19 -0.00063 -0.00050 0.00044
H20 -0.00047 -0.00025 0.00053
H21 -0.00115 0.00072 0.00026
H22 -0.00019 -0.00017 -0.00019
H23 -0.00004 0.00010 -0.00001
H24 -0.00045 0.00042 0.00011
H25 0.00014 0.00016 -0.00028
H26 0.00016 -0.00017 -0.00032
H27 -0.00041 -0.00002 -0.00040
H28 0.00168 0.00635 0.02436
H29 0.00304 -0.00975 0.01560
H30 -0.00109 -0.00028 0.00424
H31 -0.00036 0.00045 0.00066
H32 -0.00006 -0.00028 -0.00033
H33 -0.00089 0.00005 -0.00060
H34 -0.00051 -0.00030 0.00231
H35 -0.01825 -0.00057 0.00825
H36 0.00102 -0.00046 0.00408
Zn1 0.00029 -0.00223 0.00120
Zn2 -0.00004 -0.00009 0.00002
Zn3 0.00140 0.00307 0.00242
Zn4 -0.00033 -0.00039 0.00063
Zn5 -0.00027 0.00038 0.00077
Zn6 -0.00026 -0.00020 0.00058
Zn7 0.00085 0.00000 0.00074
Zn8 -0.00017 -0.00008 0.00021
Zn9 0.00075 -0.00042 0.00069
Zn10 -0.00127 -0.00739 -0.01889
Zn11 -0.01136 0.01752 -0.00694
Zn12 0.03751 0.00726 -0.08414
Rb1 0.00053 0.00000 0.00036
Rb2 0.00027 -0.00042 0.00077
Rb3 -0.00018 0.00016 0.00024
Rb4 -0.00039 0.00024 0.00082
Cs1 0.00032 -0.00014 -0.00125
Cs2 0.00043 0.00043 0.00106
Cs3 0.00173 -0.00018 0.00079
Cs4 -0.00007 -0.00065 0.00129
Au1 0.00114 -0.00021 -0.00161
Au2 -0.00059 0.00010 -0.00014
Au3 -0.00582 -0.01310 0.04231
Au4 -0.00228 0.00036 0.00028

Zn12 moved by 0.00199 0.00056 -0.01486; energy -128958.044381
H1 -0.00010 0.00009 0.00001
H2 0.00000 0.00011 -0.00020
H3 0.00003 -0.00004 0.00004
H4 0.00001 0.00009 0.00014
H5 -0.00001 0.00009 0.00045
H6 0.00025 -0.00009 -0.00015
H7 -0.00021 0.00001 0.00005
H8 -0.00002 0.00015 0.00020
H9 0.00075 -0.00052 0.00023
H10 0.00023 0.00017 0.00026
H11 0.00019 0.00004 0.00028
H12 0.00017 -0.00007 0.00041
H13 0.00196 0.00025 0.00007
H14 -0.00026 -0.00011 0.00011
H15 -0.00040 0.00049 -0.00010
H16 0.00004 0.00004 0.00004
H17 -0.00013 0.00011 0.00038
H18 0.00074 -0.00010 0.00021
H19 0.00032 0.00058 -0.00037
H20 0.00008 0.00046 -0.00039
H21 0.00030 -0.00034 -0.00019
H22 0.00002 0.00015 -0.00024
H23 -0.00035 -0.00046 -0.00029
H24 -0.00021 -0.00023 -0.00064
H25 0.00018 0.00026 0.00058
H26 0.00011 -0.00029 0.00042
H27 0.00002 0.00007 0.00048
H28 -0.00170 -0.00711 -0.02454
H29 -0.00297 0.00984 -0.01552
H30 0.00087 0.00071 -0.00382
H31 -0.00016 0.00023 0.00166
H32 -0.00027 -0.00027 0.00013
H33 -0.00064 0.00006 -0.00002
H34 0.00054 -0.00006 -0.00236
H35 0.01686 0.00056 -0.00832
H36 0.00017 0.00005 -0.00337
Zn1 0.00011 0.00190 -0.00082
Zn2 0.00009 0.00052 0.00012
Zn3 0.00003 -0.00369 -0.00240
Zn4 -0.00058 -0.00002 -0.00023
Zn5 -0.00039 0.00018 0.00003
Zn6 0.00006 -0.00023 -0.00023
Zn7 0.00019 0.00029 -0.00003
Zn8 0.00024 -0.00015 -0.00041
Zn9 0.00050 -0.00060 0.00006
Zn10 0.00113 0.00713 0.01822
Zn11 0.00999 -0.01588 0.00670
Zn12 -0.03438 -0.00633 0.08029
Rb1 0.00053 -0.00002 -0.00045
Rb2 0.00018 -0.00034 -0.00076
Rb3 -0.00021 0.00015 -0.00080
Rb4 -0.00038 0.00022 -0.00100
Cs1 0.00029 0.00002 0.00122
Cs2 0.00000 -0.00025 -0.00086
Cs3 -0.00220 -0.00006 -0.00151
Cs4 -0.00040 0.00046 -0.00089
Au1 0.00105 -0.00005 -0.00141
Au2 -0.00062 0.00030 -0.00002
Au3 0.00812 0.01141 -0.04043
Au4 0.00024 0.00012 -0.00003

Rb1 moved by 0.01500 -0.00001 0.00001; energy -128958.044857
H1 -0.00012 0.00005 -0.00003
H2 0.00002 0.00014 -0.00031
H3 0.00005 -0.00001 0.00005
H4 0.00000 0.00033 0.00131
H5 0.00000 0.00010 0.00053
H6 0.00018 -0.00007 -0.00018
H7 -0.00010 0.00005 0.00009
H8 0.00011 -0.00032 0.00036
H9 -0.00013 0.00019 -0.00002
H10 0.00013 -0.00002 -0.00009
H11 -0.00005 0.00002 0.00002
H12 0.00095 0.00144 -0.00133
H13 -0.00047 0.00021 0.00087
H14 -0.00008 -0.00007 0.00007
H15 -0.00076 0.00001 -0.00023
H16 -0.00115 0.00022 -0.00082
H17 -0.00018 0.00001 0.00000
H18 0.00241 -0.00309 -0.00166
H19 -0.00014 -0.00001 0.00007
H20 -0.00018 0.00010 0.00009
H21 -0.00044 0.00019 0.00002
H22 -0.00009 -0.00001 -0.00024
H23 -0.00019 -0.00016 -0.00017
H24 -0.00032 0.00011 -0.00024
H25 0.00006 -0.00004 0.00011
H26 0.00019 0.00003 0.00003
H27 -0.00029 0.00012 -0.00013
H28 0.00028 0.00004 0.00013
H29 0.00006 0.00008 -0.00008
H30 -0.00010 0.00022 0.00020
H31 -0.00028 0.00033 0.00096
H32 0.00104 -0.00053 0.00203
H33 0.00035 0.00177 -0.00206
H34 0.00001 -0.00017 -0.00001
H35 -0.00013 0.00001 -0.00020
H36 0.00060 -0.00021 0.00033
Zn1 0.00021 -0.00019 0.00015
Zn2 -0.00003 0.00020 0.00006
Zn3 0.00072 -0.00031 0.00000
Zn4 0.00160 0.00218 -0.00131
Zn5 0.00252 -0.00181 -0.00043
Zn6 0.00033 -0.00002 0.00016
Zn7 0.00227 -0.00065 -0.00049
Zn8 0.00215 -0.00038 0.00197
Zn9 0.00436 0.00204 -0.00171
Zn10 -0.00008 -0.00015 -0.00025
Zn11 -0.00052 0.00064 -0.00007
Zn12 -0.00006 -0.00029 -0.00042
Rb1 -0.02159 -0.00164 0.00514
Rb2 0.00063 -0.00035 0.00014
Rb3 -0.00159 -0.00031 -0.00050
Rb4 -0.00051 0.00011 -0.00024
Cs1 0.00031 -0.00006 0.00001
Cs2 0.00010 0.00014 -0.00037
Cs3 -0.00026 -0.00012 -0.00036
Cs4 -0.00017 -0.00010 0.00016
Au1 0.00002 -0.00015 -0.00131
Au2 0.00756 0.00030 0.00053
Au3 0.00180 -0.00037 -0.00049
Au4 -0.00100 0.00024 0.00012

Rb1 moved by -0.01500 0.00001 -0.00001; energy -128958.044841
H1 -0.00008 0.00007 -0.00005
H2 -0.00007 0.00005 0.00002
H3 -0.00005 0.00002 0.00008
H4 0.00001 -0.00017 -0.00111
H5 -0.00004 0.00011 0.00055
H6 0.00026 -0.00015 -0.00018
H7 -0.00015 0.00003 0.00002
H8 0.00007 -0.00030 0.00032
H9 -0.00010 0.00017 -0.00001
H10 0.00036 0.00035 -0.00041
H11 0.00051 0.00016 -0.00040
H12 -0.00077 -0.00146 0.00154
H13 -0.00046 0.00021 0.00085
H14 -0.00009 -0.00006 0.00013
H15 -0.00074 0.00001 -0.00022
H16 0.00106 0.00005 -0.00009
H17 0.00010 0.00022 0.00017
H18 -0.00100 0.00271 0.00149
H19 -0.00018 0.00006 0.00001
H20 -0.00021 0.00010 0.00005
H21 -0.00041 0.00019 0.00005
H22 -0.00007 -0.00001 -0.00020
H23 -0.00018 -0.00018 -0.00013
H24 -0.00035 0.00009 -0.00028
H25 0.00025 0.00046 0.00019
H26 0.00009 -0.00049 0.00008
H27 -0.00012 -0.00008 0.00022
H28 0.00026 0.00002 0.00012
H29 0.00004 0.00010 -0.00010
H30 -0.00009 0.00022 0.00022
H31 -0.00024 0.00035 0.00136
H32 -0.00134 -0.00002 -0.00217
H33 -0.00192 -0.00168 0.00146
H34 0.00003 -0.00018 -0.00005
H35 -0.00013 0.00001 -0.00018
H36 0.00061 -0.00021 0.00035
Zn1 0.00018 -0.00018 0.00017
Zn2 0.00008 0.00022 0.00007
Zn3 0.00069 -0.00033 -0.00001
Zn4 -0.00250 -0.00249 0.00164
Zn5 -0.00316 0.00227 0.00117
Zn6 -0.00051 -0.00040 0.00018
Zn7 -0.00125 0.00099 0.00127
Zn8 -0.00206 0.00013 -0.00208
Zn9 -0.00319 -0.00317 0.00254
Zn10 -0.00011 -0.00013 -0.00026
Zn11 -0.00053 0.00063 -0.00008
Zn12 -0.00003 -0.00029 -0.00042
Rb1 0.02263 0.00178 -0.00542
Rb2 -0.00018 -0.00041 -0.00014
Rb3 0.00120 0.00061 -0.00007
Rb4 -0.00026 0.00035 0.00007
Cs1 0.00030 -0.00006 -0.00003
Cs2 0.00035 0.00003 0.00056
Cs3 -0.00026 -0.00011 -0.00040
Cs4 -0.00034 -0.00009 0.00025
Au1 0.00218 -0.00012 -0.00170
Au2 -0.00881 0.00014 -0.00066
Au3 0.00180 -0.00037 -0.00047
Au4 -0.00103 0.00023 0.00013

Rb1 moved by -0.00082 0.01498 -0.00002; energy -128958.044818
H1 -0.00011 0.00003 -0.00003
H2 -0.00008 0.00022 -0.00050
H3 -0.00003 0.00007 0.00009
H4 0.00023 0.00032 0.00180
H5 -0.00001 0.00013 0.00053
H6 0.00025 -0.00020 -0.00019
H7 -0.00012 0.00010 0.00013
H8 0.00010 -0.00030 0.00028
H9 -0.00011 0.00019 0.00001
H10 -0.00026 -0.00032 -0.00011
H11 0.00056 -0.00015 -0.00034
H12 0.00157 0.00306 -0.00228
H13 -0.00046 0.00020 0.00085
H14 -0.00009 -0.00003 0.00008
H15 -0.00075 0.00001 -0.00024
H16 -0.00029 0.00010 -0.00068
H17 -0.00029 -0.00139 -0.00007
H18 -0.00269 0.00459 0.00193
H19 -0.00019 0.00004 -0.00006
H20 -0.00021 0.00009 0.00006
H21 -0.00041 0.00021 0.00004
H22 -0.00007 0.00000 -0.00021
H23 -0.00015 -0.00017 -0.00010
H24 -0.00035 0.00009 -0.00027
H25 0.00068 0.00071 0.00001
H26 -0.00008 0.00010 0.00000
H27 0.00023 0.00061 -0.00003
H28 0.00027 0.00003 0.00007
H29 0.00005 0.00008 -0.00009
H30 -0.00010 0.00022 0.00020
H31 -0.00014 0.00039 0.00128
H32 -0.00039 0.00076 -0.00055
H33 0.00160 0.00334 -0.00309
H34 0.00001 -0.00017 0.00000
H35 -0.00013 0.00000 -0.00020
H36 0.00060 -0.00022 0.00034
Zn1 0.00019 -0.00017 0.00012
Zn2 -0.00001 0.00013 0.00005
Zn3 0.00069 -0.00030 0.00004
Zn4 0.00219 0.00145 -0.00120
Zn5 -0.00338 0.00146 0.00119
Zn6 0.00028 0.00079 0.00013
Zn7 -0.00151 0.00025 0.00140
Zn8 -0.00075 -0.00115 -0.00045
Zn9 0.00460 0.00118 -0.00151
Zn10 -0.00010 -0.00016 -0.00024
Zn11 -0.00052 0.00065 -0.00008
Zn12 -0.00004 -0.00027 -0.00041
Rb1 -0.00008 -0.02623 0.00442
Rb2 0.00023 -0.00066 -0.00005
Rb3 -0.00055 0.01013 -0.00007
Rb4 -0.00049 0.00096 0.00014
Cs1 0.00031 -0.00007 -0.00001
Cs2 0.00034 -0.00035 -0.00022
Cs3 -0.00026 -0.00010 -0.00038
Cs4 -0.00027 0.00006 0.00025
Au1 0.00069 0.00002 -0.00156
Au2 -0.00102 -0.00022 0.00010
Au3 0.00180 -0.00038 -0.00049
Au4 -0.00100 0.00025 0.00012

Rb1 moved by 0.00082 -0.01498 0.00002; energy -128958.044818
H1 -0.00010 0.00009 -0.00005
H2 0.00004 -0.00003 0.00021
H3 0.00003 -0.00006 0.00004
H4 -0.00023 -0.00015 -0.00161
H5 -0.00003 0.00008 0.00055
H6 0.00019 -0.00002 -0.00017
H7 -0.00013 -0.00002 -0.00003
H8 0.00008 -0.00032 0.00040
H9 -0.00013 0.00017 -0.00004
H10 0.00075 0.00066 -0.00040
H11 -0.00010 0.00033 -0.00004
H12 -0.00130 -0.00297 0.00239
H13 -0.00047 0.00021 0.00088
H14 -0.00008 -0.00010 0.00012
H15 -0.00075 0.00001 -0.00021
H16 0.00019 0.00020 -0.00025
H17 0.00024 0.00162 0.00025
H18 0.00426 -0.00509 -0.00217
H19 -0.00013 0.00002 0.00015
H20 -0.00019 0.00012 0.00008
H21 -0.00044 0.00018 0.00003
H22 -0.00009 -0.00002 -0.00022
H23 -0.00023 -0.00017 -0.00020
H24 -0.00032 0.00012 -0.00025
H25 -0.00036 -0.00029 0.00028
H26 0.00036 -0.00056 0.00011
H27 -0.00064 -0.00053 0.00015
H28 0.00027 0.00003 0.00017
H29 0.00005 0.00009 -0.00010
H30 -0.00009 0.00021 0.00022
H31 -0.00039 0.00029 0.00104
H32 0.00004 -0.00131 0.00034
H33 -0.00327 -0.00336 0.00262
H34 0.00003 -0.00018 -0.00005
H35 -0.00013 0.00002 -0.00018
H36 0.00060 -0.00020 0.00035
Zn1 0.00020 -0.00020 0.00020
Zn2 0.00005 0.00029 0.00008
Zn3 0.00071 -0.00033 -0.00005
Zn4 -0.00307 -0.00185 0.00157
Zn5 0.00274 -0.00092 -0.00042
Zn6 -0.00049 -0.00123 0.00022
Zn7 0.00254 0.00003 -0.00067
Zn8 0.00081 0.00092 0.00024
Zn9 -0.00337 -0.00220 0.00230
Zn10 -0.00009 -0.00012 -0.00027
Zn11 -0.00053 0.00062 -0.00007
Zn12 -0.00004 -0.00032 -0.00044
Rb1 0.00096 0.02631 -0.00448
Rb2 0.00021 -0.00009 0.00006
Rb3 0.00017 -0.00973 -0.00044
Rb4 -0.00027 -0.00050 -0.00033
Cs1 0.00031 -0.00006 -0.00001
Cs2 0.00009 0.00052 0.00040
Cs3 -0.00026 -0.00013 -0.00038
Cs4 -0.00024 -0.00025 0.00016
Au1 0.00151 -0.00028 -0.00145
Au2 -0.00019 0.00060 -0.00026
Au3 0.00180 -0.00037 -0.00047
Au4 -0.00104 0.00022 0.00013

Rb1 moved by -0.00199 -0.00056 0.01486; energy -128958.044824
H1 -0.00022 -0.00003 0.00010
H2 0.00023 0.00068 0.00171
H3 0.00018 -0.00007 -0.00008
H4 0.00043 0.00079 0.00256
H5 0.00005 0.00011 0.00038
H6 0.00006 0.00003 -0.00007
H7 0.00005 0.00024 -0.00065
H8 0.00022 -0.00032 -0.00026
H9 -0.00018 0.00028 -0.00025
H10 0.00021 0.00011 0.00040
H11 -0.00008 -0.00012 0.00069
H12 -0.00084 -0.00229 0.00317
H13 -0.00049 0.00032 0.00034
H14 -0.00005 -0.00005 -0.00033
H15 -0.00080 -0.00004 -0.00048
H16 0.00092 -0.00011 0.00132
H17 -0.00046 -0.00014 0.00036
H18 -0.00010 0.00188 0.00253
H19 -0.00008 -0.00012 0.00002
H20 -0.00014 0.00013 0.00009
H21 -0.00056 0.00023 0.00002
H22 -0.00018 -0.00007 -0.00022
H23 -0.00026 -0.00010 -0.00008
H24 -0.00025 0.00009 -0.00022
H25 -0.00010 -0.00001 0.00090
H26 -0.00038 -0.00026 0.00096
H27 0.00040 -0.00034 0.00104
H28 0.00031 0.00000 -0.00043
H29 0.00009 0.00021 -0.00060
H30 -0.00019 0.00025 -0.00009
H31 0.00032 0.00005 0.00240
H32 0.00147 -0.00083 0.00376
H33 -0.00253 -0.00294 0.00364
H34 0.00000 -0.00005 -0.00078
H35 -0.00008 0.00001 -0.00045
H36 0.00055 -0.00023 0.00007
Zn1 0.00021 -0.00047 0.00068
Zn2 -0.00027 0.00017 0.00061
Zn3 0.00069 -0.00017 0.00044
Zn4 -0.00371 -0.00203 0.00007
Zn5 -0.00204 0.00081 -0.00104
Zn6 0.00113 -0.00016 -0.00069
Zn7 -0.00294 0.00149 0.00017
Zn8 0.00416 -0.00015 0.00061
Zn9 -0.00336 -0.00302 0.00026
Zn10 0.00003 -0.00031 0.00015
Zn11 -0.00051 0.00073 0.00034
Zn12 -0.00016 -0.00031 -0.00004
Rb1 0.00876 0.00595 -0.02419
Rb2 0.00074 -0.00041 0.00102
Rb3 -0.00020 0.00005 -0.00280
Rb4 -0.00099 0.00068 0.00057
Cs1 0.00031 -0.00007 0.00042
Cs2 -0.00045 -0.00025 0.00320
Cs3 -0.00025 -0.00011 0.00000
Cs4 -0.00028 -0.00009 0.00099
Au1 0.00187 0.00026 -0.00109
Au2 -0.00121 0.00051 -0.00061
Au3 0.00185 -0.00050 -0.00060
Au4 -0.00092 0.00016 0.00007

Rb1 moved by 0.00199 0.00056 -0.01486; energy -128958.044828
H1 0.00002 0.00015 -0.00018
H2 -0.00033 -0.00057 -0.00213
H3 -0.00019 0.00008 0.00021
H4 -0.00044 -0.00063 -0.00251
H5 -0.00009 0.00010 0.00070
H6 0.00039 -0.00024 -0.00029
H7 -0.00030 -0.00016 0.00076
H8 -0.00005 -0.00030 0.00094
H9 -0.00005 0.00008 0.00023
H10 0.00027 0.00022 -0.00091
H11 0.00054 0.00031 -0.00108
H12 0.00109 0.00239 -0.00302
H13 -0.00044 0.00010 0.00138
H14 -0.00012 -0.00008 0.00053
H15 -0.00070 0.00006 0.00003
H16 -0.00102 0.00039 -0.00225
H17 0.00040 0.00037 -0.00020
H18 0.00148 -0.00221 -0.00267
H19 -0.00024 0.00017 0.00007
H20 -0.00026 0.00007 0.00005
H21 -0.00029 0.00015 0.00005
H22 0.00002 0.00006 -0.00022
H23 -0.00012 -0.00024 -0.00022
H24 -0.00042 0.00011 -0.00030
H25 0.00042 0.00043 -0.00059
H26 0.00066 -0.00020 -0.00084
H27 -0.00083 0.00043 -0.00088
H28 0.00022 0.00007 0.00068
H29 0.00001 -0.00004 0.00042
H30 0.00001 0.00019 0.00051
H31 -0.00085 0.00063 -0.00008
H32 -0.00166 0.00025 -0.00374
H33 0.00088 0.00288 -0.00415
H34 0.00003 -0.00031 0.00073
H35 -0.00018 0.00000 0.00007
H36 0.00066 -0.00019 0.00061
Zn1 0.00019 0.00010 -0.00036
Zn2 0.00031 0.00025 -0.00047
Zn3 0.00072 -0.00047 -0.00045
Zn4 0.00282 0.00167 0.00033
Zn5 0.00136 -0.00026 0.00185
Zn6 -0.00132 -0.00027 0.00104
Zn7 0.00394 -0.00116 0.00055
Zn8 -0.00406 -0.00009 -0.00078
Zn9 0.00458 0.00196 0.00048
Zn10 -0.00022 0.00003 -0.00067
Zn11 -0.00054 0.00054 -0.00048
Zn12 0.00007 -0.00028 -0.00081
Rb1 -0.00772 -0.00580 0.02397
Rb2 -0.00030 -0.00035 -0.00102
Rb3 -0.00020 0.00025 0.00222
Rb4 0.00023 -0.00023 -0.00074
Cs1 0.00030 -0.00005 -0.00044
Cs2 0.00087 0.00041 -0.00298
Cs3 -0.00028 -0.00012 -0.00075
Cs4 -0.00024 -0.00011 -0.00058
Au1 0.00032 -0.00052 -0.00193
Au2 0.00001 -0.00012 0.00046
Au3 0.00175 -0.00025 -0.00036
Au4 -0.00112 0.00031 0.00018

Rb2 moved by 0.01500 -0.00001 0.00001; energy -128958.044853
H1 0.00146 -0.00145 -0.00078
H2 0.00184 -0.00036 0.00037
H3 0.00000 0.00057 0.00021
H4 0.00105 -0.00021 0.00087
H5 -0.00018 0.00020 0.00085
H6 0.00183 0.00112 -0.00050
H7 0.00023 -0.00070 0.00000
H8 -0.00063 -0.00031 -0.00065
H9 0.00119 -0.00041 0.00024
H10 0.00108 0.00072 -0.00027
H11 0.00081 0.00010 -0.00068
H12 -0.00031 0.00029 0.00054
H13 -0.00033 0.00033 0.00079
H14 0.00466 -0.00008 -0.00361
H15 0.00046 0.00033 0.00025
H16 0.00007 -0.00051 -0.00191
H17 0.00010 0.00020 -0.00022
H18 0.00058 -0.00028 0.00020
H19 -0.00016 0.00003 0.00004
H20 -0.00019 0.00011 0.00008
H21 -0.00044 0.00019 0.00004
H22 -0.00009 -0.00002 -0.00021
H23 -0.00019 -0.00017 -0.00014
H24 -0.00033 0.00010 -0.00026
H25 0.00015 0.00022 0.00015
H26 0.00013 -0.00026 0.00003
H27 -0.00021 0.00006 -0.00002
H28 0.00026 0.00005 0.00004
H29 0.00007 0.00010 -0.00019
H30 -0.00015 0.00021 0.00021
H31 -0.00039 0.00035 0.00106
H32 -0.00018 -0.00028 -0.00015
H33 -0.00074 0.00006 -0.00036
H34 0.00021 0.00004 -0.00041
H35 -0.00008 0.00001 -0.00016
H36 0.00053 -0.00026 0.00039
Zn1 0.00148 -0.00389 0.00416
Zn2 0.00549 0.00011 0.00131
Zn3 0.00028 0.00074 0.00264
Zn4 -0.00059 -0.00150 -0.00115
Zn5 -0.00056 0.00067 0.00034
Zn6 -0.00086 -0.00044 0.00005
Zn7 0.00046 0.00005 0.00042
Zn8 0.00008 -0.00008 -0.00008
Zn9 0.00067 -0.00044 0.00045
Zn10 0.00010 -0.00023 -0.00024
Zn11 -0.00035 0.00075 0.00004
Zn12 -0.00017 -0.00030 -0.00039
Rb1 0.00094 0.00002 0.00054
Rb2 -0.02183 0.00335 0.00065
Rb3 -0.00011 0.00015 -0.00018
Rb4 0.00141 0.00135 -0.00049
Cs1 0.00017 0.00002 -0.00060
Cs2 0.00022 0.00008 0.00024
Cs3 -0.00027 -0.00021 -0.00120
Cs4 -0.00023 -0.00010 0.00030
Au1 0.00156 0.00004 -0.00147
Au2 -0.00035 0.00022 -0.00052
Au3 0.00211 -0.00047 -0.00053
Au4 -0.00177 0.00000 -0.00013

Rb2 moved by -0.01500 0.00001 -0.00001; energy -128958.044848
H1 -0.00164 0.00150 0.00068
H2 -0.00181 0.00050 -0.00060
H3 0.00003 -0.00054 -0.00010
H4 -0.00096 0.00037 -0.00064
H5 0.00015 0.00001 0.00022
H6 -0.00135 -0.00125 0.00014
H7 -0.00063 0.00083 0.00005
H8 0.00075 -0.00032 0.00131
H9 -0.00141 0.00074 -0.00023
H10 -0.00061 -0.00039 -0.00023
H11 -0.00036 0.00010 0.00029
H12 0.00046 -0.00033 -0.00032
H13 -0.00061 0.00009 0.00094
H14 -0.00458 -0.00005 0.00358
H15 -0.00196 -0.00030 -0.00066
H16 -0.00014 0.00079 0.00098
H17 -0.00016 0.00003 0.00039
H18 0.00075 0.00000 -0.00033
H19 -0.00016 0.00003 0.00005
H20 -0.00021 0.00009 0.00007
H21 -0.00041 0.00019 0.00003
H22 -0.00006 0.00000 -0.00022
H23 -0.00018 -0.00017 -0.00016
H24 -0.00034 0.00010 -0.00026
H25 0.00017 0.00020 0.00015
H26 0.00015 -0.00021 0.00008
H27 -0.00017 -0.00001 0.00011
H28 0.00028 0.00001 0.00021
H29 0.00003 0.00008 0.00001
H30 -0.00003 0.00022 0.00021
H31 -0.00013 0.00033 0.00127
H32 -0.00016 -0.00028 -0.00004
H33 -0.00079 0.00004 -0.00026
H34 -0.00017 -0.00039 0.00037
H35 -0.00019 0.00000 -0.00022
H36 0.00067 -0.00016 0.00030
Zn1 -0.00109 0.00358 -0.00391
Zn2 -0.00552 0.00032 -0.00127
Zn3 0.00115 -0.00139 -0.00269
Zn4 -0.00029 0.00109 0.00155
Zn5 -0.00009 -0.00011 0.00045
Zn6 0.00064 0.00001 0.00029
Zn7 0.00057 0.00025 0.00029
Zn8 -0.00001 -0.00015 -0.00013
Zn9 0.00058 -0.00057 0.00030
Zn10 -0.00029 -0.00005 -0.00027
Zn11 -0.00070 0.00051 -0.00019
Zn12 0.00009 -0.00029 -0.00045
Rb1 0.00013 -0.00005 -0.00063
Rb2 0.02195 -0.00418 -0.00026
Rb3 -0.00028 0.00016 -0.00037
Rb4 -0.00217 -0.00090 0.00031
Cs1 0.00043 -0.00015 0.00058
Cs2 0.00021 0.00008 -0.00005
Cs3 -0.00026 -0.00002 0.00044
Cs4 -0.00028 -0.00010 0.00010
Au1 0.00063 -0.00030 -0.00154
Au2 -0.00086 0.00018 0.00035
Au3 0.00149 -0.00027 -0.00043
Au4 -0.00026 0.00047 0.00038

Rb2 moved by -0.00082 0.01498 -0.00002; energy -128958.044825
H1 -0.00132 0.00069 0.00066
H2 0.00020 -0.00004 0.00015
H3 0.00111 0.00174 0.00016
H4 -0.00096 0.00045 -0.00053
H5 -0.00042 0.00138 0.00019
H6 0.00086 0.00028 -0.00039
H7 0.00034 0.00172 0.00048
H8 -0.00071 0.00082 -0.00022
H9 -0.00124 0.00491 -0.00343
H10 -0.00007 -0.00130 -0.00145
H11 0.00032 0.00185 -0.00137
H12 0.00037 -0.00027 -0.00046
H13 -0.00032 0.00002 0.00095
H14 -0.00002 0.00137 0.00022
H15 -0.00073 0.00181 0.00151
H16 -0.00062 0.00039 0.00092
H17 -0.00003 -0.00078 0.00014
H18 0.00058 -0.00019 0.00053
H19 -0.00017 0.00002 0.00004
H20 -0.00020 0.00010 0.00008
H21 -0.00042 0.00019 0.00004
H22 -0.00007 -0.00001 -0.00022
H23 -0.00018 -0.00017 -0.00015
H24 -0.00034 0.00010 -0.00026
H25 0.00020 0.00025 0.00013
H26 0.00016 -0.00021 -0.00004
H27 -0.00020 -0.00001 0.00004
H28 0.00025 0.00004 0.00011
H29 0.00004 0.00013 -0.00006
H30 -0.00006 0.00022 0.00027
H31 -0.00014 0.00033 0.00120
H32 -0.00016 -0.00026 -0.00010
H33 -0.00074 0.00012 -0.00025
H34 -0.00010 -0.00023 0.00021
H35 -0.00016 -0.00002 -0.00020
H36 0.00047 -0.00024 0.00022
Zn1 -0.00427 0.00360 -0.00515
Zn2 -0.00032 -0.00213 -0.00065
Zn3 0.00233 0.00051 0.00253
Zn4 -0.00136 0.00071 0.00350
Zn5 -0.00010 0.00009 -0.00150
Zn6 0.00034 0.00279 0.00074
Zn7 0.00052 0.00020 0.00047
Zn8 -0.00002 -0.00010 -0.00012
Zn9 0.00059 -0.00066 0.00027
Zn10 -0.00007 0.00001 -0.00040
Zn11 -0.00065 0.00072 0.00000
Zn12 -0.00001 -0.00026 -0.00046
Rb1 0.00054 -0.00030 -0.00012
Rb2 0.00519 -0.02465 0.00407
Rb3 -0.00020 0.00030 -0.00028
Rb4 0.00065 0.00331 -0.00062
Cs1 0.00033 -0.00040 -0.00023
Cs2 0.00021 0.00008 0.00009
Cs3 -0.00049 0.00090 0.00003
Cs4 -0.00026 -0.00008 0.00022
Au1 0.00079 -0.00063 -0.00155
Au2 -0.00049 0.00051 0.00056
Au3 0.00180 -0.00039 -0.00072
Au4 -0.00055 0.00067 0.00021

Rb2 moved by 0.00082 -0.01498 0.00002; energy -128958.044838
H1 0.00116 -0.00065 -0.00074
H2 -0.00025 0.00023 -0.00045
H3 -0.00103 -0.00166 -0.00004
H4 0.00096 -0.00028 0.00074
H5 0.00045 -0.00123 0.00087
H6 -0.00039 -0.00045 0.00004
H7 -0.00061 -0.00161 -0.00039
H8 0.00088 -0.00146 0.00089
H9 0.00093 -0.00435 0.00319
H10 0.00054 0.00170 0.00095
H11 0.00013 -0.00179 0.00112
H12 -0.00020 0.00024 0.00068
H13 -0.00061 0.00039 0.00078
H14 -0.00019 -0.00150 0.00002
H15 -0.00078 -0.00182 -0.00205
H16 0.00053 -0.00012 -0.00187
H17 -0.00005 0.00101 0.00002
H18 0.00077 -0.00010 -0.00066
H19 -0.00016 0.00003 0.00004
H20 -0.00019 0.00010 0.00006
H21 -0.00043 0.00019 0.00003
H22 -0.00009 -0.00001 -0.00021
H23 -0.00019 -0.00017 -0.00015
H24 -0.00033 0.00010 -0.00026
H25 0.00012 0.00017 0.00016
H26 0.00012 -0.00026 0.00014
H27 -0.00019 0.00006 0.00005
H28 0.00029 0.00003 0.00013
H29 0.00006 0.00005 -0.00012
H30 -0.00013 0.00022 0.00015
H31 -0.00038 0.00035 0.00113
H32 -0.00018 -0.00029 -0.00010
H33 -0.00080 -0.00001 -0.00037
H34 0.00014 -0.00013 -0.00026
H35 -0.00010 0.00003 -0.00018
H36 0.00073 -0.00018 0.00046
Zn1 0.00460 -0.00392 0.00536
Zn2 0.00037 0.00254 0.00079
Zn3 -0.00092 -0.00114 -0.00256
Zn4 0.00043 -0.00112 -0.00304
Zn5 -0.00056 0.00047 0.00231
Zn6 -0.00054 -0.00321 -0.00038
Zn7 0.00051 0.00009 0.00024
Zn8 0.00009 -0.00013 -0.00009
Zn9 0.00067 -0.00036 0.00047
Zn10 -0.00012 -0.00029 -0.00011
Zn11 -0.00040 0.00055 -0.00015
Zn12 -0.00007 -0.00032 -0.00039
Rb1 0.00052 0.00027 0.00002
Rb2 -0.00470 0.02373 -0.00379
Rb3 -0.00019 0.00001 -0.00027
Rb4 -0.00144 -0.00285 0.00045
Cs1 0.00028 0.00027 0.00022
Cs2 0.00022 0.00008 0.00011
Cs3 -0.00003 -0.00114 -0.00081
Cs4 -0.00025 -0.00011 0.00020
Au1 0.00140 0.00037 -0.00146
Au2 -0.00072 -0.00011 -0.00073
Au3 0.00180 -0.00035 -0.00025
Au4 -0.00149 -0.00020 0.00004

Rb2 moved by -0.00199 -0.00056 0.01486; energy -128958.044729
H1 -0.00092 0.00134 0.00018
H2 -0.00009 0.00019 -0.00045
H3 0.00045 0.00050 -0.00002
H4 0.00122 -0.00033 0.00101
H5 0.00027 -0.00047 0.00048
H6 -0.00030 -0.00089 -0.00006
H7 -0.00043 0.00021 0.00118
H8 -0.00038 -0.00056 0.00122
H9 0.00080 -0.00330 0.00426
H10 -0.00002 -0.00058 0.00035
H11 -0.00021 -0.00123 0.00192
H12 0.00061 -0.00071 0.00014
H13 -0.00094 0.00059 0.00072
H14 -0.00526 -0.00010 0.00499
H15 -0.00057 0.00163 0.00380
H16 -0.00196 0.00266 0.00637
H17 -0.00048 0.00036 0.00049
H18 0.00093 0.00025 -0.00056
H19 -0.00022 -0.00005 -0.00005
H20 -0.00023 0.00009 0.00018
H21 -0.00045 0.00024 -0.00005
H22 -0.00010 -0.00008 -0.00035
H23 -0.00019 -0.00014 -0.00008
H24 -0.00042 0.00011 -0.00013
H25 0.00021 0.00006 -0.00113
H26 0.00022 0.00010 -0.00107
H27 -0.00041 0.00002 -0.00059
H28 0.00035 0.00001 -0.00082
H29 0.00018 0.00024 -0.00095
H30 -0.00022 0.00037 -0.00048
H31 -0.00024 0.00045 0.00054
H32 0.00007 -0.00024 -0.00075
H33 -0.00098 -0.00004 -0.00090
H34 0.00011 0.00006 -0.00086
H35 0.00004 -0.00001 -0.00078
H36 0.00045 -0.00044 -0.00044
Zn1 0.00457 -0.00402 0.00285
Zn2 -0.00148 -0.00034 0.00033
Zn3 0.00385 0.00152 0.00331
Zn4 -0.00169 0.00335 0.00270
Zn5 -0.00040 -0.00081 0.00235
Zn6 0.00097 -0.00123 0.00090
Zn7 0.00083 0.00029 0.00116
Zn8 -0.00048 -0.00009 0.00089
Zn9 0.00081 -0.00069 0.00111
Zn10 0.00022 -0.00049 0.00060
Zn11 -0.00077 0.00098 0.00086
Zn12 -0.00023 -0.00026 0.00031
Rb1 0.00062 -0.00005 0.00092
Rb2 0.00347 0.00383 -0.03781
Rb3 -0.00023 0.00018 0.00033
Rb4 -0.00114 -0.00068 -0.00320
Cs1 -0.00008 -0.00029 0.00281
Cs2 0.00045 0.00007 0.00219
Cs3 -0.00053 0.00013 0.00021
Cs4 -0.00011 -0.00010 0.00225
Au1 0.00064 -0.00033 -0.00154
Au2 -0.00005 -0.00050 -0.00012
Au3 0.00168 -0.00067 -0.00109
Au4 -0.00180 -0.00010 0.00039

Rb2 moved by 0.00199 0.00056 -0.01486; energy -128958.044729
H1 0.00072 -0.00122 -0.00025
H2 0.00004 0.00000 0.00015
H3 -0.00046 -0.00050 0.00014
H4 -0.00120 0.00048 -0.00081
H5 -0.00031 0.00069 0.00060
H6 0.00075 0.00068 -0.00030
H7 0.00018 -0.00013 -0.00108
H8 0.00057 -0.00007 -0.00055
H9 -0.00109 0.00386 -0.00442
H10 0.00049 0.00090 -0.00085
H11 0.00065 0.00133 -0.00220
H12 -0.00044 0.00067 0.00008
H13 0.00000 -0.00017 0.00101
H14 0.00536 -0.00003 -0.00495
H15 -0.00099 -0.00177 -0.00451
H16 0.00177 -0.00225 -0.00684
H17 0.00040 -0.00012 -0.00032
H18 0.00042 -0.00054 0.00042
H19 -0.00010 0.00011 0.00014
H20 -0.00016 0.00011 -0.00004
H21 -0.00039 0.00015 0.00012
H22 -0.00006 0.00007 -0.00008
H23 -0.00019 -0.00020 -0.00022
H24 -0.00025 0.00009 -0.00038
H25 0.00011 0.00036 0.00143
H26 0.00006 -0.00056 0.00117
H27 0.00003 0.00003 0.00068
H28 0.00019 0.00005 0.00107
H29 -0.00008 -0.00007 0.00076
H30 0.00003 0.00006 0.00090
H31 -0.00027 0.00022 0.00179
H32 -0.00041 -0.00031 0.00056
H33 -0.00056 0.00014 0.00028
H34 -0.00008 -0.00042 0.00081
H35 -0.00030 0.00003 0.00040
H36 0.00075 0.00002 0.00113
Zn1 -0.00422 0.00372 -0.00254
Zn2 0.00152 0.00077 -0.00019
Zn3 -0.00247 -0.00221 -0.00339
Zn4 0.00075 -0.00368 -0.00223
Zn5 -0.00026 0.00135 -0.00152
Zn6 -0.00116 0.00080 -0.00055
Zn7 0.00020 0.00000 -0.00045
Zn8 0.00055 -0.00014 -0.00109
Zn9 0.00045 -0.00033 -0.00036
Zn10 -0.00041 0.00022 -0.00110
Zn11 -0.00028 0.00028 -0.00101
Zn12 0.00014 -0.00032 -0.00115
Rb1 0.00045 0.00003 -0.00101
Rb2 -0.00301 -0.00469 0.03787
Rb3 -0.00016 0.00013 -0.00088
Rb4 0.00037 0.00113 0.00300
Cs1 0.00070 0.00017 -0.00286
Cs2 -0.00002 0.00009 -0.00199
Cs3 0.00001 -0.00036 -0.00097
Cs4 -0.00040 -0.00009 -0.00184
Au1 0.00154 0.00007 -0.00147
Au2 -0.00116 0.00089 -0.00007
Au3 0.00192 -0.00007 0.00012
Au4 -0.00021 0.00056 -0.00014

Rb3 moved by 0.01500 -0.00001 0.00001; energy -128958.044848
H1 -0.00011 0.00006 -0.00007
H2 -0.00003 0.00010 -0.00017
H3 0.00002 0.00002 0.00010
H4 0.00001 0.00004 0.00013
H5 0.00000 0.00010 0.00057
H6 0.00021 -0.00011 -0.00020
H7 -0.00012 0.00005 0.00006
H8 0.00010 -0.00032 0.00035
H9 -0.00013 0.00018 -0.00002
H10 0.00012 -0.00009 -0.00026
H11 0.00025 0.00036 -0.00021
H12 0.00008 -0.00005 -0.00031
H13 -0.00047 0.00021 0.00088
H14 -0.00008 -0.00006 0.00009
H15 -0.00076 0.00001 -0.00023
H16 -0.00007 0.00013 -0.00069
H17 0.00075 -0.00005 0.00158
H18 0.00187 0.00169 -0.00201
H19 -0.00008 0.00023 0.00107
H20 -0.00019 0.00010 0.00006
H21 -0.00045 0.00021 0.00004
H22 -0.00009 -0.00001 -0.00021
H23 -0.00012 -0.00014 -0.00034
H24 -0.00030 0.00009 -0.00027
H25 0.00004 0.00002 0.00029
H26 -0.00017 -0.00031 0.00026
H27 0.00075 0.00160 -0.00154
H28 0.00029 0.00005 0.00013
H29 0.00007 0.00007 -0.00009
H30 -0.00010 0.00022 0.00021
H31 -0.00137 0.00047 0.00096
H32 -0.00030 -0.00037 -0.00019
H33 0.00117 -0.00315 -0.00201
H34 0.00002 -0.00018 -0.00001
H35 -0.00014 0.00001 -0.00020
H36 0.00060 -0.00021 0.00034
Zn1 0.00022 -0.00020 0.00016
Zn2 0.00000 0.00021 0.00006
Zn3 0.00072 -0.00031 0.00000
Zn4 0.00111 -0.00096 -0.00067
Zn5 0.00346 0.00294 -0.00189
Zn6 0.00187 -0.00041 0.00186
Zn7 0.00263 0.00234 -0.00105
Zn8 0.00044 0.00011 -0.00009
Zn9 0.00353 -0.00249 -0.00041
Zn10 -0.00009 -0.00015 -0.00025
Zn11 -0.00053 0.00064 -0.00007
Zn12 -0.00006 -0.00030 -0.00042
Rb1 -0.00086 -0.00045 -0.00025
Rb2 0.00030 -0.00038 -0.00002
Rb3 -0.02203 -0.00154 0.00724
Rb4 -0.00053 0.00029 -0.00067
Cs1 0.00031 -0.00006 0.00000
Cs2 0.00009 -0.00003 -0.00006
Cs3 -0.00026 -0.00012 -0.00036
Cs4 0.00014 -0.00009 0.00015
Au1 0.00921 -0.00009 -0.00114
Au2 -0.00173 0.00019 0.00013
Au3 0.00181 -0.00037 -0.00049
Au4 -0.00101 0.00023 0.00012

Rb3 moved by -0.01500 0.00001 -0.00001; energy -128958.044854
H1 -0.00009 0.00006 -0.00001
H2 -0.00002 0.00010 -0.00013
H3 -0.00002 -0.00001 0.00003
H4 -0.00002 0.00011 0.00007
H5 -0.00004 0.00011 0.00051
H6 0.00023 -0.00010 -0.00016
H7 -0.00013 0.00003 0.00004
H8 0.00008 -0.00030 0.00033
H9 -0.00011 0.00018 0.00000
H10 0.00036 0.00042 -0.00024
H11 0.00020 -0.00017 -0.00018
H12 0.00011 0.00002 0.00052
H13 -0.00046 0.00020 0.00085
H14 -0.00009 -0.00007 0.00011
H15 -0.00074 0.00001 -0.00022
H16 -0.00002 0.00016 -0.00024
H17 -0.00086 0.00029 -0.00146
H18 -0.00050 -0.00196 0.00187
H19 -0.00025 -0.00018 -0.00098
H20 -0.00021 0.00010 0.00008
H21 -0.00039 0.00017 0.00003
H22 -0.00007 0.00000 -0.00023
H23 -0.00025 -0.00020 0.00003
H24 -0.00037 0.00011 -0.00025
H25 0.00027 0.00040 0.00000
H26 0.00044 -0.00015 -0.00016
H27 -0.00115 -0.00157 0.00164
H28 0.00024 0.00001 0.00012
H29 0.00003 0.00010 -0.00009
H30 -0.00009 0.00022 0.00021
H31 0.00086 0.00022 0.00136
H32 -0.00004 -0.00017 0.00000
H33 -0.00277 0.00335 0.00144
H34 0.00002 -0.00018 -0.00004
H35 -0.00012 0.00001 -0.00018
H36 0.00060 -0.00021 0.00035
Zn1 0.00018 -0.00018 0.00016
Zn2 0.00005 0.00021 0.00007
Zn3 0.00069 -0.00032 -0.00001
Zn4 -0.00201 0.00051 0.00101
Zn5 -0.00404 -0.00228 0.00260
Zn6 -0.00207 -0.00001 -0.00160
Zn7 -0.00160 -0.00214 0.00182
Zn8 -0.00039 -0.00035 -0.00010
Zn9 -0.00230 0.00157 0.00120
Zn10 -0.00009 -0.00013 -0.00026
Zn11 -0.00052 0.00063 -0.00008
Zn12 -0.00002 -0.00029 -0.00043
Rb1 0.00192 0.00044 0.00016
Rb2 0.00014 -0.00038 0.00002
Rb3 0.02163 0.00168 -0.00764
Rb4 -0.00025 0.00016 0.00049
Cs1 0.00030 -0.00006 -0.00003
Cs2 0.00035 0.00019 0.00025
Cs3 -0.00026 -0.00012 -0.00040
Cs4 -0.00065 -0.00011 0.00026
Au1 -0.00695 -0.00022 -0.00191
Au2 0.00051 0.00021 -0.00028
Au3 0.00179 -0.00038 -0.00047
Au4 -0.00102 0.00023 0.00013

Rb3 moved by -0.00082 0.01498 -0.00002; energy -128958.044815
H1 -0.00009 0.00007 -0.00003
H2 0.00003 0.00010 -0.00010
H3 -0.00001 -0.00003 0.00005
H4 -0.00004 0.00009 -0.00002
H5 -0.00004 0.00009 0.00053
H6 0.00022 -0.00006 -0.00015
H7 -0.00013 0.00002 -0.00002
H8 0.00009 -0.00032 0.00036
H9 -0.00012 0.00018 -0.00003
H10 0.00076 0.00064 -0.00039
H11 0.00001 0.00041 -0.00024
H12 0.00036 0.00079 0.00037
H13 -0.00047 0.00021 0.00087
H14 -0.00009 -0.00008 0.00010
H15 -0.00075 0.00000 -0.00022
H16 0.00010 0.00018 -0.00039
H17 -0.00007 0.00120 -0.00018
H18 0.00332 0.00346 -0.00333
H19 0.00007 0.00021 0.00130
H20 -0.00019 0.00013 0.00006
H21 -0.00042 0.00015 0.00004
H22 -0.00009 -0.00003 -0.00021
H23 -0.00026 -0.00009 -0.00056
H24 -0.00034 0.00013 -0.00025
H25 -0.00034 -0.00031 0.00030
H26 0.00045 -0.00048 -0.00011
H27 0.00137 0.00301 -0.00234
H28 0.00027 0.00006 0.00018
H29 0.00006 0.00009 -0.00013
H30 -0.00009 0.00022 0.00022
H31 -0.00044 0.00027 0.00092
H32 -0.00041 -0.00185 -0.00025
H33 -0.00485 0.00540 0.00189
H34 0.00002 -0.00018 -0.00006
H35 -0.00014 0.00003 -0.00019
H36 0.00060 -0.00020 0.00034
Zn1 0.00020 -0.00021 0.00019
Zn2 0.00003 0.00025 0.00009
Zn3 0.00071 -0.00032 -0.00002
Zn4 -0.00234 -0.00004 0.00124
Zn5 0.00363 0.00198 -0.00160
Zn6 -0.00084 -0.00123 -0.00008
Zn7 0.00305 0.00186 -0.00100
Zn8 0.00043 0.00089 -0.00014
Zn9 -0.00236 0.00071 0.00118
Zn10 -0.00009 -0.00013 -0.00028
Zn11 -0.00053 0.00064 -0.00004
Zn12 -0.00005 -0.00034 -0.00043
Rb1 0.00015 0.00987 0.00015
Rb2 0.00021 -0.00024 0.00003
Rb3 -0.00053 -0.02691 0.00448
Rb4 -0.00024 -0.00024 -0.00042
Cs1 0.00031 -0.00005 -0.00001
Cs2 0.00010 0.00077 0.00035
Cs3 -0.00026 -0.00012 -0.00038
Cs4 -0.00025 -0.00037 0.00013
Au1 0.00059 -0.00052 -0.00129
Au2 -0.00107 0.00035 -0.00012
Au3 0.00181 -0.00037 -0.00048
Au4 -0.00102 0.00022 0.00012

Rb3 moved by 0.00082 -0.01498 0.00002; energy -128958.044810
H1 -0.00011 0.00005 -0.00006
H2 -0.00008 0.00009 -0.00020
H3 0.00000 0.00004 0.00009
H4 0.00003 0.00006 0.00022
H5 -0.00001 0.00012 0.00056
H6 0.00022 -0.00015 -0.00021
H7 -0.00012 0.00006 0.00012
H8 0.00009 -0.00030 0.00032
H9 -0.00012 0.00018 0.00001
H10 -0.00028 -0.00032 -0.00012
H11 0.00044 -0.00022 -0.00014
H12 -0.00018 -0.00086 -0.00018
H13 -0.00045 0.00020 0.00085
H14 -0.00008 -0.00005 0.00010
H15 -0.00075 0.00002 -0.00023
H16 -0.00019 0.00010 -0.00053
H17 0.00000 -0.00098 0.00035
H18 -0.00185 -0.00363 0.00306
H19 -0.00040 -0.00017 -0.00121
H20 -0.00020 0.00008 0.00008
H21 -0.00043 0.00023 0.00003
H22 -0.00007 0.00002 -0.00022
H23 -0.00011 -0.00024 0.00025
H24 -0.00033 0.00008 -0.00026
H25 0.00065 0.00072 0.00000
H26 -0.00018 0.00002 0.00021
H27 -0.00185 -0.00307 0.00254
H28 0.00026 0.00000 0.00007
H29 0.00004 0.00008 -0.00005
H30 -0.00010 0.00021 0.00019
H31 -0.00007 0.00040 0.00141
H32 0.00005 0.00130 0.00005
H33 0.00308 -0.00508 -0.00239
H34 0.00001 -0.00018 0.00001
H35 -0.00013 -0.00002 -0.00019
H36 0.00060 -0.00021 0.00035
Zn1 0.00020 -0.00016 0.00013
Zn2 0.00001 0.00017 0.00004
Zn3 0.00070 -0.00032 0.00001
Zn4 0.00144 -0.00035 -0.00086
Zn5 -0.00427 -0.00141 0.00235
Zn6 0.00065 0.00080 0.00044
Zn7 -0.00204 -0.00157 0.00173
Zn8 -0.00033 -0.00112 -0.00006
Zn9 0.00359 -0.00170 -0.00041
Zn10 -0.00010 -0.00015 -0.00023
Zn11 -0.00052 0.00063 -0.00010
Zn12 -0.00003 -0.00024 -0.00042
Rb1 0.00091 -0.00999 -0.00030
Rb2 0.00023 -0.00052 -0.00003
Rb3 0.00034 0.02710 -0.00505
Rb4 -0.00052 0.00069 0.00025
Cs1 0.00031 -0.00007 -0.00001
Cs2 0.00033 -0.00061 -0.00014
Cs3 -0.00026 -0.00011 -0.00038
Cs4 -0.00026 0.00018 0.00027
Au1 0.00161 0.00028 -0.00172
Au2 -0.00014 0.00004 -0.00004
Au3 0.00179 -0.00038 -0.00048
Au4 -0.00101 0.00024 0.00013

Rb3 moved by -0.00199 -0.00056 0.01486; energy -128958.044829
H1 -0.00021 0.00002 -0.00012
H2 -0.00010 0.00018 -0.00007
H3 0.00009 0.00004 0.00016
H4 0.00009 -0.00010 0.00008
H5 0.00005 0.00011 0.00063
H6 0.00010 -0.00009 -0.00022
H7 -0.00006 0.00003 -0.00048
H8 0.00016 -0.00020 -0.00017
H9 -0.00021 0.00022 -0.00028
H10 -0.00002 -0.00009 0.00044
H11 -0.00028 0.00008 0.00066
H12 0.00049 -0.00018 0.00158
H13 -0.00049 0.00033 0.00018
H14 -0.00003 -0.00005 -0.00018
H15 -0.00081 -0.00001 -0.00048
H16 0.00060 -0.00015 0.00082
H17 0.00059 -0.00027 0.00268
H18 -0.00120 -0.00321 0.00417
H19 0.00036 0.00064 0.00165
H20 -0.00014 0.00013 -0.00009
H21 -0.00056 0.00028 0.00013
H22 -0.00018 -0.00010 -0.00008
H23 -0.00009 0.00003 0.00117
H24 -0.00020 0.00004 -0.00038
H25 0.00015 0.00019 0.00087
H26 -0.00020 -0.00046 0.00098
H27 -0.00137 -0.00251 0.00343
H28 0.00038 0.00017 -0.00061
H29 0.00015 0.00010 -0.00067
H30 -0.00015 0.00030 -0.00005
H31 0.00059 0.00009 0.00288
H32 -0.00057 -0.00047 0.00022
H33 -0.00182 0.00231 0.00230
H34 0.00002 -0.00006 -0.00056
H35 -0.00009 0.00002 -0.00054
H36 0.00056 -0.00025 0.00008
Zn1 0.00030 -0.00037 0.00056
Zn2 -0.00012 0.00018 0.00046
Zn3 0.00072 -0.00023 0.00041
Zn4 -0.00373 0.00112 0.00019
Zn5 -0.00436 -0.00225 0.00047
Zn6 0.00393 -0.00016 0.00071
Zn7 -0.00273 -0.00167 0.00004
Zn8 0.00124 -0.00006 -0.00099
Zn9 -0.00098 -0.00002 -0.00118
Zn10 -0.00008 -0.00040 0.00025
Zn11 -0.00055 0.00077 0.00036
Zn12 -0.00024 -0.00031 0.00007
Rb1 0.00052 -0.00015 -0.00255
Rb2 0.00030 -0.00038 0.00063
Rb3 0.01013 0.00641 -0.02314
Rb4 -0.00125 -0.00016 0.00311
Cs1 0.00031 -0.00006 0.00035
Cs2 -0.00034 0.00051 0.00091
Cs3 -0.00025 -0.00012 0.00006
Cs4 -0.00012 -0.00015 0.00138
Au1 0.00059 0.00019 -0.00204
Au2 0.00018 0.00057 0.00033
Au3 0.00192 -0.00045 -0.00055
Au4 -0.00099 0.00011 0.00002

Rb3 moved by 0.00199 0.00056 -0.01486; energy -128958.044835
H1 0.00000 0.00011 0.00003
H2 0.00006 0.00002 -0.00024
H3 -0.00009 -0.00003 -0.00003
H4 -0.00009 0.00025 0.00012
H5 -0.00009 0.00010 0.00045
H6 0.00034 -0.00012 -0.00014
H7 -0.00019 0.00005 0.00059
H8 0.00002 -0.00043 0.00085
H9 -0.00003 0.00014 0.00025
H10 0.00050 0.00042 -0.00096
H11 0.00073 0.00011 -0.00106
H12 -0.00026 0.00009 -0.00144
H13 -0.00044 0.00009 0.00155
H14 -0.00014 -0.00008 0.00038
H15 -0.00069 0.00003 0.00003
H16 -0.00069 0.00043 -0.00174
H17 -0.00078 0.00053 -0.00269
H18 0.00266 0.00310 -0.00441
H19 -0.00068 -0.00059 -0.00147
H20 -0.00026 0.00007 0.00023
H21 -0.00029 0.00011 -0.00006
H22 0.00002 0.00008 -0.00035
H23 -0.00024 -0.00032 -0.00140
H24 -0.00047 0.00017 -0.00014
H25 0.00016 0.00023 -0.00056
H26 0.00047 -0.00001 -0.00087
H27 0.00089 0.00243 -0.00326
H28 0.00015 -0.00010 0.00085
H29 -0.00005 0.00008 0.00049
H30 -0.00003 0.00014 0.00047
H31 -0.00110 0.00059 -0.00055
H32 0.00023 -0.00008 -0.00040
H33 0.00024 -0.00216 -0.00291
H34 0.00002 -0.00029 0.00051
H35 -0.00017 0.00000 0.00016
H36 0.00065 -0.00016 0.00061
Zn1 0.00010 -0.00001 -0.00023
Zn2 0.00017 0.00024 -0.00033
Zn3 0.00069 -0.00041 -0.00042
Zn4 0.00285 -0.00156 0.00019
Zn5 0.00372 0.00286 0.00033
Zn6 -0.00415 -0.00026 -0.00039
Zn7 0.00375 0.00193 0.00068
Zn8 -0.00117 -0.00017 0.00078
Zn9 0.00225 -0.00099 0.00192
Zn10 -0.00012 0.00012 -0.00076
Zn11 -0.00050 0.00050 -0.00050
Zn12 0.00015 -0.00028 -0.00091
Rb1 0.00054 0.00014 0.00247
Rb2 0.00014 -0.00037 -0.00062
Rb3 -0.01054 -0.00623 0.02280
Rb4 0.00049 0.00062 -0.00333
Cs1 0.00030 -0.00007 -0.00037
Cs2 0.00077 -0.00034 -0.00072
Cs3 -0.00028 -0.00011 -0.00082
Cs4 -0.00040 -0.00005 -0.00097
Au1 0.00160 -0.00045 -0.00099
Au2 -0.00138 -0.00017 -0.00048
Au3 0.00169 -0.00029 -0.00041
Au4 -0.00104 0.00035 0.00023

Rb4 moved by 0.01500 -0.00001 0.00001; energy -128958.044812
H1 0.00047 -0.00045 0.00056
H2 -0.00050 0.00044 0.00023
H3 0.00237 0.00155 0.00038
H4 0.00076 -0.00033 -0.00037
H5 0.00239 -0.00035 0.00088
H6 0.00065 0.00066 0.00016
H7 0.00069 0.00048 -0.00004
H8 0.00063 -0.00044 -0.00002
H9 -0.00044 0.00063 0.00050
H10 0.00190 -0.00090 0.00010
H11 0.00080 0.00047 -0.00047
H12 0.00142 -0.00005 -0.00020
H13 -0.00037 -0.00029 -0.00003
H14 0.00005 -0.00001 -0.00018
H15 -0.00082 -0.00021 0.00017
H16 0.00013 0.00027 -0.00061
H17 0.00523 0.00048 -0.00334
H18 0.00199 0.00001 -0.00007
H19 -0.00018 0.00001 0.00005
H20 -0.00020 0.00010 0.00008
H21 -0.00042 0.00020 0.00003
H22 -0.00008 -0.00001 -0.00023
H23 -0.00018 -0.00016 -0.00014
H24 -0.00035 0.00010 -0.00025
H25 0.00013 0.00023 0.00003
H26 0.00014 -0.00021 -0.00007
H27 -0.00028 0.00001 0.00004
H28 0.00026 0.00004 0.00007
H29 0.00004 0.00008 -0.00015
H30 -0.00012 0.00025 0.00013
H31 -0.00020 0.00059 0.00064
H32 -0.00013 -0.00027 -0.00010
H33 -0.00085 0.00003 -0.00025
H34 -0.00008 -0.00014 -0.00020
H35 -0.00016 0.00001 -0.00027
H36 0.00064 -0.00018 0.00028
Zn1 -0.00021 -0.00139 -0.00095
Zn2 -0.00050 0.00005 0.00008
Zn3 0.00026 0.00009 -0.00003
Zn4 0.00033 -0.00365 0.00400
Zn5 -0.00063 0.00141 0.00342
Zn6 0.00667 -0.00048 0.00224
Zn7 0.00073 0.00002 0.00034
Zn8 -0.00009 -0.00011 -0.00006
Zn9 0.00085 -0.00038 0.00049
Zn10 -0.00012 -0.00022 -0.00021
Zn11 -0.00049 0.00068 0.00000
Zn12 -0.00002 -0.00026 -0.00042
Rb1 0.00040 -0.00013 -0.00069
Rb2 0.00201 0.00077 -0.00048
Rb3 -0.00033 0.00029 -0.00117
Rb4 -0.02665 0.00112 -0.00269
Cs1 0.00038 -0.00005 0.00007
Cs2 0.00025 0.00008 0.00025
Cs3 0.00040 -0.00013 0.00042
Cs4 -0.00025 -0.00010 0.00041
Au1 0.00043 -0.00034 -0.00172
Au2 -0.00031 0.00010 -0.00017
Au3 0.00209 -0.00038 -0.00073
Au4 -0.00055 0.00038 0.00018

Rb4 moved by -0.01500 0.00001 -0.00001; energy -128958.044822
H1 -0.00077 0.00058 -0.00065
H2 0.00045 -0.00025 -0.00054
H3 -0.00244 -0.00165 -0.00029
H4 -0.00077 0.00050 0.00057
H5 -0.00254 0.00063 0.00013
H6 -0.00027 -0.00090 -0.00051
H7 -0.00095 -0.00040 0.00014
H8 -0.00046 -0.00020 0.00072
H9 0.00021 -0.00026 -0.00052
H10 -0.00125 0.00116 -0.00054
H11 -0.00024 -0.00026 0.00015
H12 -0.00126 0.00004 0.00039
H13 -0.00057 0.00071 0.00177
H14 -0.00023 -0.00012 0.00039
H15 -0.00067 0.00023 -0.00062
H16 -0.00022 0.00002 -0.00032
H17 -0.00560 -0.00028 0.00374
H18 -0.00065 -0.00031 -0.00009
H19 -0.00015 0.00004 0.00004
H20 -0.00019 0.00010 0.00006
H21 -0.00042 0.00019 0.00004
H22 -0.00008 0.00000 -0.00021
H23 -0.00020 -0.00018 -0.00016
H24 -0.00032 0.00010 -0.00027
H25 0.00018 0.00019 0.00026
H26 0.00014 -0.00025 0.00018
H27 -0.00010 0.00004 0.00004
H28 0.00028 0.00003 0.00017
H29 0.00006 0.00009 -0.00004
H30 -0.00007 0.00019 0.00028
H31 -0.00033 0.00009 0.00168
H32 -0.00021 -0.00028 -0.00010
H33 -0.00069 0.00008 -0.00037
H34 0.00012 -0.00021 0.00014
H35 -0.00010 0.00000 -0.00011
H36 0.00057 -0.00024 0.00041
Zn1 0.00058 0.00103 0.00127
Zn2 0.00056 0.00036 0.00006
Zn3 0.00113 -0.00074 0.00003
Zn4 -0.00124 0.00320 -0.00355
Zn5 -0.00004 -0.00083 -0.00259
Zn6 -0.00675 0.00004 -0.00178
Zn7 0.00031 0.00027 0.00036
Zn8 0.00016 -0.00012 -0.00015
Zn9 0.00041 -0.00063 0.00025
Zn10 -0.00007 -0.00006 -0.00030
Zn11 -0.00056 0.00058 -0.00014
Zn12 -0.00007 -0.00033 -0.00043
Rb1 0.00066 0.00011 0.00059
Rb2 -0.00158 -0.00152 0.00048
Rb3 -0.00005 0.00002 0.00061
Rb4 0.02616 -0.00050 0.00207
Cs1 0.00023 -0.00007 -0.00010
Cs2 0.00019 0.00008 -0.00005
Cs3 -0.00092 -0.00010 -0.00120
Cs4 -0.00026 -0.00010 0.00000
Au1 0.00176 0.00007 -0.00130
Au2 -0.00089 0.00030 0.00002
Au3 0.00152 -0.00037 -0.00023
Au4 -0.00149 0.00009 0.00007

Rb4 moved by -0.00082 0.01498 -0.00002; energy -128958.044868
H1 -0.00117 0.00073 -0.00071
H2 0.00041 0.00063 -0.00060
H3 0.00097 0.00068 0.00035
H4 -0.00058 -0.00018 0.00057
H5 -0.00017 -0.00007 0.00072
H6 0.00175 0.00143 0.00030
H7 -0.00040 -0.00196 -0.00118
H8 -0.00001 0.00196 -0.00172
H9 0.00016 -0.00024 -0.00066
H10 -0.00011 0.00209 -0.00022
H11 0.00004 0.00156 -0.00025
H12 -0.00034 0.00261 -0.00139
H13 -0.00085 0.00068 0.00210
H14 -0.00006 -0.00087 0.00021
H15 -0.00089 -0.00005 0.00053
H16 0.00011 -0.00007 -0.00049
H17 0.00021 0.00138 0.00002
H18 0.00046 0.00115 0.00078
H19 -0.00016 0.00002 0.00004
H20 -0.00019 0.00011 0.00007
H21 -0.00043 0.00019 0.00003
H22 -0.00009 -0.00002 -0.00021
H23 -0.00019 -0.00016 -0.00015
H24 -0.00034 0.00010 -0.00026
H25 0.00012 0.00019 0.00013
H26 0.00013 -0.00019 0.00007
H27 -0.00017 0.00000 0.00008
H28 0.00030 0.00005 0.00011
H29 0.00007 0.00012 -0.00018
H30 -0.00011 0.00018 0.00020
H31 -0.00032 0.00024 0.00147
H32 -0.00019 -0.00031 -0.00011
H33 -0.00088 0.00003 -0.00044
H34 0.00012 -0.00017 0.00002
H35 -0.00012 0.00002 -0.00020
H36 0.00065 -0.00014 0.00041
Zn1 -0.00039 0.00087 0.00314
Zn2 0.00046 0.00301 0.00052
Zn3 0.00094 -0.00049 -0.00194
Zn4 -0.00487 0.00358 -0.00476
Zn5 0.00154 0.00091 0.00286
Zn6 -0.00053 -0.00260 -0.00058
Zn7 0.00053 0.00036 0.00023
Zn8 0.00005 -0.00009 -0.00012
Zn9 0.00049 -0.00045 0.00047
Zn10 -0.00010 -0.00007 -0.00014
Zn11 -0.00052 0.00049 -0.00019
Zn12 -0.00010 -0.00028 -0.00042
Rb1 0.00042 0.00072 0.00046
Rb2 0.00126 0.00270 -0.00062
Rb3 -0.00012 -0.00032 -0.00064
Rb4 0.00180 -0.01967 0.00379
Cs1 0.00031 0.00005 -0.00003
Cs2 0.00022 0.00009 0.00012
Cs3 -0.00026 -0.00055 -0.00038
Cs4 -0.00025 -0.00010 0.00020
Au1 0.00150 0.00030 -0.00148
Au2 -0.00057 0.00020 -0.00025
Au3 0.00181 -0.00010 0.00022
Au4 -0.00137 -0.00029 0.00006

Rb4 moved by 0.00082 -0.01498 0.00002; energy -128958.044860
H1 0.00094 -0.00061 0.00062
H2 -0.00046 -0.00042 0.00030
H3 -0.00099 -0.00071 -0.00025
H4 0.00056 0.00035 -0.00037
H5 0.00013 0.00029 0.00036
H6 -0.00139 -0.00169 -0.00067
H7 0.00015 0.00200 0.00129
H8 0.00018 -0.00245 0.00225
H9 -0.00040 0.00059 0.00064
H10 0.00062 -0.00180 -0.00026
H11 0.00043 -0.00137 -0.00011
H12 0.00055 -0.00279 0.00176
H13 -0.00008 -0.00025 -0.00037
H14 -0.00011 0.00074 0.00000
H15 -0.00061 0.00008 -0.00098
H16 -0.00020 0.00036 -0.00044
H17 -0.00024 -0.00115 0.00011
H18 0.00090 -0.00141 -0.00085
H19 -0.00016 0.00003 0.00004
H20 -0.00020 0.00009 0.00007
H21 -0.00042 0.00019 0.00003
H22 -0.00007 0.00000 -0.00022
H23 -0.00018 -0.00018 -0.00015
H24 -0.00034 0.00011 -0.00026
H25 0.00019 0.00023 0.00017
H26 0.00015 -0.00027 0.00004
H27 -0.00021 0.00004 0.00000
H28 0.00023 0.00001 0.00014
H29 0.00003 0.00006 0.00000
H30 -0.00008 0.00025 0.00022
H31 -0.00020 0.00043 0.00085
H32 -0.00014 -0.00024 -0.00008
H33 -0.00065 0.00007 -0.00017
H34 -0.00008 -0.00018 -0.00007
H35 -0.00014 -0.00001 -0.00018
H36 0.00055 -0.00027 0.00027
Zn1 0.00081 -0.00125 -0.00288
Zn2 -0.00041 -0.00261 -0.00041
Zn3 0.00047 -0.00015 0.00192
Zn4 0.00403 -0.00404 0.00527
Zn5 -0.00221 -0.00036 -0.00205
Zn6 0.00033 0.00218 0.00092
Zn7 0.00051 -0.00006 0.00047
Zn8 0.00002 -0.00014 -0.00008
Zn9 0.00076 -0.00057 0.00027
Zn10 -0.00009 -0.00020 -0.00037
Zn11 -0.00053 0.00078 0.00004
Zn12 0.00002 -0.00031 -0.00043
Rb1 0.00064 -0.00074 -0.00054
Rb2 -0.00079 -0.00345 0.00061
Rb3 -0.00027 0.00063 0.00008
Rb4 -0.00268 0.02030 -0.00407
Cs1 0.00030 -0.00017 0.00000
Cs2 0.00022 0.00007 0.00008
Cs3 -0.00027 0.00032 -0.00037
Cs4 -0.00026 -0.00010 0.00021
Au1 0.00069 -0.00057 -0.00154
Au2 -0.00063 0.00020 0.00010
Au3 0.00179 -0.00064 -0.00118
Au4 -0.00067 0.00075 0.00019

Rb4 moved by -0.00199 -0.00056 0.01486; energy -128958.044760
H1 0.00094 -0.00040 0.00087
H2 0.00032 -0.00028 -0.00033
H3 -0.00027 -0.00042 -0.00032
H4 -0.00043 0.00064 0.00044
H5 -0.00017 0.00023 -0.00001
H6 0.00091 0.00057 0.00033
H7 -0.00032 -0.00066 0.00050
H8 -0.00020 -0.00205 0.00297
H9 0.00051 -0.00056 0.00004
H10 0.00005 0.00032 0.00094
H11 0.00011 0.00007 0.00108
H12 0.00023 -0.00187 0.00293
H13 -0.00135 0.00245 0.00565
H14 -0.00052 0.00019 0.00032
H15 -0.00041 0.00047 -0.00086
H16 -0.00065 0.00050 -0.00057
H17 -0.00568 -0.00021 0.00512
H18 0.00044 0.00068 0.00266
H19 -0.00018 -0.00001 -0.00009
H20 -0.00019 0.00014 0.00016
H21 -0.00049 0.00026 -0.00003
H22 -0.00015 -0.00013 -0.00030
H23 -0.00022 -0.00018 -0.00007
H24 -0.00038 0.00008 -0.00015
H25 0.00023 0.00022 -0.00085
H26 0.00026 -0.00011 -0.00085
H27 -0.00025 0.00019 -0.00061
H28 0.00035 -0.00014 -0.00111
H29 0.00016 0.00044 -0.00113
H30 -0.00033 0.00023 -0.00046
H31 -0.00018 0.00058 0.00030
H32 0.00001 -0.00027 -0.00074
H33 -0.00087 -0.00018 -0.00106
H34 0.00007 -0.00004 -0.00068
H35 0.00007 0.00002 -0.00082
H36 0.00040 -0.00031 -0.00030
Zn1 -0.00074 0.00314 0.00234
Zn2 0.00097 -0.00095 0.00087
Zn3 0.00062 -0.00141 0.00220
Zn4 0.00391 -0.00385 0.00248
Zn5 0.00336 0.00213 0.00372
Zn6 -0.00094 -0.00079 0.00038
Zn7 0.00079 -0.00023 0.00117
Zn8 -0.00014 -0.00009 0.00068
Zn9 0.00037 -0.00011 0.00135
Zn10 0.00026 0.00001 0.00053
Zn11 -0.00038 0.00045 0.00064
Zn12 -0.00054 -0.00027 0.00042
Rb1 0.00040 0.00020 0.00066
Rb2 -0.00046 -0.00121 -0.00307
Rb3 -0.00076 -0.00021 0.00300
Rb4 0.00077 0.00460 -0.03401
Cs1 0.00023 -0.00009 0.00073
Cs2 0.00041 0.00009 0.00215
Cs3 0.00003 -0.00011 0.00059
Cs4 -0.00008 -0.00012 0.00227
Au1 0.00018 -0.00049 -0.00111
Au2 -0.00081 -0.00007 -0.00063
Au3 0.00214 -0.00116 -0.00035
Au4 -0.00144 0.00006 0.00003

Rb4 moved by 0.00199 0.00056 -0.01486; energy -128958.044761
H1 -0.00116 0.00053 -0.00095
H2 -0.00037 0.00047 0.00003
H3 0.00028 0.00044 0.00046
H4 0.00042 -0.00048 -0.00024
H5 0.00013 -0.00002 0.00110
H6 -0.00046 -0.00079 -0.00068
H7 0.00007 0.00075 -0.00041
H8 0.00038 0.00154 -0.00241
H9 -0.00075 0.00094 -0.00007
H10 0.00041 0.00001 -0.00145
H11 0.00032 0.00012 -0.00145
H12 -0.00004 0.00171 -0.00260
H13 0.00048 -0.00215 -0.00430
H14 0.00035 -0.00033 -0.00013
H15 -0.00110 -0.00045 0.00042
H16 0.00056 -0.00021 -0.00035
H17 0.00535 0.00043 -0.00482
H18 0.00094 -0.00086 -0.00258
H19 -0.00014 0.00006 0.00017
H20 -0.00020 0.00006 -0.00002
H21 -0.00036 0.00012 0.00010
H22 -0.00001 0.00011 -0.00013
H23 -0.00016 -0.00016 -0.00023
H24 -0.00029 0.00012 -0.00037
H25 0.00008 0.00020 0.00115
H26 0.00002 -0.00036 0.00097
H27 -0.00014 -0.00014 0.00070
H28 0.00019 0.00020 0.00135
H29 -0.00006 -0.00027 0.00095
H30 0.00014 0.00021 0.00088
H31 -0.00033 0.00010 0.00203
H32 -0.00035 -0.00028 0.00055
H33 -0.00067 0.00028 0.00045
H34 -0.00003 -0.00032 0.00062
H35 -0.00033 0.00000 0.00045
H36 0.00080 -0.00011 0.00099
Zn1 0.00116 -0.00359 -0.00207
Zn2 -0.00092 0.00137 -0.00074
Zn3 0.00078 0.00081 -0.00225
Zn4 -0.00478 0.00338 -0.00206
Zn5 -0.00398 -0.00151 -0.00285
Zn6 0.00075 0.00036 -0.00004
Zn7 0.00024 0.00052 -0.00046
Zn8 0.00022 -0.00015 -0.00089
Zn9 0.00088 -0.00090 -0.00061
Zn10 -0.00044 -0.00028 -0.00104
Zn11 -0.00067 0.00082 -0.00079
Zn12 0.00045 -0.00032 -0.00127
Rb1 0.00066 -0.00022 -0.00076
Rb2 0.00089 0.00045 0.00310
Rb3 0.00036 0.00051 -0.00352
Rb4 -0.00149 -0.00410 0.03380
Cs1 0.00038 -0.00004 -0.00075
Cs2 0.00002 0.00007 -0.00195
Cs3 -0.00055 -0.00013 -0.00136
Cs4 -0.00043 -0.00007 -0.00187
Au1 0.00198 0.00023 -0.00190
Au2 -0.00039 0.00047 0.00048
Au3 0.00147 0.00043 -0.00058
Au4 -0.00059 0.00040 0.00022

Cs1 moved by 0.01500 -0.00001 0.00001; energy -128958.044794
H1 -0.00009 0.00001 -0.00001
H2 -0.00001 0.00010 -0.00015
H3 -0.00002 0.00001 0.00006
H4 -0.00001 0.00007 0.00009
H5 -0.00001 0.00013 0.00052
H6 0.00026 -0.00009 -0.00015
H7 -0.00017 -0.00014 0.00027
H8 0.00025 -0.00021 0.00034
H9 -0.00045 0.00042 -0.00015
H10 0.00025 0.00017 -0.00023
H11 0.00023 0.00008 -0.00017
H12 0.00008 -0.00001 0.00012
H13 -0.00038 0.00014 0.00071
H14 0.00057 -0.00015 0.00150
H15 -0.00021 0.00055 -0.00129
H16 -0.00004 0.00014 -0.00043
H17 -0.00004 0.00012 0.00008
H18 0.00067 -0.00014 -0.00006
H19 -0.00017 0.00002 0.00004
H20 -0.00008 0.00010 -0.00011
H21 -0.00028 0.00006 0.00014
H22 -0.00026 0.00027 0.00071
H23 -0.00018 -0.00017 -0.00015
H24 -0.00042 0.00027 -0.00033
H25 0.00019 0.00021 0.00021
H26 0.00015 -0.00025 0.00009
H27 -0.00021 0.00002 0.00004
H28 0.00015 -0.00027 0.00019
H29 -0.00054 -0.00043 -0.00002
H30 0.00157 0.00256 -0.00212
H31 -0.00026 0.00033 0.00120
H32 -0.00018 -0.00028 -0.00010
H33 -0.00078 0.00005 -0.00031
H34 -0.00003 0.00000 0.00095
H35 0.00004 -0.00003 -0.00024
H36 0.00307 -0.00347 -0.00133
Zn1 0.00090 -0.00069 -0.00041
Zn2 0.00204 0.00010 0.00213
Zn3 0.00427 0.00214 -0.00255
Zn4 -0.00046 -0.00021 0.00019
Zn5 -0.00033 0.00028 0.00039
Zn6 -0.00011 -0.00021 0.00016
Zn7 0.00054 0.00016 0.00033
Zn8 0.00000 -0.00013 -0.00012
Zn9 0.00064 -0.00051 0.00036
Zn10 0.00270 0.00180 -0.00125
Zn11 0.00402 -0.00116 -0.00075
Zn12 0.00013 0.00030 -0.00037
Rb1 0.00053 -0.00001 -0.00004
Rb2 0.00009 -0.00036 -0.00041
Rb3 -0.00019 0.00015 -0.00027
Rb4 -0.00031 0.00023 -0.00015
Cs1 -0.02963 -0.00082 0.00627
Cs2 0.00089 0.00009 0.00012
Cs3 -0.00158 -0.00016 -0.00008
Cs4 -0.00027 -0.00031 -0.00010
Au1 0.00109 -0.00013 -0.00152
Au2 -0.00060 0.00020 -0.00008
Au3 0.00039 -0.00049 -0.00040
Au4 0.01259 -0.00047 -0.00136

Cs1 moved by -0.01500 0.00001 -0.00001; energy -128958.044783
H1 -0.00011 0.00011 -0.00008
H2 -0.00004 0.00009 -0.00015
H3 0.00002 0.00000 0.00007
H4 0.00001 0.00008 0.00011
H5 -0.00003 0.00009 0.00056
H6 0.00018 -0.00013 -0.00021
H7 -0.00008 0.00023 -0.00018
H8 -0.00008 -0.00042 0.00035
H9 0.00020 -0.00006 0.00012
H10 0.00023 0.00016 -0.00028
H11 0.00022 0.00010 -0.00021
H12 0.00008 -0.00002 0.00010
H13 -0.00055 0.00027 0.00102
H14 -0.00071 0.00002 -0.00126
H15 -0.00132 -0.00052 0.00084
H16 -0.00005 0.00015 -0.00050
H17 -0.00004 0.00012 0.00009
H18 0.00067 -0.00014 -0.00007
H19 -0.00016 0.00003 0.00005
H20 -0.00032 0.00011 0.00026
H21 -0.00056 0.00032 -0.00007
H22 0.00011 -0.00028 -0.00113
H23 -0.00020 -0.00017 -0.00015
H24 -0.00025 -0.00007 -0.00018
H25 0.00013 0.00021 0.00008
H26 0.00013 -0.00022 0.00002
H27 -0.00018 0.00002 0.00005
H28 0.00040 0.00034 0.00007
H29 0.00065 0.00061 -0.00015
H30 -0.00173 -0.00206 0.00249
H31 -0.00026 0.00034 0.00112
H32 -0.00016 -0.00027 -0.00009
H33 -0.00076 0.00006 -0.00030
H34 -0.00003 -0.00035 -0.00103
H35 -0.00031 0.00003 -0.00014
H36 -0.00178 0.00292 0.00198
Zn1 -0.00050 0.00035 0.00078
Zn2 -0.00200 0.00030 -0.00191
Zn3 -0.00293 -0.00287 0.00264
Zn4 -0.00045 -0.00020 0.00021
Zn5 -0.00033 0.00028 0.00041
Zn6 -0.00009 -0.00021 0.00019
Zn7 0.00049 0.00014 0.00038
Zn8 0.00007 -0.00011 -0.00008
Zn9 0.00061 -0.00051 0.00039
Zn10 -0.00289 -0.00199 0.00066
Zn11 -0.00508 0.00230 0.00056
Zn12 -0.00018 -0.00088 -0.00049
Rb1 0.00053 -0.00001 -0.00005
Rb2 0.00035 -0.00040 0.00041
Rb3 -0.00020 0.00016 -0.00028
Rb4 -0.00046 0.00022 -0.00003
Cs1 0.03062 0.00081 -0.00644
Cs2 -0.00045 0.00007 0.00007
Cs3 0.00104 -0.00009 -0.00071
Cs4 -0.00025 0.00012 0.00052
Au1 0.00110 -0.00014 -0.00150
Au2 -0.00060 0.00019 -0.00008
Au3 0.00322 -0.00026 -0.00056
Au4 -0.01498 0.00102 0.00175

Cs1 moved by -0.00082 0.01498 -0.00002; energy -128958.044848
H1 -0.00010 0.00009 -0.00012
H2 -0.00003 0.00008 -0.00015
H3 -0.00002 0.00006 0.00009
H4 0.00001 0.00009 0.00010
H5 -0.00001 0.00011 0.00053
H6 0.00023 -0.00015 -0.00019
H7 0.00024 0.00038 -0.00005
H8 0.00006 -0.00007 0.00018
H9 0.00036 0.00032 -0.00039
H10 0.00023 0.00015 -0.00031
H11 0.00022 0.00009 -0.00017
H12 0.00008 -0.00002 0.00010
H13 -0.00039 0.00029 0.00094
H14 -0.00010 0.00072 -0.00019
H15 0.00063 0.00161 -0.00209
H16 -0.00005 0.00015 -0.00045
H17 -0.00004 0.00010 0.00008
H18 0.00067 -0.00015 -0.00006
H19 -0.00016 0.00000 0.00006
H20 -0.00020 0.00023 0.00002
H21 -0.00068 0.00051 0.00003
H22 0.00011 0.00038 0.00146
H23 -0.00019 -0.00015 -0.00017
H24 -0.00004 -0.00018 -0.00020
H25 0.00011 0.00023 0.00026
H26 0.00016 -0.00022 -0.00001
H27 -0.00019 0.00002 0.00007
H28 -0.00016 -0.00059 0.00010
H29 0.00014 -0.00038 -0.00021
H30 0.00246 0.00326 -0.00244
H31 -0.00026 0.00033 0.00113
H32 -0.00017 -0.00022 -0.00008
H33 -0.00077 0.00006 -0.00031
H34 -0.00020 -0.00018 -0.00044
H35 -0.00040 -0.00210 -0.00037
H36 -0.00374 0.00459 0.00206
Zn1 -0.00110 -0.00015 0.00093
Zn2 -0.00062 -0.00060 -0.00020
Zn3 0.00429 0.00109 -0.00199
Zn4 -0.00046 -0.00022 0.00022
Zn5 -0.00033 0.00028 0.00038
Zn6 -0.00009 -0.00018 0.00019
Zn7 0.00054 0.00019 0.00028
Zn8 0.00003 -0.00020 -0.00012
Zn9 0.00061 -0.00050 0.00042
Zn10 0.00176 0.00143 -0.00136
Zn11 -0.00276 0.00166 0.00039
Zn12 0.00051 0.00101 -0.00038
Rb1 0.00053 -0.00002 -0.00006
Rb2 0.00032 -0.00071 -0.00022
Rb3 -0.00020 0.00017 -0.00027
Rb4 -0.00038 0.00034 -0.00011
Cs1 0.00096 -0.02205 0.00357
Cs2 0.00016 -0.00029 0.00007
Cs3 -0.00026 0.00932 0.00045
Cs4 -0.00035 0.00087 0.00047
Au1 0.00109 -0.00014 -0.00151
Au2 -0.00060 0.00021 -0.00008
Au3 0.00097 -0.00033 -0.00054
Au4 -0.00244 -0.00065 0.00066

Cs1 moved by 0.00082 -0.01498 0.00002; energy -128958.044851
H1 -0.00010 0.00003 0.00003
H2 -0.00001 0.00011 -0.00016
H3 0.00002 -0.00005 0.00004
H4 -0.00001 0.00007 0.00010
H5 -0.00003 0.00010 0.00055
H6 0.00021 -0.00007 -0.00017
H7 -0.00049 -0.00029 0.00015
H8 0.00012 -0.00055 0.00051
H9 -0.00060 0.00006 0.00036
H10 0.00024 0.00018 -0.00020
H11 0.00022 0.00010 -0.00021
H12 0.00008 -0.00001 0.00013
H13 -0.00055 0.00013 0.00078
H14 -0.00008 -0.00085 0.00039
H15 -0.00219 -0.00164 0.00172
H16 -0.00004 0.00014 -0.00047
H17 -0.00004 0.00013 0.00008
H18 0.00067 -0.00014 -0.00007
H19 -0.00016 0.00005 0.00003
H20 -0.00020 -0.00004 0.00012
H21 -0.00017 -0.00012 0.00003
H22 -0.00028 -0.00038 -0.00191
H23 -0.00018 -0.00019 -0.00013
H24 -0.00063 0.00039 -0.00031
H25 0.00020 0.00019 0.00003
H26 0.00012 -0.00025 0.00012
H27 -0.00020 0.00003 0.00002
H28 0.00071 0.00066 0.00014
H29 -0.00002 0.00054 0.00003
H30 -0.00254 -0.00275 0.00278
H31 -0.00026 0.00034 0.00119
H32 -0.00016 -0.00033 -0.00011
H33 -0.00077 0.00004 -0.00030
H34 0.00024 -0.00017 0.00039
H35 0.00017 0.00211 0.00000
H36 0.00515 -0.00518 -0.00145
Zn1 0.00149 -0.00024 -0.00059
Zn2 0.00065 0.00102 0.00032
Zn3 -0.00291 -0.00172 0.00202
Zn4 -0.00045 -0.00019 0.00018
Zn5 -0.00034 0.00028 0.00041
Zn6 -0.00011 -0.00025 0.00016
Zn7 0.00050 0.00011 0.00042
Zn8 0.00004 -0.00003 -0.00008
Zn9 0.00064 -0.00051 0.00032
Zn10 -0.00193 -0.00172 0.00084
Zn11 0.00173 -0.00041 -0.00055
Zn12 -0.00063 -0.00160 -0.00047
Rb1 0.00053 -0.00001 -0.00004
Rb2 0.00013 -0.00004 0.00021
Rb3 -0.00019 0.00015 -0.00028
Rb4 -0.00039 0.00012 -0.00007
Cs1 -0.00066 0.02197 -0.00358
Cs2 0.00028 0.00045 0.00012
Cs3 -0.00023 -0.00942 -0.00110
Cs4 -0.00016 -0.00107 -0.00007
Au1 0.00110 -0.00012 -0.00151
Au2 -0.00061 0.00018 -0.00008
Au3 0.00265 -0.00042 -0.00042
Au4 0.00042 0.00108 -0.00042

Cs1 moved by -0.00199 -0.00056 0.01486; energy -128958.044834
H1 -0.00006 -0.00017 0.00001
H2 0.00000 0.00012 -0.00011
H3 -0.00011 -0.00002 0.00010
H4 -0.00006 0.00004 0.00005
H5 -0.00005 0.00018 0.00062
H6 0.00032 -0.00001 -0.00013
H7 -0.00029 -0.00022 0.00061
H8 -0.00037 -0.00038 0.00111
H9 0.00082 -0.00063 0.00021
H10 0.00030 0.00016 -0.00084
H11 0.00029 0.00018 -0.00074
H12 -0.00002 0.00004 -0.00017
H13 -0.00007 -0.00011 0.00222
H14 0.00089 -0.00059 0.00297
H15 -0.00184 -0.00166 0.00337
H16 -0.00019 0.00028 -0.00117
H17 0.00003 0.00012 -0.00024
H18 0.00061 -0.00018 -0.00032
H19 -0.00024 -0.00002 0.00016
H20 -0.00014 0.00051 0.00144
H21 0.00017 -0.00012 -0.00048
H22 0.00046 0.00120 0.00201
H23 -0.00014 -0.00017 -0.00028
H24 -0.00094 0.00060 0.00006
H25 0.00033 0.00037 -0.00063
H26 0.00027 -0.00025 -0.00061
H27 -0.00026 0.00012 -0.00020
H28 0.00010 0.00000 0.00115
H29 -0.00055 -0.00033 0.00101
H30 -0.00200 -0.00249 0.00349
H31 -0.00036 0.00046 0.00061
H32 -0.00011 -0.00027 -0.00053
H33 -0.00081 -0.00001 -0.00056
H34 0.00077 -0.00055 0.00194
H35 -0.00065 -0.00025 0.00045
H36 -0.00045 0.00171 0.00272
Zn1 -0.00255 0.00090 0.00021
Zn2 0.00379 0.00028 0.00133
Zn3 -0.00382 -0.00318 0.00085
Zn4 -0.00035 -0.00043 0.00063
Zn5 -0.00028 0.00040 0.00084
Zn6 -0.00028 -0.00023 0.00062
Zn7 0.00053 -0.00017 0.00090
Zn8 -0.00024 -0.00014 0.00044
Zn9 0.00062 -0.00033 0.00086
Zn10 -0.00282 -0.00131 -0.00130
Zn11 -0.00173 0.00084 -0.00223
Zn12 0.00129 -0.00006 -0.00147
Rb1 0.00055 -0.00001 0.00038
Rb2 -0.00036 -0.00062 0.00283
Rb3 -0.00018 0.00016 0.00008
Rb4 -0.00031 0.00021 0.00067
Cs1 0.01062 0.00483 -0.02272
Cs2 0.00050 0.00010 0.00124
Cs3 0.00014 0.00022 -0.00190
Cs4 -0.00099 0.00023 0.00091
Au1 0.00120 -0.00026 -0.00165
Au2 -0.00037 0.00012 -0.00019
Au3 0.00251 -0.00007 0.00013
Au4 -0.00311 0.00083 -0.00076

Cs1 moved by 0.00199 0.00056 -0.01486; energy -128958.044836
H1 -0.00015 0.00029 -0.00009
H2 -0.00005 0.00008 -0.00019
H3 0.00011 0.00003 0.00003
H4 0.00006 0.00012 0.00015
H5 0.00001 0.00003 0.00046
H6 0.00013 -0.00021 -0.00023
H7 0.00004 0.00030 -0.00050
H8 0.00054 -0.00024 -0.00041
H9 -0.00108 0.00101 -0.00019
H10 0.00018 0.00016 0.00034
H11 0.00016 0.00001 0.00036
H12 0.00019 -0.00007 0.00039
H13 -0.00086 0.00053 -0.00049
H14 -0.00096 0.00043 -0.00259
H15 0.00024 0.00155 -0.00368
H16 0.00010 0.00001 0.00025
H17 -0.00010 0.00011 0.00041
H18 0.00074 -0.00011 0.00019
H19 -0.00008 0.00008 -0.00007
H20 -0.00029 -0.00037 -0.00137
H21 -0.00102 0.00051 0.00055
H22 -0.00062 -0.00125 -0.00257
H23 -0.00023 -0.00017 -0.00002
H24 0.00028 -0.00040 -0.00058
H25 -0.00001 0.00005 0.00093
H26 0.00001 -0.00021 0.00072
H27 -0.00013 -0.00007 0.00029
H28 0.00045 0.00006 -0.00091
H29 0.00065 0.00050 -0.00119
H30 0.00192 0.00304 -0.00313
H31 -0.00016 0.00022 0.00171
H32 -0.00022 -0.00028 0.00034
H33 -0.00073 0.00011 -0.00005
H34 -0.00075 0.00019 -0.00199
H35 0.00039 0.00026 -0.00084
H36 0.00169 -0.00216 -0.00203
Zn1 0.00291 -0.00125 0.00013
Zn2 -0.00371 0.00013 -0.00115
Zn3 0.00517 0.00248 -0.00084
Zn4 -0.00056 0.00003 -0.00023
Zn5 -0.00039 0.00016 -0.00005
Zn6 0.00009 -0.00020 -0.00027
Zn7 0.00051 0.00047 -0.00019
Zn8 0.00031 -0.00010 -0.00065
Zn9 0.00063 -0.00069 -0.00011
Zn10 0.00264 0.00105 0.00079
Zn11 0.00068 0.00043 0.00209
Zn12 -0.00136 -0.00052 0.00062
Rb1 0.00051 -0.00001 -0.00048
Rb2 0.00079 -0.00014 -0.00279
Rb3 -0.00021 0.00015 -0.00064
Rb4 -0.00045 0.00024 -0.00085
Cs1 -0.01004 -0.00475 0.02250
Cs2 -0.00006 0.00006 -0.00105
Cs3 -0.00067 -0.00046 0.00111
Cs4 0.00049 -0.00043 -0.00050
Au1 0.00099 0.00000 -0.00137
Au2 -0.00083 0.00028 0.00004
Au3 0.00110 -0.00067 -0.00110
Au4 0.00108 -0.00037 0.00099

Cs2 moved by 0.01500 -0.00001 0.00001; energy -128958.044818
H1 -0.00010 0.00005 -0.00006
H2 -0.00002 0.00011 -0.00014
H3 -0.00001 0.00001 0.00008
H4 -0.00001 0.00007 0.00010
H5 -0.00003 0.00011 0.00056
H6 0.00022 -0.00010 -0.00019
H7 -0.00014 0.00003 -0.00009
H8 0.00009 -0.00028 0.00025
H9 -0.00016 0.00019 -0.00009
H10 0.00021 0.00015 -0.00037
H11 0.00024 0.00011 -0.00034
H12 0.00000 -0.00001 0.00008
H13 -0.00056 0.00029 0.00060
H14 -0.00008 -0.00006 0.00004
H15 -0.00075 0.00002 -0.00026
H16 -0.00001 0.00037 -0.00088
H17 0.00001 0.00012 0.00005
H18 0.00060 -0.00016 -0.00003
H19 0.00068 -0.00055 -0.00043
H20 0.00190 -0.00036 0.00056
H21 0.00054 0.00132 0.00060
H22 0.00071 -0.00046 0.00037
H23 -0.00048 0.00004 0.00011
H24 0.00209 0.00142 0.00025
H25 0.00203 -0.00117 0.00096
H26 0.00063 0.00007 0.00002
H27 0.00098 0.00010 -0.00040
H28 0.00109 0.00019 -0.00018
H29 0.00055 -0.00021 -0.00021
H30 -0.00013 0.00084 0.00118
H31 -0.00014 0.00045 0.00105
H32 0.00553 0.00019 -0.00446
H33 0.00043 0.00017 -0.00033
H34 0.00004 -0.00020 -0.00001
H35 -0.00017 0.00006 -0.00032
H36 0.00073 -0.00048 0.00087
Zn1 0.00025 -0.00023 0.00020
Zn2 -0.00006 0.00019 0.00011
Zn3 0.00078 -0.00030 0.00009
Zn4 -0.00027 -0.00033 0.00024
Zn5 -0.00013 0.00038 0.00054
Zn6 -0.00022 -0.00020 0.00026
Zn7 0.00140 -0.00265 0.00369
Zn8 0.00649 -0.00028 0.00142
Zn9 0.00043 0.00036 0.00282
Zn10 -0.00139 -0.00118 -0.00124
Zn11 -0.00128 0.00086 0.00017
Zn12 0.00005 -0.00058 -0.00021
Rb1 0.00041 0.00010 -0.00072
Rb2 0.00023 -0.00038 0.00024
Rb3 -0.00032 0.00003 -0.00086
Rb4 -0.00035 0.00023 0.00011
Cs1 0.00097 -0.00009 0.00037
Cs2 -0.02649 0.00073 -0.00302
Cs3 -0.00020 -0.00011 -0.00038
Cs4 0.00148 0.00143 -0.00043
Au1 0.00133 -0.00020 -0.00159
Au2 -0.00112 -0.00003 -0.00026
Au3 0.00220 -0.00031 -0.00053
Au4 -0.00066 0.00013 0.00008

Cs2 moved by -0.01500 0.00001 -0.00001; energy -128958.044813
H1 -0.00010 0.00007 -0.00003
H2 -0.00003 0.00009 -0.00017
H3 0.00001 0.00000 0.00006
H4 0.00001 0.00009 0.00011
H5 -0.00002 0.00010 0.00052
H6 0.00023 -0.00011 -0.00018
H7 -0.00011 0.00005 0.00020
H8 0.00009 -0.00034 0.00043
H9 -0.00007 0.00017 0.00007
H10 0.00027 0.00018 -0.00013
H11 0.00021 0.00008 -0.00004
H12 0.00017 -0.00002 0.00015
H13 -0.00037 0.00013 0.00113
H14 -0.00009 -0.00007 0.00016
H15 -0.00075 0.00000 -0.00019
H16 -0.00008 -0.00009 -0.00003
H17 -0.00008 0.00011 0.00012
H18 0.00074 -0.00013 -0.00010
H19 -0.00099 0.00058 0.00050
H20 -0.00221 0.00052 -0.00037
H21 -0.00131 -0.00090 -0.00053
H22 -0.00077 0.00043 -0.00079
H23 0.00012 -0.00038 -0.00041
H24 -0.00269 -0.00111 -0.00071
H25 -0.00189 0.00166 -0.00075
H26 -0.00045 -0.00054 0.00002
H27 -0.00137 -0.00007 0.00052
H28 -0.00054 -0.00012 0.00043
H29 -0.00044 0.00039 0.00002
H30 -0.00007 -0.00040 -0.00076
H31 -0.00038 0.00023 0.00128
H32 -0.00563 -0.00071 0.00404
H33 -0.00196 -0.00006 -0.00025
H34 0.00000 -0.00016 -0.00006
H35 -0.00008 -0.00005 -0.00006
H36 0.00046 0.00006 -0.00018
Zn1 0.00015 -0.00014 0.00012
Zn2 0.00011 0.00023 0.00003
Zn3 0.00063 -0.00034 -0.00010
Zn4 -0.00064 -0.00008 0.00016
Zn5 -0.00054 0.00018 0.00026
Zn6 0.00002 -0.00023 0.00008
Zn7 -0.00036 0.00299 -0.00303
Zn8 -0.00651 0.00006 -0.00175
Zn9 0.00083 -0.00139 -0.00211
Zn10 0.00123 0.00088 0.00071
Zn11 0.00024 0.00042 -0.00033
Zn12 -0.00015 0.00000 -0.00064
Rb1 0.00065 -0.00013 0.00063
Rb2 0.00021 -0.00037 -0.00024
Rb3 -0.00007 0.00028 0.00031
Rb4 -0.00041 0.00022 -0.00029
Cs1 -0.00036 -0.00004 -0.00038
Cs2 0.02669 -0.00071 0.00368
Cs3 -0.00033 -0.00012 -0.00038
Cs4 -0.00199 -0.00164 0.00084
Au1 0.00085 -0.00006 -0.00143
Au2 -0.00008 0.00043 0.00010
Au3 0.00141 -0.00044 -0.00042
Au4 -0.00138 0.00034 0.00016

Cs2 moved by -0.00082 0.01498 -0.00002; energy -128958.044857
H1 -0.00011 0.00005 -0.00004
H2 -0.00003 0.00010 -0.00015
H3 0.00000 0.00000 0.00007
H4 0.00000 0.00008 0.00010
H5 -0.00002 0.00011 0.00054
H6 0.00022 -0.00010 -0.00018
H7 -0.00008 0.00011 0.00004
H8 0.00010 -0.00028 0.00023
H9 -0.00014 0.00016 -0.00001
H10 0.00021 0.00014 -0.00026
H11 0.00022 0.00013 -0.00018
H12 0.00011 -0.00004 0.00015
H13 -0.00037 0.00020 0.00100
H14 -0.00008 -0.00007 0.00009
H15 -0.00070 0.00006 -0.00017
H16 -0.00008 0.00005 -0.00015
H17 -0.00006 0.00009 0.00008
H18 0.00059 -0.00015 -0.00016
H19 -0.00082 0.00006 0.00047
H20 -0.00030 -0.00007 0.00021
H21 0.00124 0.00153 0.00061
H22 -0.00101 0.00060 -0.00079
H23 -0.00008 0.00050 -0.00039
H24 0.00039 0.00067 0.00014
H25 -0.00064 0.00216 -0.00016
H26 0.00009 0.00107 0.00015
H27 -0.00077 0.00247 -0.00156
H28 0.00005 -0.00077 -0.00058
H29 -0.00042 0.00163 -0.00175
H30 0.00040 -0.00032 -0.00080
H31 -0.00014 0.00017 0.00109
H32 0.00032 0.00081 -0.00036
H33 -0.00098 0.00101 0.00033
H34 -0.00004 0.00001 0.00121
H35 -0.00023 -0.00069 -0.00009
H36 0.00044 -0.00035 0.00118
Zn1 0.00015 -0.00013 0.00025
Zn2 -0.00001 0.00030 0.00005
Zn3 0.00074 -0.00043 -0.00012
Zn4 -0.00046 -0.00001 0.00011
Zn5 -0.00043 0.00031 0.00046
Zn6 -0.00008 -0.00018 0.00015
Zn7 -0.00329 0.00333 -0.00431
Zn8 -0.00050 -0.00224 -0.00084
Zn9 0.00225 0.00001 0.00247
Zn10 -0.00052 0.00142 0.00383
Zn11 -0.00050 0.00067 -0.00192
Zn12 0.00032 0.00216 0.00006
Rb1 0.00059 -0.00045 -0.00036
Rb2 0.00022 -0.00038 -0.00002
Rb3 -0.00030 0.00085 0.00019
Rb4 -0.00038 0.00024 -0.00009
Cs1 0.00028 -0.00043 -0.00003
Cs2 0.00244 -0.02103 0.00270
Cs3 -0.00027 0.00000 -0.00037
Cs4 0.00107 0.00459 -0.00058
Au1 0.00106 -0.00014 -0.00166
Au2 -0.00022 0.00058 -0.00005
Au3 0.00154 -0.00065 -0.00051
Au4 -0.00101 0.00048 0.00068

Cs2 moved by 0.00082 -0.01498 0.00002; energy -128958.044855
H1 -0.00009 0.00007 -0.00004
H2 -0.00002 0.00009 -0.00015
H3 0.00000 0.00001 0.00006
H4 -0.00001 0.00008 0.00010
H5 -0.00003 0.00010 0.00054
H6 0.00022 -0.00011 -0.00018
H7 -0.00017 -0.00003 0.00006
H8 0.00008 -0.00034 0.00045
H9 -0.00010 0.00020 -0.00002
H10 0.00026 0.00019 -0.00025
H11 0.00023 0.00005 -0.00021
H12 0.00006 0.00001 0.00008
H13 -0.00056 0.00021 0.00072
H14 -0.00009 -0.00006 0.00012
H15 -0.00080 -0.00004 -0.00028
H16 -0.00001 0.00024 -0.00078
H17 -0.00001 0.00015 0.00009
H18 0.00075 -0.00014 0.00003
H19 0.00051 -0.00004 -0.00039
H20 -0.00010 0.00027 -0.00007
H21 -0.00202 -0.00113 -0.00054
H22 0.00087 -0.00061 0.00036
H23 -0.00027 -0.00086 0.00008
H24 -0.00104 -0.00044 -0.00063
H25 0.00092 -0.00171 0.00042
H26 0.00019 -0.00153 -0.00005
H27 0.00034 -0.00230 0.00151
H28 0.00049 0.00092 0.00086
H29 0.00055 -0.00154 0.00168
H30 -0.00059 0.00077 0.00121
H31 -0.00038 0.00051 0.00124
H32 -0.00070 -0.00137 0.00020
H33 -0.00057 -0.00092 -0.00098
H34 0.00007 -0.00038 -0.00128
H35 -0.00004 0.00070 -0.00030
H36 0.00077 -0.00007 -0.00050
Zn1 0.00025 -0.00024 0.00007
Zn2 0.00006 0.00012 0.00009
Zn3 0.00067 -0.00021 0.00011
Zn4 -0.00045 -0.00041 0.00029
Zn5 -0.00024 0.00025 0.00034
Zn6 -0.00011 -0.00024 0.00019
Zn7 0.00427 -0.00299 0.00493
Zn8 0.00058 0.00200 0.00065
Zn9 -0.00099 -0.00101 -0.00173
Zn10 0.00031 -0.00169 -0.00426
Zn11 -0.00055 0.00060 0.00179
Zn12 -0.00041 -0.00274 -0.00089
Rb1 0.00047 0.00042 0.00027
Rb2 0.00022 -0.00038 0.00003
Rb3 -0.00009 -0.00054 -0.00076
Rb4 -0.00038 0.00022 -0.00009
Cs1 0.00033 0.00031 0.00000
Cs2 -0.00189 0.02107 -0.00246
Cs3 -0.00026 -0.00023 -0.00039
Cs4 -0.00165 -0.00483 0.00101
Au1 0.00112 -0.00012 -0.00136
Au2 -0.00099 -0.00018 -0.00011
Au3 0.00207 -0.00009 -0.00045
Au4 -0.00103 -0.00002 -0.00044

Cs2 moved by -0.00199 -0.00056 0.01486; energy -128958.044747
H1 -0.00012 -0.00005 -0.00019
H2 -0.00010 0.00006 -0.00002
H3 -0.00005 0.00002 0.00015
H4 0.00003 0.00006 -0.00009
H5 -0.00006 0.00011 0.00068
H6 0.00017 -0.00004 -0.00023
H7 -0.00003 -0.00008 -0.00125
H8 0.00023 0.00005 -0.00075
H9 -0.00030 0.00022 -0.00069
H10 0.00031 0.00017 -0.00129
H11 0.00037 0.00021 -0.00118
H12 0.00003 0.00014 -0.00058
H13 -0.00041 0.00040 0.00026
H14 0.00012 -0.00005 -0.00061
H15 -0.00093 -0.00011 -0.00089
H16 -0.00002 0.00044 -0.00148
H17 0.00013 0.00011 -0.00063
H18 0.00058 -0.00036 -0.00081
H19 -0.00057 0.00075 0.00039
H20 -0.00043 0.00022 -0.00043
H21 0.00028 0.00083 0.00065
H22 0.00095 -0.00038 0.00055
H23 0.00001 -0.00057 -0.00022
H24 -0.00054 -0.00021 -0.00076
H25 0.00034 0.00028 0.00145
H26 0.00023 -0.00031 0.00112
H27 -0.00002 -0.00148 0.00251
H28 -0.00002 -0.00061 0.00061
H29 0.00011 -0.00116 0.00215
H30 0.00083 -0.00114 -0.00027
H31 -0.00080 0.00068 0.00106
H32 -0.00599 -0.00075 0.00558
H33 -0.00106 0.00058 0.00186
H34 0.00031 0.00190 0.00575
H35 -0.00060 0.00018 -0.00006
H36 0.00094 0.00048 -0.00061
Zn1 0.00049 -0.00017 0.00104
Zn2 -0.00045 0.00031 0.00100
Zn3 0.00080 -0.00047 0.00084
Zn4 -0.00017 -0.00068 0.00109
Zn5 -0.00056 0.00070 0.00148
Zn6 -0.00032 -0.00017 0.00104
Zn7 0.00454 -0.00315 0.00303
Zn8 -0.00114 -0.00078 0.00081
Zn9 0.00387 0.00107 0.00372
Zn10 -0.00063 0.00446 0.00390
Zn11 -0.00019 -0.00036 0.00246
Zn12 0.00079 -0.00118 0.00058
Rb1 0.00009 -0.00034 0.00305
Rb2 0.00036 -0.00038 0.00208
Rb3 -0.00033 0.00038 0.00059
Rb4 -0.00024 0.00026 0.00196
Cs1 0.00024 -0.00007 0.00109
Cs2 0.00032 0.00303 -0.03593
Cs3 -0.00034 -0.00014 0.00055
Cs4 -0.00106 -0.00117 -0.00377
Au1 0.00093 -0.00039 -0.00215
Au2 -0.00144 -0.00018 0.00025
Au3 0.00139 -0.00052 -0.00055
Au4 -0.00091 -0.00066 0.00007

Cs2 moved by 0.00199 0.00056 -0.01486; energy -128958.044745
H1 -0.00009 0.00017 0.00010
H2 0.00006 0.00014 -0.00028
H3 0.00005 -0.00001 -0.00002
H4 -0.00004 0.00009 0.00029
H5 0.00001 0.00010 0.00040
H6 0.00028 -0.00017 -0.00013
H7 -0.00022 0.00016 0.00135
H8 -0.00005 -0.00067 0.00143
H9 0.00006 0.00014 0.00066
H10 0.00017 0.00015 0.00078
H11 0.00007 -0.00002 0.00080
H12 0.00013 -0.00017 0.00081
H13 -0.00052 0.00001 0.00147
H14 -0.00029 -0.00008 0.00081
H15 -0.00057 0.00013 0.00044
H16 -0.00008 -0.00016 0.00056
H17 -0.00020 0.00012 0.00080
H18 0.00076 0.00007 0.00068
H19 0.00025 -0.00071 -0.00030
H20 0.00003 -0.00001 0.00057
H21 -0.00113 -0.00045 -0.00059
H22 -0.00110 0.00036 -0.00099
H23 -0.00039 0.00023 -0.00009
H24 -0.00014 0.00041 0.00024
H25 -0.00001 0.00014 -0.00115
H26 0.00005 -0.00015 -0.00103
H27 -0.00040 0.00165 -0.00253
H28 0.00055 0.00067 -0.00035
H29 0.00001 0.00125 -0.00224
H30 -0.00101 0.00156 0.00069
H31 0.00027 0.00000 0.00126
H32 0.00593 0.00021 -0.00594
H33 -0.00052 -0.00057 -0.00266
H34 -0.00026 -0.00216 -0.00542
H35 0.00033 -0.00017 -0.00031
H36 0.00026 -0.00089 0.00128
Zn1 -0.00010 -0.00020 -0.00072
Zn2 0.00051 0.00012 -0.00087
Zn3 0.00061 -0.00016 -0.00085
Zn4 -0.00074 0.00028 -0.00069
Zn5 -0.00010 -0.00015 -0.00068
Zn6 0.00013 -0.00026 -0.00069
Zn7 -0.00354 0.00351 -0.00235
Zn8 0.00121 0.00055 -0.00102
Zn9 -0.00265 -0.00213 -0.00305
Zn10 0.00042 -0.00462 -0.00431
Zn11 -0.00085 0.00160 -0.00256
Zn12 -0.00087 0.00058 -0.00142
Rb1 0.00098 0.00032 -0.00319
Rb2 0.00008 -0.00038 -0.00207
Rb3 -0.00006 -0.00007 -0.00115
Rb4 -0.00053 0.00020 -0.00213
Cs1 0.00037 -0.00006 -0.00110
Cs2 -0.00007 -0.00299 0.03615
Cs3 -0.00019 -0.00009 -0.00130
Cs4 0.00055 0.00099 0.00415
Au1 0.00125 0.00012 -0.00088
Au2 0.00026 0.00058 -0.00041
Au3 0.00221 -0.00022 -0.00041
Au4 -0.00112 0.00111 0.00015

Cs3 moved by 0.01500 -0.00001 0.00001; energy -128958.044789
H1 -0.00041 0.00034 0.00089
H2 -0.00001 0.00009 -0.00014
H3 -0.00008 0.00018 0.00000
H4 -0.00001 0.00008 0.00010
H5 0.00006 0.00007 0.00033
H6 0.00036 -0.00023 -0.00010
H7 -0.00027 -0.00026 0.00014
H8 -0.00050 -0.00087 0.00043
H9 0.00145 0.00265 -0.00215
H10 0.00024 0.00013 -0.00013
H11 0.00023 0.00009 -0.00013
H12 0.00005 -0.00001 0.00010
H13 -0.00092 0.00042 0.00134
H14 0.00008 -0.00009 0.00006
H15 0.00154 -0.00303 -0.00183
H16 -0.00006 0.00014 -0.00043
H17 -0.00001 0.00011 0.00006
H18 0.00065 -0.00015 -0.00008
H19 -0.00017 0.00002 0.00004
H20 -0.00019 0.00012 0.00004
H21 -0.00038 0.00021 0.00006
H22 -0.00007 -0.00005 -0.00018
H23 -0.00018 -0.00016 -0.00015
H24 -0.00036 0.00010 -0.00027
H25 0.00017 0.00022 0.00016
H26 0.00015 -0.00024 0.00007
H27 -0.00019 0.00002 0.00005
H28 0.00024 -0.00013 0.00031
H29 0.00028 0.00020 -0.00016
H30 -0.00044 0.00051 0.00027
H31 -0.00025 0.00033 0.00121
H32 -0.00017 -0.00028 -0.00010
H33 -0.00077 0.00005 -0.00031
H34 0.00010 -0.00022 -0.00011
H35 0.00083 -0.00013 0.00164
H36 0.00112 0.00024 -0.00057
Zn1 0.00299 0.00190 -0.00087
Zn2 0.00019 0.00075 0.00011
Zn3 0.00534 -0.00207 -0.00068
Zn4 -0.00039 -0.00018 0.00014
Zn5 -0.00029 0.00027 0.00037
Zn6 -0.00018 -0.00024 0.00013
Zn7 0.00051 0.00015 0.00035
Zn8 0.00003 -0.00012 -0.00011
Zn9 0.00062 -0.00050 0.00037
Zn10 0.00064 -0.00064 -0.00083
Zn11 0.00323 0.00322 -0.00274
Zn12 0.00194 -0.00043 0.00178
Rb1 0.00053 -0.00001 -0.00003
Rb2 0.00021 -0.00061 -0.00028
Rb3 -0.00019 0.00015 -0.00026
Rb4 0.00028 0.00027 0.00030
Cs1 -0.00100 -0.00015 0.00023
Cs2 0.00028 0.00008 0.00003
Cs3 -0.02995 -0.00114 0.00481
Cs4 -0.00036 -0.00007 -0.00014
Au1 0.00109 -0.00013 -0.00150
Au2 -0.00061 0.00020 -0.00009
Au3 0.01531 -0.00130 -0.00175
Au4 -0.00232 0.00009 0.00020

Cs3 moved by -0.01500 0.00001 -0.00001; energy -128958.044798
H1 0.00019 -0.00023 -0.00099
H2 -0.00004 0.00010 -0.00016
H3 0.00008 -0.00017 0.00013
H4 0.00001 0.00008 0.00010
H5 -0.00010 0.00014 0.00074
H6 0.00008 0.00001 -0.00026
H7 0.00001 0.00034 -0.00005
H8 0.00067 0.00024 0.00024
H9 -0.00171 -0.00235 0.00216
H10 0.00024 0.00020 -0.00038
H11 0.00021 0.00010 -0.00024
H12 0.00011 -0.00002 0.00013
H13 0.00006 0.00000 0.00041
H14 -0.00024 -0.00004 0.00014
H15 -0.00313 0.00317 0.00142
H16 -0.00004 0.00014 -0.00049
H17 -0.00007 0.00012 0.00011
H18 0.00069 -0.00013 -0.00004
H19 -0.00016 0.00003 0.00005
H20 -0.00021 0.00008 0.00010
H21 -0.00046 0.00017 0.00001
H22 -0.00009 0.00003 -0.00025
H23 -0.00020 -0.00018 -0.00015
H24 -0.00031 0.00010 -0.00025
H25 0.00015 0.00021 0.00014
H26 0.00013 -0.00022 0.00004
H27 -0.00020 0.00003 0.00004
H28 0.00029 0.00019 -0.00006
H29 -0.00018 -0.00002 -0.00003
H30 0.00027 -0.00007 0.00015
H31 -0.00026 0.00035 0.00112
H32 -0.00016 -0.00027 -0.00009
H33 -0.00077 0.00005 -0.00031
H34 -0.00006 -0.00013 0.00005
H35 -0.00112 0.00015 -0.00206
H36 0.00012 -0.00066 0.00127
Zn1 -0.00258 -0.00237 0.00126
Zn2 -0.00018 -0.00033 0.00004
Zn3 -0.00393 0.00156 0.00072
Zn4 -0.00052 -0.00023 0.00026
Zn5 -0.00037 0.00029 0.00042
Zn6 -0.00001 -0.00019 0.00021
Zn7 0.00053 0.00015 0.00035
Zn8 0.00004 -0.00012 -0.00010
Zn9 0.00063 -0.00051 0.00038
Zn10 -0.00083 0.00033 0.00026
Zn11 -0.00420 -0.00186 0.00249
Zn12 -0.00201 -0.00014 -0.00271
Rb1 0.00053 -0.00001 -0.00007
Rb2 0.00023 -0.00014 0.00028
Rb3 -0.00020 0.00016 -0.00029
Rb4 -0.00105 0.00018 -0.00047
Cs1 0.00162 0.00004 -0.00023
Cs2 0.00015 0.00008 0.00017
Cs3 0.02906 0.00080 -0.00540
Cs4 -0.00016 -0.00012 0.00055
Au1 0.00110 -0.00013 -0.00152
Au2 -0.00059 0.00019 -0.00007
Au3 -0.01137 0.00047 0.00065
Au4 0.00028 0.00039 0.00005

Cs3 moved by -0.00082 0.01498 -0.00002; energy -128958.044843
H1 0.00003 0.00065 0.00235
H2 -0.00002 0.00012 -0.00017
H3 0.00029 -0.00034 0.00009
H4 0.00000 0.00005 0.00012
H5 -0.00003 0.00040 0.00069
H6 -0.00002 0.00022 -0.00012
H7 -0.00061 -0.00060 0.00005
H8 0.00018 -0.00077 0.00023
H9 0.00250 0.00373 -0.00274
H10 0.00020 0.00020 -0.00011
H11 0.00024 0.00012 -0.00029
H12 0.00010 -0.00002 0.00015
H13 -0.00070 0.00019 0.00052
H14 -0.00044 -0.00217 -0.00014
H15 -0.00509 0.00488 0.00166
H16 -0.00004 0.00013 -0.00047
H17 -0.00005 0.00021 0.00007
H18 0.00067 -0.00014 -0.00008
H19 -0.00015 0.00004 0.00004
H20 -0.00019 0.00010 0.00007
H21 -0.00041 0.00016 0.00002
H22 -0.00008 0.00002 -0.00027
H23 -0.00019 -0.00018 -0.00015
H24 -0.00035 0.00015 -0.00023
H25 0.00016 0.00021 0.00012
H26 0.00014 -0.00024 0.00007
H27 -0.00019 0.00003 0.00004
H28 0.00063 0.00037 0.00003
H29 0.00002 0.00032 -0.00027
H30 0.00046 0.00008 -0.00046
H31 -0.00027 0.00034 0.00119
H32 -0.00017 -0.00028 -0.00010
H33 -0.00077 0.00005 -0.00030
H34 0.00008 -0.00010 0.00011
H35 -0.00028 0.00072 -0.00063
H36 0.00190 0.00129 -0.00132
Zn1 0.00220 0.00156 -0.00092
Zn2 0.00063 0.00156 0.00013
Zn3 -0.00169 0.00072 0.00045
Zn4 -0.00044 -0.00016 0.00011
Zn5 -0.00035 0.00030 0.00046
Zn6 -0.00012 -0.00034 0.00014
Zn7 0.00051 0.00014 0.00036
Zn8 0.00004 -0.00010 -0.00010
Zn9 0.00063 -0.00050 0.00036
Zn10 -0.00139 -0.00012 0.00045
Zn11 0.00319 0.00199 -0.00211
Zn12 -0.00069 -0.00106 -0.00071
Rb1 0.00053 0.00000 -0.00004
Rb2 0.00013 0.00065 0.00030
Rb3 -0.00020 0.00015 -0.00029
Rb4 -0.00044 -0.00021 -0.00012
Cs1 0.00033 0.00924 0.00061
Cs2 0.00022 0.00019 0.00008
Cs3 0.00053 -0.02275 0.00257
Cs4 -0.00016 -0.00042 0.00001
Au1 0.00111 -0.00011 -0.00151
Au2 -0.00060 0.00019 -0.00008
Au3 0.00038 -0.00116 0.00003
Au4 -0.00185 0.00026 0.00006

Cs3 moved by 0.00082 -0.01498 0.00002; energy -128958.044847
H1 -0.00023 -0.00055 -0.00240
H2 -0.00002 0.00007 -0.00013
H3 -0.00029 0.00035 0.00004
H4 0.00000 0.00011 0.00008
H5 -0.00001 -0.00018 0.00039
H6 0.00046 -0.00044 -0.00023
H7 0.00034 0.00068 0.00006
H8 -0.00001 0.00016 0.00045
H9 -0.00286 -0.00347 0.00281
H10 0.00028 0.00012 -0.00040
H11 0.00021 0.00007 -0.00009
H12 0.00006 -0.00002 0.00007
H13 -0.00022 0.00022 0.00120
H14 0.00025 0.00204 0.00033
H15 0.00338 -0.00469 -0.00202
H16 -0.00005 0.00015 -0.00045
H17 -0.00002 0.00002 0.00009
H18 0.00067 -0.00015 -0.00005
H19 -0.00017 0.00002 0.00005
H20 -0.00020 0.00010 0.00007
H21 -0.00044 0.00023 0.00005
H22 -0.00008 -0.00004 -0.00016
H23 -0.00018 -0.00016 -0.00016
H24 -0.00032 0.00006 -0.00028
H25 0.00016 0.00021 0.00018
H26 0.00014 -0.00022 0.00004
H27 -0.00019 0.00002 0.00005
H28 -0.00009 -0.00031 0.00021
H29 0.00008 -0.00015 0.00008
H30 -0.00065 0.00034 0.00088
H31 -0.00025 0.00034 0.00114
H32 -0.00017 -0.00027 -0.00009
H33 -0.00077 0.00006 -0.00031
H34 -0.00003 -0.00025 -0.00015
H35 0.00002 -0.00071 0.00026
H36 -0.00064 -0.00165 0.00193
Zn1 -0.00182 -0.00193 0.00126
Zn2 -0.00055 -0.00113 0.00001
Zn3 0.00307 -0.00135 -0.00045
Zn4 -0.00047 -0.00025 0.00029
Zn5 -0.00032 0.00026 0.00034
Zn6 -0.00008 -0.00009 0.00020
Zn7 0.00052 0.00016 0.00035
Zn8 0.00003 -0.00013 -0.00011
Zn9 0.00062 -0.00052 0.00038
Zn10 0.00121 -0.00014 -0.00097
Zn11 -0.00421 -0.00073 0.00192
Zn12 0.00062 0.00047 -0.00013
Rb1 0.00053 -0.00003 -0.00005
Rb2 0.00031 -0.00141 -0.00028
Rb3 -0.00019 0.00016 -0.00027
Rb4 -0.00033 0.00067 -0.00006
Cs1 0.00025 -0.00950 -0.00074
Cs2 0.00022 -0.00003 0.00012
Cs3 -0.00072 0.02251 -0.00339
Cs4 -0.00036 0.00022 0.00041
Au1 0.00108 -0.00015 -0.00151
Au2 -0.00060 0.00021 -0.00008
Au3 0.00322 0.00044 -0.00098
Au4 -0.00020 0.00020 0.00019

Cs3 moved by -0.00199 -0.00056 0.01486; energy -128958.044823
H1 0.00028 0.00173 0.00335
H2 0.00004 0.00007 -0.00030
H3 -0.00055 0.00053 0.00038
H4 -0.00010 0.00005 0.00024
H5 0.00022 0.00123 0.00266
H6 0.00078 -0.00042 -0.00070
H7 -0.00030 -0.00005 0.00100
H8 -0.00052 -0.00072 0.00142
H9 -0.00204 -0.00280 0.00300
H10 0.00049 0.00041 -0.00103
H11 0.00040 0.00005 -0.00086
H12 0.00000 0.00010 -0.00012
H13 0.00035 -0.00011 0.00289
H14 -0.00068 -0.00043 0.00075
H15 -0.00174 0.00190 0.00221
H16 -0.00015 0.00026 -0.00099
H17 0.00002 0.00013 -0.00045
H18 0.00063 -0.00021 -0.00031
H19 -0.00022 -0.00003 0.00003
H20 -0.00024 0.00016 0.00014
H21 -0.00032 0.00029 0.00005
H22 -0.00003 -0.00018 -0.00019
H23 -0.00017 -0.00014 -0.00014
H24 -0.00046 0.00007 -0.00020
H25 0.00021 0.00020 -0.00048
H26 0.00018 -0.00013 -0.00051
H27 -0.00030 0.00008 -0.00026
H28 0.00007 -0.00020 0.00067
H29 -0.00043 -0.00001 0.00067
H30 0.00091 -0.00077 -0.00021
H31 -0.00042 0.00049 0.00039
H32 -0.00009 -0.00027 -0.00040
H33 -0.00084 0.00001 -0.00059
H34 0.00029 -0.00053 0.00128
H35 0.00145 -0.00068 0.00347
H36 -0.00025 -0.00159 0.00349
Zn1 -0.00255 -0.00151 -0.00071
Zn2 0.00140 0.00046 -0.00097
Zn3 -0.00057 -0.00005 -0.00211
Zn4 -0.00045 -0.00057 0.00076
Zn5 -0.00033 0.00047 0.00090
Zn6 -0.00050 -0.00025 0.00074
Zn7 0.00063 -0.00008 0.00080
Zn8 -0.00012 -0.00012 0.00034
Zn9 0.00068 -0.00039 0.00082
Zn10 -0.00265 0.00083 -0.00047
Zn11 -0.00499 -0.00221 0.00073
Zn12 0.00363 -0.00026 0.00094
Rb1 0.00055 -0.00001 0.00033
Rb2 -0.00059 -0.00001 0.00053
Rb3 -0.00018 0.00015 0.00016
Rb4 0.00033 0.00028 0.00095
Cs1 0.00079 0.00039 -0.00149
Cs2 0.00021 0.00009 0.00104
Cs3 0.00878 0.00392 -0.02406
Cs4 -0.00068 -0.00031 0.00297
Au1 0.00134 -0.00020 -0.00161
Au2 -0.00048 0.00006 -0.00024
Au3 -0.00033 0.00025 -0.00140
Au4 -0.00039 0.00057 0.00074

Cs3 moved by 0.00199 0.00056 -0.01486; energy -128958.044833
H1 -0.00049 -0.00156 -0.00326
H2 -0.00009 0.00012 -0.00001
H3 0.00054 -0.00052 -0.00024
H4 0.00010 0.00011 -0.00003
H5 -0.00022 -0.00092 -0.00148
H6 -0.00033 0.00020 0.00033
H7 0.00005 0.00013 -0.00089
H8 0.00070 0.00010 -0.00073
H9 0.00172 0.00305 -0.00298
H10 -0.00001 -0.00008 0.00052
H11 0.00005 0.00014 0.00048
H12 0.00017 -0.00013 0.00035
H13 -0.00127 0.00053 -0.00116
H14 0.00051 0.00030 -0.00054
H15 0.00021 -0.00186 -0.00267
H16 0.00006 0.00003 0.00007
H17 -0.00009 0.00011 0.00062
H18 0.00072 -0.00007 0.00019
H19 -0.00010 0.00008 0.00005
H20 -0.00016 0.00004 0.00000
H21 -0.00053 0.00009 0.00001
H22 -0.00013 0.00016 -0.00024
H23 -0.00021 -0.00020 -0.00016
H24 -0.00021 0.00014 -0.00032
H25 0.00011 0.00023 0.00078
H26 0.00010 -0.00033 0.00062
H27 -0.00008 -0.00004 0.00035
H28 0.00047 0.00026 -0.00044
H29 0.00053 0.00018 -0.00086
H30 -0.00109 0.00120 0.00061
H31 -0.00010 0.00019 0.00194
H32 -0.00024 -0.00028 0.00021
H33 -0.00070 0.00009 -0.00003
H34 -0.00025 0.00017 -0.00133
H35 -0.00185 0.00073 -0.00406
H36 0.00155 0.00130 -0.00294
Zn1 0.00294 0.00112 0.00103
Zn2 -0.00136 -0.00004 0.00111
Zn3 0.00198 -0.00059 0.00209
Zn4 -0.00047 0.00016 -0.00035
Zn5 -0.00034 0.00009 -0.00010
Zn6 0.00030 -0.00017 -0.00039
Zn7 0.00041 0.00038 -0.00009
Zn8 0.00019 -0.00012 -0.00055
Zn9 0.00057 -0.00063 -0.00007
Zn10 0.00250 -0.00114 -0.00005
Zn11 0.00400 0.00354 -0.00090
Zn12 -0.00375 -0.00031 -0.00183
Rb1 0.00051 -0.00001 -0.00042
Rb2 0.00103 -0.00074 -0.00053
Rb3 -0.00021 0.00016 -0.00072
Rb4 -0.00110 0.00018 -0.00112
Cs1 -0.00018 -0.00050 0.00150
Cs2 0.00022 0.00007 -0.00083
Cs3 -0.00925 -0.00442 0.02344
Cs4 0.00017 0.00012 -0.00259
Au1 0.00085 -0.00006 -0.00141
Au2 -0.00072 0.00034 0.00008
Au3 0.00394 -0.00099 0.00045
Au4 -0.00165 -0.00011 -0.00049

Cs4 moved by 0.01500 -0.00001 0.00001; energy -128958.044851
H1 -0.00011 0.00005 -0.00004
H2 -0.00003 0.00010 -0.00014
H3 0.00000 0.00001 0.00007
H4 0.00000 0.00007 0.00009
H5 -0.00002 0.00012 0.00055
H6 0.00021 -0.00010 -0.00018
H7 -0.00014 0.00005 -0.00005
H8 0.00012 -0.00031 0.00023
H9 -0.00019 0.00019 -0.00005
H10 0.00022 0.00015 -0.00034
H11 0.00022 0.00010 -0.00025
H12 0.00003 0.00001 0.00005
H13 -0.00034 0.00042 0.00046
H14 -0.00003 -0.00006 0.00010
H15 -0.00081 -0.00003 -0.00019
H16 -0.00019 0.00020 -0.00068
H17 -0.00002 0.00012 0.00005
H18 0.00066 -0.00014 -0.00009
H19 0.00059 -0.00018 0.00075
H20 0.00013 -0.00026 0.00009
H21 0.00116 0.00164 -0.00040
H22 0.00153 -0.00179 -0.00088
H23 0.00126 -0.00064 0.00028
H24 0.00003 0.00118 -0.00030
H25 0.00093 0.00048 -0.00012
H26 0.00060 -0.00042 -0.00021
H27 -0.00032 0.00053 0.00090
H28 0.00096 -0.00106 0.00052
H29 -0.00037 0.00019 -0.00067
H30 0.00109 -0.00026 0.00036
H31 -0.00056 0.00017 0.00094
H32 -0.00024 -0.00021 -0.00026
H33 -0.00066 -0.00016 0.00011
H34 0.00013 -0.00010 -0.00006
H35 0.00409 0.00006 -0.00390
H36 0.00171 0.00007 0.00075
Zn1 0.00038 -0.00031 0.00020
Zn2 -0.00009 0.00021 0.00013
Zn3 0.00087 -0.00021 0.00014
Zn4 -0.00043 -0.00028 0.00025
Zn5 -0.00025 0.00032 0.00049
Zn6 -0.00015 -0.00023 0.00022
Zn7 -0.00053 -0.00091 -0.00075
Zn8 -0.00006 -0.00046 -0.00003
Zn9 0.00005 -0.00029 0.00063
Zn10 0.00127 -0.00336 0.00335
Zn11 -0.00082 0.00158 0.00231
Zn12 0.00546 -0.00034 0.00053
Rb1 0.00061 -0.00002 -0.00006
Rb2 0.00024 -0.00038 0.00015
Rb3 0.00020 0.00018 -0.00009
Rb4 -0.00038 0.00023 0.00009
Cs1 0.00029 -0.00016 -0.00076
Cs2 0.00195 0.00155 -0.00043
Cs3 -0.00036 -0.00002 -0.00082
Cs4 -0.02159 0.00308 -0.00056
Au1 0.00145 -0.00019 -0.00176
Au2 -0.00019 0.00029 -0.00015
Au3 0.00119 -0.00061 -0.00070
Au4 -0.00074 0.00017 0.00010

Cs4 moved by -0.01500 0.00001 -0.00001; energy -128958.044857
H1 -0.00009 0.00007 -0.00004
H2 -0.00002 0.00010 -0.00016
H3 0.00000 0.00000 0.00006
H4 0.00000 0.00008 0.00011
H5 -0.00003 0.00010 0.00053
H6 0.00023 -0.00011 -0.00018
H7 -0.00011 0.00004 0.00015
H8 0.00006 -0.00032 0.00045
H9 -0.00005 0.00017 0.00002
H10 0.00026 0.00018 -0.00017
H11 0.00023 0.00009 -0.00014
H12 0.00014 -0.00004 0.00018
H13 -0.00059 0.00000 0.00126
H14 -0.00014 -0.00007 0.00010
H15 -0.00069 0.00005 -0.00026
H16 0.00010 0.00009 -0.00024
H17 -0.00005 0.00011 0.00012
H18 0.00068 -0.00015 -0.00004
H19 -0.00100 0.00023 -0.00068
H20 -0.00055 0.00048 0.00007
H21 -0.00204 -0.00134 0.00046
H22 -0.00172 0.00186 0.00045
H23 -0.00170 0.00034 -0.00064
H24 -0.00074 -0.00100 -0.00019
H25 -0.00062 -0.00006 0.00041
H26 -0.00033 -0.00005 0.00033
H27 -0.00005 -0.00047 -0.00081
H28 -0.00027 0.00108 -0.00021
H29 0.00055 -0.00002 0.00051
H30 -0.00129 0.00073 0.00002
H31 0.00004 0.00052 0.00142
H32 -0.00010 -0.00034 0.00007
H33 -0.00087 0.00026 -0.00071
H34 -0.00009 -0.00026 0.00001
H35 -0.00454 -0.00006 0.00373
H36 -0.00052 -0.00051 -0.00010
Zn1 0.00002 -0.00006 0.00012
Zn2 0.00014 0.00021 0.00001
Zn3 0.00054 -0.00042 -0.00015
Zn4 -0.00047 -0.00013 0.00015
Zn5 -0.00042 0.00024 0.00031
Zn6 -0.00005 -0.00020 0.00013
Zn7 0.00154 0.00122 0.00147
Zn8 0.00015 0.00023 -0.00016
Zn9 0.00119 -0.00073 0.00013
Zn10 -0.00146 0.00303 -0.00379
Zn11 -0.00024 -0.00030 -0.00242
Zn12 -0.00548 -0.00025 -0.00126
Rb1 0.00045 0.00000 -0.00004
Rb2 0.00020 -0.00038 -0.00014
Rb3 -0.00059 0.00013 -0.00048
Rb4 -0.00039 0.00023 -0.00027
Cs1 0.00032 0.00004 0.00074
Cs2 -0.00152 -0.00137 0.00062
Cs3 -0.00016 -0.00021 0.00005
Cs4 0.02129 -0.00324 0.00051
Au1 0.00074 -0.00007 -0.00125
Au2 -0.00102 0.00010 -0.00001
Au3 0.00241 -0.00013 -0.00026
Au4 -0.00129 0.00030 0.00015

Cs4 moved by -0.00082 0.01498 -0.00002; energy -128958.044804
H1 -0.00009 0.00006 -0.00005
H2 -0.00002 0.00010 -0.00015
H3 0.00000 0.00001 0.00006
H4 -0.00001 0.00008 0.00010
H5 -0.00003 0.00011 0.00054
H6 0.00022 -0.00011 -0.00018
H7 -0.00014 0.00004 0.00006
H8 0.00008 -0.00026 0.00038
H9 -0.00007 0.00018 0.00003
H10 0.00029 0.00026 -0.00026
H11 0.00023 0.00012 -0.00029
H12 0.00007 -0.00003 0.00012
H13 -0.00056 0.00016 0.00114
H14 -0.00011 -0.00009 0.00010
H15 -0.00084 -0.00002 -0.00030
H16 0.00008 0.00011 -0.00032
H17 -0.00003 0.00012 0.00009
H18 0.00070 -0.00009 -0.00001
H19 -0.00087 0.00040 -0.00045
H20 -0.00143 0.00185 0.00016
H21 0.00025 0.00091 -0.00023
H22 -0.00151 0.00130 0.00034
H23 -0.00003 -0.00034 0.00012
H24 0.00113 0.00226 -0.00040
H25 -0.00006 0.00008 -0.00043
H26 -0.00018 0.00111 -0.00108
H27 0.00026 -0.00035 -0.00084
H28 0.00050 0.00171 0.00047
H29 -0.00054 0.00120 -0.00045
H30 -0.00124 0.00455 -0.00278
H31 -0.00046 0.00036 0.00252
H32 -0.00028 -0.00103 -0.00004
H33 -0.00088 -0.00006 0.00038
H34 0.00012 -0.00032 -0.00001
H35 0.00019 0.00141 -0.00026
H36 0.00067 0.00123 0.00205
Zn1 0.00019 -0.00002 0.00003
Zn2 0.00004 0.00024 0.00003
Zn3 0.00062 -0.00025 0.00003
Zn4 -0.00051 -0.00015 0.00028
Zn5 -0.00034 0.00015 0.00029
Zn6 -0.00013 -0.00014 0.00012
Zn7 -0.00015 0.00140 0.00439
Zn8 0.00040 0.00249 0.00039
Zn9 0.00067 -0.00053 -0.00143
Zn10 -0.00402 0.00321 -0.00523
Zn11 0.00096 0.00134 0.00231
Zn12 -0.00047 -0.00247 -0.00114
Rb1 0.00052 0.00014 -0.00003
Rb2 0.00022 -0.00037 -0.00001
Rb3 -0.00021 -0.00012 -0.00035
Rb4 -0.00038 0.00023 -0.00013
Cs1 0.00009 0.00090 0.00038
Cs2 0.00169 0.00481 -0.00058
Cs3 -0.00023 -0.00044 -0.00059
Cs4 0.00406 -0.02776 0.00267
Au1 0.00120 0.00016 -0.00098
Au2 -0.00085 -0.00008 -0.00010
Au3 0.00231 0.00002 -0.00039
Au4 -0.00107 0.00021 -0.00010

Cs4 moved by 0.00082 -0.01498 0.00002; energy -128958.044806
H1 -0.00011 0.00006 -0.00004
H2 -0.00002 0.00010 -0.00015
H3 0.00000 0.00000 0.00007
H4 0.00000 0.00008 0.00010
H5 -0.00002 0.00011 0.00054
H6 0.00022 -0.00011 -0.00018
H7 -0.00011 0.00004 0.00004
H8 0.00010 -0.00036 0.00031
H9 -0.00016 0.00018 -0.00006
H10 0.00019 0.00007 -0.00025
H11 0.00022 0.00007 -0.00009
H12 0.00009 0.00000 0.00010
H13 -0.00037 0.00026 0.00058
H14 -0.00006 -0.00004 0.00010
H15 -0.00066 0.00004 -0.00014
H16 -0.00017 0.00018 -0.00060
H17 -0.00004 0.00011 0.00008
H18 0.00064 -0.00020 -0.00011
H19 0.00054 -0.00035 0.00054
H20 0.00094 -0.00158 0.00002
H21 -0.00112 -0.00059 0.00029
H22 0.00130 -0.00123 -0.00078
H23 -0.00034 0.00000 -0.00042
H24 -0.00190 -0.00214 -0.00010
H25 0.00037 0.00022 0.00068
H26 0.00044 -0.00148 0.00109
H27 -0.00065 0.00039 0.00094
H28 0.00006 -0.00167 -0.00021
H29 0.00064 -0.00102 0.00028
H30 0.00112 -0.00430 0.00339
H31 -0.00006 0.00034 -0.00015
H32 -0.00006 0.00048 -0.00014
H33 -0.00066 0.00017 -0.00099
H34 -0.00008 -0.00004 -0.00004
H35 -0.00041 -0.00140 -0.00016
H36 0.00055 -0.00164 -0.00130
Zn1 0.00021 -0.00035 0.00029
Zn2 0.00001 0.00018 0.00010
Zn3 0.00079 -0.00039 -0.00005
Zn4 -0.00040 -0.00026 0.00011
Zn5 -0.00032 0.00041 0.00051
Zn6 -0.00006 -0.00029 0.00022
Zn7 0.00121 -0.00111 -0.00375
Zn8 -0.00031 -0.00273 -0.00060
Zn9 0.00058 -0.00049 0.00217
Zn10 0.00389 -0.00353 0.00481
Zn11 -0.00201 -0.00008 -0.00245
Zn12 0.00039 0.00189 0.00028
Rb1 0.00054 -0.00017 -0.00007
Rb2 0.00022 -0.00039 0.00002
Rb3 -0.00018 0.00043 -0.00021
Rb4 -0.00038 0.00023 -0.00005
Cs1 0.00052 -0.00103 -0.00039
Cs2 -0.00119 -0.00461 0.00076
Cs3 -0.00029 0.00021 -0.00018
Cs4 -0.00456 0.02779 -0.00248
Au1 0.00099 -0.00042 -0.00203
Au2 -0.00037 0.00047 -0.00006
Au3 0.00130 -0.00076 -0.00057
Au4 -0.00096 0.00026 0.00036

Cs4 moved by -0.00199 -0.00056 0.01486; energy -128958.044719
H1 -0.00006 0.00000 -0.00024
H2 -0.00007 0.00010 -0.00004
H3 -0.00009 0.00006 0.00017
H4 -0.00001 0.00002 -0.00004
H5 -0.00010 0.00005 0.00071
H6 0.00020 -0.00007 -0.00025
H7 -0.00005 0.00004 -0.00095
H8 0.00025 -0.00018 -0.00058
H9 -0.00020 0.00032 -0.00073
H10 0.00031 0.00006 -0.00159
H11 0.00033 0.00043 -0.00134
H12 -0.00010 0.00000 -0.00054
H13 -0.00035 0.00051 -0.00018
H14 0.00008 -0.00007 -0.00053
H15 -0.00087 -0.00020 -0.00099
H16 0.00000 0.00030 -0.00105
H17 0.00018 0.00013 -0.00065
H18 0.00049 -0.00025 -0.00067
H19 0.00084 -0.00033 0.00079
H20 -0.00019 -0.00038 0.00017
H21 -0.00100 -0.00081 0.00029
H22 -0.00088 0.00148 -0.00006
H23 -0.00037 -0.00002 -0.00045
H24 -0.00006 0.00050 -0.00041
H25 -0.00022 -0.00033 0.00089
H26 0.00006 -0.00108 0.00181
H27 0.00053 -0.00115 -0.00048
H28 0.00021 0.00021 0.00123
H29 -0.00028 -0.00017 0.00067
H30 0.00103 -0.00310 0.00418
H31 -0.00063 0.00247 0.00805
H32 -0.00063 -0.00016 0.00016
H33 -0.00054 0.00064 -0.00108
H34 -0.00031 0.00019 -0.00012
H35 -0.00552 -0.00010 0.00533
H36 0.00086 0.00137 0.00452
Zn1 0.00050 -0.00067 0.00107
Zn2 -0.00019 0.00026 0.00085
Zn3 0.00046 0.00008 0.00104
Zn4 -0.00017 -0.00017 0.00109
Zn5 -0.00021 0.00013 0.00125
Zn6 -0.00062 -0.00014 0.00120
Zn7 -0.00023 0.00457 0.00449
Zn8 0.00097 -0.00087 0.00081
Zn9 0.00095 -0.00143 0.00251
Zn10 0.00393 -0.00395 0.00282
Zn11 0.00241 0.00249 0.00366
Zn12 -0.00190 -0.00091 0.00040
Rb1 0.00048 0.00003 0.00073
Rb2 0.00031 -0.00036 0.00204
Rb3 -0.00030 0.00009 0.00086
Rb4 -0.00018 0.00023 0.00198
Cs1 0.00001 0.00017 0.00075
Cs2 -0.00070 -0.00112 -0.00386
Cs3 -0.00059 -0.00033 0.00243
Cs4 0.00202 0.00305 -0.03961
Au1 0.00144 -0.00092 -0.00161
Au2 -0.00106 0.00004 -0.00012
Au3 0.00089 -0.00071 -0.00026
Au4 -0.00105 -0.00004 -0.00052

Cs4 moved by 0.00199 0.00056 -0.01486; energy -128958.044713
H1 -0.00014 0.00012 0.00016
H2 0.00002 0.00009 -0.00027
H3 0.00009 -0.00005 -0.00004
H4 0.00000 0.00013 0.00024
H5 0.00005 0.00016 0.00038
H6 0.00024 -0.00014 -0.00012
H7 -0.00020 0.00004 0.00105
H8 -0.00007 -0.00045 0.00127
H9 -0.00003 0.00004 0.00070
H10 0.00017 0.00027 0.00108
H11 0.00012 -0.00024 0.00096
H12 0.00027 -0.00003 0.00077
H13 -0.00057 -0.00010 0.00190
H14 -0.00025 -0.00006 0.00074
H15 -0.00062 0.00022 0.00054
H16 -0.00009 -0.00001 0.00012
H17 -0.00026 0.00010 0.00082
H18 0.00085 -0.00004 0.00055
H19 -0.00119 0.00038 -0.00070
H20 -0.00020 0.00058 -0.00003
H21 0.00015 0.00119 -0.00023
H22 0.00072 -0.00149 -0.00039
H23 0.00000 -0.00032 0.00015
H24 -0.00060 -0.00028 -0.00011
H25 0.00054 0.00075 -0.00061
H26 0.00021 0.00069 -0.00179
H27 -0.00093 0.00121 0.00057
H28 0.00032 -0.00014 -0.00098
H29 0.00037 0.00035 -0.00084
H30 -0.00115 0.00336 -0.00365
H31 0.00012 -0.00189 -0.00617
H32 0.00029 -0.00039 -0.00035
H33 -0.00100 -0.00055 0.00048
H34 0.00035 -0.00055 0.00007
H35 0.00498 0.00011 -0.00552
H36 0.00040 -0.00165 -0.00359
Zn1 -0.00011 0.00030 -0.00075
Zn2 0.00024 0.00016 -0.00072
Zn3 0.00095 -0.00071 -0.00105
Zn4 -0.00073 -0.00023 -0.00069
Zn5 -0.00046 0.00043 -0.00046
Zn6 0.00042 -0.00030 -0.00086
Zn7 0.00130 -0.00439 -0.00389
Zn8 -0.00090 0.00064 -0.00102
Zn9 0.00029 0.00044 -0.00181
Zn10 -0.00408 0.00359 -0.00331
Zn11 -0.00343 -0.00116 -0.00373
Zn12 0.00182 0.00032 -0.00124
Rb1 0.00058 -0.00005 -0.00083
Rb2 0.00013 -0.00040 -0.00204
Rb3 -0.00009 0.00022 -0.00142
Rb4 -0.00058 0.00022 -0.00217
Cs1 0.00060 -0.00029 -0.00077
Cs2 0.00113 0.00128 0.00409
Cs3 0.00006 0.00010 -0.00316
Cs4 -0.00241 -0.00310 0.03999
Au1 0.00076 0.00067 -0.00138
Au2 -0.00013 0.00036 -0.00004
Au3 0.00268 -0.00003 -0.00070
Au4 -0.00097 0.00051 0.00078

Au1 moved by 0.01500 -0.00001 0.00001; energy -128958.044453
H1 0.00000 0.00017 -0.00060
H2 0.00004 0.00026 -0.00025
H3 -0.00003 0.00026 0.00028
H4 -0.00003 -0.00022 0.00020
H5 0.00005 0.00008 0.00086
H6 0.00030 -0.00034 -0.00042
H7 -0.00005 0.00011 0.00035
H8 0.00015 -0.00027 0.00034
H9 -0.00018 0.00015 -0.00006
H10 0.00011 0.00155 -0.00104
H11 0.00046 -0.00030 -0.00128
H12 0.00393 0.00297 0.00559
H13 -0.00047 0.00021 0.00082
H14 -0.00004 0.00002 0.00006
H15 -0.00080 0.00003 -0.00030
H16 -0.00074 -0.00143 -0.00056
H17 0.00324 0.00176 -0.00625
H18 0.00253 -0.00499 0.00199
H19 -0.00029 0.00016 0.00014
H20 -0.00020 0.00007 0.00008
H21 -0.00037 0.00019 -0.00001
H22 -0.00010 -0.00001 -0.00020
H23 -0.00016 -0.00031 -0.00025
H24 -0.00042 0.00011 -0.00018
H25 0.00100 0.00166 -0.00177
H26 -0.00043 -0.00097 0.00028
H27 0.00337 -0.00237 0.00301
H28 0.00028 0.00005 0.00012
H29 0.00007 0.00005 -0.00009
H30 -0.00014 0.00023 0.00012
H31 0.00767 0.00093 0.00645
H32 0.00020 -0.00007 -0.00004
H33 0.00199 0.00472 0.00141
H34 -0.00001 -0.00018 0.00005
H35 -0.00010 0.00000 -0.00025
H36 0.00057 -0.00024 0.00025
Zn1 0.00036 -0.00010 0.00009
Zn2 -0.00016 0.00007 -0.00001
Zn3 0.00078 -0.00031 0.00006
Zn4 0.01100 0.00466 0.00995
Zn5 0.00691 0.00103 0.00114
Zn6 0.00753 0.00130 -0.00343
Zn7 0.00999 -0.01250 0.01069
Zn8 0.00007 -0.00152 -0.00152
Zn9 0.00570 0.00266 0.00013
Zn10 -0.00001 -0.00013 -0.00021
Zn11 -0.00048 0.00064 -0.00005
Zn12 -0.00012 -0.00030 -0.00040
Rb1 -0.00055 -0.00048 0.00058
Rb2 0.00069 -0.00066 -0.00040
Rb3 0.00787 0.00012 0.00031
Rb4 -0.00105 0.00060 -0.00107
Cs1 0.00031 -0.00007 0.00009
Cs2 0.00046 0.00006 -0.00003
Cs3 -0.00027 -0.00010 -0.00014
Cs4 0.00010 0.00002 0.00060
Au1 -0.07597 0.00143 -0.02322
Au2 0.00468 -0.00031 -0.00160
Au3 0.00178 -0.00039 -0.00048
Au4 -0.00100 0.00025 0.00013

Au1 moved by -0.01500 0.00001 -0.00001; energy -128958.044419
H1 -0.00020 -0.00005 0.00052
H2 -0.00009 -0.00006 -0.00006
H3 0.00004 -0.00025 -0.00015
H4 0.00002 0.00038 0.00001
H5 -0.00009 0.00013 0.00023
H6 0.00014 0.00012 0.00006
H7 -0.00020 -0.00002 -0.00024
H8 0.00003 -0.00035 0.00035
H9 -0.00006 0.00021 0.00004
H10 0.00037 -0.00120 0.00069
H11 -0.00001 0.00042 0.00099
H12 -0.00380 -0.00302 -0.00540
H13 -0.00046 0.00020 0.00091
H14 -0.00013 -0.00015 0.00015
H15 -0.00070 -0.00001 -0.00014
H16 0.00065 0.00174 -0.00035
H17 -0.00328 -0.00151 0.00634
H18 -0.00123 0.00474 -0.00216
H19 -0.00004 -0.00011 -0.00006
H20 -0.00019 0.00013 0.00007
H21 -0.00048 0.00019 0.00007
H22 -0.00006 -0.00001 -0.00023
H23 -0.00022 -0.00003 -0.00005
H24 -0.00025 0.00009 -0.00033
H25 -0.00067 -0.00127 0.00206
H26 0.00072 0.00049 -0.00020
H27 -0.00369 0.00238 -0.00291
H28 0.00026 0.00001 0.00013
H29 0.00003 0.00012 -0.00008
H30 -0.00005 0.00020 0.00030
H31 -0.00824 -0.00042 -0.00464
H32 -0.00053 -0.00049 -0.00014
H33 -0.00352 -0.00461 -0.00199
H34 0.00005 -0.00018 -0.00009
H35 -0.00017 0.00001 -0.00012
H36 0.00064 -0.00017 0.00044
Zn1 0.00003 -0.00027 0.00023
Zn2 0.00021 0.00035 0.00014
Zn3 0.00063 -0.00032 -0.00008
Zn4 -0.01190 -0.00528 -0.00971
Zn5 -0.00765 -0.00035 -0.00037
Zn6 -0.00759 -0.00164 0.00364
Zn7 -0.00909 0.01280 -0.00972
Zn8 -0.00003 0.00133 0.00132
Zn9 -0.00446 -0.00368 0.00059
Zn10 -0.00018 -0.00014 -0.00031
Zn11 -0.00057 0.00062 -0.00011
Zn12 0.00004 -0.00029 -0.00046
Rb1 0.00160 0.00046 -0.00066
Rb2 -0.00025 -0.00010 0.00040
Rb3 -0.00829 0.00025 -0.00083
Rb4 0.00028 -0.00014 0.00090
Cs1 0.00031 -0.00006 -0.00012
Cs2 -0.00002 0.00010 0.00023
Cs3 -0.00026 -0.00013 -0.00063
Cs4 -0.00061 -0.00022 -0.00020
Au1 0.07829 -0.00148 0.02068
Au2 -0.00587 0.00066 0.00140
Au3 0.00182 -0.00035 -0.00048
Au4 -0.00103 0.00022 0.00013

Au1 moved by -0.00082 0.01498 -0.00002; energy -128958.044148
H1 -0.00005 0.00005 -0.00013
H2 -0.00001 0.00014 -0.00013
H3 0.00008 0.00004 0.00004
H4 -0.00003 -0.00001 0.00010
H5 -0.00006 0.00017 0.00058
H6 0.00012 -0.00013 -0.00008
H7 -0.00008 0.00010 0.00028
H8 0.00007 -0.00030 0.00042
H9 -0.00010 0.00018 0.00010
H10 0.00003 0.00213 0.00192
H11 0.00014 0.00295 -0.00480
H12 -0.00034 0.00060 0.00017
H13 -0.00045 0.00017 0.00100
H14 -0.00010 -0.00002 0.00017
H15 -0.00074 0.00004 -0.00016
H16 0.00095 0.00142 0.00237
H17 0.00006 -0.00017 -0.00021
H18 0.00047 0.00183 -0.00035
H19 -0.00008 0.00010 -0.00007
H20 -0.00018 0.00006 0.00002
H21 -0.00040 0.00018 0.00004
H22 -0.00009 0.00002 -0.00015
H23 -0.00023 -0.00023 -0.00012
H24 -0.00034 0.00010 -0.00026
H25 -0.00056 0.00143 0.00022
H26 -0.00066 0.00335 0.00145
H27 -0.00075 0.00158 -0.00095
H28 0.00026 0.00003 0.00022
H29 0.00004 0.00007 0.00002
H30 -0.00007 0.00022 0.00028
H31 -0.00098 -0.00291 -0.00537
H32 -0.00022 -0.00017 -0.00017
H33 0.00107 0.00285 0.00011
H34 0.00001 -0.00021 0.00015
H35 -0.00016 -0.00001 -0.00012
H36 0.00062 -0.00020 0.00041
Zn1 0.00015 -0.00012 0.00002
Zn2 0.00005 0.00013 -0.00008
Zn3 0.00069 -0.00034 -0.00008
Zn4 0.00779 0.00579 0.02263
Zn5 -0.01028 0.01433 -0.01120
Zn6 0.00449 0.00306 -0.01194
Zn7 -0.01389 0.02345 -0.02608
Zn8 0.00151 -0.00052 0.00017
Zn9 0.00755 0.03428 0.01807
Zn10 -0.00015 -0.00010 -0.00036
Zn11 -0.00055 0.00062 -0.00016
Zn12 0.00002 -0.00028 -0.00050
Rb1 0.00057 0.00016 0.00031
Rb2 0.00036 -0.00086 -0.00018
Rb3 -0.00058 -0.00024 0.00001
Rb4 -0.00055 0.00063 -0.00041
Cs1 0.00031 -0.00007 -0.00015
Cs2 0.00014 0.00007 -0.00015
Cs3 -0.00026 -0.00009 -0.00046
Cs4 -0.00034 0.00018 -0.00062
Au1 0.00638 -0.11539 0.01603
Au2 -0.00146 0.01993 -0.00155
Au3 0.00179 -0.00033 -0.00048
Au4 -0.00099 0.00028 0.00015

Au1 moved by 0.00082 -0.01498 0.00002; energy -128958.044160
H1 -0.00015 0.00007 0.00005
H2 -0.00003 0.00005 -0.00018
H3 -0.00008 -0.00003 0.00009
H4 0.00002 0.00016 0.00010
H5 0.00001 0.00004 0.00050
H6 0.00032 -0.00009 -0.00028
H7 -0.00018 -0.00002 -0.00018
H8 0.00011 -0.00032 0.00026
H9 -0.00013 0.00018 -0.00012
H10 0.00044 -0.00178 -0.00238
H11 0.00030 -0.00273 0.00434
H12 0.00051 -0.00065 0.00005
H13 -0.00048 0.00025 0.00073
H14 -0.00007 -0.00011 0.00003
H15 -0.00076 -0.00002 -0.00029
H16 -0.00106 -0.00117 -0.00341
H17 -0.00013 0.00039 0.00040
H18 0.00085 -0.00209 0.00019
H19 -0.00025 -0.00004 0.00015
H20 -0.00022 0.00014 0.00012
H21 -0.00044 0.00020 0.00003
H22 -0.00007 -0.00004 -0.00028
H23 -0.00014 -0.00011 -0.00018
H24 -0.00034 0.00010 -0.00025
H25 0.00087 -0.00103 0.00009
H26 0.00093 -0.00376 -0.00130
H27 0.00039 -0.00157 0.00101
H28 0.00028 0.00003 0.00003
H29 0.00007 0.00011 -0.00020
H30 -0.00012 0.00022 0.00014
H31 0.00055 0.00351 0.00709
H32 -0.00011 -0.00038 -0.00003
H33 -0.00257 -0.00274 -0.00071
H34 0.00003 -0.00014 -0.00020
H35 -0.00010 0.00002 -0.00026
H36 0.00058 -0.00021 0.00027
Zn1 0.00025 -0.00025 0.00030
Zn2 0.00000 0.00029 0.00021
Zn3 0.00072 -0.00030 0.00007
Zn4 -0.00903 -0.00644 -0.02305
Zn5 0.00905 -0.01265 0.01108
Zn6 -0.00461 -0.00355 0.01216
Zn7 0.01568 -0.02408 0.02843
Zn8 -0.00144 0.00029 -0.00032
Zn9 -0.00563 -0.03268 -0.01622
Zn10 -0.00004 -0.00018 -0.00015
Zn11 -0.00051 0.00065 0.00001
Zn12 -0.00010 -0.00030 -0.00035
Rb1 0.00049 -0.00019 -0.00041
Rb2 0.00008 0.00010 0.00017
Rb3 0.00018 0.00054 -0.00056
Rb4 -0.00021 -0.00017 0.00023
Cs1 0.00030 -0.00005 0.00012
Cs2 0.00030 0.00010 0.00036
Cs3 -0.00026 -0.00014 -0.00030
Cs4 -0.00018 -0.00038 0.00103
Au1 -0.00490 0.11381 -0.01915
Au2 0.00027 -0.02065 0.00130
Au3 0.00181 -0.00042 -0.00049
Au4 -0.00105 0.00019 0.00010

Au1 moved by -0.00199 -0.00056 0.01486; energy -128958.043378
H1 -0.00011 0.00010 0.00005
H2 -0.00007 0.00005 -0.00016
H3 0.00010 -0.00005 0.00002
H4 0.00003 0.00016 0.00010
H5 -0.00004 0.00007 0.00049
H6 0.00016 -0.00007 -0.00014
H7 -0.00009 0.00007 0.00007
H8 0.00007 -0.00033 0.00038
H9 -0.00006 0.00021 0.00014
H10 0.00084 0.00142 0.00570
H11 0.00070 -0.00239 0.00329
H12 0.00004 0.00034 -0.00048
H13 -0.00044 0.00018 0.00097
H14 -0.00013 -0.00008 0.00015
H15 -0.00072 0.00000 -0.00016
H16 -0.00006 0.00304 0.00002
H17 -0.00200 -0.00064 0.00233
H18 0.00066 0.00009 -0.00085
H19 -0.00002 0.00010 -0.00015
H20 -0.00015 0.00005 -0.00002
H21 -0.00041 0.00022 0.00007
H22 -0.00008 0.00003 -0.00014
H23 -0.00023 -0.00025 -0.00003
H24 -0.00030 0.00009 -0.00032
H25 0.00104 0.00186 0.00064
H26 0.00016 0.00255 0.00232
H27 -0.00056 0.00023 0.00122
H28 0.00022 0.00008 0.00021
H29 0.00002 0.00003 0.00004
H30 -0.00009 0.00030 0.00028
H31 -0.00255 0.01112 0.09987
H32 -0.00026 0.00012 -0.00003
H33 0.00025 0.00168 -0.00019
H34 -0.00001 -0.00018 0.00015
H35 -0.00004 -0.00001 -0.00018
H36 0.00056 -0.00030 0.00029
Zn1 0.00004 -0.00021 0.00010
Zn2 0.00010 0.00022 0.00002
Zn3 0.00063 -0.00032 -0.00007
Zn4 0.01282 0.02162 0.03595
Zn5 0.00261 -0.01101 0.00783
Zn6 -0.01549 -0.01182 0.04148
Zn7 0.01752 -0.03862 0.01680
Zn8 0.00029 -0.00195 0.00046
Zn9 -0.00055 0.00324 0.00311
Zn10 -0.00009 -0.00017 -0.00034
Zn11 -0.00044 0.00063 -0.00016
Zn12 -0.00008 -0.00028 -0.00053
Rb1 0.00087 0.00000 0.00030
Rb2 0.00019 -0.00036 0.00003
Rb3 -0.00088 0.00041 -0.00081
Rb4 -0.00049 0.00018 0.00042
Cs1 0.00030 -0.00006 -0.00016
Cs2 0.00011 -0.00007 -0.00052
Cs3 -0.00025 -0.00012 -0.00051
Cs4 -0.00055 0.00038 0.00005
Au1 -0.01113 0.02054 -0.21999
Au2 -0.00278 -0.00203 0.00097
Au3 0.00182 -0.00036 -0.00046
Au4 -0.00100 0.00025 0.00008

Au1 moved by 0.00199 0.00056 -0.01486; energy -128958.043444
H1 -0.00009 0.00002 -0.00014
H2 0.00003 0.00014 -0.00014
H3 -0.00010 0.00006 0.00011
H4 -0.00003 -0.00001 0.00010
H5 -0.00001 0.00014 0.00059
H6 0.00029 -0.00015 -0.00022
H7 -0.00016 0.00001 0.00004
H8 0.00011 -0.00029 0.00030
H9 -0.00018 0.00015 -0.00017
H10 -0.00039 -0.00114 -0.00639
H11 -0.00028 0.00269 -0.00376
H12 0.00010 -0.00039 0.00071
H13 -0.00049 0.00024 0.00076
H14 -0.00005 -0.00005 0.00006
H15 -0.00078 0.00002 -0.00029
H16 -0.00004 -0.00279 -0.00096
H17 0.00198 0.00088 -0.00218
H18 0.00068 -0.00037 0.00074
H19 -0.00031 -0.00005 0.00024
H20 -0.00025 0.00015 0.00016
H21 -0.00044 0.00016 0.00000
H22 -0.00008 -0.00005 -0.00029
H23 -0.00015 -0.00009 -0.00027
H24 -0.00037 0.00012 -0.00020
H25 -0.00072 -0.00152 -0.00030
H26 0.00012 -0.00298 -0.00223
H27 0.00021 -0.00023 -0.00116
H28 0.00031 -0.00002 0.00004
H29 0.00008 0.00014 -0.00022
H30 -0.00009 0.00013 0.00014
H31 0.00283 -0.01067 -0.08927
H32 -0.00008 -0.00068 -0.00017
H33 -0.00180 -0.00161 -0.00047
H34 0.00005 -0.00017 -0.00019
H35 -0.00023 0.00002 -0.00020
H36 0.00064 -0.00012 0.00040
Zn1 0.00036 -0.00016 0.00023
Zn2 -0.00005 0.00020 0.00011
Zn3 0.00078 -0.00031 0.00005
Zn4 -0.01468 -0.02344 -0.03726
Zn5 -0.00343 0.01190 -0.00719
Zn6 0.01643 0.01244 -0.04446
Zn7 -0.01588 0.03783 -0.01537
Zn8 -0.00022 0.00176 -0.00058
Zn9 0.00184 -0.00408 -0.00226
Zn10 -0.00010 -0.00011 -0.00017
Zn11 -0.00061 0.00063 0.00002
Zn12 0.00000 -0.00031 -0.00032
Rb1 0.00020 -0.00003 -0.00039
Rb2 0.00025 -0.00039 -0.00004
Rb3 0.00050 -0.00010 0.00029
Rb4 -0.00027 0.00028 -0.00061
Cs1 0.00031 -0.00006 0.00014
Cs2 0.00033 0.00023 0.00073
Cs3 -0.00027 -0.00011 -0.00025
Cs4 0.00004 -0.00058 0.00035
Au1 0.01182 -0.01950 0.21342
Au2 0.00159 0.00237 -0.00124
Au3 0.00178 -0.00038 -0.00050
Au4 -0.00104 0.00022 0.00017

Au2 moved by 0.01500 -0.00001 0.00001; energy -128958.044427
H1 -0.00012 0.00006 -0.00002
H2 0.00001 -0.00007 -0.00022
H3 -0.00010 0.00002 0.00014
H4 -0.00014 0.00024 0.00017
H5 -0.00004 0.00007 0.00054
H6 0.00027 -0.00011 -0.00020
H7 -0.00014 0.00007 0.00003
H8 0.00010 -0.00033 0.00030
H9 -0.00017 0.00020 -0.00015
H10 0.00115 0.00190 -0.00200
H11 -0.00033 -0.00067 0.00012
H12 0.00357 -0.00236 0.00298
H13 -0.00050 0.00023 0.00085
H14 -0.00002 -0.00007 0.00001
H15 -0.00080 -0.00004 -0.00035
H16 0.00823 0.00146 0.00878
H17 0.00037 0.00034 0.00014
H18 0.00344 0.00454 0.00164
H19 -0.00020 -0.00027 0.00015
H20 -0.00015 0.00007 0.00036
H21 -0.00038 0.00005 -0.00022
H22 -0.00004 0.00005 -0.00061
H23 -0.00011 0.00003 -0.00027
H24 -0.00036 0.00029 -0.00005
H25 0.00003 0.00146 -0.00128
H26 0.00047 -0.00049 -0.00152
H27 0.00318 0.00317 0.00572
H28 0.00033 0.00004 0.00024
H29 0.00011 0.00012 -0.00014
H30 -0.00016 0.00018 0.00012
H31 -0.00102 -0.00140 0.00101
H32 0.00295 0.00125 -0.00613
H33 0.00097 -0.00488 0.00183
H34 0.00002 -0.00016 -0.00011
H35 -0.00013 0.00004 -0.00023
H36 0.00057 -0.00018 0.00027
Zn1 0.00033 -0.00019 0.00025
Zn2 -0.00009 0.00019 0.00012
Zn3 0.00077 -0.00030 0.00006
Zn4 0.00923 -0.01376 0.00954
Zn5 0.00490 0.00360 0.00003
Zn6 -0.00009 -0.00160 -0.00133
Zn7 0.01301 0.00565 0.01040
Zn8 0.00645 0.00102 -0.00296
Zn9 0.00819 0.00019 0.00077
Zn10 0.00004 -0.00009 -0.00025
Zn11 -0.00049 0.00064 0.00002
Zn12 -0.00015 -0.00037 -0.00042
Rb1 0.00873 -0.00001 0.00042
Rb2 0.00047 -0.00024 0.00061
Rb3 -0.00131 -0.00037 0.00034
Rb4 -0.00009 0.00027 -0.00026
Cs1 0.00030 -0.00006 0.00023
Cs2 -0.00030 0.00043 -0.00082
Cs3 -0.00027 -0.00012 -0.00026
Cs4 0.00016 -0.00032 -0.00021
Au1 0.00637 -0.00070 -0.00301
Au2 -0.07781 0.00146 -0.02478
Au3 0.00179 -0.00039 -0.00050
Au4 -0.00104 0.00021 0.00013

Au2 moved by -0.01500 0.00001 -0.00001; energy -128958.044445
H1 -0.00009 0.00006 -0.00006
H2 -0.00005 0.00027 -0.00008
H3 0.00010 -0.00001 -0.00001
H4 0.00014 -0.00008 0.00004
H5 -0.00001 0.00014 0.00054
H6 0.00017 -0.00010 -0.00016
H7 -0.00011 0.00001 0.00006
H8 0.00008 -0.00029 0.00038
H9 -0.00007 0.00016 0.00012
H10 -0.00068 -0.00154 0.00151
H11 0.00077 0.00088 -0.00047
H12 -0.00347 0.00237 -0.00277
H13 -0.00043 0.00019 0.00087
H14 -0.00014 -0.00007 0.00019
H15 -0.00071 0.00005 -0.00011
H16 -0.00823 -0.00100 -0.00931
H17 -0.00045 -0.00010 0.00003
H18 -0.00210 -0.00484 -0.00179
H19 -0.00013 0.00032 -0.00006
H20 -0.00025 0.00013 -0.00022
H21 -0.00047 0.00033 0.00029
H22 -0.00012 -0.00007 0.00018
H23 -0.00026 -0.00038 -0.00003
H24 -0.00032 -0.00009 -0.00046
H25 0.00028 -0.00106 0.00142
H26 -0.00019 0.00010 0.00155
H27 -0.00353 -0.00310 -0.00559
H28 0.00021 0.00003 0.00000
H29 -0.00001 0.00006 -0.00005
H30 -0.00003 0.00026 0.00029
H31 0.00050 0.00206 0.00130
H32 -0.00332 -0.00182 0.00602
H33 -0.00248 0.00495 -0.00239
H34 0.00002 -0.00019 0.00005
H35 -0.00013 -0.00003 -0.00016
H36 0.00063 -0.00024 0.00041
Zn1 0.00007 -0.00018 0.00008
Zn2 0.00014 0.00023 0.00002
Zn3 0.00064 -0.00034 -0.00006
Zn4 -0.01003 0.01335 -0.00942
Zn5 -0.00555 -0.00303 0.00079
Zn6 -0.00008 0.00113 0.00168
Zn7 -0.01199 -0.00514 -0.00955
Zn8 -0.00651 -0.00133 0.00289
Zn9 -0.00687 -0.00133 0.00000
Zn10 -0.00022 -0.00019 -0.00026
Zn11 -0.00056 0.00063 -0.00016
Zn12 0.00006 -0.00021 -0.00042
Rb1 -0.00765 -0.00007 -0.00054
Rb2 -0.00004 -0.00051 -0.00059
Rb3 0.00093 0.00068 -0.00090
Rb4 -0.00068 0.00019 0.00008
Cs1 0.00031 -0.00007 -0.00024
Cs2 0.00074 -0.00028 0.00101
Cs3 -0.00025 -0.00011 -0.00050
Cs4 -0.00067 0.00012 0.00063
Au1 -0.00418 0.00048 0.00003
Au2 0.07649 -0.00127 0.02428
Au3 0.00181 -0.00036 -0.00046
Au4 -0.00099 0.00026 0.00012

Au2 moved by -0.00082 0.01498 -0.00002; energy -128958.044174
H1 -0.00013 0.00010 0.00002
H2 -0.00007 0.00003 -0.00012
H3 0.00001 -0.00001 0.00006
H4 0.00006 0.00015 -0.00001
H5 0.00001 0.00007 0.00049
H6 0.00023 -0.00011 -0.00017
H7 -0.00014 0.00003 0.00012
H8 0.00008 -0.00034 0.00046
H9 -0.00009 0.00018 0.00005
H10 -0.00055 0.00140 -0.00017
H11 -0.00059 0.00372 0.00103
H12 -0.00048 0.00163 -0.00090
H13 -0.00046 0.00018 0.00101
H14 -0.00012 -0.00009 0.00017
H15 -0.00072 0.00002 -0.00014
H16 -0.00137 -0.00316 -0.00569
H17 -0.00008 0.00022 0.00004
H18 0.00243 0.00274 0.00032
H19 -0.00019 -0.00006 0.00002
H20 -0.00022 0.00016 0.00011
H21 -0.00048 0.00016 0.00015
H22 -0.00007 -0.00001 -0.00029
H23 -0.00017 -0.00013 -0.00011
H24 -0.00029 0.00015 -0.00031
H25 -0.00018 0.00206 0.00199
H26 0.00009 0.00247 -0.00418
H27 -0.00080 0.00060 0.00006
H28 0.00028 0.00006 0.00026
H29 0.00004 0.00008 0.00000
H30 -0.00007 0.00021 0.00029
H31 0.00057 0.00168 0.00386
H32 -0.00009 -0.00049 -0.00033
H33 -0.00087 0.00206 -0.00052
H34 0.00003 -0.00022 0.00010
H35 -0.00016 0.00003 -0.00012
H36 0.00063 -0.00017 0.00044
Zn1 0.00014 -0.00017 0.00007
Zn2 0.00010 0.00024 -0.00001
Zn3 0.00068 -0.00034 -0.00010
Zn4 -0.01524 0.02331 -0.02691
Zn5 0.00602 0.03222 0.01691
Zn6 0.00149 -0.00061 0.00044
Zn7 0.00983 0.00654 0.02415
Zn8 0.00438 0.00265 -0.01160
Zn9 -0.00879 0.01187 -0.01001
Zn10 -0.00016 -0.00011 -0.00037
Zn11 -0.00055 0.00062 -0.00015
Zn12 0.00001 -0.00031 -0.00052
Rb1 0.00017 -0.00041 0.00024
Rb2 0.00022 -0.00007 -0.00072
Rb3 -0.00014 0.00034 0.00007
Rb4 -0.00050 0.00022 -0.00037
Cs1 0.00031 -0.00005 -0.00010
Cs2 0.00001 0.00043 -0.00025
Cs3 -0.00026 -0.00012 -0.00053
Cs4 -0.00019 -0.00036 0.00008
Au1 0.00032 0.02072 -0.00290
Au2 0.00531 -0.11193 0.01490
Au3 0.00181 -0.00033 -0.00047
Au4 -0.00102 0.00028 0.00014

Au2 moved by 0.00082 -0.01498 0.00002; energy -128958.044161
H1 -0.00007 0.00003 -0.00011
H2 0.00003 0.00016 -0.00018
H3 -0.00001 0.00001 0.00007
H4 -0.00006 0.00001 0.00021
H5 -0.00006 0.00014 0.00059
H6 0.00021 -0.00010 -0.00020
H7 -0.00011 0.00005 -0.00002
H8 0.00010 -0.00028 0.00023
H9 -0.00014 0.00019 -0.00008
H10 0.00103 -0.00105 -0.00034
H11 0.00105 -0.00359 -0.00145
H12 0.00062 -0.00162 0.00115
H13 -0.00047 0.00024 0.00072
H14 -0.00005 -0.00004 0.00003
H15 -0.00078 0.00000 -0.00031
H16 0.00122 0.00356 0.00534
H17 0.00001 0.00002 0.00013
H18 -0.00113 -0.00303 -0.00045
H19 -0.00013 0.00012 0.00006
H20 -0.00017 0.00005 0.00002
H21 -0.00036 0.00022 -0.00009
H22 -0.00009 -0.00001 -0.00014
H23 -0.00020 -0.00021 -0.00019
H24 -0.00038 0.00005 -0.00021
H25 0.00051 -0.00165 -0.00173
H26 0.00020 -0.00296 0.00437
H27 0.00041 -0.00053 0.00004
H28 0.00026 0.00001 -0.00002
H29 0.00006 0.00010 -0.00018
H30 -0.00012 0.00023 0.00013
H31 -0.00109 -0.00097 -0.00142
H32 -0.00025 -0.00005 0.00012
H33 -0.00064 -0.00200 -0.00007
H34 0.00001 -0.00014 -0.00015
H35 -0.00010 -0.00002 -0.00026
H36 0.00058 -0.00025 0.00024
Zn1 0.00026 -0.00020 0.00026
Zn2 -0.00005 0.00018 0.00014
Zn3 0.00073 -0.00030 0.00009
Zn4 0.01358 -0.02284 0.02569
Zn5 -0.00736 -0.03427 -0.01722
Zn6 -0.00169 0.00017 -0.00016
Zn7 -0.00846 -0.00601 -0.02260
Zn8 -0.00439 -0.00282 0.01152
Zn9 0.01059 -0.01396 0.01165
Zn10 -0.00003 -0.00017 -0.00014
Zn11 -0.00050 0.00065 0.00000
Zn12 -0.00009 -0.00028 -0.00033
Rb1 0.00091 0.00040 -0.00034
Rb2 0.00021 -0.00068 0.00073
Rb3 -0.00025 -0.00003 -0.00062
Rb4 -0.00027 0.00023 0.00018
Cs1 0.00030 -0.00008 0.00008
Cs2 0.00042 -0.00027 0.00045
Cs3 -0.00027 -0.00011 -0.00023
Cs4 -0.00033 0.00017 0.00035
Au1 0.00185 -0.01987 -0.00002
Au2 -0.00581 0.11362 -0.01498
Au3 0.00180 -0.00042 -0.00049
Au4 -0.00101 0.00019 0.00011

Au2 moved by -0.00199 -0.00056 0.01486; energy -128958.043476
H1 -0.00012 0.00011 0.00003
H2 -0.00003 0.00005 -0.00004
H3 0.00003 -0.00003 -0.00001
H4 0.00012 0.00011 -0.00006
H5 0.00003 0.00006 0.00045
H6 0.00023 -0.00007 -0.00013
H7 -0.00019 0.00009 0.00008
H8 0.00006 -0.00038 0.00047
H9 -0.00011 0.00025 0.00004
H10 0.00116 0.00187 0.00023
H11 0.00030 0.00277 0.00206
H12 -0.00048 0.00041 0.00131
H13 -0.00048 0.00020 0.00102
H14 -0.00001 -0.00010 0.00014
H15 -0.00077 -0.00006 -0.00023
H16 0.00079 0.01231 0.08463
H17 -0.00013 0.00052 0.00017
H18 0.00160 0.00135 0.00007
H19 -0.00012 0.00011 0.00004
H20 -0.00022 0.00007 0.00001
H21 -0.00046 0.00020 0.00009
H22 -0.00006 0.00004 -0.00014
H23 -0.00024 -0.00023 -0.00015
H24 -0.00026 0.00008 -0.00032
H25 0.00066 0.00144 0.00636
H26 0.00052 -0.00274 0.00380
H27 -0.00042 0.00028 -0.00069
H28 0.00027 0.00005 0.00016
H29 0.00002 0.00007 -0.00002
H30 -0.00002 0.00023 0.00036
H31 -0.00029 0.00349 0.00175
H32 -0.00224 -0.00101 0.00222
H33 -0.00082 0.00039 -0.00117
H34 0.00003 -0.00020 0.00008
H35 -0.00016 0.00000 -0.00013
H36 0.00063 -0.00021 0.00042
Zn1 0.00018 -0.00022 0.00011
Zn2 0.00003 0.00027 -0.00002
Zn3 0.00075 -0.00032 -0.00011
Zn4 0.01483 -0.03755 0.01520
Zn5 -0.00174 0.00384 0.00298
Zn6 0.00018 -0.00213 0.00062
Zn7 0.01497 0.02399 0.03877
Zn8 -0.01570 -0.01233 0.04227
Zn9 0.00331 -0.01207 0.00807
Zn10 -0.00024 -0.00015 -0.00034
Zn11 -0.00058 0.00062 -0.00015
Zn12 0.00004 -0.00027 -0.00047
Rb1 0.00003 0.00021 -0.00059
Rb2 -0.00024 0.00021 -0.00010
Rb3 0.00016 0.00019 0.00006
Rb4 -0.00051 0.00004 -0.00064
Cs1 0.00031 -0.00006 -0.00015
Cs2 0.00011 0.00004 0.00055
Cs3 -0.00027 -0.00012 -0.00055
Cs4 -0.00039 -0.00008 0.00022
Au1 -0.00108 -0.00228 -0.00034
Au2 -0.01375 0.01679 -0.20793
Au3 0.00181 -0.00036 -0.00051
Au4 -0.00100 0.00024 0.00015

Au2 moved by 0.00199 0.00056 -0.01486; energy -128958.043462
H1 -0.00008 0.00001 -0.00011
H2 -0.00002 0.00014 -0.00027
H3 -0.00003 0.00003 0.00014
H4 -0.00012 0.00005 0.00027
H5 -0.00008 0.00015 0.00063
H6 0.00022 -0.00015 -0.00023
H7 -0.00006 0.00000 0.00002
H8 0.00012 -0.00025 0.00021
H9 -0.00012 0.00011 -0.00007
H10 -0.00069 -0.00146 -0.00078
H11 0.00015 -0.00261 -0.00242
H12 0.00062 -0.00040 -0.00106
H13 -0.00045 0.00021 0.00071
H14 -0.00015 -0.00004 0.00006
H15 -0.00073 0.00008 -0.00022
H16 -0.00205 -0.01192 -0.09331
H17 0.00006 -0.00028 0.00001
H18 -0.00024 -0.00161 -0.00016
H19 -0.00020 -0.00006 0.00004
H20 -0.00017 0.00013 0.00012
H21 -0.00039 0.00019 -0.00002
H22 -0.00011 -0.00005 -0.00029
H23 -0.00013 -0.00011 -0.00015
H24 -0.00041 0.00013 -0.00020
H25 -0.00032 -0.00096 -0.00588
H26 -0.00022 0.00217 -0.00360
H27 0.00006 -0.00021 0.00078
H28 0.00027 0.00002 0.00009
H29 0.00008 0.00010 -0.00016
H30 -0.00017 0.00020 0.00006
H31 -0.00023 -0.00277 0.00059
H32 0.00185 0.00045 -0.00239
H33 -0.00072 -0.00030 0.00054
H34 0.00001 -0.00015 -0.00013
H35 -0.00010 0.00001 -0.00025
H36 0.00057 -0.00020 0.00026
Zn1 0.00022 -0.00015 0.00022
Zn2 0.00001 0.00015 0.00016
Zn3 0.00066 -0.00032 0.00010
Zn4 -0.01632 0.03821 -0.01552
Zn5 0.00103 -0.00343 -0.00228
Zn6 -0.00037 0.00166 -0.00036
Zn7 -0.01296 -0.02224 -0.03631
Zn8 0.01468 0.01110 -0.03928
Zn9 -0.00190 0.01072 -0.00717
Zn10 0.00005 -0.00013 -0.00017
Zn11 -0.00047 0.00065 0.00001
Zn12 -0.00012 -0.00031 -0.00037
Rb1 0.00102 -0.00023 0.00045
Rb2 0.00068 -0.00096 0.00012
Rb3 -0.00055 0.00012 -0.00062
Rb4 -0.00025 0.00041 0.00044
Cs1 0.00030 -0.00006 0.00013
Cs2 0.00032 0.00012 -0.00034
Cs3 -0.00026 -0.00011 -0.00021
Cs4 -0.00013 -0.00011 0.00020
Au1 0.00326 0.00207 -0.00256
Au2 0.01432 -0.01763 0.21085
Au3 0.00180 -0.00038 -0.00045
Au4 -0.00104 0.00023 0.00010

Au3 moved by 0.01500 -0.00001 0.00001; energy -128958.044474
H1 -0.00020 0.00010 -0.00002
H2 -0.00005 0.00007 -0.00011
H3 0.00007 -0.00002 0.00005
H4 0.00001 0.00009 0.00008
H5 -0.00002 0.00005 0.00055
H6 0.00013 -0.00008 -0.00003
H7 0.00096 0.00140 -0.00153
H8 -0.00037 -0.00126 0.00018
H9 0.00309 -0.00212 0.00273
H10 0.00024 0.00018 -0.00019
H11 0.00022 0.00008 -0.00017
H12 0.00005 -0.00002 0.00005
H13 0.00770 -0.00084 -0.00221
H14 0.00037 0.00002 0.00014
H15 0.00146 0.00417 0.00178
H16 -0.00006 0.00015 -0.00040
H17 -0.00001 0.00012 0.00006
H18 0.00065 -0.00016 -0.00010
H19 -0.00015 0.00002 -0.00017
H20 0.00000 0.00046 -0.00016
H21 -0.00042 0.00050 0.00025
H22 -0.00019 -0.00047 -0.00003
H23 -0.00014 -0.00012 -0.00001
H24 -0.00022 -0.00019 -0.00038
H25 0.00021 0.00025 0.00032
H26 0.00018 -0.00022 0.00006
H27 -0.00023 -0.00001 0.00003
H28 0.00012 0.00126 -0.00096
H29 0.00040 -0.00055 -0.00133
H30 0.00211 0.00319 0.00576
H31 -0.00026 0.00033 0.00116
H32 -0.00020 -0.00024 -0.00009
H33 -0.00078 0.00008 -0.00032
H34 -0.00060 -0.00222 -0.00035
H35 0.00343 0.00165 -0.00631
H36 0.00229 -0.00487 0.00237
Zn1 0.00552 -0.00845 0.00901
Zn2 -0.00005 -0.00056 -0.00134
Zn3 0.00598 0.00222 -0.00003
Zn4 -0.00036 -0.00017 0.00020
Zn5 -0.00029 0.00028 0.00040
Zn6 -0.00017 -0.00024 0.00016
Zn7 0.00059 0.00023 0.00028
Zn8 -0.00003 -0.00021 -0.00014
Zn9 0.00065 -0.00052 0.00039
Zn10 0.00943 0.00254 0.00776
Zn11 0.00582 0.00155 0.00102
Zn12 0.00958 0.00223 -0.00619
Rb1 0.00053 -0.00001 0.00000
Rb2 0.00053 -0.00036 -0.00008
Rb3 -0.00019 0.00017 -0.00016
Rb4 -0.00010 0.00025 0.00028
Cs1 -0.00111 -0.00098 0.00049
Cs2 0.00061 -0.00016 -0.00028
Cs3 0.01297 -0.00077 -0.00073
Cs4 -0.00087 0.00038 -0.00076
Au1 0.00108 -0.00014 -0.00149
Au2 -0.00061 0.00020 -0.00008
Au3 -0.07385 0.00251 -0.00841
Au4 0.00456 -0.00073 -0.00101

Au3 moved by -0.01500 0.00001 -0.00001; energy -128958.044419
H1 0.00000 0.00002 -0.00007
H2 0.00001 0.00013 -0.00020
H3 -0.00007 0.00003 0.00008
H4 -0.00001 0.00006 0.00013
H5 -0.00002 0.00016 0.00052
H6 0.00032 -0.00013 -0.00033
H7 -0.00120 -0.00135 0.00163
H8 0.00057 0.00063 0.00048
H9 -0.00329 0.00245 -0.00276
H10 0.00024 0.00015 -0.00031
H11 0.00022 0.00011 -0.00020
H12 0.00012 -0.00001 0.00018
H13 -0.00851 0.00109 0.00345
H14 -0.00053 -0.00016 0.00005
H15 -0.00296 -0.00416 -0.00221
H16 -0.00003 0.00014 -0.00052
H17 -0.00007 0.00011 0.00011
H18 0.00070 -0.00013 -0.00002
H19 -0.00017 0.00003 0.00026
H20 -0.00040 -0.00026 0.00030
H21 -0.00042 -0.00011 -0.00018
H22 0.00003 0.00045 -0.00040
H23 -0.00024 -0.00022 -0.00029
H24 -0.00046 0.00039 -0.00014
H25 0.00010 0.00017 -0.00002
H26 0.00010 -0.00025 0.00005
H27 -0.00015 0.00006 0.00007
H28 0.00040 -0.00117 0.00136
H29 -0.00031 0.00066 0.00124
H30 -0.00233 -0.00278 -0.00539
H31 -0.00026 0.00035 0.00118
H32 -0.00014 -0.00031 -0.00010
H33 -0.00075 0.00002 -0.00029
H34 0.00064 0.00190 0.00031
H35 -0.00364 -0.00162 0.00584
H36 -0.00112 0.00449 -0.00173
Zn1 -0.00533 0.00825 -0.00857
Zn2 0.00008 0.00102 0.00148
Zn3 -0.00459 -0.00291 -0.00002
Zn4 -0.00055 -0.00024 0.00019
Zn5 -0.00037 0.00028 0.00040
Zn6 -0.00002 -0.00019 0.00018
Zn7 0.00044 0.00007 0.00042
Zn8 0.00011 -0.00003 -0.00006
Zn9 0.00060 -0.00050 0.00034
Zn10 -0.00960 -0.00293 -0.00827
Zn11 -0.00693 -0.00020 -0.00120
Zn12 -0.00949 -0.00268 0.00506
Rb1 0.00053 -0.00001 -0.00010
Rb2 -0.00008 -0.00039 0.00009
Rb3 -0.00020 0.00014 -0.00040
Rb4 -0.00067 0.00020 -0.00047
Cs1 0.00172 0.00086 -0.00049
Cs2 -0.00018 0.00033 0.00046
Cs3 -0.01371 0.00061 0.00007
Cs4 0.00035 -0.00057 0.00117
Au1 0.00111 -0.00012 -0.00152
Au2 -0.00059 0.00020 -0.00008
Au3 0.07762 -0.00331 0.00800
Au4 -0.00662 0.00116 0.00123

Au3 moved by -0.00082 0.01498 -0.00002; energy -128958.044149
H1 -0.00002 0.00012 -0.00011
H2 -0.00001 0.00006 -0.00018
H3 -0.00001 0.00003 0.00007
H4 -0.00002 0.00011 0.00015
H5 -0.00003 0.00005 0.00053
H6 0.00023 -0.00013 -0.00017
H7 -0.00107 0.00099 0.00034
H8 -0.00087 0.00335 0.00149
H9 -0.00093 0.00182 -0.00135
H10 0.00023 0.00016 -0.00020
H11 0.00022 0.00007 -0.00008
H12 0.00011 -0.00001 0.00018
H13 -0.00092 -0.00287 -0.00527
H14 -0.00015 0.00003 0.00005
H15 0.00084 0.00319 0.00054
H16 -0.00002 0.00012 -0.00032
H17 -0.00007 0.00010 0.00015
H18 0.00070 -0.00014 0.00000
H19 -0.00016 0.00001 0.00003
H20 -0.00011 0.00018 0.00008
H21 -0.00030 0.00018 0.00004
H22 -0.00018 -0.00009 -0.00018
H23 -0.00019 -0.00013 -0.00015
H24 -0.00052 0.00021 -0.00021
H25 0.00016 0.00023 0.00029
H26 0.00014 -0.00024 0.00015
H27 -0.00017 0.00002 0.00012
H28 -0.00047 0.00168 0.00212
H29 0.00013 0.00293 -0.00454
H30 -0.00071 0.00054 0.00007
H31 -0.00024 0.00030 0.00128
H32 -0.00019 -0.00026 -0.00003
H33 -0.00075 0.00008 -0.00022
H34 0.00055 0.00121 0.00268
H35 -0.00008 -0.00019 -0.00037
H36 0.00049 0.00204 0.00020
Zn1 -0.01057 0.02331 -0.02730
Zn2 0.00167 -0.00011 0.00056
Zn3 0.00582 0.03354 0.01848
Zn4 -0.00052 -0.00020 0.00012
Zn5 -0.00036 0.00026 0.00031
Zn6 -0.00003 -0.00018 0.00010
Zn7 0.00047 0.00018 0.00025
Zn8 0.00007 -0.00013 -0.00020
Zn9 0.00060 -0.00052 0.00030
Zn10 0.00649 0.00617 0.02320
Zn11 -0.00954 0.01512 -0.01287
Zn12 0.00526 0.00289 -0.01169
Rb1 0.00053 -0.00002 -0.00018
Rb2 0.00010 -0.00040 -0.00030
Rb3 -0.00019 0.00016 -0.00036
Rb4 -0.00040 0.00049 -0.00091
Cs1 0.00027 0.00002 0.00025
Cs2 0.00026 -0.00019 -0.00004
Cs3 -0.00186 -0.00094 0.00012
Cs4 -0.00046 0.00025 -0.00011
Au1 0.00108 -0.00009 -0.00150
Au2 -0.00062 0.00024 -0.00007
Au3 0.00853 -0.11492 0.01599
Au4 -0.00221 0.01933 -0.00133

Au3 moved by 0.00082 -0.01498 0.00002; energy -128958.044169
H1 -0.00018 0.00000 0.00002
H2 -0.00003 0.00013 -0.00012
H3 0.00001 -0.00002 0.00007
H4 0.00002 0.00005 0.00005
H5 -0.00001 0.00016 0.00055
H6 0.00022 -0.00008 -0.00020
H7 0.00082 -0.00093 -0.00023
H8 0.00103 -0.00391 -0.00077
H9 0.00073 -0.00150 0.00130
H10 0.00025 0.00017 -0.00031
H11 0.00023 0.00012 -0.00030
H12 0.00006 -0.00002 0.00005
H13 0.00011 0.00319 0.00649
H14 -0.00002 -0.00017 0.00014
H15 -0.00231 -0.00317 -0.00097
H16 -0.00007 0.00017 -0.00060
H17 -0.00001 0.00013 0.00002
H18 0.00064 -0.00015 -0.00013
H19 -0.00016 0.00005 0.00005
H20 -0.00028 0.00003 0.00006
H21 -0.00054 0.00021 0.00003
H22 0.00002 0.00007 -0.00025
H23 -0.00019 -0.00022 -0.00015
H24 -0.00016 0.00000 -0.00031
H25 0.00016 0.00019 0.00001
H26 0.00014 -0.00022 -0.00004
H27 -0.00022 0.00003 -0.00003
H28 0.00100 -0.00160 -0.00186
H29 -0.00003 -0.00272 0.00428
H30 0.00053 -0.00013 0.00034
H31 -0.00028 0.00038 0.00104
H32 -0.00015 -0.00029 -0.00016
H33 -0.00079 0.00002 -0.00039
H34 -0.00050 -0.00159 -0.00283
H35 -0.00019 0.00019 0.00001
H36 0.00069 -0.00242 0.00045
Zn1 0.01151 -0.02460 0.02935
Zn2 -0.00162 0.00054 -0.00036
Zn3 -0.00391 -0.03161 -0.01729
Zn4 -0.00039 -0.00021 0.00028
Zn5 -0.00031 0.00030 0.00049
Zn6 -0.00017 -0.00025 0.00024
Zn7 0.00057 0.00012 0.00046
Zn8 0.00000 -0.00010 0.00000
Zn9 0.00066 -0.00049 0.00044
Zn10 -0.00693 -0.00667 -0.02458
Zn11 0.00798 -0.01274 0.01176
Zn12 -0.00526 -0.00354 0.01070
Rb1 0.00053 -0.00001 0.00008
Rb2 0.00034 -0.00035 0.00032
Rb3 -0.00020 0.00015 -0.00019
Rb4 -0.00036 -0.00004 0.00072
Cs1 0.00034 -0.00016 -0.00028
Cs2 0.00017 0.00034 0.00022
Cs3 0.00135 0.00068 -0.00087
Cs4 -0.00005 -0.00045 0.00051
Au1 0.00111 -0.00017 -0.00152
Au2 -0.00059 0.00015 -0.00009
Au3 -0.00546 0.11288 -0.01722
Au4 0.00016 -0.01993 0.00151

Au3 moved by -0.00199 -0.00056 0.01486; energy -128958.043424
H1 0.00002 0.00013 -0.00014
H2 0.00000 0.00005 -0.00019
H3 -0.00001 0.00014 0.00012
H4 -0.00001 0.00012 0.00014
H5 -0.00001 0.00006 0.00057
H6 0.00025 -0.00023 -0.00028
H7 0.00079 0.00208 0.00024
H8 -0.00016 0.00235 0.00268
H9 0.00014 0.00004 0.00170
H10 0.00019 0.00022 -0.00023
H11 0.00019 0.00003 -0.00007
H12 0.00008 0.00005 0.00013
H13 -0.01012 0.01115 0.09116
H14 -0.00014 0.00044 0.00016
H15 0.00035 0.00235 0.00014
H16 -0.00006 0.00014 -0.00031
H17 0.00004 0.00010 0.00012
H18 0.00064 -0.00021 -0.00010
H19 -0.00013 0.00008 0.00007
H20 -0.00027 0.00005 0.00005
H21 -0.00031 0.00009 0.00003
H22 -0.00003 0.00006 -0.00021
H23 -0.00021 -0.00020 -0.00018
H24 -0.00044 0.00020 -0.00029
H25 0.00018 0.00021 0.00019
H26 0.00013 -0.00024 0.00011
H27 -0.00012 0.00003 0.00016
H28 0.00029 0.00138 0.00603
H29 0.00030 -0.00236 0.00333
H30 -0.00005 0.00079 0.00013
H31 -0.00023 0.00032 0.00124
H32 -0.00020 -0.00028 -0.00006
H33 -0.00074 0.00005 -0.00025
H34 -0.00013 0.00280 0.00057
H35 -0.00182 -0.00057 0.00140
H36 0.00068 -0.00048 -0.00023
Zn1 0.01571 -0.04127 0.01933
Zn2 0.00036 -0.00196 0.00035
Zn3 0.00009 0.00387 0.00286
Zn4 -0.00045 -0.00025 0.00017
Zn5 -0.00028 0.00028 0.00031
Zn6 -0.00011 -0.00016 0.00010
Zn7 0.00041 0.00014 0.00030
Zn8 0.00010 -0.00011 -0.00015
Zn9 0.00057 -0.00052 0.00032
Zn10 0.01130 0.02255 0.03759
Zn11 0.00254 -0.01062 0.00765
Zn12 -0.01725 -0.01198 0.03800
Rb1 0.00052 -0.00002 -0.00017
Rb2 0.00014 -0.00061 -0.00059
Rb3 -0.00021 0.00015 -0.00036
Rb4 -0.00067 0.00089 -0.00001
Cs1 0.00058 0.00000 0.00054
Cs2 0.00011 0.00009 0.00007
Cs3 -0.00319 0.00044 -0.00140
Cs4 -0.00038 -0.00010 0.00053
Au1 0.00110 -0.00013 -0.00149
Au2 -0.00062 0.00021 -0.00011
Au3 0.00331 0.01999 -0.21285
Au4 -0.00278 -0.00182 0.00107

Au3 moved by 0.00199 0.00056 -0.01486; energy -128958.043463
H1 -0.00022 -0.00001 0.00005
H2 -0.00004 0.00014 -0.00011
H3 0.00001 -0.00014 0.00001
H4 0.00000 0.00003 0.00006
H5 -0.00004 0.00015 0.00051
H6 0.00020 0.00002 -0.00009
H7 -0.00104 -0.00208 -0.00010
H8 0.00034 -0.00292 -0.00202
H9 -0.00032 0.00027 -0.00175
H10 0.00029 0.00011 -0.00027
H11 0.00026 0.00016 -0.00031
H12 0.00008 -0.00008 0.00010
H13 0.00902 -0.01092 -0.08142
H14 -0.00004 -0.00058 0.00002
H15 -0.00186 -0.00236 -0.00063
H16 -0.00003 0.00014 -0.00061
H17 -0.00012 0.00014 0.00005
H18 0.00070 -0.00007 -0.00003
H19 -0.00019 -0.00002 0.00001
H20 -0.00012 0.00016 0.00009
H21 -0.00054 0.00029 0.00004
H22 -0.00014 -0.00008 -0.00022
H23 -0.00017 -0.00014 -0.00012
H24 -0.00023 0.00001 -0.00023
H25 0.00014 0.00021 0.00011
H26 0.00014 -0.00023 0.00001
H27 -0.00026 0.00001 -0.00007
H28 0.00025 -0.00137 -0.00597
H29 -0.00021 0.00265 -0.00361
H30 -0.00016 -0.00038 0.00028
H31 -0.00029 0.00036 0.00109
H32 -0.00014 -0.00027 -0.00013
H33 -0.00080 0.00006 -0.00036
H34 0.00017 -0.00319 -0.00064
H35 0.00160 0.00060 -0.00180
H36 0.00052 0.00008 0.00093
Zn1 -0.01477 0.03959 -0.01806
Zn2 -0.00032 0.00243 -0.00014
Zn3 0.00136 -0.00428 -0.00274
Zn4 -0.00047 -0.00016 0.00023
Zn5 -0.00039 0.00028 0.00049
Zn6 -0.00009 -0.00027 0.00025
Zn7 0.00063 0.00016 0.00041
Zn8 -0.00003 -0.00013 -0.00006
Zn9 0.00068 -0.00050 0.00042
Zn10 -0.01230 -0.02438 -0.04007
Zn11 -0.00373 0.01226 -0.00797
Zn12 0.01848 0.01240 -0.04183
Rb1 0.00054 -0.00001 0.00007
Rb2 0.00031 -0.00014 0.00061
Rb3 -0.00018 0.00016 -0.00020
Rb4 -0.00010 -0.00044 -0.00019
Cs1 0.00004 -0.00013 -0.00056
Cs2 0.00033 0.00007 0.00011
Cs3 0.00266 -0.00068 0.00066
Cs4 -0.00012 -0.00010 -0.00013
Au1 0.00109 -0.00013 -0.00153
Au2 -0.00059 0.00019 -0.00004
Au3 -0.00053 -0.01917 0.20833
Au4 0.00074 0.00222 -0.00092

Au4 moved by 0.01500 -0.00001 0.00001; energy -128958.044422
H1 -0.00021 -0.00044 0.00013
H2 0.00005 0.00017 0.00001
H3 0.00009 -0.00030 -0.00004
H4 0.00003 0.00008 -0.00023
H5 0.00018 0.00050 0.00034
H6 0.00024 0.00021 0.00005
H7 -0.00024 0.00140 -0.00026
H8 0.00030 -0.00095 -0.00052
H9 0.00294 0.00297 0.00543
H10 0.00032 0.00026 0.00012
H11 0.00026 0.00012 -0.00014
H12 0.00004 -0.00004 0.00012
H13 -0.00102 -0.00159 0.00063
H14 0.00351 0.00163 -0.00624
H15 0.00112 -0.00455 0.00183
H16 -0.00004 0.00012 -0.00043
H17 -0.00002 0.00019 0.00008
H18 0.00064 -0.00012 -0.00008
H19 -0.00016 0.00004 0.00002
H20 -0.00021 0.00005 0.00007
H21 -0.00052 0.00023 0.00020
H22 -0.00017 0.00002 -0.00016
H23 -0.00020 -0.00020 -0.00011
H24 -0.00028 0.00006 -0.00028
H25 0.00017 0.00022 0.00022
H26 0.00015 -0.00026 0.00011
H27 -0.00022 0.00001 0.00002
H28 0.00133 0.00118 -0.00165
H29 -0.00045 -0.00079 -0.00028
H30 0.00297 -0.00192 0.00312
H31 -0.00026 0.00032 0.00131
H32 -0.00017 -0.00028 -0.00009
H33 -0.00077 0.00006 -0.00030
H34 0.00936 -0.00157 -0.00813
H35 0.00024 0.00012 -0.00014
H36 0.00278 0.00389 0.00233
Zn1 0.00820 0.00253 0.00872
Zn2 0.01109 0.00294 -0.00587
Zn3 0.00656 0.00058 0.00143
Zn4 -0.00034 -0.00008 0.00005
Zn5 -0.00027 0.00027 0.00040
Zn6 -0.00025 -0.00038 0.00006
Zn7 0.00056 0.00020 0.00032
Zn8 0.00000 -0.00012 -0.00014
Zn9 0.00064 -0.00052 0.00034
Zn10 0.00469 -0.00724 0.00899
Zn11 0.00444 0.00326 0.00006
Zn12 -0.00006 -0.00122 -0.00174
Rb1 0.00054 0.00001 0.00006
Rb2 -0.00053 0.00005 -0.00089
Rb3 -0.00019 0.00015 -0.00025
Rb4 0.00009 -0.00010 -0.00047
Cs1 0.01420 -0.00078 -0.00036
Cs2 0.00058 0.00011 0.00026
Cs3 -0.00156 -0.00101 0.00004
Cs4 0.00002 -0.00014 0.00020
Au1 0.00111 -0.00010 -0.00149
Au2 -0.00063 0.00019 -0.00006
Au3 0.00740 -0.00124 -0.00153
Au4 -0.07808 0.00182 -0.00518

Au4 moved by -0.01500 0.00001 -0.00001; energy -128958.044453
H1 0.00000 0.00057 -0.00022
H2 -0.00010 0.00002 -0.00031
H3 -0.00009 0.00031 0.00017
H4 -0.00003 0.00007 0.00043
H5 -0.00022 -0.00030 0.00075
H6 0.00020 -0.00042 -0.00041
H7 0.00000 -0.00134 0.00020
H8 -0.00011 0.00039 0.00111
H9 -0.00315 -0.00258 -0.00541
H10 0.00016 0.00007 -0.00063
H11 0.00018 0.00007 -0.00025
H12 0.00012 0.00001 0.00009
H13 0.00009 0.00198 0.00108
H14 -0.00374 -0.00177 0.00653
H15 -0.00259 0.00453 -0.00223
H16 -0.00006 0.00017 -0.00050
H17 -0.00005 0.00005 0.00009
H18 0.00070 -0.00017 -0.00005
H19 -0.00017 0.00001 0.00007
H20 -0.00019 0.00015 0.00008
H21 -0.00033 0.00015 -0.00013
H22 0.00001 -0.00004 -0.00027
H23 -0.00017 -0.00014 -0.00019
H24 -0.00040 0.00015 -0.00023
H25 0.00015 0.00020 0.00007
H26 0.00013 -0.00020 -0.00001
H27 -0.00017 0.00004 0.00007
H28 -0.00080 -0.00108 0.00189
H29 0.00054 0.00097 0.00012
H30 -0.00319 0.00238 -0.00271
H31 -0.00026 0.00036 0.00100
H32 -0.00016 -0.00027 -0.00010
H33 -0.00076 0.00005 -0.00031
H34 -0.00954 0.00137 0.00851
H35 -0.00051 -0.00009 -0.00024
H36 -0.00158 -0.00429 -0.00167
Zn1 -0.00781 -0.00279 -0.00838
Zn2 -0.01121 -0.00265 0.00631
Zn3 -0.00509 -0.00129 -0.00140
Zn4 -0.00056 -0.00033 0.00035
Zn5 -0.00039 0.00029 0.00040
Zn6 0.00005 -0.00005 0.00029
Zn7 0.00048 0.00010 0.00039
Zn8 0.00007 -0.00011 -0.00006
Zn9 0.00062 -0.00050 0.00041
Zn10 -0.00465 0.00679 -0.00957
Zn11 -0.00547 -0.00193 -0.00016
Zn12 0.00000 0.00060 0.00089
Rb1 0.00052 -0.00003 -0.00015
Rb2 0.00098 -0.00081 0.00089
Rb3 -0.00020 0.00016 -0.00030
Rb4 -0.00085 0.00055 0.00030
Cs1 -0.01336 0.00058 0.00024
Cs2 -0.00014 0.00005 -0.00005
Cs3 0.00104 0.00078 -0.00081
Cs4 -0.00053 -0.00006 0.00021
Au1 0.00108 -0.00016 -0.00153
Au2 -0.00058 0.00021 -0.00010
Au3 -0.00378 0.00054 0.00059
Au4 0.07588 -0.00130 0.00488

Au4 moved by -0.00082 0.01498 -0.00002; energy -128958.044143
H1 -0.00020 -0.00002 -0.00001
H2 -0.00001 0.00017 -0.00017
H3 -0.00018 0.00007 0.00010
H4 0.00001 0.00004 0.00008
H5 0.00006 0.00017 0.00055
H6 0.00034 -0.00011 -0.00016
H7 -0.00064 0.00185 0.00243
H8 0.00017 0.00263 -0.00431
H9 -0.00050 0.00059 -0.00008
H10 0.00028 0.00022 -0.00002
H11 0.00021 0.00010 -0.00011
H12 0.00010 -0.00001 0.00022
H13 0.00032 0.00158 0.00403
H14 -0.00005 -0.00034 -0.00016
H15 -0.00094 0.00203 -0.00043
H16 -0.00002 0.00011 -0.00033
H17 -0.00005 0.00015 0.00015
H18 0.00068 -0.00012 0.00000
H19 -0.00016 0.00006 0.00008
H20 -0.00022 0.00005 0.00006
H21 -0.00043 0.00017 0.00006
H22 0.00001 0.00006 -0.00028
H23 -0.00019 -0.00020 -0.00017
H24 -0.00033 0.00012 -0.00027
H25 0.00015 0.00021 0.00024
H26 0.00013 -0.00025 0.00016
H27 -0.00017 0.00003 0.00011
H28 -0.00057 0.00095 0.00039
H29 -0.00086 0.00356 0.00123
H30 -0.00093 0.00181 -0.00106
H31 -0.00024 0.00031 0.00133
H32 -0.00019 -0.00029 -0.00003
H33 -0.00075 0.00005 -0.00025
H34 0.00019 -0.00265 -0.00609
H35 -0.00020 0.00009 -0.00026
H36 0.00225 0.00283 0.00112
Zn1 0.00644 0.00634 0.02440
Zn2 0.00532 0.00415 -0.01123
Zn3 -0.00752 0.01328 -0.01189
Zn4 -0.00051 -0.00014 0.00006
Zn5 -0.00035 0.00026 0.00033
Zn6 -0.00008 -0.00029 0.00003
Zn7 0.00047 0.00018 0.00026
Zn8 0.00009 -0.00011 -0.00018
Zn9 0.00061 -0.00052 0.00029
Zn10 -0.01140 0.02511 -0.03100
Zn11 0.00406 0.03343 0.01747
Zn12 0.00146 -0.00058 -0.00007
Rb1 0.00053 0.00000 -0.00013
Rb2 0.00002 0.00002 -0.00029
Rb3 -0.00019 0.00015 -0.00040
Rb4 -0.00026 -0.00027 -0.00023
Cs1 -0.00120 -0.00092 0.00047
Cs2 0.00010 0.00032 -0.00080
Cs3 -0.00034 -0.00004 -0.00008
Cs4 -0.00034 -0.00013 -0.00009
Au1 0.00111 -0.00009 -0.00149
Au2 -0.00062 0.00024 -0.00007
Au3 0.00057 0.01979 -0.00181
Au4 0.00496 -0.11621 0.01837

Au4 moved by 0.00082 -0.01498 0.00002; energy -128958.044128
H1 0.00000 0.00014 -0.00007
H2 -0.00004 0.00002 -0.00013
H3 0.00018 -0.00007 0.00003
H4 -0.00001 0.00011 0.00012
H5 -0.00011 0.00004 0.00054
H6 0.00010 -0.00010 -0.00020
H7 0.00040 -0.00178 -0.00237
H8 0.00002 -0.00328 0.00508
H9 0.00026 -0.00022 0.00006
H10 0.00020 0.00011 -0.00049
H11 0.00024 0.00009 -0.00027
H12 0.00006 -0.00002 0.00000
H13 -0.00125 -0.00113 -0.00219
H14 -0.00012 0.00022 0.00033
H15 -0.00054 -0.00204 0.00001
H16 -0.00008 0.00018 -0.00059
H17 -0.00002 0.00008 0.00002
H18 0.00066 -0.00017 -0.00012
H19 -0.00017 0.00000 0.00000
H20 -0.00018 0.00015 0.00008
H21 -0.00042 0.00021 0.00001
H22 -0.00017 -0.00008 -0.00015
H23 -0.00019 -0.00014 -0.00013
H24 -0.00034 0.00008 -0.00025
H25 0.00017 0.00021 0.00005
H26 0.00015 -0.00021 -0.00006
H27 -0.00022 0.00002 -0.00002
H28 0.00111 -0.00086 -0.00015
H29 0.00098 -0.00344 -0.00145
H30 0.00071 -0.00134 0.00151
H31 -0.00028 0.00037 0.00100
H32 -0.00015 -0.00026 -0.00016
H33 -0.00079 0.00005 -0.00036
H34 -0.00031 0.00235 0.00658
H35 -0.00007 -0.00007 -0.00011
H36 -0.00108 -0.00324 -0.00045
Zn1 -0.00580 -0.00647 -0.02323
Zn2 -0.00534 -0.00368 0.01151
Zn3 0.00943 -0.01503 0.01283
Zn4 -0.00040 -0.00026 0.00034
Zn5 -0.00031 0.00030 0.00047
Zn6 -0.00012 -0.00014 0.00032
Zn7 0.00057 0.00012 0.00044
Zn8 -0.00002 -0.00013 -0.00002
Zn9 0.00065 -0.00049 0.00045
Zn10 0.01070 -0.02441 0.02872
Zn11 -0.00561 -0.03482 -0.01884
Zn12 -0.00154 -0.00002 -0.00084
Rb1 0.00053 -0.00002 0.00003
Rb2 0.00041 -0.00078 0.00031
Rb3 -0.00020 0.00016 -0.00015
Rb4 -0.00050 0.00073 0.00007
Cs1 0.00178 0.00082 -0.00050
Cs2 0.00034 -0.00016 0.00101
Cs3 -0.00018 -0.00019 -0.00068
Cs4 -0.00017 -0.00007 0.00049
Au1 0.00108 -0.00017 -0.00153
Au2 -0.00058 0.00016 -0.00008
Au3 0.00304 -0.01947 0.00092
Au4 -0.00646 0.11804 -0.01776

Au4 moved by -0.00199 -0.00056 0.01486; energy -128958.043407
H1 -0.00006 0.00012 -0.00004
H2 -0.00002 0.00007 -0.00018
H3 -0.00010 0.00008 0.00004
H4 0.00001 0.00012 0.00014
H5 -0.00009 0.00005 0.00052
H6 0.00034 -0.00019 -0.00018
H7 0.00014 0.00156 0.00610
H8 0.00050 -0.00299 0.00373
H9 0.00035 0.00093 0.00009
H10 0.00029 0.00019 -0.00021
H11 0.00023 0.00009 -0.00016
H12 0.00014 0.00001 0.00024
H13 -0.00056 0.00298 0.00136
H14 -0.00164 -0.00063 0.00163
H15 -0.00058 -0.00041 -0.00071
H16 -0.00001 0.00012 -0.00038
H17 -0.00007 0.00011 0.00011
H18 0.00070 -0.00015 -0.00002
H19 -0.00016 0.00007 0.00008
H20 -0.00021 0.00002 0.00011
H21 -0.00042 0.00001 -0.00003
H22 0.00006 0.00011 -0.00033
H23 -0.00016 -0.00021 -0.00019
H24 -0.00035 0.00028 -0.00022
H25 0.00013 0.00027 0.00022
H26 0.00010 -0.00029 0.00017
H27 -0.00020 0.00010 0.00008
H28 0.00112 0.00213 0.00018
H29 -0.00027 0.00281 0.00230
H30 0.00030 -0.00007 0.00203
H31 -0.00028 0.00034 0.00133
H32 -0.00008 -0.00028 -0.00008
H33 -0.00081 -0.00003 -0.00038
H34 -0.01517 0.00978 0.08521
H35 -0.00017 0.00051 -0.00011
H36 0.00189 0.00240 0.00078
Zn1 0.01277 0.02376 0.03943
Zn2 -0.01910 -0.01257 0.04347
Zn3 0.00431 -0.01171 0.00786
Zn4 -0.00058 -0.00023 0.00014
Zn5 -0.00040 0.00028 0.00037
Zn6 -0.00004 -0.00022 0.00012
Zn7 0.00054 0.00010 0.00029
Zn8 -0.00002 -0.00010 -0.00019
Zn9 0.00071 -0.00050 0.00029
Zn10 0.01593 -0.04035 0.01971
Zn11 -0.00096 0.00468 0.00274
Zn12 0.00031 -0.00244 -0.00018
Rb1 0.00052 -0.00002 -0.00011
Rb2 0.00007 -0.00038 0.00038
Rb3 -0.00020 0.00015 -0.00038
Rb4 -0.00039 0.00023 -0.00012
Cs1 -0.00303 0.00051 -0.00106
Cs2 0.00013 0.00062 0.00009
Cs3 -0.00001 -0.00006 0.00018
Cs4 -0.00032 -0.00032 -0.00045
Au1 0.00109 -0.00011 -0.00156
Au2 -0.00059 0.00021 -0.00006
Au3 -0.00001 -0.00242 0.00056
Au4 0.00439 0.02089 -0.21473

Au4 moved by 0.00199 0.00056 -0.01486; energy -128958.043380
H1 -0.00014 0.00001 -0.00005
H2 -0.00002 0.00013 -0.00012
H3 0.00009 -0.00007 0.00009
H4 -0.00002 0.00003 0.00007
H5 0.00004 0.00016 0.00057
H6 0.00011 -0.00003 -0.00018
H7 -0.00038 -0.00143 -0.00581
H8 -0.00031 0.00226 -0.00295
H9 -0.00056 -0.00055 -0.00012
H10 0.00019 0.00014 -0.00030
H11 0.00022 0.00010 -0.00022
H12 0.00002 -0.00004 -0.00002
H13 -0.00037 -0.00253 0.00039
H14 0.00142 0.00049 -0.00141
H15 -0.00092 0.00041 0.00025
H16 -0.00009 0.00017 -0.00055
H17 0.00000 0.00012 0.00006
H18 0.00064 -0.00014 -0.00011
H19 -0.00016 -0.00001 0.00001
H20 -0.00018 0.00018 0.00003
H21 -0.00043 0.00037 0.00010
H22 -0.00022 -0.00012 -0.00010
H23 -0.00021 -0.00013 -0.00011
H24 -0.00032 -0.00007 -0.00030
H25 0.00018 0.00015 0.00008
H26 0.00018 -0.00017 -0.00006
H27 -0.00019 -0.00005 0.00001
H28 -0.00058 -0.00199 0.00003
H29 0.00038 -0.00268 -0.00247
H30 -0.00055 0.00056 -0.00159
H31 -0.00024 0.00034 0.00099
H32 -0.00025 -0.00027 -0.00011
H33 -0.00073 0.00013 -0.00024
H34 0.01601 -0.00982 -0.09354
H35 -0.00010 -0.00049 -0.00025
H36 -0.00068 -0.00279 -0.00004
Zn1 -0.01154 -0.02262 -0.03719
Zn2 0.01779 0.01196 -0.04022
Zn3 -0.00276 0.01069 -0.00769
Zn4 -0.00033 -0.00018 0.00026
Zn5 -0.00027 0.00028 0.00043
Zn6 -0.00015 -0.00021 0.00023
Zn7 0.00050 0.00019 0.00042
Zn8 0.00009 -0.00013 -0.00001
Zn9 0.00055 -0.00051 0.00045
Zn10 -0.01667 0.04144 -0.02123
Zn11 -0.00013 -0.00364 -0.00302
Zn12 -0.00039 0.00181 -0.00075
Rb1 0.00054 0.00000 0.00002
Rb2 0.00036 -0.00038 -0.00036
Rb3 -0.00019 0.00016 -0.00017
Rb4 -0.00037 0.00023 -0.00005
Cs1 0.00365 -0.00063 0.00102
Cs2 0.00030 -0.00046 0.00011
Cs3 -0.00051 -0.00017 -0.00093
Cs4 -0.00020 0.00013 0.00085
Au1 0.00110 -0.00015 -0.00146
Au2 -0.00061 0.00019 -0.00010
Au3 0.00361 0.00174 -0.00142
Au4 -0.00620 -0.02210 0.21879
```

The force constants are Φ(iα, jβ) = −ΔF(jβ)/Δu(iα), with the forces at rest taken off. In the first cell the force on H1 changes by -0.11923 eV/Å along its shift, so its spring that way is 0.11923/0.015 = 7.949 eV/Å² from this one sense. The two senses are averaged, and symmetry supplies the other atoms.

An exact Φ is symmetric, and each row sums to zero over the atoms, since moving the whole crystal costs nothing. The raw one is asymmetric by 0.00061 eV/Å² in root mean square and 0.015 at most, and its sums miss zero by up to 0.00039. Both faults were taken out. That repair, weighted by the masses and applied to a mode's eigenvector, measures the mode's noise, which is taken as no less than the root-mean-square asymmetry divided by the mode's mean mass, weighted by the squared displacements. For the lowest mode its size is 5.84e-05 eV/Å²/amu, which is worth 521.47 × √5.84e-05 = 4.0 cm⁻¹. A mode whose frequency is under its own noise can't be told from zero.

Each site's own block of Φ gives the springs that hold it when all other atoms stand still, and the frequencies at which it would rattle alone:

| Site | Atoms | Principal springs (eV/Å²) | Lone frequencies (cm⁻¹) |
| --- | --- | --- | --- |
| H1 | 1 | 0.60 0.87 33.69 | 401 484 3015 |
| H2 | 1 | 0.34 0.50 34.31 | 302 367 3042 |
| H3 | 1 | 0.26 0.88 33.92 | 267 486 3025 |
| H4 | 1 | 0.38 0.74 34.21 | 320 447 3038 |
| H5 | 1 | 0.45 0.65 33.88 | 349 419 3023 |
| H6 | 1 | 0.30 0.81 33.91 | 287 467 3024 |
| H7 | 1 | 1.40 4.33 5.62 | 615 1081 1231 |
| H8 | 1 | 1.16 4.20 6.22 | 559 1064 1295 |
| H9 | 1 | 0.74 1.88 10.09 | 447 712 1650 |
| H10 | 1 | 1.49 4.37 5.52 | 633 1086 1221 |
| H11 | 1 | 1.32 4.09 6.22 | 596 1050 1295 |
| H12 | 1 | 0.92 1.66 9.44 | 498 670 1596 |
| H13 | 1 | 0.72 2.79 8.06 | 439 868 1475 |
| H14 | 1 | 0.85 1.23 11.25 | 479 576 1742 |
| H15 | 1 | 1.17 1.67 9.63 | 562 671 1612 |
| H16 | 1 | 0.70 2.76 8.44 | 435 863 1509 |
| H17 | 1 | 0.84 1.22 11.31 | 475 573 1747 |
| H18 | 1 | 1.42 1.56 9.26 | 619 649 1581 |
| H19 | 1 | 0.34 0.61 34.24 | 304 405 3039 |
| H20 | 1 | 0.34 0.62 34.11 | 302 409 3033 |
| H21 | 1 | 0.32 0.77 33.97 | 294 456 3027 |
| H22 | 1 | 0.53 0.72 33.89 | 379 440 3024 |
| H23 | 1 | 0.28 0.43 34.36 | 277 340 3044 |
| H24 | 1 | 0.28 0.85 33.98 | 275 480 3028 |
| H25 | 1 | 1.52 4.48 5.47 | 641 1099 1214 |
| H26 | 1 | 1.29 4.03 6.44 | 591 1043 1318 |
| H27 | 1 | 0.81 1.64 9.45 | 467 664 1597 |
| H28 | 1 | 1.45 4.47 5.43 | 626 1098 1210 |
| H29 | 1 | 1.18 4.07 6.45 | 564 1048 1319 |
| H30 | 1 | 0.61 1.81 10.07 | 407 699 1649 |
| H31 | 1 | 0.67 2.59 8.80 | 425 835 1541 |
| H32 | 1 | 0.79 1.27 11.39 | 461 586 1753 |
| H33 | 1 | 1.34 1.55 9.23 | 601 646 1578 |
| H34 | 1 | 0.76 2.62 8.30 | 453 841 1497 |
| H35 | 1 | 0.81 1.30 11.21 | 466 593 1739 |
| H36 | 1 | 1.09 1.62 9.58 | 543 662 1608 |
| Zn1 | 1 | 5.77 9.75 12.78 | 155 201 231 |
| Zn2 | 1 | 5.43 7.75 14.91 | 150 180 249 |
| Zn3 | 1 | 4.47 7.26 12.26 | 136 174 226 |
| Zn4 | 1 | 5.82 9.50 12.45 | 156 199 228 |
| Zn5 | 1 | 4.35 7.29 12.09 | 135 174 224 |
| Zn6 | 1 | 5.61 7.71 14.83 | 153 179 248 |
| Zn7 | 1 | 5.71 9.33 12.68 | 154 197 230 |
| Zn8 | 1 | 5.53 7.92 14.90 | 152 182 249 |
| Zn9 | 1 | 4.30 7.25 12.09 | 134 174 224 |
| Zn10 | 1 | 5.46 9.57 13.05 | 151 200 233 |
| Zn11 | 1 | 4.48 7.24 12.28 | 137 174 226 |
| Zn12 | 1 | 5.44 8.05 14.85 | 150 183 248 |
| Rb1 | 1 | 1.13 1.52 2.14 | 60 70 83 |
| Rb2 | 1 | 1.24 1.75 2.60 | 63 75 91 |
| Rb3 | 1 | 0.93 1.58 2.22 | 54 71 84 |
| Rb4 | 1 | 1.27 1.72 2.40 | 64 74 87 |
| Cs1 | 1 | 1.11 1.55 2.28 | 48 56 68 |
| Cs2 | 1 | 1.38 1.71 2.54 | 53 59 72 |
| Cs3 | 1 | 1.25 1.58 2.20 | 51 57 67 |
| Cs4 | 1 | 1.34 1.90 2.71 | 52 62 75 |
| Au1 | 1 | 4.92 7.49 15.11 | 82 102 144 |
| Au2 | 1 | 4.86 7.41 14.67 | 82 101 142 |
| Au3 | 1 | 5.01 7.43 14.41 | 83 101 141 |
| Au4 | 1 | 5.12 7.62 14.80 | 84 103 143 |

### The modes

Dividing Φ by the square roots of the two masses gives the dynamical matrix, whose eigenvalues are the squared frequencies. Three are the crystal's rigid translations, which leaves 177 optical modes. The matrix was first split by the point group's representations, so that each mode has a label however close two frequencies lie. By symmetry the optical modes are 177A, allowed in both Raman and infrared spectra.

For the highest mode the eigenvalue is 67.9704 eV/Å²/amu, and 521.47 × √67.9704 = 4299.2 cm⁻¹. These are transverse frequencies, without the field of a long polar wave. The number of atoms that take part is the inverse of the sum of the squares of their shares of the kinetic energy.

| Mode | cm⁻¹ | THz | Symmetry | Allowed in | Atoms taking part | Kinetic energy and motion |
| --- | --- | --- | --- | --- | --- | --- |
| 1 | 16.0 | 0.48 | A | Raman and infrared | 17.3 | Au 38%, Zn 35%, Cs 16% |
| 2 | 20.8 | 0.62 | A | Raman and infrared | 15.0 | Au 32%, Zn 29%, Cs 26% |
| 3 | 29.2 | 0.87 | A | Raman and infrared | 4.2 | Cs 61%, Zn 18% |
| 4 | 33.0 | 0.99 | A | Raman and infrared | 3.3 | Cs 65%, Zn 17% |
| 5 | 34.3 | 1.03 | A | Raman and infrared | 9.9 | Rb 39%, Zn 31%, Cs 18% |
| 6 | 35.9 | 1.08 | A | Raman and infrared | 3.2 | Cs 76% |
| 7 | 36.9 | 1.11 | A | Raman and infrared | 11.9 | Cs 35%, Zn 25%, Au 25% |
| 8 | 39.5 | 1.18 | A | Raman and infrared | 13.0 | Rb 34%, Cs 26%, Zn 20% |
| 9 | 43.9 | 1.32 | A | Raman and infrared | 14.8 | Rb 31%, Au 23%, Zn 22% |
| 10 | 44.3 | 1.33 | A | Raman and infrared | 7.2 | Rb 52%, Cs 24% |
| 11 | 46.8 | 1.40 | A | Raman and infrared | 5.7 | Rb 61%, Cs 24% |
| 12 | 47.6 | 1.43 | A | Raman and infrared | 7.5 | Cs 61% |
| 13 | 49.9 | 1.50 | A | Raman and infrared | 6.9 | Cs 59%, Zn 17% |
| 14 | 51.3 | 1.54 | A | Raman and infrared | 8.3 | Cs 58% |
| 15 | 52.1 | 1.56 | A | Raman and infrared | 6.4 | Cs 52%, Rb 23% |
| 16 | 55.5 | 1.66 | A | Raman and infrared | 8.0 | Rb 39%, Cs 25%, Zn 20% |
| 17 | 56.7 | 1.70 | A | Raman and infrared | 9.9 | Cs 54%, Rb 21%, Zn 15% |
| 18 | 57.9 | 1.74 | A | Raman and infrared | 10.8 | Cs 37%, Rb 37% |
| 19 | 60.0 | 1.80 | A | Raman and infrared | 14.0 | Rb 40%, Zn 34% |
| 20 | 60.3 | 1.81 | A | Raman and infrared | 10.3 | Cs 38%, Zn 24%, Rb 20% |
| 21 | 61.6 | 1.85 | A | Raman and infrared | 14.6 | Zn 34%, Cs 24%, Rb 20% |
| 22 | 63.4 | 1.90 | A | Raman and infrared | 10.7 | Rb 53%, Au 18% |
| 23 | 64.5 | 1.93 | A | Raman and infrared | 11.0 | Rb 40%, Au 35% |
| 24 | 66.0 | 1.98 | A | Raman and infrared | 10.6 | Rb 49%, Zn 30% |
| 25 | 67.6 | 2.03 | A | Raman and infrared | 12.9 | Zn 38%, Cs 37%, Au 15% |
| 26 | 69.9 | 2.10 | A | Raman and infrared | 14.9 | Cs 29%, Au 28%, Zn 24% |
| 27 | 70.4 | 2.11 | A | Raman and infrared | 18.0 | Rb 29%, Zn 28%, Cs 21% |
| 28 | 71.1 | 2.13 | A | Raman and infrared | 8.6 | Cs 33%, Rb 27%, Zn 20% |
| 29 | 73.9 | 2.22 | A | Raman and infrared | 10.9 | Au 49%, Zn 25% |
| 30 | 74.5 | 2.23 | A | Raman and infrared | 8.7 | Au 45%, Zn 30%, Rb 16% |
| 31 | 75.0 | 2.25 | A | Raman and infrared | 9.8 | Au 31%, Zn 27%, Rb 21% |
| 32 | 75.4 | 2.26 | A | Raman and infrared | 13.1 | Au 30%, Zn 30%, Rb 21% |
| 33 | 76.4 | 2.29 | A | Raman and infrared | 12.4 | Zn 44%, Rb 27%, Au 22% |
| 34 | 78.0 | 2.34 | A | Raman and infrared | 15.0 | Zn 33%, Au 27%, Cs 26% |
| 35 | 79.3 | 2.38 | A | Raman and infrared | 15.3 | Rb 35%, Zn 27%, Au 22% |
| 36 | 80.2 | 2.40 | A | Raman and infrared | 8.0 | Rb 48%, Zn 37% |
| 37 | 84.6 | 2.54 | A | Raman and infrared | 5.8 | Rb 43%, Zn 28%, Au 18% |
| 38 | 88.2 | 2.64 | A | Raman and infrared | 6.6 | Rb 44%, Zn 27%, Au 17% |
| 39 | 91.3 | 2.74 | A | Raman and infrared | 11.3 | Zn 60% |
| 40 | 91.8 | 2.75 | A | Raman and infrared | 7.8 | Zn 44%, Rb 40% |
| 41 | 97.2 | 2.91 | A | Raman and infrared | 10.6 | Zn 66%, Rb 21% |
| 42 | 98.2 | 2.94 | A | Raman and infrared | 7.3 | H 44%, Zn 43% |
| 43 | 101.1 | 3.03 | A | Raman and infrared | 4.5 | Zn 78% |
| 44 | 102.0 | 3.06 | A | Raman and infrared | 12.3 | H 42%, Zn 36%, Rb 15% |
| 45 | 106.5 | 3.19 | A | Raman and infrared | 4.6 | H 71%, Zn 15%; shifts H₂ groups |
| 46 | 118.1 | 3.54 | A | Raman and infrared | 4.4 | Zn 89% |
| 47 | 120.0 | 3.60 | A | Raman and infrared | 4.4 | Zn 85% |
| 48 | 122.6 | 3.67 | A | Raman and infrared | 6.7 | Zn 69%, Au 26% |
| 49 | 125.7 | 3.77 | A | Raman and infrared | 6.4 | Zn 67%, Au 26% |
| 50 | 130.3 | 3.91 | A | Raman and infrared | 10.6 | Zn 79% |
| 51 | 132.2 | 3.96 | A | Raman and infrared | 10.0 | Zn 82% |
| 52 | 132.9 | 3.98 | A | Raman and infrared | 10.1 | Zn 85% |
| 53 | 134.6 | 4.04 | A | Raman and infrared | 10.1 | Zn 85% |
| 54 | 138.2 | 4.14 | A | Raman and infrared | 11.8 | Zn 79%, Au 15% |
| 55 | 139.5 | 4.18 | A | Raman and infrared | 11.7 | Zn 81% |
| 56 | 141.9 | 4.25 | A | Raman and infrared | 2.9 | H 85%; shifts H₂ groups |
| 57 | 146.5 | 4.39 | A | Raman and infrared | 8.6 | Zn 59%, Au 32% |
| 58 | 147.4 | 4.42 | A | Raman and infrared | 8.1 | Zn 59%, Au 30% |
| 59 | 150.5 | 4.51 | A | Raman and infrared | 3.6 | H 83%; shifts H₂ groups |
| 60 | 166.1 | 4.98 | A | Raman and infrared | 2.3 | H 98%; shifts H₂ groups |
| 61 | 174.7 | 5.24 | A | Raman and infrared | 3.2 | H 82%; shifts H₂ groups |
| 62 | 176.9 | 5.30 | A | Raman and infrared | 3.5 | Zn 83% |
| 63 | 177.7 | 5.33 | A | Raman and infrared | 4.9 | Zn 80% |
| 64 | 182.1 | 5.46 | A | Raman and infrared | 9.3 | Zn 93% |
| 65 | 182.8 | 5.48 | A | Raman and infrared | 4.4 | Zn 75%, Au 22% |
| 66 | 183.9 | 5.51 | A | Raman and infrared | 8.4 | Zn 82%, Au 15% |
| 67 | 184.5 | 5.53 | A | Raman and infrared | 11.7 | Zn 88% |
| 68 | 188.7 | 5.66 | A | Raman and infrared | 14.5 | Zn 89% |
| 69 | 190.3 | 5.70 | A | Raman and infrared | 13.3 | Zn 92% |
| 70 | 192.3 | 5.76 | A | Raman and infrared | 3.1 | Zn 89% |
| 71 | 194.6 | 5.84 | A | Raman and infrared | 3.2 | Zn 91% |
| 72 | 202.7 | 6.08 | A | Raman and infrared | 6.5 | H 59%, Zn 37%; shifts H₂ groups |
| 73 | 205.8 | 6.17 | A | Raman and infrared | 7.3 | Zn 86% |
| 74 | 207.1 | 6.21 | A | Raman and infrared | 10.1 | Zn 87% |
| 75 | 208.0 | 6.24 | A | Raman and infrared | 10.1 | Zn 86% |
| 76 | 208.3 | 6.25 | A | Raman and infrared | 9.3 | Zn 64%, H 30% |
| 77 | 221.8 | 6.65 | A | Raman and infrared | 4.1 | H 95%; shifts H₂ groups |
| 78 | 229.1 | 6.87 | A | Raman and infrared | 3.0 | H 95%; shifts H₂ groups |
| 79 | 256.1 | 7.68 | A | Raman and infrared | 3.2 | H 99%; shifts H₂ groups |
| 80 | 264.5 | 7.93 | A | Raman and infrared | 7.4 | H 99%; shifts H₂ groups |
| 81 | 264.6 | 7.93 | A | Raman and infrared | 7.7 | H 98%; shifts H₂ groups |
| 82 | 278.8 | 8.36 | A | Raman and infrared | 5.8 | H 99%; shifts H₂ groups |
| 83 | 288.5 | 8.65 | A | Raman and infrared | 5.1 | H 98%; shifts H₂ groups |
| 84 | 297.7 | 8.92 | A | Raman and infrared | 6.3 | H 96% |
| 85 | 301.9 | 9.05 | A | Raman and infrared | 4.6 | H 99%; shifts H₂ groups |
| 86 | 305.9 | 9.17 | A | Raman and infrared | 6.8 | H 98% |
| 87 | 317.7 | 9.52 | A | Raman and infrared | 3.2 | H 99%; shifts H₂ groups |
| 88 | 320.5 | 9.61 | A | Raman and infrared | 3.5 | H 99%; shifts H₂ groups |
| 89 | 337.5 | 10.12 | A | Raman and infrared | 5.5 | H 98% |
| 90 | 343.2 | 10.29 | A | Raman and infrared | 10.1 | H 98% |
| 91 | 348.1 | 10.44 | A | Raman and infrared | 10.2 | H 98% |
| 92 | 364.0 | 10.91 | A | Raman and infrared | 4.0 | H 97% |
| 93 | 371.0 | 11.12 | A | Raman and infrared | 9.4 | H 97% |
| 94 | 387.6 | 11.62 | A | Raman and infrared | 13.5 | H 97% |
| 95 | 392.5 | 11.77 | A | Raman and infrared | 10.0 | H 99% |
| 96 | 397.6 | 11.92 | A | Raman and infrared | 8.6 | H 98% |
| 97 | 403.5 | 12.10 | A | Raman and infrared | 2.4 | H 100%; turns H₂ groups |
| 98 | 410.2 | 12.30 | A | Raman and infrared | 4.5 | H 96% |
| 99 | 423.8 | 12.71 | A | Raman and infrared | 2.6 | H 100%; turns H₂ groups |
| 100 | 439.9 | 13.19 | A | Raman and infrared | 7.4 | H 99% |
| 101 | 446.1 | 13.38 | A | Raman and infrared | 6.3 | H 99% |
| 102 | 456.6 | 13.69 | A | Raman and infrared | 6.4 | H 99%; turns H₂ groups |
| 103 | 460.4 | 13.80 | A | Raman and infrared | 5.0 | H 99%; turns H₂ groups |
| 104 | 467.8 | 14.03 | A | Raman and infrared | 7.2 | H 98% |
| 105 | 476.1 | 14.27 | A | Raman and infrared | 10.8 | H 98% |
| 106 | 483.7 | 14.50 | A | Raman and infrared | 3.0 | H 100%; turns H₂ groups |
| 107 | 496.8 | 14.89 | A | Raman and infrared | 4.3 | H 100%; turns H₂ groups |
| 108 | 497.4 | 14.91 | A | Raman and infrared | 5.6 | H 100%; turns H₂ groups |
| 109 | 504.4 | 15.12 | A | Raman and infrared | 5.7 | H 99% |
| 110 | 512.8 | 15.37 | A | Raman and infrared | 5.2 | H 99% |
| 111 | 525.2 | 15.74 | A | Raman and infrared | 4.8 | H 99% |
| 112 | 536.4 | 16.08 | A | Raman and infrared | 6.3 | H 99% |
| 113 | 543.7 | 16.30 | A | Raman and infrared | 6.3 | H 99% |
| 114 | 553.7 | 16.60 | A | Raman and infrared | 8.5 | H 99% |
| 115 | 557.3 | 16.71 | A | Raman and infrared | 7.5 | H 99% |
| 116 | 569.7 | 17.08 | A | Raman and infrared | 6.3 | H 100% |
| 117 | 576.6 | 17.29 | A | Raman and infrared | 9.1 | H 100% |
| 118 | 583.0 | 17.48 | A | Raman and infrared | 13.8 | H 99% |
| 119 | 587.6 | 17.61 | A | Raman and infrared | 10.8 | H 100% |
| 120 | 597.4 | 17.91 | A | Raman and infrared | 8.7 | H 99% |
| 121 | 609.5 | 18.27 | A | Raman and infrared | 3.8 | H 100%; turns H₂ groups |
| 122 | 615.3 | 18.45 | A | Raman and infrared | 4.2 | H 99% |
| 123 | 621.2 | 18.62 | A | Raman and infrared | 6.0 | H 99% |
| 124 | 632.9 | 18.97 | A | Raman and infrared | 10.3 | H 99% |
| 125 | 637.4 | 19.11 | A | Raman and infrared | 10.1 | H 99% |
| 126 | 642.9 | 19.27 | A | Raman and infrared | 4.2 | H 99% |
| 127 | 643.7 | 19.30 | A | Raman and infrared | 4.9 | H 99% |
| 128 | 652.5 | 19.56 | A | Raman and infrared | 6.9 | H 100% |
| 129 | 655.1 | 19.64 | A | Raman and infrared | 4.3 | H 99% |
| 130 | 659.1 | 19.76 | A | Raman and infrared | 5.3 | H 100% |
| 131 | 672.5 | 20.16 | A | Raman and infrared | 4.1 | H 100% |
| 132 | 721.3 | 21.62 | A | Raman and infrared | 5.0 | H 99% |
| 133 | 726.9 | 21.79 | A | Raman and infrared | 6.7 | H 99% |
| 134 | 733.6 | 21.99 | A | Raman and infrared | 5.6 | H 100% |
| 135 | 743.0 | 22.28 | A | Raman and infrared | 3.5 | H 99% |
| 136 | 849.4 | 25.46 | A | Raman and infrared | 1.6 | H 99%; stretches Zn–H |
| 137 | 859.1 | 25.75 | A | Raman and infrared | 1.6 | H 99%; stretches Zn–H |
| 138 | 879.3 | 26.36 | A | Raman and infrared | 1.5 | H 99%; stretches Zn–H |
| 139 | 885.0 | 26.53 | A | Raman and infrared | 1.5 | H 99%; stretches Zn–H |
| 140 | 1035.5 | 31.04 | A | Raman and infrared | 4.1 | H 99%; stretches Zn–H |
| 141 | 1048.4 | 31.43 | A | Raman and infrared | 5.0 | H 100%; stretches Zn–H |
| 142 | 1050.0 | 31.48 | A | Raman and infrared | 3.1 | H 100%; stretches Zn–H |
| 143 | 1061.9 | 31.83 | A | Raman and infrared | 2.6 | H 100%; stretches Zn–H |
| 144 | 1116.3 | 33.47 | A | Raman and infrared | 3.6 | H 99%; stretches Zn–H |
| 145 | 1130.0 | 33.88 | A | Raman and infrared | 3.3 | H 99%; stretches Zn–H |
| 146 | 1133.8 | 33.99 | A | Raman and infrared | 3.0 | H 99%; stretches Zn–H |
| 147 | 1139.2 | 34.15 | A | Raman and infrared | 3.0 | H 99%; stretches Zn–H |
| 148 | 1203.9 | 36.09 | A | Raman and infrared | 3.5 | H 99%; stretches Zn–H |
| 149 | 1223.8 | 36.69 | A | Raman and infrared | 2.3 | H 99%; stretches Zn–H |
| 150 | 1233.5 | 36.98 | A | Raman and infrared | 1.7 | H 99%; stretches Zn–H |
| 151 | 1243.9 | 37.29 | A | Raman and infrared | 1.5 | H 99%; stretches Zn–H |
| 152 | 1302.9 | 39.06 | A | Raman and infrared | 2.2 | H 99%; stretches Zn–H |
| 153 | 1306.6 | 39.17 | A | Raman and infrared | 2.2 | H 99%; stretches Zn–H |
| 154 | 1326.8 | 39.78 | A | Raman and infrared | 1.8 | H 99%; stretches Zn–H |
| 155 | 1329.3 | 39.85 | A | Raman and infrared | 1.8 | H 99%; stretches Zn–H |
| 156 | 1484.2 | 44.49 | A | Raman and infrared | 1.2 | H 100% |
| 157 | 1505.8 | 45.14 | A | Raman and infrared | 1.4 | H 100% |
| 158 | 1517.8 | 45.50 | A | Raman and infrared | 1.3 | H 100% |
| 159 | 1549.6 | 46.46 | A | Raman and infrared | 1.2 | H 100% |
| 160 | 1572.8 | 47.15 | A | Raman and infrared | 2.1 | H 99%; stretches Zn–H |
| 161 | 1600.2 | 47.97 | A | Raman and infrared | 3.0 | H 99%; stretches Zn–H |
| 162 | 1604.1 | 48.09 | A | Raman and infrared | 3.8 | H 99%; stretches Zn–H |
| 163 | 1604.6 | 48.11 | A | Raman and infrared | 3.9 | H 99%; stretches Zn–H |
| 164 | 1611.4 | 48.31 | A | Raman and infrared | 2.8 | H 99%; stretches Zn–H |
| 165 | 1629.5 | 48.85 | A | Raman and infrared | 2.2 | H 99%; stretches Zn–H |
| 166 | 1656.6 | 49.66 | A | Raman and infrared | 2.1 | H 99%; stretches Zn–H |
| 167 | 1661.1 | 49.80 | A | Raman and infrared | 2.2 | H 99%; stretches Zn–H |
| 168 | 1755.4 | 52.63 | A | Raman and infrared | 1.4 | H 99%; stretches Zn–H |
| 169 | 1760.3 | 52.77 | A | Raman and infrared | 1.4 | H 99%; stretches Zn–H |
| 170 | 1762.9 | 52.85 | A | Raman and infrared | 1.2 | H 99%; stretches Zn–H |
| 171 | 1768.8 | 53.03 | A | Raman and infrared | 1.2 | H 99%; stretches Zn–H |
| 172 | 4261.2 | 127.75 | A | Raman and infrared | 2.1 | H 100%; stretches H–H |
| 173 | 4267.2 | 127.93 | A | Raman and infrared | 2.1 | H 100%; stretches H–H |
| 174 | 4271.1 | 128.04 | A | Raman and infrared | 2.0 | H 100%; stretches H–H |
| 175 | 4277.1 | 128.23 | A | Raman and infrared | 2.0 | H 100%; stretches H–H |
| 176 | 4296.5 | 128.81 | A | Raman and infrared | 2.0 | H 100%; stretches H–H |
| 177 | 4299.2 | 128.89 | A | Raman and infrared | 2.0 | H 100%; stretches H–H |

The eigenvectors of the lowest and highest modes follow, weighted by mass and of unit length, with one partner of any degenerate set:

| Atom | 16 cm⁻¹ (A) | 21 cm⁻¹ (A) | 29 cm⁻¹ (A) | 4297 cm⁻¹ (A) | 4299 cm⁻¹ (A) |
| --- | --- | --- | --- | --- | --- |
| H1 | -0.002 0.001 0.001 | -0.007 -0.014 -0.008 | -0.002 0.032 0.029 | -0.001 -0.002 0.001 | 0.000 0.000 0.000 |
| H2 | 0.005 -0.005 -0.001 | 0.003 -0.007 -0.008 | -0.003 0.034 0.012 | -0.349 -0.528 0.316 | 0.003 0.004 -0.002 |
| H3 | 0.006 -0.009 0.016 | 0.007 -0.018 0.025 | -0.014 0.035 -0.056 | 0.000 0.000 0.000 | 0.000 0.000 0.000 |
| H4 | 0.006 -0.007 -0.003 | 0.007 -0.006 -0.002 | -0.003 0.032 0.007 | 0.349 0.527 -0.316 | -0.003 -0.004 0.002 |
| H5 | -0.001 0.000 -0.001 | -0.004 -0.014 -0.007 | 0.000 0.037 0.037 | 0.001 0.001 -0.002 | 0.000 0.000 0.000 |
| H6 | 0.004 -0.009 0.014 | 0.009 -0.018 0.028 | -0.009 0.033 -0.049 | 0.000 0.000 0.000 | 0.000 0.000 0.000 |
| H7 | 0.016 0.008 0.000 | 0.005 -0.016 0.002 | -0.011 -0.013 -0.005 | 0.000 0.000 0.001 | 0.000 0.000 0.000 |
| H8 | 0.019 0.007 0.001 | 0.006 -0.014 0.000 | -0.013 -0.014 -0.008 | 0.000 0.000 0.000 | 0.000 0.000 0.000 |
| H9 | 0.019 0.004 0.000 | 0.006 -0.016 0.005 | -0.014 -0.001 -0.011 | 0.000 0.000 0.000 | 0.000 0.000 0.000 |
| H10 | -0.017 -0.009 -0.001 | -0.004 0.020 -0.001 | -0.006 0.002 -0.004 | 0.000 0.000 0.000 | 0.000 0.000 0.000 |
| H11 | -0.019 -0.007 -0.001 | -0.008 0.019 0.000 | -0.003 0.004 -0.003 | 0.000 0.000 0.000 | 0.000 0.000 0.000 |
| H12 | -0.020 -0.005 -0.001 | -0.004 0.019 -0.001 | -0.006 0.006 -0.003 | 0.000 0.000 0.000 | 0.000 0.000 0.000 |
| H13 | 0.022 0.009 0.001 | 0.007 -0.015 0.003 | -0.021 -0.013 -0.007 | 0.000 0.000 0.000 | 0.000 0.000 0.000 |
| H14 | 0.017 0.004 0.003 | 0.005 -0.013 0.000 | -0.009 -0.014 -0.004 | 0.000 0.000 0.000 | 0.000 0.000 0.000 |
| H15 | 0.019 0.008 -0.002 | 0.007 -0.019 0.003 | -0.009 0.002 0.007 | 0.000 0.000 0.000 | 0.000 0.000 0.000 |
| H16 | -0.023 -0.009 -0.001 | -0.003 0.020 -0.002 | -0.011 0.003 -0.002 | 0.000 0.000 0.000 | 0.000 0.000 0.000 |
| H17 | -0.018 -0.006 -0.002 | -0.006 0.022 0.000 | -0.004 0.000 -0.006 | 0.001 0.001 0.000 | 0.000 0.000 0.000 |
| H18 | -0.020 -0.008 0.001 | -0.007 0.020 -0.002 | -0.003 0.006 -0.002 | 0.001 0.000 0.000 | 0.000 0.000 0.000 |
| H19 | 0.000 -0.008 0.001 | 0.007 0.003 -0.003 | 0.011 -0.005 -0.005 | -0.003 -0.004 0.002 | -0.352 -0.524 0.317 |
| H20 | 0.001 -0.003 -0.006 | -0.006 -0.013 -0.004 | 0.005 -0.012 0.008 | 0.000 0.000 0.000 | -0.001 -0.001 0.001 |
| H21 | 0.005 -0.007 0.012 | 0.008 -0.014 0.018 | 0.007 -0.021 0.005 | 0.000 0.000 0.000 | 0.000 0.000 0.000 |
| H22 | 0.002 0.000 -0.002 | -0.009 -0.012 -0.006 | 0.004 -0.010 0.009 | 0.000 0.000 0.000 | 0.001 0.001 -0.001 |
| H23 | 0.000 -0.006 0.004 | 0.003 0.003 -0.007 | 0.007 -0.005 -0.009 | 0.003 0.004 -0.002 | 0.352 0.525 -0.317 |
| H24 | 0.007 -0.007 0.014 | 0.007 -0.012 0.016 | 0.013 -0.021 0.011 | 0.000 0.000 0.000 | 0.000 0.000 0.000 |
| H25 | -0.021 -0.009 0.000 | -0.005 0.019 -0.002 | 0.005 0.003 -0.003 | 0.000 0.000 0.000 | 0.000 0.000 0.000 |
| H26 | -0.020 -0.008 0.000 | -0.008 0.019 0.000 | 0.002 0.002 -0.002 | 0.000 0.000 0.000 | -0.001 0.000 0.000 |
| H27 | -0.024 -0.002 0.002 | -0.006 0.020 0.001 | 0.004 0.000 -0.005 | 0.000 0.000 0.000 | 0.000 0.000 0.000 |
| H28 | 0.019 0.008 0.000 | 0.003 -0.015 0.002 | 0.029 -0.012 -0.004 | 0.000 0.000 0.000 | 0.000 0.000 -0.001 |
| H29 | 0.020 0.008 0.001 | 0.003 -0.014 0.001 | 0.012 -0.016 -0.004 | 0.000 0.000 0.000 | 0.000 0.000 0.000 |
| H30 | 0.023 0.000 -0.004 | 0.004 -0.013 0.005 | 0.033 -0.045 -0.048 | 0.000 0.000 0.000 | 0.000 0.000 0.000 |
| H31 | -0.030 -0.010 -0.001 | -0.007 0.020 -0.001 | 0.007 0.005 -0.004 | 0.000 0.000 0.000 | 0.000 0.000 0.000 |
| H32 | -0.021 -0.008 -0.003 | -0.007 0.022 -0.003 | 0.002 0.004 0.002 | 0.000 0.000 0.000 | 0.000 -0.001 0.000 |
| H33 | -0.021 -0.009 0.003 | -0.007 0.021 -0.002 | 0.000 0.004 -0.006 | 0.000 0.000 0.000 | -0.001 0.000 0.000 |
| H34 | 0.026 0.008 0.002 | 0.004 -0.015 0.002 | 0.039 -0.013 -0.001 | 0.000 0.000 0.000 | 0.000 0.000 0.000 |
| H35 | 0.019 0.006 0.003 | 0.004 -0.012 0.000 | 0.015 -0.014 0.025 | 0.000 0.000 0.000 | 0.000 0.000 0.000 |
| H36 | 0.020 0.008 -0.003 | 0.006 -0.020 0.005 | 0.004 0.001 -0.005 | 0.000 0.000 0.000 | 0.000 0.000 0.000 |
| Zn1 | 0.151 0.060 0.012 | 0.050 -0.128 0.027 | -0.128 -0.068 -0.030 | 0.000 0.000 0.000 | 0.000 0.000 0.000 |
| Zn2 | 0.140 0.056 0.004 | 0.044 -0.121 0.008 | -0.073 -0.107 -0.074 | 0.000 0.000 0.000 | 0.000 0.000 0.000 |
| Zn3 | 0.149 0.058 0.002 | 0.058 -0.132 0.018 | -0.034 -0.095 -0.040 | 0.000 0.000 0.000 | 0.000 0.000 0.000 |
| Zn4 | -0.163 -0.066 -0.016 | -0.031 0.159 -0.019 | -0.055 0.038 -0.013 | 0.000 0.000 0.000 | 0.000 0.000 0.000 |
| Zn5 | -0.155 -0.064 -0.004 | -0.064 0.165 0.000 | -0.019 0.036 -0.020 | 0.000 0.000 0.000 | 0.000 0.000 0.000 |
| Zn6 | -0.149 -0.064 -0.004 | -0.049 0.168 -0.001 | -0.036 0.019 -0.032 | 0.000 0.000 0.000 | 0.000 0.000 0.000 |
| Zn7 | -0.192 -0.059 -0.006 | -0.046 0.160 -0.014 | 0.027 0.021 -0.033 | 0.000 0.000 0.000 | 0.000 0.000 0.000 |
| Zn8 | -0.166 -0.070 -0.007 | -0.058 0.164 -0.012 | 0.018 0.027 -0.001 | 0.000 0.000 0.000 | 0.000 0.000 0.000 |
| Zn9 | -0.163 -0.066 0.004 | -0.064 0.165 -0.003 | -0.005 0.031 -0.030 | 0.000 0.000 0.000 | 0.000 0.000 0.000 |
| Zn10 | 0.175 0.054 0.004 | 0.039 -0.120 0.029 | 0.171 -0.158 -0.113 | 0.000 0.000 0.000 | 0.000 0.000 0.000 |
| Zn11 | 0.155 0.059 -0.002 | 0.048 -0.130 0.026 | 0.043 -0.114 -0.074 | 0.000 0.000 0.000 | 0.000 0.000 0.000 |
| Zn12 | 0.154 0.062 0.006 | 0.034 -0.116 0.010 | 0.122 -0.102 0.027 | 0.000 0.000 0.000 | 0.000 0.000 0.000 |
| Rb1 | -0.199 -0.071 0.003 | -0.081 0.207 -0.039 | 0.033 0.090 0.078 | 0.000 0.000 0.000 | 0.000 0.000 0.000 |
| Rb2 | 0.078 0.000 0.014 | 0.048 -0.099 0.023 | -0.060 0.125 0.011 | 0.000 0.000 0.000 | 0.000 0.000 0.000 |
| Rb3 | -0.188 -0.067 0.007 | -0.068 0.207 -0.008 | -0.046 0.061 -0.060 | 0.000 0.000 0.000 | 0.000 0.000 0.000 |
| Rb4 | -0.099 0.001 -0.001 | -0.057 0.089 -0.010 | -0.008 0.073 -0.015 | 0.000 0.000 0.000 | 0.000 0.000 0.000 |
| Cs1 | 0.227 0.074 -0.023 | 0.065 -0.327 -0.032 | 0.074 0.300 0.047 | 0.000 0.000 0.000 | 0.000 0.000 0.000 |
| Cs2 | -0.144 0.032 0.037 | -0.062 0.094 -0.033 | -0.008 -0.107 -0.013 | 0.000 0.000 0.000 | 0.000 0.000 0.000 |
| Cs3 | 0.224 0.079 -0.013 | 0.068 -0.339 -0.046 | 0.087 0.411 0.533 | 0.000 0.000 0.000 | 0.000 0.000 0.000 |
| Cs4 | 0.133 -0.015 -0.011 | 0.056 -0.071 0.041 | 0.039 -0.185 0.050 | 0.000 0.000 0.000 | 0.000 0.000 0.000 |
| Au1 | -0.307 -0.108 -0.018 | -0.095 0.295 -0.012 | -0.019 0.045 -0.042 | 0.000 0.000 0.000 | 0.000 0.000 0.000 |
| Au2 | -0.297 -0.114 -0.015 | -0.090 0.294 -0.021 | -0.038 0.066 -0.037 | 0.000 0.000 0.000 | 0.000 0.000 0.000 |
| Au3 | 0.269 0.101 0.010 | 0.108 -0.232 0.039 | -0.110 -0.193 -0.113 | 0.000 0.000 0.000 | 0.000 0.000 0.000 |
| Au4 | 0.278 0.099 0.016 | 0.099 -0.227 0.028 | 0.041 -0.221 -0.068 | 0.000 0.000 0.000 | 0.000 0.000 0.000 |

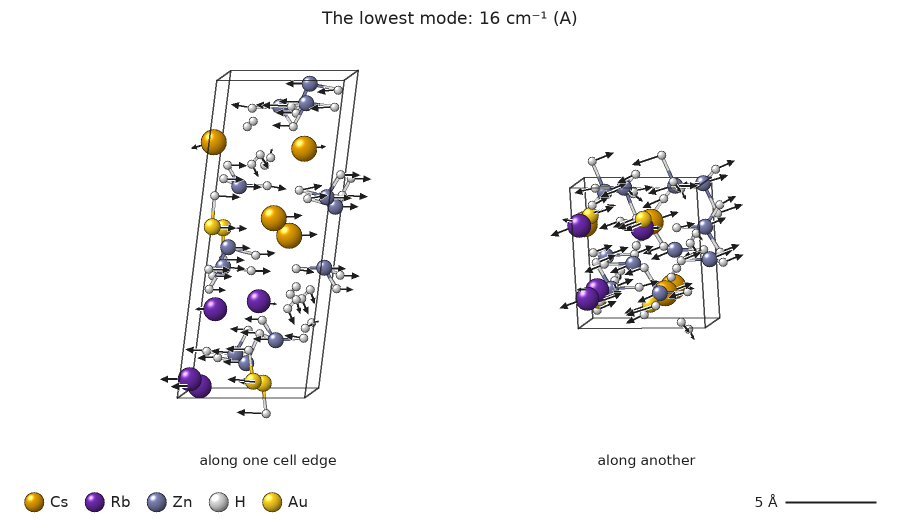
The lowest mode of polymorph S15 of CsRbZn3AuH9, at 16 cm⁻¹ (A). Its kinetic energy and motion: Au 38%, Zn 35%, Cs 16%. The arrows give the atoms' displacements, much enlarged and seen along two edges of the cell. Those under 15% of the largest are left out.

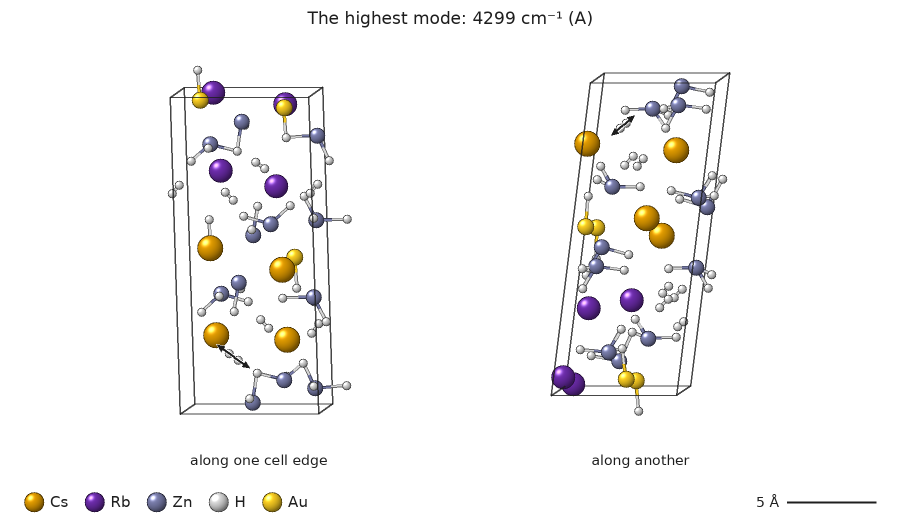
The highest mode of polymorph S15 of CsRbZn3AuH9, at 4299 cm⁻¹ (A). Its kinetic energy and motion: H 100%; stretches H–H. The arrows give the atoms' displacements, much enlarged and seen along two edges of the cell. Those under 15% of the largest are left out.

### Convergence and error bars

To test the settings, a mode was frozen in, by 0.03 Å for the atom that moves most, in both senses. The table has its normal coordinate Q in Å √amu, and the returned forces projected on it, in eV/(Å √amu). The frequency is 521.47 times the root of (F₋ − F₊)/2Q.

| Mode | k-mesh | Cutoff (eV) | Q | F₊ | F₋ | cm⁻¹ |
| --- | --- | --- | --- | --- | --- | --- |
| 29 cm⁻¹ (A) | 4×4×2 | 500 | 0.40892 | -0.001297 | 0.001270 | 29.22 |
| 29 cm⁻¹ (A) | 6×6×3 | 500 | 0.40892 | -0.001247 | 0.001324 | 29.24 |
| 29 cm⁻¹ (A) | 4×4×2 | 650 | 0.40892 | -0.001308 | 0.001259 | 29.21 |
| 4299 cm⁻¹ (A) | 4×4×2 | 500 | 0.04256 | -3.528796 | 2.394274 | 4349.99 |
| 4299 cm⁻¹ (A) | 6×6×3 | 500 | 0.04256 | -3.529104 | 2.393883 | 4349.96 |
| 4299 cm⁻¹ (A) | 4×4×2 | 650 | 0.04256 | -3.524676 | 2.395355 | 4348.87 |

So the mode at 29 cm⁻¹ (A) moves by 0.02 for the finer mesh, 0.01 for the higher cutoff, 0.06 for freezing the mode in place of single atoms and 0.51 for the noise in the force constants, which add in quadrature to ±0.6 cm⁻¹.

So the mode at 4299 cm⁻¹ (A) moves by 0.03 for the finer mesh, 1.12 for the higher cutoff, 50.77 for freezing the mode in place of single atoms and 0.57 for the noise in the force constants, which add in quadrature to ±50.8 cm⁻¹.

A frozen mode moves its atoms further than the force constants' step does, so in a stiff bond the change from freezing it is largely that longer step's anharmonicity, and overstates the error.

The error bars are numerical, and rounded up. They leave out the functional's own error, which is usually the larger, and all effects of temperature.

### Against the learned potential

The search for structures calculated the same modes in its learned interatomic potential, which is neither PET-MAD nor PET-OMat, and returned the frequencies in the last column.

| Place | DFT (cm⁻¹) | Potential (cm⁻¹) |
| --- | --- | --- |
| 1 | 16 | 17 |
| 2 | 21 | 21 |
| 3 | 29 | 30 |
| 4 | 33 | 33 |
| 5 | 34 | 36 |
| 6 | 36 | 36 |
| 7 | 37 | 36 |
| 8 | 40 | 39 |
| 9 | 44 | 44 |
| 10 | 44 | 47 |
| 11 | 47 | 48 |
| 12 | 48 | 48 |
| 13 | 50 | 49 |
| 14 | 51 | 52 |
| 15 | 52 | 53 |
| 16 | 56 | 55 |
| 17 | 57 | 56 |
| 18 | 58 | 59 |
| 19 | 60 | 60 |
| 20 | 60 | 61 |
| 21 | 62 | 61 |
| 22 | 63 | 64 |
| 23 | 65 | 66 |
| 24 | 66 | 67 |
| 25 | 68 | 68 |
| 26 | 70 | 70 |
| 27 | 70 | 72 |
| 28 | 71 | 72 |
| 29 | 74 | 73 |
| 30 | 74 | 75 |
| 31 | 75 | 76 |
| 32 | 75 | 77 |
| 33 | 76 | 78 |
| 34 | 78 | 79 |
| 35 | 79 | 80 |
| 36 | 80 | 81 |
| 37 | 85 | 82 |
| 38 | 88 | 85 |
| 39 | 91 | 88 |
| 40 | 92 | 93 |
| 41 | 97 | 93 |
| 42 | 98 | 97 |
| 43 | 101 | 98 |
| 44 | 102 | 101 |
| 45 | 107 | 105 |
| 46 | 118 | 118 |
| 47 | 120 | 120 |
| 48 | 123 | 124 |
| 49 | 126 | 125 |
| 50 | 130 | 127 |
| 51 | 132 | 130 |
| 52 | 133 | 131 |
| 53 | 135 | 133 |
| 54 | 138 | 133 |
| 55 | 140 | 139 |
| 56 | 142 | 140 |
| 57 | 147 | 142 |
| 58 | 147 | 147 |
| 59 | 151 | 148 |
| 60 | 166 | 158 |
| 61 | 175 | 161 |
| 62 | 177 | 180 |
| 63 | 178 | 180 |
| 64 | 182 | 181 |
| 65 | 183 | 185 |
| 66 | 184 | 186 |
| 67 | 185 | 187 |
| 68 | 189 | 188 |
| 69 | 190 | 188 |
| 70 | 192 | 189 |
| 71 | 195 | 189 |
| 72 | 203 | 198 |
| 73 | 206 | 203 |
| 74 | 207 | 204 |
| 75 | 208 | 207 |
| 76 | 208 | 208 |
| 77 | 222 | 220 |
| 78 | 229 | 223 |
| 79 | 256 | 236 |
| 80 | 265 | 247 |
| 81 | 265 | 267 |
| 82 | 279 | 273 |
| 83 | 288 | 282 |
| 84 | 298 | 291 |
| 85 | 302 | 301 |
| 86 | 306 | 312 |
| 87 | 318 | 315 |
| 88 | 321 | 341 |
| 89 | 338 | 344 |
| 90 | 343 | 345 |
| 91 | 348 | 355 |
| 92 | 364 | 370 |
| 93 | 371 | 377 |
| 94 | 388 | 382 |
| 95 | 392 | 388 |
| 96 | 398 | 395 |
| 97 | 403 | 408 |
| 98 | 410 | 417 |
| 99 | 424 | 434 |
| 100 | 440 | 442 |
| 101 | 446 | 448 |
| 102 | 457 | 449 |
| 103 | 460 | 457 |
| 104 | 468 | 466 |
| 105 | 476 | 471 |
| 106 | 484 | 475 |
| 107 | 497 | 482 |
| 108 | 497 | 496 |
| 109 | 504 | 502 |
| 110 | 513 | 515 |
| 111 | 525 | 524 |
| 112 | 536 | 532 |
| 113 | 544 | 544 |
| 114 | 554 | 562 |
| 115 | 557 | 571 |
| 116 | 570 | 579 |
| 117 | 577 | 585 |
| 118 | 583 | 596 |
| 119 | 588 | 602 |
| 120 | 597 | 608 |
| 121 | 610 | 612 |
| 122 | 615 | 626 |
| 123 | 621 | 637 |
| 124 | 633 | 639 |
| 125 | 637 | 641 |
| 126 | 643 | 646 |
| 127 | 644 | 651 |
| 128 | 652 | 656 |
| 129 | 655 | 657 |
| 130 | 659 | 667 |
| 131 | 672 | 690 |
| 132 | 721 | 732 |
| 133 | 727 | 735 |
| 134 | 734 | 739 |
| 135 | 743 | 746 |
| 136 | 849 | 823 |
| 137 | 859 | 830 |
| 138 | 879 | 843 |
| 139 | 885 | 847 |
| 140 | 1035 | 1033 |
| 141 | 1048 | 1047 |
| 142 | 1050 | 1052 |
| 143 | 1062 | 1064 |
| 144 | 1116 | 1120 |
| 145 | 1130 | 1136 |
| 146 | 1134 | 1139 |
| 147 | 1139 | 1148 |
| 148 | 1204 | 1187 |
| 149 | 1224 | 1209 |
| 150 | 1234 | 1216 |
| 151 | 1244 | 1225 |
| 152 | 1303 | 1289 |
| 153 | 1307 | 1296 |
| 154 | 1327 | 1306 |
| 155 | 1329 | 1311 |
| 156 | 1484 | 1525 |
| 157 | 1506 | 1537 |
| 158 | 1518 | 1546 |
| 159 | 1550 | 1551 |
| 160 | 1573 | 1557 |
| 161 | 1600 | 1569 |
| 162 | 1604 | 1575 |
| 163 | 1605 | 1582 |
| 164 | 1611 | 1586 |
| 165 | 1629 | 1593 |
| 166 | 1657 | 1620 |
| 167 | 1661 | 1625 |
| 168 | 1755 | 1727 |
| 169 | 1760 | 1731 |
| 170 | 1763 | 1736 |
| 171 | 1769 | 1745 |
| 172 | 4261 | 4283 |
| 173 | 4267 | 4289 |
| 174 | 4271 | 4289 |
| 175 | 4277 | 4299 |
| 176 | 4297 | 4301 |
| 177 | 4299 | 4301 |

Paired in order of frequency, the learned potential's 177 optical modes differ from DFT's by 12 cm⁻¹ in root mean square, and by 41 at most. Above 100 cm⁻¹ the potential is 0.3% lower at the median. Its lowest is 17 cm⁻¹ and its highest 4301. Each method is on its own relaxed cell.

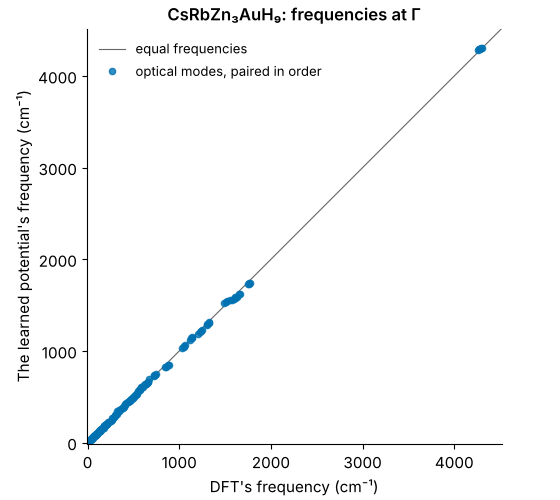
The optical frequencies at Γ of polymorph S15 of CsRbZn3AuH9, in the learned potential against DFT, paired in order of frequency and not by symmetry. An imaginary frequency is drawn as negative.

```
Our DFT code, r²SCAN+rVV10, a relaxation of the cell and the atoms: 60 atoms (P1 at rest), 4×4×2 k-points, 500 eV, 34 s on one NVIDIA GB200 GPU
Our DFT code, r²SCAN+rVV10, the forces and stress at rest: 60 atoms (P1 at rest), 4×4×2 k-points, 500 eV, 7 s on one NVIDIA GB200 GPU
Our DFT code, r²SCAN+rVV10, the forces of a displaced cell: 60 atoms (P1 at rest), 4×4×2 k-points, 500 eV, 6 s (median of 360 runs) on one NVIDIA GB200 GPU
Our DFT code, r²SCAN+rVV10, the forces of a frozen mode: 60 atoms (P1 at rest), 4×4×2 k-points, 500 eV, 6 s (median of 4 runs) on one NVIDIA GB200 GPU
Our DFT code, r²SCAN+rVV10, the forces of a frozen mode: 60 atoms (P1 at rest), 6×6×3 k-points, 500 eV, 11 s (median of 4 runs) on one NVIDIA GB200 GPU
Our DFT code, r²SCAN+rVV10, the forces of a frozen mode: 60 atoms (P1 at rest), 4×4×2 k-points, 650 eV, 9 s (median of 4 runs) on one NVIDIA GB200 GPU
```

### Limits

Only Γ was calculated, so these modes say nothing of distortions that enlarge the cell. They are harmonic, at 0 K.

## Permittivity and Born charges: polymorph S15 of CsRbZn3AuH9

### The electrons' response

A steady field polarises the electrons while the nuclei stay where they are. Density-functional perturbation theory gives that response, local fields included, here in r²SCAN in our DFT code, starting from a mesh of 5×5×2 k-points. The cell is the one that was relaxed for the vibrations, in r²SCAN+rVV10, and the axes are its Cartesian ones. The gap in this run is 1.30 eV. Our DFT code warns that this mesh is coarse for a field, which can put ε∞ off by several percent.

It printed the following, with the sites numbered from 0 in the order H1, H2, H3, H4, H5, H6, H7, H8, H9, H10, H11, H12, H13, H14, H15, H16, H17, H18, H19, H20, H21, H22, H23, H24, H25, H26, H27, H28, H29, H30, H31, H32, H33, H34, H35, H36, Zn1, Zn2, Zn3, Zn4, Zn5, Zn6, Zn7, Zn8, Zn9, Zn10, Zn11, Zn12, Rb1, Rb2, Rb3, Rb4, Cs1, Cs2, Cs3, Cs4, Au1, Au2, Au3, Au4.

```
  ε∞ (high-frequency dielectric tensor):
        3.413748    -0.380139     0.062032
       -0.380139    11.062229    -0.095680
        0.062032    -0.095680     3.735678
  Born effective charges Z* (e; rows j = field, columns β = displacement):
    site 0:
         0.03215    0.09137   -0.00963
         0.06093    0.08070   -0.03923
         0.00365   -0.07100   -0.12827
    site 1:
        -0.02794    0.02241   -0.02795
         0.04872   -0.02557   -0.03980
        -0.03836   -0.00567    0.10290
    site 2:
        -0.02286   -0.00575   -0.03388
         0.01785   -0.08949   -0.00548
        -0.05648    0.02840    0.07483
    site 3:
         0.01199    0.03378   -0.00585
         0.00367    0.03337    0.03190
         0.00684   -0.03179   -0.12736
    site 4:
        -0.05715   -0.02606   -0.02778
        -0.00866   -0.09019   -0.01494
        -0.03708   -0.00826    0.12233
    site 5:
         0.01971   -0.06600   -0.02579
        -0.06510    0.00301    0.01414
        -0.03319    0.04075   -0.04438
    site 6:
        -0.54296   -0.14668   -0.01373
        -0.05452   -1.17127    0.40361
         0.03831   -0.02132   -0.95817
    site 7:
        -0.56513    0.18666    0.09018
         0.41550   -1.10357    0.22246
         0.10461    0.12064   -0.86257
    site 8:
        -0.92370   -0.07835   -0.08976
        -0.01363   -0.43463    0.27892
        -0.18458    0.08367   -0.59515
    site 9:
        -0.52609   -0.13130   -0.03106
        -0.08145   -1.19396    0.41383
         0.03040   -0.01141   -0.97746
    site 10:
        -0.53002    0.18612    0.06416
         0.40353   -1.07796    0.16833
         0.08318    0.10140   -0.91027
    site 11:
        -0.95362   -0.06169   -0.05561
         0.05735   -0.45482    0.28867
        -0.19272    0.08868   -0.56728
    site 12:
        -0.19240    0.06338   -0.01977
         0.11773   -0.22227    0.59611
        -0.06427    0.20466   -1.00365
    site 13:
        -1.00638   -0.03776    0.09782
        -0.04853   -0.65722    0.01271
         0.15856    0.02708   -0.53439
    site 14:
        -1.06399    0.00527   -0.14562
        -0.07561   -1.23703   -0.08850
        -0.14691   -0.06818   -0.54385
    site 15:
        -0.16766    0.06652   -0.10089
         0.19170   -0.27041    0.60039
        -0.20485    0.20858   -1.00661
    site 16:
        -1.00260   -0.04386    0.12564
        -0.04584   -0.60678    0.01911
         0.16247    0.02373   -0.55867
    site 17:
        -1.06339    0.01773   -0.11421
        -0.09102   -1.18319   -0.00615
        -0.14506   -0.07150   -0.50402
    site 18:
         0.03169    0.04770   -0.03128
         0.00982    0.02936    0.02865
        -0.03801   -0.05104   -0.09324
    site 19:
        -0.07621   -0.03117   -0.00303
        -0.00466   -0.06883   -0.00881
        -0.00845    0.01702    0.08739
    site 20:
         0.03096   -0.08558   -0.03598
        -0.08873    0.00642    0.03444
        -0.04530    0.04914   -0.06356
    site 21:
         0.04827    0.09349   -0.03497
         0.06196    0.05134   -0.03805
        -0.04113   -0.08312   -0.08701
    site 22:
        -0.05123    0.00171   -0.00147
         0.03848   -0.02754   -0.04100
        -0.00625    0.01172    0.07022
    site 23:
        -0.04730    0.00774   -0.02784
         0.03158   -0.10888   -0.03155
        -0.05818    0.00036    0.10085
    site 24:
        -0.53272   -0.12661   -0.03246
        -0.07713   -1.19740    0.42185
         0.03547   -0.00780   -0.99406
    site 25:
        -0.54002    0.18623    0.05172
         0.39148   -1.05311    0.16958
         0.06517    0.11188   -0.90818
    site 26:
        -0.93325   -0.07418   -0.08620
         0.03388   -0.44058    0.31904
        -0.21237    0.09897   -0.58397
    site 27:
        -0.55088   -0.13685   -0.01971
        -0.06293   -1.15804    0.44216
         0.05192   -0.02865   -0.95087
    site 28:
        -0.57598    0.18626    0.07559
         0.40735   -1.05336    0.22273
         0.08860    0.13536   -0.85424
    site 29:
        -0.88565   -0.09453   -0.13930
        -0.06136   -0.43268    0.29447
        -0.22589    0.09097   -0.62473
    site 30:
        -0.15761    0.06943   -0.09491
         0.16789   -0.27670    0.57641
        -0.18826    0.21328   -1.06418
    site 31:
        -1.01462   -0.03251    0.12795
        -0.04437   -0.58864    0.02236
         0.17973    0.02712   -0.53262
    site 32:
        -1.05741    0.02296   -0.12980
        -0.09017   -1.17682   -0.00819
        -0.15346   -0.08178   -0.53936
    site 33:
        -0.19762    0.06691   -0.00482
         0.07762   -0.24959    0.57629
        -0.01714    0.21188   -1.06845
    site 34:
        -1.01401   -0.02570    0.09307
        -0.04640   -0.63282    0.00894
         0.16289    0.01342   -0.51715
    site 35:
        -1.05754    0.00870   -0.16128
        -0.07792   -1.23652   -0.08678
        -0.15573   -0.08224   -0.58808
    site 36:
         0.77041    0.06634    0.16149
        -0.27648    1.36060   -0.60727
         0.29870   -0.29560    0.77951
    site 37:
         0.97944   -0.00685   -0.08614
        -0.33740    1.75463   -0.13305
        -0.31973   -0.00455    0.71806
    site 38:
         0.63095   -0.18733    0.09867
         0.07804    2.35288   -0.36725
         0.09635    0.14969    0.70548
    site 39:
         0.81495    0.06184    0.14486
        -0.24859    1.38913   -0.60815
         0.27862   -0.32472    0.77323
    site 40:
         0.63448   -0.19918    0.09477
         0.16754    2.32691   -0.44161
         0.12931    0.16747    0.71442
    site 41:
         0.95241   -0.00573   -0.09096
        -0.32302    1.78993   -0.11746
        -0.34902   -0.00054    0.76531
    site 42:
         0.78827    0.07476    0.16800
        -0.23406    1.38966   -0.60097
         0.28824   -0.31727    0.76466
    site 43:
         0.95662   -0.02224   -0.07154
        -0.31174    1.78331   -0.10138
        -0.33033   -0.00487    0.73968
    site 44:
         0.62806   -0.19947    0.11262
         0.18237    2.31057   -0.47571
         0.14322    0.17788    0.71033
    site 45:
         0.72557    0.09017    0.19010
        -0.21877    1.33278   -0.57429
         0.32947   -0.27560    0.77861
    site 46:
         0.62527   -0.18661    0.11461
         0.10052    2.34121   -0.40873
         0.11456    0.16034    0.70033
    site 47:
         0.97803   -0.02360   -0.06581
        -0.33507    1.74782   -0.09062
        -0.31237   -0.01342    0.67791
    site 48:
         1.63176    0.02991   -0.21932
         0.00799    0.95489   -0.05247
         0.00570    0.00394    0.78031
    site 49:
         1.06531   -0.04303    0.12204
        -0.02657    1.02122    0.18282
         0.08736   -0.00635    1.61731
    site 50:
         1.64110    0.02911   -0.22317
         0.00662    0.96331   -0.04404
         0.00519    0.00898    0.76255
    site 51:
         1.08506   -0.02303    0.14238
        -0.01156    1.02180    0.17597
         0.13146   -0.00035    1.61424
    site 52:
         1.73642    0.04526   -0.18246
         0.08047    1.06830   -0.03082
        -0.02252   -0.00152    0.80864
    site 53:
         1.12618   -0.03322    0.15944
        -0.00180    1.03220    0.18617
         0.17807   -0.00925    1.74067
    site 54:
         1.71571    0.05571   -0.16429
         0.09453    1.07171   -0.02717
        -0.01405   -0.00718    0.83444
    site 55:
         1.09734   -0.05577    0.13558
        -0.02518    1.05118    0.17149
         0.13209   -0.02294    1.73579
    site 56:
        -0.85255    0.07469    0.09953
        -0.07560   -2.59868   -0.44733
         0.09286   -0.17273   -0.12732
    site 57:
        -0.85798    0.09257    0.12726
        -0.02074   -2.76464   -0.43752
         0.14705   -0.16447   -0.13935
    site 58:
        -0.86081    0.11194    0.02646
         0.12271   -2.80768   -0.43621
         0.02288   -0.15974   -0.11007
    site 59:
        -0.84876    0.09396   -0.01568
         0.10677   -2.57733   -0.47304
        -0.05127   -0.17218   -0.11145
  Z* charge neutrality: 1.361e0 e pre-enforcement
  solved inside a basis spanned on kpoints, on 8×8×4 k-points, which do not settle them: ε∞ is read to err by 8.9e-1, Z* by 3.0e-1 e
```

From the change between its meshes, our DFT code puts the error of ε∞ at 0.89 and that of the charges at 0.3 e.

The principal values of the electronic permittivity ε∞ are 3.386, 3.744 and 11.082, with a mean of 6.071. Their square roots, 1.840, 1.935 and 3.329, are the refractive indices well below the gap and above the vibrations.

### Born charges

A Born charge Z*(αβ) is the dipole along α that appears for each Å that the atom moves along β, which is also the force along β in a field along α. The charges have to sum to zero over the cell. Our DFT code's raw ones missed that by 1.4 e, which it took off itself. The printed tensors come to the following in e, for one atom of each site:

| Site | Atoms | Mean | Principal values of the symmetric part |
| --- | --- | --- | --- |
| H1 | 1 | -0.005 | -0.14 -0.02 0.14 |
| H2 | 1 | 0.016 | -0.06 -0.01 0.12 |
| H3 | 1 | -0.013 | -0.09 -0.04 0.09 |
| H4 | 1 | -0.027 | -0.13 0.00 0.04 |
| H5 | 1 | -0.008 | -0.10 -0.05 0.13 |
| H6 | 1 | -0.007 | -0.06 -0.05 0.09 |
| H7 | 1 | -0.891 | -1.30 -0.85 -0.53 |
| H8 | 1 | -0.844 | -1.27 -0.88 -0.38 |
| H9 | 1 | -0.651 | -0.97 -0.68 -0.30 |
| H10 | 1 | -0.899 | -1.32 -0.87 -0.51 |
| H11 | 1 | -0.839 | -1.24 -0.91 -0.37 |
| H12 | 1 | -0.659 | -1.00 -0.68 -0.30 |
| H13 | 1 | -0.473 | -1.18 -0.21 -0.03 |
| H14 | 1 | -0.733 | -1.04 -0.65 -0.50 |
| H15 | 1 | -0.948 | -1.26 -1.08 -0.50 |
| H16 | 1 | -0.482 | -1.22 -0.17 -0.05 |
| H17 | 1 | -0.723 | -1.05 -0.60 -0.52 |
| H18 | 1 | -0.917 | -1.20 -1.07 -0.47 |
| H19 | 1 | -0.011 | -0.10 0.00 0.07 |
| H20 | 1 | -0.019 | -0.09 -0.05 0.09 |
| H21 | 1 | -0.009 | -0.08 -0.07 0.12 |
| H22 | 1 | 0.004 | -0.11 -0.03 0.15 |
| H23 | 1 | -0.003 | -0.06 -0.02 0.07 |
| H24 | 1 | -0.018 | -0.11 -0.05 0.11 |
| H25 | 1 | -0.908 | -1.34 -0.87 -0.52 |
| H26 | 1 | -0.834 | -1.22 -0.90 -0.39 |
| H27 | 1 | -0.653 | -0.99 -0.69 -0.27 |
| H28 | 1 | -0.887 | -1.30 -0.83 -0.53 |
| H29 | 1 | -0.828 | -1.24 -0.86 -0.38 |
| H30 | 1 | -0.648 | -0.98 -0.69 -0.27 |
| H31 | 1 | -0.499 | -1.26 -0.18 -0.07 |
| H32 | 1 | -0.712 | -1.06 -0.59 -0.49 |
| H33 | 1 | -0.925 | -1.20 -1.08 -0.50 |
| H34 | 1 | -0.505 | -1.23 -0.23 -0.06 |
| H35 | 1 | -0.721 | -1.05 -0.63 -0.49 |
| H36 | 1 | -0.961 | -1.26 -1.09 -0.53 |
| Zn1 | 1 | 0.970 | 0.45 0.80 1.65 |
| Zn2 | 1 | 1.151 | 0.59 1.07 1.79 |
| Zn3 | 1 | 1.230 | 0.56 0.76 2.36 |
| Zn4 | 1 | 0.992 | 0.46 0.84 1.68 |
| Zn5 | 1 | 1.225 | 0.55 0.78 2.34 |
| Zn6 | 1 | 1.169 | 0.60 1.08 1.82 |
| Zn7 | 1 | 0.981 | 0.44 0.84 1.67 |
| Zn8 | 1 | 1.160 | 0.60 1.06 1.82 |
| Zn9 | 1 | 1.216 | 0.53 0.79 2.32 |
| Zn10 | 1 | 0.946 | 0.41 0.82 1.60 |
| Zn11 | 1 | 1.222 | 0.54 0.77 2.35 |
| Zn12 | 1 | 1.135 | 0.57 1.04 1.79 |
| Rb1 | 1 | 1.122 | 0.76 0.96 1.65 |
| Rb2 | 1 | 1.235 | 0.98 1.08 1.65 |
| Rb3 | 1 | 1.122 | 0.75 0.96 1.65 |
| Rb4 | 1 | 1.240 | 0.99 1.07 1.66 |
| Cs1 | 1 | 1.204 | 0.80 1.06 1.75 |
| Cs2 | 1 | 1.300 | 1.00 1.10 1.79 |
| Cs3 | 1 | 1.207 | 0.83 1.06 1.73 |
| Cs4 | 1 | 1.295 | 1.00 1.11 1.77 |
| Au1 | 1 | -1.193 | -2.64 -0.86 -0.08 |
| Au2 | 1 | -1.254 | -2.80 -0.88 -0.08 |
| Au3 | 1 | -1.260 | -2.85 -0.85 -0.08 |
| Au4 | 1 | -1.179 | -2.62 -0.85 -0.07 |

The mean Born charges are -0.51 on H (nominally -1), +1.12 on Zn (nominally +2), +1.18 on Rb (nominally +1), +1.25 on Cs (nominally +1) and -1.22 on Au (nominally +1). A Born charge differs from the ion's own charge because electrons shift along the bonds as their lengths change. The nominal charges are only those assumed for the formula, and needn't be the ions' own.

### The lattice's part

In a slow field the ions move too, along the modes that were calculated for the vibrations at Γ. A mode with the mass-weighted eigenvector e has the dipole p(α) = Σ Z*(αβ) e(β)/√m, summed over the atoms, and adds 4π(e²/4πε₀) p(α) p(β)/(V ω²) to the permittivity, where e²/4πε₀ = 14.400 eV Å.

For the mode that adds most, at 29 cm⁻¹ (A), |p|² is 0.01452 e²/amu, ω² is 0.00313 eV/Å²/amu and V is 972.11 Å³. So it adds 4π × 14.400 × 0.01452/(972.11 × 0.00313) = 0.865 to the trace, or 0.288 to the mean. All the real modes that carry a dipole follow.

| cm⁻¹ | Symmetry | Dipole p (e/√amu) | Δε xx | yy | zz | yz | xz | xy | Mean |
| --- | --- | --- | --- | --- | --- | --- | --- | --- | --- |
| 16.0 | A | -0.0024 0.0052 0.0072 | 0.001 | 0.005 | 0.010 | 0.007 | -0.003 | -0.002 | 0.006 |
| 20.8 | A | -0.0061 -0.0256 -0.0114 | 0.004 | 0.077 | 0.015 | 0.034 | 0.008 | 0.018 | 0.032 |
| 29.2 | A | 0.0117 0.0865 0.0831 | 0.008 | 0.445 | 0.412 | 0.428 | 0.058 | 0.060 | 0.288 |
| 33.0 | A | -0.0130 -0.0646 -0.0262 | 0.008 | 0.195 | 0.032 | 0.079 | 0.016 | 0.039 | 0.078 |
| 34.3 | A | -0.0073 0.0053 0.0030 | 0.002 | 0.001 | 0.000 | 0.001 | -0.001 | -0.002 | 0.001 |
| 35.9 | A | 0.0567 0.0470 0.0092 | 0.126 | 0.087 | 0.003 | 0.017 | 0.021 | 0.104 | 0.072 |
| 36.9 | A | 0.0167 0.0149 0.0061 | 0.010 | 0.008 | 0.001 | 0.003 | 0.004 | 0.009 | 0.007 |
| 39.5 | A | 0.0032 0.0383 0.0022 | 0.000 | 0.048 | 0.000 | 0.003 | 0.000 | 0.004 | 0.016 |
| 43.9 | A | -0.0720 -0.0759 -0.0299 | 0.136 | 0.151 | 0.023 | 0.059 | 0.056 | 0.143 | 0.103 |
| 44.3 | A | 0.0801 0.0824 0.0624 | 0.166 | 0.175 | 0.100 | 0.133 | 0.129 | 0.170 | 0.147 |
| 46.8 | A | 0.0064 -0.0607 -0.0434 | 0.001 | 0.085 | 0.043 | 0.061 | -0.006 | -0.009 | 0.043 |
| 47.6 | A | -0.0134 -0.0243 -0.0769 | 0.004 | 0.013 | 0.132 | 0.042 | 0.023 | 0.007 | 0.050 |
| 49.9 | A | 0.0199 -0.0050 -0.0082 | 0.008 | 0.001 | 0.001 | 0.001 | -0.003 | -0.002 | 0.003 |
| 51.3 | A | -0.0299 0.0732 0.0092 | 0.017 | 0.103 | 0.002 | 0.013 | -0.005 | -0.042 | 0.041 |
| 52.1 | A | -0.0387 -0.0144 0.0294 | 0.028 | 0.004 | 0.016 | -0.008 | -0.021 | 0.010 | 0.016 |
| 55.5 | A | -0.0226 -0.0623 0.0083 | 0.008 | 0.064 | 0.001 | -0.009 | -0.003 | 0.023 | 0.024 |
| 56.7 | A | -0.0051 0.0227 -0.0124 | 0.000 | 0.008 | 0.002 | -0.004 | 0.001 | -0.002 | 0.004 |
| 57.9 | A | 0.0539 -0.0264 0.0297 | 0.044 | 0.011 | 0.013 | -0.012 | 0.024 | -0.022 | 0.023 |
| 60.0 | A | 0.0379 -0.0152 -0.0127 | 0.020 | 0.003 | 0.002 | 0.003 | -0.007 | -0.008 | 0.009 |
| 60.3 | A | -0.0371 0.0635 -0.0531 | 0.019 | 0.056 | 0.039 | -0.047 | 0.027 | -0.033 | 0.038 |
| 61.6 | A | 0.1249 0.0425 -0.1280 | 0.208 | 0.024 | 0.218 | -0.072 | -0.213 | 0.071 | 0.150 |
| 63.4 | A | 0.0950 -0.0740 0.0003 | 0.114 | 0.069 | 0.000 | 0.000 | 0.000 | -0.089 | 0.061 |
| 64.5 | A | -0.1113 0.0406 0.0130 | 0.151 | 0.020 | 0.002 | 0.006 | -0.018 | -0.055 | 0.058 |
| 66.0 | A | 0.0020 -0.0215 0.0090 | 0.000 | 0.005 | 0.001 | -0.002 | 0.000 | -0.001 | 0.002 |
| 67.6 | A | -0.0001 -0.0009 -0.0278 | 0.000 | 0.000 | 0.009 | 0.000 | 0.000 | 0.000 | 0.003 |
| 69.9 | A | -0.0651 0.0095 -0.0354 | 0.044 | 0.001 | 0.013 | -0.003 | 0.024 | -0.006 | 0.019 |
| 70.4 | A | -0.0127 -0.0080 0.0332 | 0.002 | 0.001 | 0.011 | -0.003 | -0.004 | 0.001 | 0.005 |
| 71.1 | A | 0.0138 0.0072 0.0754 | 0.002 | 0.001 | 0.057 | 0.005 | 0.010 | 0.001 | 0.020 |
| 73.9 | A | -0.0075 -0.0007 0.0387 | 0.001 | 0.000 | 0.014 | 0.000 | -0.003 | 0.000 | 0.005 |
| 74.5 | A | -0.0868 0.0144 0.0097 | 0.069 | 0.002 | 0.001 | 0.001 | -0.008 | -0.011 | 0.024 |
| 75.0 | A | 0.0532 0.0210 -0.0019 | 0.025 | 0.004 | 0.000 | 0.000 | -0.001 | 0.010 | 0.010 |
| 75.4 | A | -0.1095 0.0019 -0.0565 | 0.107 | 0.000 | 0.028 | -0.001 | 0.055 | -0.002 | 0.045 |
| 76.4 | A | 0.0829 0.0582 -0.0619 | 0.060 | 0.029 | 0.033 | -0.031 | -0.045 | 0.042 | 0.041 |
| 78.0 | A | -0.0356 -0.0270 -0.0987 | 0.011 | 0.006 | 0.081 | 0.022 | 0.029 | 0.008 | 0.033 |
| 79.3 | A | -0.0727 -0.0112 -0.1332 | 0.042 | 0.001 | 0.143 | 0.012 | 0.078 | 0.007 | 0.062 |
| 80.2 | A | -0.0228 -0.0078 -0.0029 | 0.004 | 0.000 | 0.000 | 0.000 | 0.001 | 0.001 | 0.002 |
| 84.6 | A | 0.0666 -0.0049 0.1292 | 0.031 | 0.000 | 0.118 | -0.005 | 0.061 | -0.002 | 0.050 |
| 88.2 | A | -0.1113 0.0206 -0.1314 | 0.081 | 0.003 | 0.112 | -0.018 | 0.095 | -0.015 | 0.065 |
| 91.3 | A | 0.1799 0.0071 -0.0548 | 0.196 | 0.000 | 0.018 | -0.002 | -0.060 | 0.008 | 0.072 |
| 91.8 | A | -0.0170 -0.0214 0.0201 | 0.002 | 0.003 | 0.002 | -0.003 | -0.002 | 0.002 | 0.002 |
| 97.2 | A | 0.1826 -0.0115 -0.0163 | 0.179 | 0.001 | 0.001 | 0.001 | -0.016 | -0.011 | 0.060 |
| 98.2 | A | -0.0434 -0.1252 -0.0501 | 0.010 | 0.082 | 0.013 | 0.033 | 0.011 | 0.029 | 0.035 |
| 101.1 | A | -0.0420 0.0866 0.0558 | 0.009 | 0.037 | 0.015 | 0.024 | -0.012 | -0.018 | 0.020 |
| 102.0 | A | 0.1131 0.0396 0.0844 | 0.062 | 0.008 | 0.035 | 0.016 | 0.046 | 0.022 | 0.035 |
| 106.5 | A | 0.1032 -0.0249 0.0139 | 0.047 | 0.003 | 0.001 | -0.002 | 0.006 | -0.011 | 0.017 |
| 118.1 | A | -0.0020 0.0235 -0.0100 | 0.000 | 0.002 | 0.000 | -0.001 | 0.000 | 0.000 | 0.001 |
| 120.0 | A | 0.0024 0.0258 -0.0061 | 0.000 | 0.002 | 0.000 | -0.001 | 0.000 | 0.000 | 0.001 |
| 122.6 | A | -0.0059 -0.2514 0.0439 | 0.000 | 0.213 | 0.006 | -0.037 | -0.001 | 0.005 | 0.073 |
| 125.7 | A | -0.0107 -0.1746 0.0312 | 0.000 | 0.098 | 0.003 | -0.017 | -0.001 | 0.006 | 0.034 |
| 130.3 | A | -0.0085 0.0809 0.0145 | 0.000 | 0.020 | 0.001 | 0.004 | 0.000 | -0.002 | 0.007 |
| 132.2 | A | -0.0516 0.1397 0.0613 | 0.008 | 0.057 | 0.011 | 0.025 | -0.009 | -0.021 | 0.025 |
| 132.9 | A | 0.0079 0.0028 -0.0043 | 0.000 | 0.000 | 0.000 | 0.000 | 0.000 | 0.000 | 0.000 |
| 134.6 | A | -0.0205 0.0903 0.0280 | 0.001 | 0.023 | 0.002 | 0.007 | -0.002 | -0.005 | 0.009 |
| 138.2 | A | 0.0490 -0.3067 -0.0732 | 0.006 | 0.249 | 0.014 | 0.059 | -0.010 | -0.040 | 0.090 |
| 139.5 | A | -0.0102 -0.0017 -0.0100 | 0.000 | 0.000 | 0.000 | 0.000 | 0.000 | 0.000 | 0.000 |
| 141.9 | A | -0.0266 0.0403 0.0317 | 0.002 | 0.004 | 0.003 | 0.003 | -0.002 | -0.003 | 0.003 |
| 146.5 | A | 0.0046 -0.0072 -0.0087 | 0.000 | 0.000 | 0.000 | 0.000 | 0.000 | 0.000 | 0.000 |
| 147.4 | A | -0.0086 0.0134 0.0208 | 0.000 | 0.000 | 0.001 | 0.001 | 0.000 | 0.000 | 0.001 |
| 150.5 | A | -0.0274 0.0252 0.0342 | 0.002 | 0.001 | 0.003 | 0.002 | -0.002 | -0.002 | 0.002 |
| 166.1 | A | 0.0182 -0.0546 0.0116 | 0.001 | 0.005 | 0.000 | -0.001 | 0.000 | -0.002 | 0.002 |
| 174.7 | A | -0.0225 0.0470 -0.0178 | 0.001 | 0.004 | 0.001 | -0.001 | 0.001 | -0.002 | 0.002 |
| 176.9 | A | -0.0037 0.0051 -0.0046 | 0.000 | 0.000 | 0.000 | 0.000 | 0.000 | 0.000 | 0.000 |
| 177.7 | A | 0.0123 -0.0164 0.0026 | 0.000 | 0.000 | 0.000 | 0.000 | 0.000 | 0.000 | 0.000 |
| 182.1 | A | -0.0003 0.0252 -0.0016 | 0.000 | 0.001 | 0.000 | 0.000 | 0.000 | 0.000 | 0.000 |
| 182.8 | A | -0.0055 0.0484 0.0001 | 0.000 | 0.004 | 0.000 | 0.000 | 0.000 | 0.000 | 0.001 |
| 183.9 | A | -0.0075 0.0746 0.0131 | 0.000 | 0.008 | 0.000 | 0.001 | 0.000 | -0.001 | 0.003 |
| 184.5 | A | -0.0066 0.0464 0.0045 | 0.000 | 0.003 | 0.000 | 0.000 | 0.000 | 0.000 | 0.001 |
| 188.7 | A | -0.0044 0.2702 0.0287 | 0.000 | 0.104 | 0.001 | 0.011 | 0.000 | -0.002 | 0.035 |
| 190.3 | A | -0.0072 0.0400 -0.0038 | 0.000 | 0.002 | 0.000 | 0.000 | 0.000 | 0.000 | 0.001 |
| 192.3 | A | 0.0030 -0.0015 0.0079 | 0.000 | 0.000 | 0.000 | 0.000 | 0.000 | 0.000 | 0.000 |
| 194.6 | A | 0.0013 -0.0085 0.0039 | 0.000 | 0.000 | 0.000 | 0.000 | 0.000 | 0.000 | 0.000 |
| 202.7 | A | -0.0299 0.1609 -0.0524 | 0.001 | 0.032 | 0.003 | -0.010 | 0.002 | -0.006 | 0.012 |
| 205.8 | A | -0.0057 0.0161 -0.0115 | 0.000 | 0.000 | 0.000 | 0.000 | 0.000 | 0.000 | 0.000 |
| 207.1 | A | -0.0334 0.2213 -0.0596 | 0.001 | 0.058 | 0.004 | -0.016 | 0.002 | -0.009 | 0.021 |
| 208.0 | A | -0.0037 0.0426 0.0079 | 0.000 | 0.002 | 0.000 | 0.000 | 0.000 | 0.000 | 0.001 |
| 208.3 | A | -0.0059 0.0537 0.0203 | 0.000 | 0.003 | 0.000 | 0.001 | 0.000 | 0.000 | 0.001 |
| 221.8 | A | 0.0583 -0.0032 -0.0105 | 0.003 | 0.000 | 0.000 | 0.000 | -0.001 | 0.000 | 0.001 |
| 229.1 | A | 0.0011 -0.0077 0.0499 | 0.000 | 0.000 | 0.002 | 0.000 | 0.000 | 0.000 | 0.001 |
| 256.1 | A | -0.0295 -0.0028 0.0061 | 0.001 | 0.000 | 0.000 | 0.000 | 0.000 | 0.000 | 0.000 |
| 264.5 | A | -0.0287 0.0351 0.0754 | 0.001 | 0.001 | 0.004 | 0.002 | -0.002 | -0.001 | 0.002 |
| 264.6 | A | -0.0164 -0.1175 0.0906 | 0.000 | 0.010 | 0.006 | -0.008 | -0.001 | 0.001 | 0.005 |
| 278.8 | A | 0.0544 -0.0730 0.0410 | 0.002 | 0.003 | 0.001 | -0.002 | 0.001 | -0.003 | 0.002 |
| 288.5 | A | -0.1560 0.0735 0.1345 | 0.015 | 0.003 | 0.011 | 0.006 | -0.013 | -0.007 | 0.010 |
| 297.7 | A | -0.2009 0.1076 0.1058 | 0.023 | 0.007 | 0.006 | 0.006 | -0.012 | -0.012 | 0.012 |
| 301.9 | A | 0.0962 -0.1123 -0.0940 | 0.005 | 0.007 | 0.005 | 0.006 | -0.005 | -0.006 | 0.006 |
| 305.9 | A | 0.2516 -0.1381 0.0052 | 0.034 | 0.010 | 0.000 | 0.000 | 0.001 | -0.019 | 0.015 |
| 317.7 | A | 0.1180 0.0890 -0.0069 | 0.007 | 0.004 | 0.000 | 0.000 | 0.000 | 0.005 | 0.004 |
| 320.5 | A | 0.0431 -0.0052 -0.0102 | 0.001 | 0.000 | 0.000 | 0.000 | 0.000 | 0.000 | 0.000 |
| 337.5 | A | 0.0289 0.1432 -0.0156 | 0.000 | 0.009 | 0.000 | -0.001 | 0.000 | 0.002 | 0.003 |
| 343.2 | A | 0.1260 0.0573 0.0343 | 0.007 | 0.001 | 0.001 | 0.001 | 0.002 | 0.003 | 0.003 |
| 348.1 | A | -0.0841 0.1611 0.0178 | 0.003 | 0.011 | 0.000 | 0.001 | -0.001 | -0.006 | 0.005 |
| 364.0 | A | -0.0354 0.5249 0.0068 | 0.000 | 0.105 | 0.000 | 0.001 | 0.000 | -0.007 | 0.035 |
| 371.0 | A | 0.0552 -0.2992 -0.0117 | 0.001 | 0.033 | 0.000 | 0.001 | 0.000 | -0.006 | 0.011 |
| 387.6 | A | 0.0108 -0.1556 -0.0212 | 0.000 | 0.008 | 0.000 | 0.001 | 0.000 | -0.001 | 0.003 |
| 392.5 | A | -0.0917 0.0894 0.1316 | 0.003 | 0.003 | 0.006 | 0.004 | -0.004 | -0.003 | 0.004 |
| 397.6 | A | -0.0408 0.0748 0.0414 | 0.001 | 0.002 | 0.001 | 0.001 | -0.001 | -0.001 | 0.001 |
| 403.5 | A | 0.0244 0.0243 0.0948 | 0.000 | 0.000 | 0.003 | 0.001 | 0.001 | 0.000 | 0.001 |
| 410.2 | A | -0.0155 -0.0649 0.0342 | 0.000 | 0.001 | 0.000 | -0.001 | 0.000 | 0.000 | 0.001 |
| 423.8 | A | -0.0055 0.0122 -0.1282 | 0.000 | 0.000 | 0.005 | 0.000 | 0.000 | 0.000 | 0.002 |
| 439.9 | A | -0.0318 0.0386 -0.0072 | 0.000 | 0.000 | 0.000 | 0.000 | 0.000 | 0.000 | 0.000 |
| 446.1 | A | 0.0250 -0.0040 -0.2027 | 0.000 | 0.000 | 0.010 | 0.000 | -0.001 | 0.000 | 0.004 |
| 456.6 | A | 0.0421 -0.0166 -0.1919 | 0.000 | 0.000 | 0.009 | 0.001 | -0.002 | 0.000 | 0.003 |
| 460.4 | A | -0.0969 0.1282 0.2281 | 0.002 | 0.004 | 0.012 | 0.007 | -0.005 | -0.003 | 0.006 |
| 467.8 | A | 0.1207 -0.2927 -0.1019 | 0.003 | 0.020 | 0.002 | 0.007 | -0.003 | -0.008 | 0.009 |
| 476.1 | A | -0.2505 0.3713 0.1711 | 0.014 | 0.031 | 0.007 | 0.014 | -0.010 | -0.021 | 0.017 |
| 483.7 | A | 0.0246 -0.1639 -0.3777 | 0.000 | 0.006 | 0.031 | 0.013 | -0.002 | -0.001 | 0.012 |
| 496.8 | A | 0.0756 0.4365 0.1519 | 0.001 | 0.039 | 0.005 | 0.014 | 0.002 | 0.007 | 0.015 |
| 497.4 | A | -0.1212 0.0986 0.1036 | 0.003 | 0.002 | 0.002 | 0.002 | -0.003 | -0.002 | 0.002 |
| 504.4 | A | 0.3858 0.9503 -0.0992 | 0.030 | 0.180 | 0.002 | -0.019 | -0.008 | 0.073 | 0.070 |
| 512.8 | A | -0.1638 -0.3924 -0.1163 | 0.005 | 0.030 | 0.003 | 0.009 | 0.004 | 0.012 | 0.012 |
| 525.2 | A | -0.3044 -0.7831 -0.0935 | 0.017 | 0.113 | 0.002 | 0.013 | 0.005 | 0.044 | 0.044 |
| 536.4 | A | -0.1984 -0.6850 -0.0206 | 0.007 | 0.083 | 0.000 | 0.002 | 0.001 | 0.024 | 0.030 |
| 543.7 | A | 0.0060 0.4928 -0.3704 | 0.000 | 0.042 | 0.023 | -0.031 | 0.000 | 0.001 | 0.022 |
| 553.7 | A | -0.0402 0.9319 0.1135 | 0.000 | 0.143 | 0.002 | 0.017 | -0.001 | -0.006 | 0.049 |
| 557.3 | A | -0.0622 -0.0107 0.0346 | 0.001 | 0.000 | 0.000 | 0.000 | 0.000 | 0.000 | 0.000 |
| 569.7 | A | 0.0164 -0.6519 0.0955 | 0.000 | 0.066 | 0.001 | -0.010 | 0.000 | -0.002 | 0.023 |
| 576.6 | A | -0.0075 0.7351 -0.2986 | 0.000 | 0.082 | 0.014 | -0.033 | 0.000 | -0.001 | 0.032 |
| 583.0 | A | -0.0042 -0.1235 0.0573 | 0.000 | 0.002 | 0.000 | -0.001 | 0.000 | 0.000 | 0.001 |
| 587.6 | A | -0.0595 -0.3860 0.3350 | 0.001 | 0.022 | 0.016 | -0.019 | -0.003 | 0.003 | 0.013 |
| 597.4 | A | 0.0367 -0.6101 0.9761 | 0.000 | 0.053 | 0.135 | -0.084 | 0.005 | -0.003 | 0.063 |
| 609.5 | A | -0.0125 0.0468 -0.3621 | 0.000 | 0.000 | 0.018 | -0.002 | 0.001 | 0.000 | 0.006 |
| 615.3 | A | 0.1944 -0.6528 -0.3595 | 0.005 | 0.057 | 0.017 | 0.031 | -0.009 | -0.017 | 0.026 |
| 621.2 | A | -0.4158 1.1407 0.5884 | 0.023 | 0.171 | 0.045 | 0.088 | -0.032 | -0.062 | 0.080 |
| 632.9 | A | -0.5508 0.0654 0.4133 | 0.038 | 0.001 | 0.022 | 0.003 | -0.029 | -0.005 | 0.020 |
| 637.4 | A | 0.0808 -1.3344 0.1432 | 0.001 | 0.222 | 0.003 | -0.024 | 0.001 | -0.013 | 0.075 |
| 642.9 | A | 0.0102 0.7252 -0.1535 | 0.000 | 0.064 | 0.003 | -0.014 | 0.000 | 0.001 | 0.022 |
| 643.7 | A | 0.1237 -0.7420 -0.1385 | 0.002 | 0.067 | 0.002 | 0.013 | -0.002 | -0.011 | 0.024 |
| 652.5 | A | 0.0015 -0.1460 -0.0750 | 0.000 | 0.003 | 0.001 | 0.001 | 0.000 | 0.000 | 0.001 |
| 655.1 | A | 0.4170 -1.4178 0.1105 | 0.021 | 0.237 | 0.001 | -0.018 | 0.005 | -0.070 | 0.086 |
| 659.1 | A | 0.1732 1.0659 -0.0358 | 0.003 | 0.132 | 0.000 | -0.004 | -0.001 | 0.022 | 0.045 |
| 672.5 | A | -0.0307 -0.4763 -0.0917 | 0.000 | 0.025 | 0.001 | 0.005 | 0.000 | 0.002 | 0.009 |
| 721.3 | A | -0.3671 0.4688 -0.7843 | 0.013 | 0.021 | 0.060 | -0.036 | 0.028 | -0.017 | 0.031 |
| 726.9 | A | 0.2665 -0.3977 0.7028 | 0.007 | 0.015 | 0.047 | -0.027 | 0.018 | -0.010 | 0.023 |
| 733.6 | A | -0.0262 0.1585 -0.3290 | 0.000 | 0.002 | 0.010 | -0.005 | 0.001 | 0.000 | 0.004 |
| 743.0 | A | 0.0609 -0.2808 0.5588 | 0.000 | 0.007 | 0.029 | -0.014 | 0.003 | -0.002 | 0.012 |
| 849.4 | A | -0.2149 0.3923 -0.6084 | 0.003 | 0.011 | 0.026 | -0.017 | 0.009 | -0.006 | 0.013 |
| 859.1 | A | 0.1561 -0.2009 0.3660 | 0.002 | 0.003 | 0.009 | -0.005 | 0.004 | -0.002 | 0.005 |
| 879.3 | A | -0.0924 0.2145 -0.2838 | 0.001 | 0.003 | 0.005 | -0.004 | 0.002 | -0.001 | 0.003 |
| 885.0 | A | -0.0875 0.1602 -0.2454 | 0.000 | 0.002 | 0.004 | -0.003 | 0.001 | -0.001 | 0.002 |
| 1035.5 | A | 0.2629 -0.7647 -1.2195 | 0.003 | 0.028 | 0.070 | 0.044 | -0.015 | -0.009 | 0.034 |
| 1048.4 | A | -0.0579 0.2280 0.3610 | 0.000 | 0.002 | 0.006 | 0.004 | -0.001 | -0.001 | 0.003 |
| 1050.0 | A | 0.1348 -0.0712 -0.2669 | 0.001 | 0.000 | 0.003 | 0.001 | -0.002 | 0.000 | 0.001 |
| 1061.9 | A | 0.0263 -0.2431 -0.3784 | 0.000 | 0.003 | 0.006 | 0.004 | 0.000 | 0.000 | 0.003 |
| 1116.3 | A | -0.6246 -0.5502 0.2340 | 0.016 | 0.012 | 0.002 | -0.005 | -0.006 | 0.014 | 0.010 |
| 1130.0 | A | 0.2195 0.3397 -0.1767 | 0.002 | 0.005 | 0.001 | -0.002 | -0.002 | 0.003 | 0.003 |
| 1133.8 | A | 0.8917 1.0698 -0.2985 | 0.031 | 0.045 | 0.004 | -0.013 | -0.010 | 0.038 | 0.027 |
| 1139.2 | A | -0.2067 -0.4189 0.3052 | 0.002 | 0.007 | 0.004 | -0.005 | -0.002 | 0.003 | 0.004 |
| 1203.9 | A | -0.1677 -1.0854 2.1877 | 0.001 | 0.041 | 0.167 | -0.083 | -0.013 | 0.006 | 0.070 |
| 1223.8 | A | -0.0875 0.0323 -0.2305 | 0.000 | 0.000 | 0.002 | 0.000 | 0.001 | 0.000 | 0.001 |
| 1233.5 | A | -0.0187 0.1248 -0.2114 | 0.000 | 0.001 | 0.001 | -0.001 | 0.000 | 0.000 | 0.001 |
| 1243.9 | A | 0.1242 0.4067 -0.5356 | 0.001 | 0.005 | 0.009 | -0.007 | -0.002 | 0.002 | 0.005 |
| 1302.9 | A | -0.6283 1.2749 -0.4306 | 0.012 | 0.048 | 0.006 | -0.016 | 0.008 | -0.024 | 0.022 |
| 1306.6 | A | -0.0236 -0.0242 -0.0018 | 0.000 | 0.000 | 0.000 | 0.000 | 0.000 | 0.000 | 0.000 |
| 1326.8 | A | 0.6678 -1.2607 0.5013 | 0.013 | 0.046 | 0.007 | -0.018 | 0.010 | -0.024 | 0.022 |
| 1329.3 | A | 0.1268 -0.3116 0.1265 | 0.000 | 0.003 | 0.000 | -0.001 | 0.000 | -0.001 | 0.001 |
| 1484.2 | A | -0.1186 0.4759 -1.0576 | 0.000 | 0.005 | 0.026 | -0.012 | 0.003 | -0.001 | 0.010 |
| 1505.8 | A | -0.1071 0.3727 -0.8929 | 0.000 | 0.003 | 0.018 | -0.007 | 0.002 | -0.001 | 0.007 |
| 1517.8 | A | 0.2447 -0.3060 0.6160 | 0.001 | 0.002 | 0.008 | -0.004 | 0.003 | -0.002 | 0.004 |
| 1549.6 | A | -0.1904 0.2903 -0.6814 | 0.001 | 0.002 | 0.010 | -0.004 | 0.003 | -0.001 | 0.004 |
| 1572.8 | A | 1.6442 0.2433 0.3286 | 0.055 | 0.001 | 0.002 | 0.002 | 0.011 | 0.008 | 0.020 |
| 1600.2 | A | 0.0314 -0.0285 0.0191 | 0.000 | 0.000 | 0.000 | 0.000 | 0.000 | 0.000 | 0.000 |
| 1604.1 | A | -0.1522 0.1928 0.1225 | 0.000 | 0.001 | 0.000 | 0.000 | 0.000 | -0.001 | 0.000 |
| 1604.6 | A | -2.0360 -0.2494 -0.3299 | 0.081 | 0.001 | 0.002 | 0.002 | 0.013 | 0.010 | 0.028 |
| 1611.4 | A | -0.1565 -0.0145 -0.0318 | 0.000 | 0.000 | 0.000 | 0.000 | 0.000 | 0.000 | 0.000 |
| 1629.5 | A | -0.1262 -0.0352 -0.0181 | 0.000 | 0.000 | 0.000 | 0.000 | 0.000 | 0.000 | 0.000 |
| 1656.6 | A | -1.3427 -0.0268 -0.2918 | 0.033 | 0.000 | 0.002 | 0.000 | 0.007 | 0.001 | 0.012 |
| 1661.1 | A | 0.0683 -0.0293 -0.0454 | 0.000 | 0.000 | 0.000 | 0.000 | 0.000 | 0.000 | 0.000 |
| 1755.4 | A | -0.8815 -0.0314 0.2349 | 0.013 | 0.000 | 0.001 | 0.000 | -0.003 | 0.000 | 0.005 |
| 1760.3 | A | -0.3363 -0.0195 0.0986 | 0.002 | 0.000 | 0.000 | 0.000 | -0.001 | 0.000 | 0.001 |
| 1762.9 | A | 0.9450 0.0514 -0.2421 | 0.015 | 0.000 | 0.001 | 0.000 | -0.004 | 0.001 | 0.005 |
| 1768.8 | A | 0.6259 0.0228 -0.1608 | 0.006 | 0.000 | 0.000 | 0.000 | -0.002 | 0.000 | 0.002 |
| 4261.2 | A | -0.0681 -0.1212 -0.0800 | 0.000 | 0.000 | 0.000 | 0.000 | 0.000 | 0.000 | 0.000 |
| 4267.2 | A | -0.0440 0.0594 -0.0683 | 0.000 | 0.000 | 0.000 | 0.000 | 0.000 | 0.000 | 0.000 |
| 4271.1 | A | -0.0550 0.1258 -0.0615 | 0.000 | 0.000 | 0.000 | 0.000 | 0.000 | 0.000 | 0.000 |
| 4277.1 | A | 0.1164 0.0771 0.0239 | 0.000 | 0.000 | 0.000 | 0.000 | 0.000 | 0.000 | 0.000 |
| 4296.5 | A | 0.0107 -0.0071 0.0739 | 0.000 | 0.000 | 0.000 | 0.000 | 0.000 | 0.000 | 0.000 |
| 4299.2 | A | -0.0609 0.0025 -0.0083 | 0.000 | 0.000 | 0.000 | 0.000 | 0.000 | 0.000 | 0.000 |

With ε∞, the static permittivity is:

```
 6.109  -0.133   0.339
-0.133  16.239   0.484
 0.339   0.484   6.562
```

Its principal values are 5.92, 6.73 and 16.26, with a mean of 9.64, of which the lattice gives 37%. It is the value at fixed cell shape, harmonic and at 0 K.

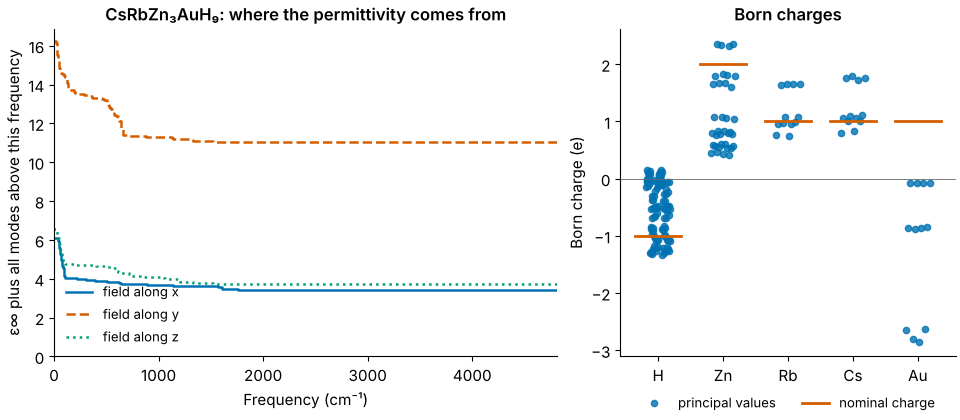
Left: the diagonal entries of the permittivity of polymorph S15 of CsRbZn3AuH9, as ε∞ plus what each real polar mode adds, summed from the highest mode down, so that they reach the static values at zero frequency. Right: the three principal values of the Born charge of each site, by element.

### Longitudinal modes

A long longitudinal wave of polarisation carries its own field, which stiffens it. For a wave along the unit vector q, the dynamical matrix gains 4π(e²/4πε₀) (q·p)(q·p)′/(V q·ε∞·q) between any two polar modes. The table has the polar modes' frequencies in cm⁻¹, in order, without that field and for waves along each axis. A row needn't be one mode throughout, since the field mixes them.

| No field | q along x | q along y | q along z |
| --- | --- | --- | --- |
| 16.0 | 16.0 | 16.0 | 16.1 |
| 20.8 | 20.8 | 20.9 | 20.8 |
| 29.2 | 29.2 | 29.5 | 30.0 |
| 33.0 | 33.0 | 33.2 | 33.1 |
| 34.3 | 34.3 | 34.3 | 34.3 |
| 35.9 | 36.3 | 36.1 | 36.0 |
| 36.9 | 36.9 | 36.9 | 36.9 |
| 39.5 | 39.5 | 39.6 | 39.5 |
| 43.9 | 44.1 | 44.0 | 44.0 |
| 44.3 | 45.1 | 44.6 | 44.6 |
| 46.8 | 46.8 | 47.0 | 46.9 |
| 47.6 | 47.6 | 47.6 | 48.2 |
| 49.9 | 49.9 | 49.9 | 49.9 |
| 51.3 | 51.4 | 51.5 | 51.3 |
| 52.1 | 52.3 | 52.1 | 52.2 |
| 55.5 | 55.5 | 55.6 | 55.5 |
| 56.7 | 56.7 | 56.7 | 56.7 |
| 57.9 | 58.0 | 57.9 | 57.9 |
| 60.0 | 60.1 | 60.0 | 60.0 |
| 60.3 | 60.3 | 60.4 | 60.4 |
| 61.6 | 62.2 | 61.7 | 62.8 |
| 63.4 | 63.8 | 63.5 | 63.4 |
| 64.5 | 65.9 | 64.6 | 64.5 |
| 66.0 | 66.0 | 66.0 | 66.0 |
| 67.6 | 67.6 | 67.6 | 67.6 |
| 69.9 | 70.2 | 69.9 | 70.0 |
| 70.4 | 70.4 | 70.4 | 70.5 |
| 71.1 | 71.2 | 71.1 | 71.5 |
| 73.9 | 74.0 | 73.9 | 74.0 |
| 74.5 | 74.7 | 74.5 | 74.5 |
| 75.0 | 75.1 | 75.0 | 75.0 |
| 75.4 | 75.9 | 75.4 | 75.5 |
| 76.4 | 77.3 | 76.4 | 76.5 |
| 78.0 | 78.1 | 78.0 | 78.3 |
| 79.3 | 79.8 | 79.3 | 80.2 |
| 80.2 | 80.3 | 80.2 | 80.6 |
| 84.6 | 84.9 | 84.6 | 85.6 |
| 88.2 | 88.7 | 88.2 | 89.7 |
| 91.3 | 91.8 | 91.3 | 91.6 |
| 91.8 | 93.2 | 91.8 | 92.0 |
| 97.2 | 98.2 | 97.2 | 97.2 |
| 98.2 | 99.7 | 98.5 | 98.4 |
| 101.1 | 101.2 | 101.2 | 101.2 |
| 102.0 | 103.8 | 102.1 | 102.6 |
| 106.5 | 108.4 | 106.6 | 106.6 |
| 118.1 | 118.1 | 118.1 | 118.1 |
| 120.0 | 120.0 | 120.0 | 120.0 |
| 122.6 | 122.6 | 123.3 | 122.7 |
| 125.7 | 125.7 | 126.2 | 125.8 |
| 130.3 | 130.3 | 130.4 | 130.3 |
| 132.2 | 132.4 | 132.5 | 132.4 |
| 132.9 | 132.9 | 132.9 | 132.9 |
| 134.6 | 134.7 | 134.7 | 134.7 |
| 138.2 | 138.3 | 139.5 | 138.4 |
| 139.5 | 139.6 | 139.6 | 139.6 |
| 141.9 | 142.0 | 142.0 | 142.0 |
| 146.5 | 146.5 | 146.5 | 146.5 |
| 147.4 | 147.4 | 147.4 | 147.4 |
| 150.5 | 150.6 | 150.5 | 150.6 |
| 166.1 | 166.2 | 166.2 | 166.1 |
| 174.7 | 174.8 | 174.8 | 174.7 |
| 176.9 | 176.9 | 176.9 | 176.9 |
| 177.7 | 177.7 | 177.7 | 177.7 |
| 182.1 | 182.1 | 182.1 | 182.1 |
| 182.8 | 182.8 | 182.8 | 182.8 |
| 183.9 | 183.9 | 184.0 | 183.9 |
| 184.5 | 184.5 | 184.5 | 184.5 |
| 188.7 | 188.7 | 189.4 | 188.7 |
| 190.3 | 190.3 | 190.3 | 190.3 |
| 192.3 | 192.3 | 192.3 | 192.3 |
| 194.6 | 194.6 | 194.6 | 194.6 |
| 202.7 | 202.7 | 202.9 | 202.8 |
| 205.8 | 205.8 | 205.8 | 205.8 |
| 207.1 | 207.2 | 207.6 | 207.2 |
| 208.0 | 208.0 | 208.1 | 208.0 |
| 208.3 | 208.3 | 208.4 | 208.4 |
| 221.8 | 221.9 | 221.8 | 221.8 |
| 229.1 | 229.1 | 229.1 | 229.1 |
| 256.1 | 256.2 | 256.1 | 256.1 |
| 264.5 | 264.6 | 264.5 | 264.6 |
| 264.6 | 264.6 | 264.7 | 264.9 |
| 278.8 | 278.9 | 278.9 | 278.9 |
| 288.5 | 288.9 | 288.5 | 288.8 |
| 297.7 | 298.4 | 297.7 | 297.9 |
| 301.9 | 302.1 | 302.0 | 302.1 |
| 305.9 | 307.4 | 306.0 | 305.9 |
| 317.7 | 318.0 | 317.8 | 317.7 |
| 320.5 | 320.6 | 320.5 | 320.6 |
| 337.5 | 337.5 | 337.6 | 337.5 |
| 343.2 | 343.5 | 343.2 | 343.2 |
| 348.1 | 348.3 | 348.3 | 348.2 |
| 364.0 | 364.0 | 365.2 | 364.0 |
| 371.0 | 371.0 | 371.5 | 371.0 |
| 387.6 | 387.6 | 387.7 | 387.6 |
| 392.5 | 392.6 | 392.5 | 392.7 |
| 397.6 | 397.7 | 397.7 | 397.6 |
| 403.5 | 403.5 | 403.5 | 403.6 |
| 410.2 | 410.2 | 410.3 | 410.3 |
| 423.8 | 423.8 | 423.8 | 424.0 |
| 439.9 | 439.9 | 439.9 | 439.9 |
| 446.1 | 446.2 | 446.1 | 446.5 |
| 456.6 | 456.6 | 456.6 | 456.9 |
| 460.4 | 460.5 | 460.5 | 461.0 |
| 467.8 | 468.0 | 468.1 | 467.9 |
| 476.1 | 476.9 | 476.5 | 476.3 |
| 483.7 | 483.8 | 483.8 | 485.2 |
| 496.8 | 496.9 | 497.2 | 497.0 |
| 497.4 | 497.5 | 497.4 | 497.5 |
| 504.4 | 506.2 | 506.9 | 504.5 |
| 512.8 | 513.2 | 513.3 | 512.9 |
| 525.2 | 526.4 | 526.9 | 525.2 |
| 536.4 | 536.9 | 537.7 | 536.4 |
| 543.7 | 543.7 | 544.4 | 544.8 |
| 553.7 | 553.7 | 556.4 | 553.8 |
| 557.3 | 557.4 | 557.3 | 557.3 |
| 569.7 | 569.7 | 570.8 | 569.7 |
| 576.6 | 576.6 | 578.5 | 577.1 |
| 583.0 | 583.0 | 583.1 | 583.1 |
| 587.6 | 587.6 | 588.0 | 588.1 |
| 597.4 | 597.5 | 598.5 | 603.6 |
| 609.5 | 609.5 | 609.5 | 610.8 |
| 615.3 | 615.6 | 616.0 | 616.4 |
| 621.2 | 622.7 | 624.2 | 625.5 |
| 632.9 | 636.0 | 632.9 | 635.4 |
| 637.4 | 637.6 | 640.1 | 638.0 |
| 642.9 | 642.9 | 643.3 | 643.2 |
| 643.7 | 643.9 | 646.7 | 644.2 |
| 652.5 | 652.5 | 652.5 | 652.6 |
| 655.1 | 657.0 | 657.6 | 655.3 |
| 659.1 | 659.8 | 670.4 | 659.1 |
| 672.5 | 672.5 | 680.1 | 672.6 |
| 721.3 | 722.5 | 722.3 | 723.5 |
| 726.9 | 727.8 | 727.8 | 731.2 |
| 733.6 | 733.6 | 733.8 | 735.7 |
| 743.0 | 743.1 | 743.4 | 748.3 |
| 849.4 | 849.7 | 849.8 | 851.8 |
| 859.1 | 859.3 | 859.2 | 860.4 |
| 879.3 | 879.4 | 879.5 | 879.9 |
| 885.0 | 885.1 | 885.1 | 885.6 |
| 1035.5 | 1035.9 | 1036.8 | 1042.4 |
| 1048.4 | 1048.4 | 1048.5 | 1049.2 |
| 1050.0 | 1050.1 | 1050.0 | 1051.3 |
| 1061.9 | 1061.9 | 1062.0 | 1063.1 |
| 1116.3 | 1118.0 | 1116.8 | 1116.6 |
| 1130.0 | 1130.2 | 1130.2 | 1130.2 |
| 1133.8 | 1138.1 | 1136.0 | 1134.2 |
| 1139.2 | 1140.5 | 1139.8 | 1139.6 |
| 1203.9 | 1204.0 | 1206.2 | 1223.0 |
| 1223.8 | 1223.8 | 1223.8 | 1229.2 |
| 1233.5 | 1233.5 | 1233.6 | 1234.6 |
| 1243.9 | 1244.0 | 1244.3 | 1248.4 |
| 1302.9 | 1304.7 | 1305.6 | 1304.2 |
| 1306.6 | 1306.6 | 1306.6 | 1306.6 |
| 1326.8 | 1328.8 | 1329.0 | 1328.4 |
| 1329.3 | 1329.8 | 1330.7 | 1329.6 |
| 1484.2 | 1484.2 | 1484.6 | 1488.6 |
| 1505.8 | 1505.8 | 1506.0 | 1509.7 |
| 1517.8 | 1518.0 | 1518.0 | 1520.8 |
| 1549.6 | 1549.7 | 1549.7 | 1552.5 |
| 1572.8 | 1579.6 | 1572.9 | 1573.5 |
| 1600.2 | 1600.2 | 1600.2 | 1600.2 |
| 1604.1 | 1604.1 | 1604.2 | 1604.2 |
| 1604.6 | 1611.4 | 1604.7 | 1605.3 |
| 1611.4 | 1623.4 | 1611.4 | 1611.4 |
| 1629.5 | 1629.7 | 1629.5 | 1629.5 |
| 1656.6 | 1661.1 | 1656.6 | 1657.0 |
| 1661.1 | 1669.3 | 1661.1 | 1661.1 |
| 1755.4 | 1757.4 | 1755.4 | 1755.7 |
| 1760.3 | 1760.6 | 1760.3 | 1760.3 |
| 1762.9 | 1766.5 | 1762.9 | 1763.2 |
| 1768.8 | 1775.5 | 1768.8 | 1768.9 |
| 4261.2 | 4261.2 | 4261.2 | 4261.2 |
| 4267.2 | 4267.2 | 4267.2 | 4267.2 |
| 4271.1 | 4271.1 | 4271.1 | 4271.1 |
| 4277.1 | 4277.2 | 4277.1 | 4277.1 |
| 4296.5 | 4296.5 | 4296.5 | 4296.6 |
| 4299.2 | 4299.2 | 4299.2 | 4299.2 |

The Lyddane–Sachs–Teller relation checks the bookkeeping: the product of the squared frequencies with the field, over that without it, has to equal ε(0)/ε∞ along q. Along x the product is 1.790, and 6.109/3.414 = 1.790. Along y the product is 1.468, and 16.239/11.062 = 1.468. Along z the product is 1.756, and 6.562/3.736 = 1.756.

Over all directions the highest polar vibration reaches 4299 cm⁻¹, against 4299 without the field.

### Error bars

The mean of ε∞ is 6.07 ± 0.89. Worked out again, it changes by 0.890 with ε∞ raised by the program's estimate of its error.

The mean static permittivity is 9.64 ± 1.20. Worked out again, it changes by 0.053 with every frequency raised by 0.23%, as the tests moved the first frozen mode, with its noise added in quadrature; by 0.803 with the Born charges raised by the program's estimate of their error; by 0.890 with ε∞ raised by the program's estimate of its error. In quadrature those give 1.200.

By our DFT code's own warning the response is unsettled on its k-mesh, so the true error from the mesh may be several times these bars.

The error bars are numerical, and rounded up. They leave out the functional's own error, which is usually the larger, and all effects of temperature.

```
Our DFT code, r²SCAN, ε∞ and the Born charges: 60 atoms (P1 at rest), 5×5×2 k-points, 500 eV, 5.0 min on one NVIDIA GB200 GPU
```

### Limits

The static value is harmonic, at 0 K and fixed cell shape, and leaves out any conduction by ions or electrons. The gap in r²SCAN is 1.30 eV. Such functionals usually make gaps too narrow, which makes ε∞ too high. At a narrow gap ε∞ converges slowly with the k-points, and our DFT code's own estimate of that error, on which the error bars rest, can be too small.

Further known sources of error: the mesh of k-points or wave vectors.

## Infrared spectrum and reflectivity: polymorph S15 of CsRbZn3AuH9

### The lines

A vibration absorbs infrared light if it moves charge. Its dipole p is the sum over the atoms of the Born charge times the mass-weighted eigenvector over the root of the mass. The modes are from r²SCAN+rVV10 and the Born charges from r²SCAN, both in our DFT code. A line's strength, averaged over directions, is 974.88 |p|² in km/mol of cells, with p in e/√amu. For the strongest, at 1204 cm⁻¹ (A), that is 974.88 × 5.99211 = 5841.6 km/mol, or 1460.4 for each of the cell's 4 formula units.

| cm⁻¹ | µm | Symmetry | Strength (km/mol per formula unit) | Share of all (%) | Share along x, y, z (%) | Kinetic energy and motion |
| --- | --- | --- | --- | --- | --- | --- |
| 16.0 | 623.2 | A | 0.0206 | 0.0 | 7 32 61 | Au 38%, Zn 35%, Cs 16% |
| 20.8 | 480.2 | A | 0.201 | 0.0 | 5 80 16 | Au 32%, Zn 29%, Cs 26% |
| 29.2 | 343.0 | A | 3.54 | 0.0 | 1 51 48 | Cs 61%, Zn 18% |
| 33.0 | 303.4 | A | 1.23 | 0.0 | 3 83 14 | Cs 65%, Zn 17% |
| 34.3 | 291.3 | A | 0.0220 | 0.0 | 60 31 10 | Rb 39%, Zn 31%, Cs 18% |
| 35.9 | 278.2 | A | 1.34 | 0.0 | 58 40 2 | Cs 76% |
| 36.9 | 271.0 | A | 0.131 | 0.0 | 52 41 7 | Cs 35%, Zn 25%, Au 25% |
| 39.5 | 253.1 | A | 0.361 | 0.0 | 1 99 0 | Rb 34%, Cs 26%, Zn 20% |
| 43.9 | 227.6 | A | 2.88 | 0.0 | 44 49 8 | Rb 31%, Au 23%, Zn 22% |
| 44.3 | 225.8 | A | 4.17 | 0.0 | 38 40 23 | Rb 52%, Cs 24% |
| 46.8 | 213.5 | A | 1.37 | 0.0 | 1 66 34 | Rb 61%, Cs 24% |
| 47.6 | 210.0 | A | 1.63 | 0.0 | 3 9 89 | Cs 61% |
| 49.9 | 200.5 | A | 0.119 | 0.0 | 81 5 14 | Cs 59%, Zn 17% |
| 51.3 | 194.9 | A | 1.54 | 0.0 | 14 85 1 | Cs 58% |
| 52.1 | 191.8 | A | 0.626 | 0.0 | 58 8 34 | Cs 52%, Rb 23% |
| 55.5 | 180.1 | A | 1.09 | 0.0 | 11 87 2 | Rb 39%, Cs 25%, Zn 20% |
| 56.7 | 176.5 | A | 0.169 | 0.0 | 4 74 22 | Cs 54%, Rb 21%, Zn 15% |
| 57.9 | 172.8 | A | 1.09 | 0.0 | 65 16 20 | Cs 37%, Rb 37% |
| 60.0 | 166.6 | A | 0.446 | 0.0 | 79 13 9 | Rb 40%, Zn 34% |
| 60.3 | 165.9 | A | 2.01 | 0.0 | 17 49 34 | Cs 38%, Zn 24%, Rb 20% |
| 61.6 | 162.3 | A | 8.23 | 0.1 | 46 5 48 | Zn 34%, Cs 24%, Rb 20% |
| 63.4 | 157.8 | A | 3.54 | 0.0 | 62 38 0 | Rb 53%, Au 18% |
| 64.5 | 155.0 | A | 3.46 | 0.0 | 87 12 1 | Rb 40%, Au 35% |
| 66.0 | 151.5 | A | 0.133 | 0.0 | 1 84 15 | Rb 49%, Zn 30% |
| 67.6 | 147.9 | A | 0.188 | 0.0 | 0 0 100 | Zn 38%, Cs 37%, Au 15% |
| 69.9 | 143.0 | A | 1.36 | 0.0 | 76 2 22 | Cs 29%, Au 28%, Zn 24% |
| 70.4 | 142.0 | A | 0.323 | 0.0 | 12 5 83 | Rb 29%, Zn 28%, Cs 21% |
| 71.1 | 140.6 | A | 1.45 | 0.0 | 3 1 96 | Cs 33%, Rb 27%, Zn 20% |
| 73.9 | 135.2 | A | 0.379 | 0.0 | 4 0 96 | Au 49%, Zn 25% |
| 74.5 | 134.2 | A | 1.91 | 0.0 | 96 3 1 | Au 45%, Zn 30%, Rb 16% |
| 75.0 | 133.3 | A | 0.797 | 0.0 | 86 13 0 | Au 31%, Zn 27%, Rb 21% |
| 75.4 | 132.7 | A | 3.70 | 0.0 | 79 0 21 | Au 30%, Zn 30%, Rb 21% |
| 76.4 | 131.0 | A | 3.43 | 0.0 | 49 24 27 | Zn 44%, Rb 27%, Au 22% |
| 78.0 | 128.2 | A | 2.86 | 0.0 | 11 6 83 | Zn 33%, Au 27%, Cs 26% |
| 79.3 | 126.0 | A | 5.64 | 0.0 | 23 1 77 | Rb 35%, Zn 27%, Au 22% |
| 80.2 | 124.8 | A | 0.144 | 0.0 | 88 10 1 | Rb 48%, Zn 37% |
| 84.6 | 118.2 | A | 5.16 | 0.0 | 21 0 79 | Rb 43%, Zn 28%, Au 18% |
| 88.2 | 113.4 | A | 7.33 | 0.1 | 41 1 57 | Rb 44%, Zn 27%, Au 17% |
| 91.3 | 109.5 | A | 8.63 | 0.1 | 91 0 8 | Zn 60% |
| 91.8 | 108.9 | A | 0.281 | 0.0 | 25 40 35 | Zn 44%, Rb 40% |
| 97.2 | 102.9 | A | 8.22 | 0.1 | 99 0 1 | Zn 66%, Rb 21% |
| 98.2 | 101.8 | A | 4.89 | 0.0 | 9 78 13 | H 44%, Zn 43% |
| 101.1 | 98.9 | A | 3.02 | 0.0 | 14 61 25 | Zn 78% |
| 102.0 | 98.0 | A | 5.23 | 0.0 | 60 7 33 | H 42%, Zn 36%, Rb 15% |
| 106.5 | 93.9 | A | 2.79 | 0.0 | 93 5 2 | H 71%, Zn 15%; shifts H₂ groups |
| 118.1 | 84.7 | A | 0.160 | 0.0 | 1 84 15 | Zn 89% |
| 120.0 | 83.4 | A | 0.172 | 0.0 | 1 94 5 | Zn 85% |
| 122.6 | 81.6 | A | 15.9 | 0.1 | 0 97 3 | Zn 69%, Au 26% |
| 125.7 | 79.6 | A | 7.69 | 0.1 | 0 97 3 | Zn 67%, Au 26% |
| 130.3 | 76.7 | A | 1.66 | 0.0 | 1 96 3 | Zn 79% |
| 132.2 | 75.6 | A | 6.32 | 0.0 | 10 75 14 | Zn 82% |
| 132.9 | 75.2 | A | 0.0214 | 0.0 | 71 9 21 | Zn 85% |
| 134.6 | 74.3 | A | 2.28 | 0.0 | 4 87 8 | Zn 85% |
| 138.2 | 72.4 | A | 24.8 | 0.2 | 2 92 5 | Zn 79%, Au 15% |
| 139.5 | 71.7 | A | 0.0503 | 0.0 | 50 1 49 | Zn 81% |
| 141.9 | 70.5 | A | 0.814 | 0.0 | 21 49 30 | H 85%; shifts H₂ groups |
| 146.5 | 68.2 | A | 0.0363 | 0.0 | 14 35 51 | Zn 59%, Au 32% |
| 147.4 | 67.8 | A | 0.167 | 0.0 | 11 26 63 | Zn 59%, Au 30% |
| 150.5 | 66.4 | A | 0.622 | 0.0 | 29 25 46 | H 83%; shifts H₂ groups |
| 166.1 | 60.2 | A | 0.840 | 0.0 | 10 86 4 | H 98%; shifts H₂ groups |
| 174.7 | 57.2 | A | 0.739 | 0.0 | 17 73 10 | H 82%; shifts H₂ groups |
| 176.9 | 56.5 | A | 0.0150 | 0.0 | 22 43 35 | Zn 83% |
| 177.7 | 56.3 | A | 0.104 | 0.0 | 35 63 2 | Zn 80% |
| 182.1 | 54.9 | A | 0.155 | 0.0 | 0 100 0 | Zn 93% |
| 182.8 | 54.7 | A | 0.578 | 0.0 | 1 99 0 | Zn 75%, Au 22% |
| 183.9 | 54.4 | A | 1.41 | 0.0 | 1 96 3 | Zn 82%, Au 15% |
| 184.5 | 54.2 | A | 0.540 | 0.0 | 2 97 1 | Zn 88% |
| 188.7 | 53.0 | A | 18.0 | 0.1 | 0 99 1 | Zn 89% |
| 190.3 | 52.6 | A | 0.405 | 0.0 | 3 96 1 | Zn 92% |
| 192.3 | 52.0 | A | 0.0180 | 0.0 | 12 3 84 | Zn 89% |
| 194.6 | 51.4 | A | 0.0217 | 0.0 | 2 81 17 | Zn 91% |
| 202.7 | 49.3 | A | 7.19 | 0.1 | 3 88 9 | H 59%, Zn 37%; shifts H₂ groups |
| 205.8 | 48.6 | A | 0.104 | 0.0 | 8 61 31 | Zn 86% |
| 207.1 | 48.3 | A | 13.1 | 0.1 | 2 91 7 | Zn 87% |
| 208.0 | 48.1 | A | 0.460 | 0.0 | 1 96 3 | Zn 86% |
| 208.3 | 48.0 | A | 0.812 | 0.0 | 1 87 12 | Zn 64%, H 30% |
| 221.8 | 45.1 | A | 0.858 | 0.0 | 97 0 3 | H 95%; shifts H₂ groups |
| 229.1 | 43.7 | A | 0.621 | 0.0 | 0 2 98 | H 95%; shifts H₂ groups |
| 256.1 | 39.0 | A | 0.223 | 0.0 | 95 1 4 | H 99%; shifts H₂ groups |
| 264.5 | 37.8 | A | 1.89 | 0.0 | 11 16 73 | H 99%; shifts H₂ groups |
| 264.6 | 37.8 | A | 5.43 | 0.0 | 1 62 37 | H 98%; shifts H₂ groups |
| 278.8 | 35.9 | A | 2.43 | 0.0 | 30 54 17 | H 99%; shifts H₂ groups |
| 288.5 | 34.7 | A | 11.7 | 0.1 | 51 11 38 | H 98%; shifts H₂ groups |
| 297.7 | 33.6 | A | 15.4 | 0.1 | 64 18 18 | H 96% |
| 301.9 | 33.1 | A | 7.48 | 0.1 | 30 41 29 | H 99%; shifts H₂ groups |
| 305.9 | 32.7 | A | 20.1 | 0.2 | 77 23 0 | H 98% |
| 317.7 | 31.5 | A | 5.34 | 0.0 | 64 36 0 | H 99%; shifts H₂ groups |
| 320.5 | 31.2 | A | 0.485 | 0.0 | 93 1 5 | H 99%; shifts H₂ groups |
| 337.5 | 29.6 | A | 5.26 | 0.0 | 4 95 1 | H 98% |
| 343.2 | 29.1 | A | 4.96 | 0.0 | 78 16 6 | H 98% |
| 348.1 | 28.7 | A | 8.13 | 0.1 | 21 78 1 | H 98% |
| 364.0 | 27.5 | A | 67.5 | 0.5 | 0 100 0 | H 97% |
| 371.0 | 27.0 | A | 22.6 | 0.2 | 3 97 0 | H 97% |
| 387.6 | 25.8 | A | 6.04 | 0.0 | 0 98 2 | H 97% |
| 392.5 | 25.5 | A | 8.22 | 0.1 | 25 24 51 | H 99% |
| 397.6 | 25.1 | A | 2.19 | 0.0 | 19 62 19 | H 98% |
| 403.5 | 24.8 | A | 2.48 | 0.0 | 6 6 88 | H 100%; turns H₂ groups |
| 410.2 | 24.4 | A | 1.37 | 0.0 | 4 75 21 | H 96% |
| 423.8 | 23.6 | A | 4.05 | 0.0 | 0 1 99 | H 100%; turns H₂ groups |
| 439.9 | 22.7 | A | 0.623 | 0.0 | 40 58 2 | H 99% |
| 446.1 | 22.4 | A | 10.2 | 0.1 | 1 0 98 | H 99% |
| 456.6 | 21.9 | A | 9.48 | 0.1 | 5 1 95 | H 99%; turns H₂ groups |
| 460.4 | 21.7 | A | 19.0 | 0.1 | 12 21 67 | H 99%; turns H₂ groups |
| 467.8 | 21.4 | A | 27.0 | 0.2 | 13 77 9 | H 98% |
| 476.1 | 21.0 | A | 56.0 | 0.4 | 27 60 13 | H 98% |
| 483.7 | 20.7 | A | 41.5 | 0.3 | 0 16 84 | H 100%; turns H₂ groups |
| 496.8 | 20.1 | A | 53.5 | 0.4 | 3 87 11 | H 100%; turns H₂ groups |
| 497.4 | 20.1 | A | 8.57 | 0.1 | 42 28 31 | H 100%; turns H₂ groups |
| 504.4 | 19.8 | A | 259 | 2.0 | 14 85 1 | H 99% |
| 512.8 | 19.5 | A | 47.4 | 0.4 | 14 79 7 | H 99% |
| 525.2 | 19.0 | A | 174 | 1.3 | 13 86 1 | H 99% |
| 536.4 | 18.6 | A | 124 | 0.9 | 8 92 0 | H 99% |
| 543.7 | 18.4 | A | 92.6 | 0.7 | 0 64 36 | H 99% |
| 553.7 | 18.1 | A | 215 | 1.6 | 0 98 1 | H 99% |
| 557.3 | 17.9 | A | 1.26 | 0.0 | 75 2 23 | H 99% |
| 569.7 | 17.6 | A | 106 | 0.8 | 0 98 2 | H 100% |
| 576.6 | 17.3 | A | 153 | 1.2 | 0 86 14 | H 100% |
| 583.0 | 17.2 | A | 4.52 | 0.0 | 0 82 18 | H 99% |
| 587.6 | 17.0 | A | 64.5 | 0.5 | 1 56 42 | H 100% |
| 597.4 | 16.7 | A | 323 | 2.5 | 0 28 72 | H 99% |
| 609.5 | 16.4 | A | 32.5 | 0.2 | 0 2 98 | H 100%; turns H₂ groups |
| 615.3 | 16.3 | A | 145 | 1.1 | 6 72 22 | H 99% |
| 621.2 | 16.1 | A | 444 | 3.4 | 9 71 19 | H 99% |
| 632.9 | 15.8 | A | 117 | 0.9 | 63 1 36 | H 99% |
| 637.4 | 15.7 | A | 441 | 3.3 | 0 99 1 | H 99% |
| 642.9 | 15.6 | A | 134 | 1.0 | 0 96 4 | H 99% |
| 643.7 | 15.5 | A | 143 | 1.1 | 3 94 3 | H 99% |
| 652.5 | 15.3 | A | 6.57 | 0.0 | 0 79 21 | H 100% |
| 655.1 | 15.3 | A | 535 | 4.1 | 8 92 1 | H 99% |
| 659.1 | 15.2 | A | 285 | 2.2 | 3 97 0 | H 100% |
| 672.5 | 14.9 | A | 57.6 | 0.4 | 0 96 4 | H 100% |
| 721.3 | 13.9 | A | 236 | 1.8 | 14 23 63 | H 99% |
| 726.9 | 13.8 | A | 176 | 1.3 | 10 22 68 | H 99% |
| 733.6 | 13.6 | A | 32.7 | 0.2 | 1 19 81 | H 100% |
| 743.0 | 13.5 | A | 96.2 | 0.7 | 1 20 79 | H 99% |
| 849.4 | 11.8 | A | 139 | 1.1 | 8 27 65 | H 99%; stretches Zn–H |
| 859.1 | 11.6 | A | 48.4 | 0.4 | 12 20 67 | H 99%; stretches Zn–H |
| 879.3 | 11.4 | A | 32.9 | 0.3 | 6 34 60 | H 99%; stretches Zn–H |
| 885.0 | 11.3 | A | 22.8 | 0.2 | 8 27 64 | H 99%; stretches Zn–H |
| 1035.5 | 9.7 | A | 522 | 4.0 | 3 27 69 | H 99%; stretches Zn–H |
| 1048.4 | 9.5 | A | 45.2 | 0.3 | 2 28 70 | H 100%; stretches Zn–H |
| 1050.0 | 9.5 | A | 23.0 | 0.2 | 19 5 75 | H 100%; stretches Zn–H |
| 1061.9 | 9.4 | A | 49.5 | 0.4 | 0 29 71 | H 100%; stretches Zn–H |
| 1116.3 | 9.0 | A | 182 | 1.4 | 52 40 7 | H 99%; stretches Zn–H |
| 1130.0 | 8.8 | A | 47.5 | 0.4 | 25 59 16 | H 99%; stretches Zn–H |
| 1133.8 | 8.8 | A | 494 | 3.8 | 39 56 4 | H 99%; stretches Zn–H |
| 1139.2 | 8.8 | A | 75.9 | 0.6 | 14 56 30 | H 99%; stretches Zn–H |
| 1203.9 | 8.3 | A | 1460 | 11.1 | 0 20 80 | H 99%; stretches Zn–H |
| 1223.8 | 8.2 | A | 15.1 | 0.1 | 12 2 86 | H 99%; stretches Zn–H |
| 1233.5 | 8.1 | A | 14.8 | 0.1 | 1 26 74 | H 99%; stretches Zn–H |
| 1243.9 | 8.0 | A | 114 | 0.9 | 3 35 61 | H 99%; stretches Zn–H |
| 1302.9 | 7.7 | A | 538 | 4.1 | 18 74 8 | H 99%; stretches Zn–H |
| 1306.6 | 7.7 | A | 0.279 | 0.0 | 49 51 0 | H 99%; stretches Zn–H |
| 1326.8 | 7.5 | A | 557 | 4.2 | 20 70 11 | H 99%; stretches Zn–H |
| 1329.3 | 7.5 | A | 31.5 | 0.2 | 12 75 12 | H 99%; stretches Zn–H |
| 1484.2 | 6.7 | A | 331 | 2.5 | 1 17 82 | H 100% |
| 1505.8 | 6.6 | A | 231 | 1.8 | 1 15 84 | H 100% |
| 1517.8 | 6.6 | A | 130 | 1.0 | 11 18 71 | H 100% |
| 1549.6 | 6.5 | A | 143 | 1.1 | 6 14 79 | H 100% |
| 1572.8 | 6.4 | A | 700 | 5.3 | 94 2 4 | H 99%; stretches Zn–H |
| 1600.2 | 6.2 | A | 0.528 | 0.0 | 46 38 17 | H 99%; stretches Zn–H |
| 1604.1 | 6.2 | A | 18.4 | 0.1 | 31 49 20 | H 99%; stretches Zn–H |
| 1604.6 | 6.2 | A | 1052 | 8.0 | 96 1 3 | H 99%; stretches Zn–H |
| 1611.4 | 6.2 | A | 6.26 | 0.0 | 95 1 4 | H 99%; stretches Zn–H |
| 1629.5 | 6.1 | A | 4.26 | 0.0 | 91 7 2 | H 99%; stretches Zn–H |
| 1656.6 | 6.0 | A | 460 | 3.5 | 95 0 5 | H 99%; stretches Zn–H |
| 1661.1 | 6.0 | A | 1.85 | 0.0 | 62 11 27 | H 99%; stretches Zn–H |
| 1755.4 | 5.7 | A | 203 | 1.5 | 93 0 7 | H 99%; stretches Zn–H |
| 1760.3 | 5.7 | A | 30.0 | 0.2 | 92 0 8 | H 99%; stretches Zn–H |
| 1762.9 | 5.7 | A | 233 | 1.8 | 94 0 6 | H 99%; stretches Zn–H |
| 1768.8 | 5.7 | A | 102 | 0.8 | 94 0 6 | H 99%; stretches Zn–H |
| 4261.2 | 2.3 | A | 6.27 | 0.0 | 18 57 25 | H 100%; stretches H–H |
| 4267.2 | 2.3 | A | 2.47 | 0.0 | 19 35 46 | H 100%; stretches H–H |
| 4271.1 | 2.3 | A | 5.52 | 0.0 | 13 70 17 | H 100%; stretches H–H |
| 4277.1 | 2.3 | A | 4.89 | 0.0 | 68 30 3 | H 100%; stretches H–H |
| 4296.5 | 2.3 | A | 1.37 | 0.0 | 2 1 97 | H 100%; stretches H–H |
| 4299.2 | 2.3 | A | 0.923 | 0.0 | 98 0 2 | H 100%; stretches H–H |

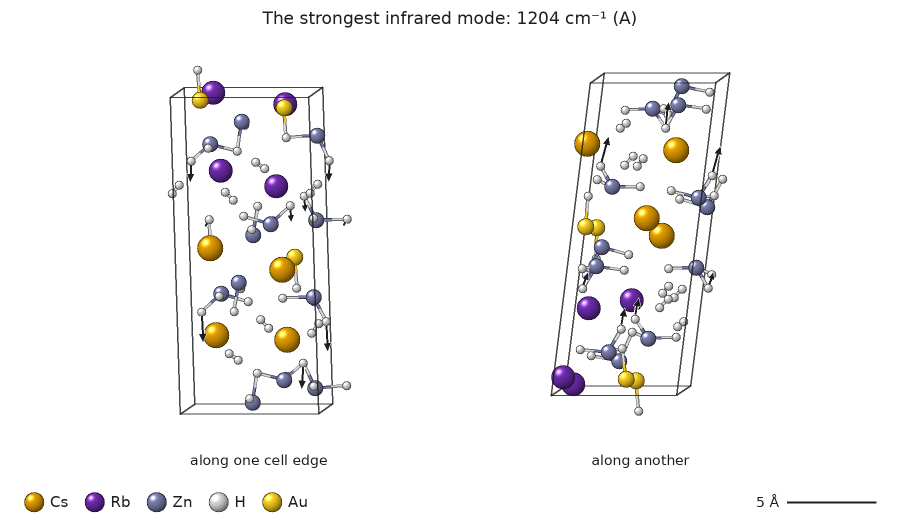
The strongest infrared mode of polymorph S15 of CsRbZn3AuH9, at 1204 cm⁻¹ (A). Its kinetic energy and motion: H 99%; stretches Zn–H. The arrows give the atoms' displacements, much enlarged and seen along two edges of the cell. Those under 15% of the largest are left out.

### The spectrum

A line's oscillator tensor is S(αβ) = 4π(e²/4πε₀) p(α) p(β)/V, with e²/4πε₀ = 14.400 eV Å and V = 972.11 Å³, times 521.47² to put it in cm⁻². With ε∞, from the permittivity's run, in the last row:

| cm⁻¹ | S xx | yy | zz | yz | xz | xy |
| --- | --- | --- | --- | --- | --- | --- |
| 16.0 | 0 | 1 | 3 | 2 | -1 | -1 |
| 20.8 | 2 | 33 | 7 | 15 | 4 | 8 |
| 29.2 | 7 | 378 | 350 | 364 | 49 | 51 |
| 33.0 | 9 | 212 | 35 | 86 | 17 | 43 |
| 34.3 | 3 | 1 | 0 | 1 | -1 | -2 |
| 35.9 | 163 | 112 | 4 | 22 | 27 | 135 |
| 36.9 | 14 | 11 | 2 | 5 | 5 | 13 |
| 39.5 | 1 | 74 | 0 | 4 | 0 | 6 |
| 43.9 | 262 | 291 | 45 | 115 | 109 | 276 |
| 44.3 | 325 | 343 | 197 | 260 | 253 | 334 |
| 46.8 | 2 | 187 | 95 | 133 | -14 | -20 |
| 47.6 | 9 | 30 | 299 | 94 | 52 | 16 |
| 49.9 | 20 | 1 | 3 | 2 | -8 | -5 |
| 51.3 | 45 | 271 | 4 | 34 | -14 | -111 |
| 52.1 | 76 | 10 | 44 | -21 | -58 | 28 |
| 55.5 | 26 | 197 | 4 | -26 | -10 | 71 |
| 56.7 | 1 | 26 | 8 | -14 | 3 | -6 |
| 57.9 | 147 | 35 | 45 | -40 | 81 | -72 |
| 60.0 | 73 | 12 | 8 | 10 | -24 | -29 |
| 60.3 | 70 | 204 | 143 | -171 | 100 | -119 |
| 61.6 | 789 | 91 | 829 | -275 | -809 | 268 |
| 63.4 | 457 | 278 | 0 | -1 | 1 | -356 |
| 64.5 | 627 | 84 | 9 | 27 | -73 | -229 |
| 66.0 | 0 | 23 | 4 | -10 | 1 | -2 |
| 67.6 | 0 | 0 | 39 | 1 | 0 | 0 |
| 69.9 | 214 | 5 | 63 | -17 | 116 | -31 |
| 70.4 | 8 | 3 | 56 | -13 | -21 | 5 |
| 71.1 | 10 | 3 | 288 | 27 | 53 | 5 |
| 73.9 | 3 | 0 | 76 | -1 | -15 | 0 |
| 74.5 | 381 | 10 | 5 | 7 | -43 | -63 |
| 75.0 | 143 | 22 | 0 | -2 | -5 | 57 |
| 75.4 | 607 | 0 | 162 | -6 | 313 | -11 |
| 76.4 | 348 | 171 | 194 | -182 | -260 | 244 |
| 78.0 | 64 | 37 | 493 | 135 | 178 | 49 |
| 79.3 | 268 | 6 | 898 | 76 | 490 | 41 |
| 80.2 | 26 | 3 | 0 | 1 | 3 | 9 |
| 84.6 | 225 | 1 | 845 | -32 | 436 | -17 |
| 88.2 | 627 | 21 | 874 | -137 | 740 | -116 |
| 91.3 | 1638 | 3 | 152 | -20 | -499 | 64 |
| 91.8 | 15 | 23 | 20 | -22 | -17 | 18 |
| 97.2 | 1687 | 7 | 13 | 10 | -151 | -107 |
| 98.2 | 95 | 793 | 127 | 317 | 110 | 275 |
| 101.1 | 89 | 380 | 158 | 245 | -118 | -184 |
| 102.0 | 647 | 79 | 361 | 169 | 483 | 227 |
| 106.5 | 539 | 31 | 10 | -17 | 72 | -130 |
| 118.1 | 0 | 28 | 5 | -12 | 1 | -2 |
| 120.0 | 0 | 34 | 2 | -8 | -1 | 3 |
| 122.6 | 2 | 3198 | 98 | -559 | -13 | 76 |
| 125.7 | 6 | 1543 | 49 | -276 | -17 | 95 |
| 130.3 | 4 | 331 | 11 | 60 | -6 | -35 |
| 132.2 | 135 | 988 | 190 | 433 | -160 | -365 |
| 132.9 | 3 | 0 | 1 | -1 | -2 | 1 |
| 134.6 | 21 | 413 | 40 | 128 | -29 | -94 |
| 138.2 | 122 | 4760 | 271 | 1136 | -182 | -761 |
| 139.5 | 5 | 0 | 5 | 1 | 5 | 1 |
| 141.9 | 36 | 82 | 51 | 65 | -43 | -54 |
| 146.5 | 1 | 3 | 4 | 3 | -2 | -2 |
| 147.4 | 4 | 9 | 22 | 14 | -9 | -6 |
| 150.5 | 38 | 32 | 59 | 44 | -47 | -35 |
| 166.1 | 17 | 151 | 7 | -32 | 11 | -50 |
| 174.7 | 26 | 112 | 16 | -42 | 20 | -54 |
| 176.9 | 1 | 1 | 1 | -1 | 1 | -1 |
| 177.7 | 8 | 14 | 0 | -2 | 2 | -10 |
| 182.1 | 0 | 32 | 0 | -2 | 0 | 0 |
| 182.8 | 2 | 118 | 0 | 0 | 0 | -13 |
| 183.9 | 3 | 281 | 9 | 49 | -5 | -28 |
| 184.5 | 2 | 109 | 1 | 11 | -2 | -15 |
| 188.7 | 1 | 3695 | 42 | 393 | -6 | -60 |
| 190.3 | 3 | 81 | 1 | -8 | 1 | -14 |
| 192.3 | 0 | 0 | 3 | -1 | 1 | 0 |
| 194.6 | 0 | 4 | 1 | -2 | 0 | -1 |
| 202.7 | 45 | 1310 | 139 | -427 | 79 | -244 |
| 205.8 | 2 | 13 | 7 | -9 | 3 | -5 |
| 207.1 | 57 | 2479 | 180 | -668 | 101 | -374 |
| 208.0 | 1 | 92 | 3 | 17 | -2 | -8 |
| 208.3 | 2 | 146 | 21 | 55 | -6 | -16 |
| 221.8 | 172 | 1 | 6 | 2 | -31 | -9 |
| 229.1 | 0 | 3 | 126 | -19 | 3 | 0 |
| 256.1 | 44 | 0 | 2 | -1 | -9 | 4 |
| 264.5 | 42 | 62 | 288 | 134 | -110 | -51 |
| 264.6 | 14 | 698 | 416 | -539 | -75 | 97 |
| 278.8 | 150 | 270 | 85 | -151 | 113 | -201 |
| 288.5 | 1232 | 274 | 916 | 501 | -1062 | -581 |
| 297.7 | 2044 | 586 | 566 | 576 | -1076 | -1094 |
| 301.9 | 468 | 638 | 448 | 534 | -458 | -547 |
| 305.9 | 3205 | 965 | 1 | -36 | 66 | -1759 |
| 317.7 | 705 | 401 | 2 | -31 | -41 | 532 |
| 320.5 | 94 | 1 | 5 | 3 | -22 | -11 |
| 337.5 | 42 | 1038 | 12 | -113 | -23 | 210 |
| 343.2 | 804 | 166 | 60 | 100 | 219 | 366 |
| 348.1 | 358 | 1314 | 16 | 145 | -76 | -686 |
| 364.0 | 63 | 13947 | 2 | 181 | -12 | -939 |
| 371.0 | 154 | 4532 | 7 | 177 | -33 | -835 |
| 387.6 | 6 | 1226 | 23 | 167 | -12 | -85 |
| 392.5 | 426 | 405 | 876 | 596 | -611 | -415 |
| 397.6 | 84 | 284 | 87 | 157 | -86 | -154 |
| 403.5 | 30 | 30 | 455 | 117 | 117 | 30 |
| 410.2 | 12 | 213 | 59 | -112 | -27 | 51 |
| 423.8 | 2 | 8 | 832 | -79 | 35 | -3 |
| 439.9 | 51 | 76 | 3 | -14 | 12 | -62 |
| 446.1 | 32 | 1 | 2079 | 41 | -256 | -5 |
| 456.6 | 90 | 14 | 1865 | 161 | -409 | -35 |
| 460.4 | 476 | 832 | 2634 | 1480 | -1119 | -629 |
| 467.8 | 738 | 4336 | 526 | 1510 | -623 | -1788 |
| 476.1 | 3177 | 6977 | 1483 | 3216 | -2170 | -4708 |
| 483.7 | 31 | 1359 | 7220 | 3133 | -470 | -204 |
| 496.8 | 289 | 9646 | 1168 | 3357 | 581 | 1671 |
| 497.4 | 743 | 492 | 543 | 517 | -635 | -605 |
| 504.4 | 7535 | 45707 | 498 | -4770 | -1937 | 18558 |
| 512.8 | 1358 | 7793 | 684 | 2309 | 964 | 3253 |
| 525.2 | 4690 | 31041 | 443 | 3707 | 1441 | 12066 |
| 536.4 | 1991 | 23751 | 21 | 713 | 207 | 6877 |
| 543.7 | 2 | 12295 | 6943 | -9239 | -112 | 149 |
| 553.7 | 82 | 43959 | 652 | 5352 | -231 | -1895 |
| 557.3 | 196 | 6 | 61 | -19 | -109 | 34 |
| 569.7 | 14 | 21513 | 462 | -3153 | 79 | -542 |
| 576.6 | 3 | 27356 | 4512 | -11110 | 114 | -280 |
| 583.0 | 1 | 772 | 166 | -358 | -12 | 26 |
| 587.6 | 179 | 7541 | 5681 | -6545 | -1009 | 1163 |
| 597.4 | 68 | 18840 | 48231 | -30144 | 1814 | -1134 |
| 609.5 | 8 | 111 | 6637 | -858 | 229 | -30 |
| 615.3 | 1913 | 21568 | 6544 | 11880 | -3538 | -6423 |
| 621.2 | 8751 | 65869 | 17526 | 33977 | -12385 | -24009 |
| 632.9 | 15355 | 216 | 8645 | 1367 | -11521 | -1822 |
| 637.4 | 330 | 90138 | 1039 | -9676 | 586 | -5455 |
| 642.9 | 5 | 26621 | 1193 | -5636 | -79 | 373 |
| 643.7 | 775 | 27866 | 971 | 5202 | -867 | -4646 |
| 652.5 | 0 | 1079 | 285 | 554 | -6 | -11 |
| 655.1 | 8802 | 101750 | 618 | -7928 | 2332 | -29926 |
| 659.1 | 1519 | 57504 | 65 | -1933 | -314 | 9345 |
| 672.5 | 48 | 11483 | 425 | 2210 | 142 | 740 |
| 721.3 | 6822 | 11123 | 31139 | -18610 | 14575 | -8711 |
| 726.9 | 3594 | 8004 | 25001 | -14146 | 9479 | -5363 |
| 733.6 | 35 | 1271 | 5478 | -2639 | 436 | -210 |
| 743.0 | 188 | 3991 | 15804 | -7942 | 1722 | -865 |
| 849.4 | 2339 | 7792 | 18735 | -12082 | 6619 | -4269 |
| 859.1 | 1234 | 2042 | 6780 | -3721 | 2892 | -1587 |
| 879.3 | 432 | 2328 | 4078 | -3081 | 1327 | -1003 |
| 885.0 | 387 | 1299 | 3049 | -1990 | 1087 | -709 |
| 1035.5 | 3498 | 29602 | 75280 | 47206 | -16227 | -10176 |
| 1048.4 | 170 | 2632 | 6595 | 4166 | -1058 | -669 |
| 1050.0 | 920 | 257 | 3607 | 962 | -1822 | -486 |
| 1061.9 | 35 | 2991 | 7248 | 4656 | -503 | -323 |
| 1116.3 | 19747 | 15322 | 2773 | -6518 | -7400 | 17394 |
| 1130.0 | 2438 | 5840 | 1580 | -3038 | -1963 | 3773 |
| 1133.8 | 40246 | 57930 | 4510 | -16163 | -13472 | 48285 |
| 1139.2 | 2163 | 8884 | 4714 | -6471 | -3193 | 4383 |
| 1203.9 | 1423 | 59631 | 242255 | -120191 | -18568 | 9212 |
| 1223.8 | 387 | 53 | 2690 | -376 | 1021 | -143 |
| 1233.5 | 18 | 788 | 2262 | -1335 | 200 | -118 |
| 1243.9 | 781 | 8374 | 14522 | -11028 | -3367 | 2557 |
| 1302.9 | 19984 | 82276 | 9384 | -27786 | 13694 | -40549 |
| 1306.6 | 28 | 30 | 0 | 2 | 2 | 29 |
| 1326.8 | 22572 | 80456 | 12718 | -31988 | 16943 | -42615 |
| 1329.3 | 814 | 4914 | 810 | -1995 | 812 | -2000 |
| 1484.2 | 712 | 11466 | 56622 | -25480 | 6348 | -2857 |
| 1505.8 | 581 | 7033 | 40355 | -16846 | 4842 | -2021 |
| 1517.8 | 3030 | 4740 | 19206 | -9542 | 7629 | -3790 |
| 1549.6 | 1834 | 4265 | 23502 | -10012 | 6565 | -2797 |
| 1572.8 | 136839 | 2996 | 5467 | 4047 | 27350 | 20247 |
| 1600.2 | 50 | 41 | 18 | -28 | 30 | -45 |
| 1604.1 | 1172 | 1882 | 760 | 1196 | -944 | -1485 |
| 1604.6 | 209824 | 3148 | 5509 | 4164 | 34000 | 25699 |
| 1611.4 | 1239 | 11 | 51 | 23 | 252 | 115 |
| 1629.5 | 806 | 63 | 17 | 32 | 116 | 225 |
| 1656.6 | 91254 | 36 | 4309 | 395 | 19830 | 1820 |
| 1661.1 | 236 | 43 | 104 | 67 | -157 | -101 |
| 1755.4 | 39335 | 50 | 2794 | -374 | -10483 | 1402 |
| 1760.3 | 5726 | 19 | 492 | -97 | -1678 | 332 |
| 1762.9 | 45203 | 134 | 2967 | -630 | -11581 | 2459 |
| 1768.8 | 19828 | 26 | 1310 | -185 | -5096 | 721 |
| 4261.2 | 235 | 743 | 324 | 491 | 276 | 418 |
| 4267.2 | 98 | 178 | 236 | -205 | 152 | -132 |
| 4271.1 | 153 | 802 | 191 | -392 | 171 | -350 |
| 4277.1 | 685 | 301 | 29 | 93 | 141 | 454 |
| 4296.5 | 6 | 3 | 276 | -27 | 40 | -4 |
| 4299.2 | 188 | 0 | 4 | -1 | 26 | -8 |
| ε∞ | 3.414 | 11.062 | 3.736 | -0.096 | 0.062 | -0.380 |

Each line is a damped oscillator, which adds S/(ω₀² − ω² − iγω) to ε∞. A harmonic calculation gives no γ, so for drawing and tabulating the curves it is set to 3 cm⁻¹ plus 2% of ω₀, which is a setting and not a result. The peaks' heights rest on that, and their areas don't. With the complex index N = √ε, the reflectivity at normal incidence is |(N − 1)/(N + 1)|² and the absorption coefficient is 4πω Im N, with ω in cm⁻¹. Where a line is strong enough for its longitudinal frequency to lie well above it compared with the damping, the real part of the permittivity along its polarisation is negative over much of the range between the two, so light of that polarisation is strongly reflected there (a reststrahlen band), with a peak reflectivity that depends on the assumed damping. The permittivity has off-diagonal entries, which mix the polarisations, so these curves from its diagonal are approximate.

| cm⁻¹ | ε xx (real, imaginary) | ε yy (real, imaginary) | ε zz (real, imaginary) | Reflectivity along x, y, z (%) | Mean absorption (cm⁻¹) |
| --- | --- | --- | --- | --- | --- |
| 40 | 7.32, 1.02 | 15.97, 1.71 | 6.87, 0.59 | 21.5 36.1 20.1 | 86.0 |
| 80 | 3.27, 2.37 | 14.22, 0.42 | 3.84, 4.10 | 13.7 33.7 20.7 | 542 |
| 120 | 2.53, 0.19 | 18.29, 3.40 | 4.15, 0.20 | 5.3 39.1 11.7 | 254 |
| 160 | 3.46, 0.05 | 12.85, 0.30 | 4.36, 0.04 | 9.0 31.8 12.4 | 43.6 |
| 200 | 3.83, 0.05 | 13.56, 1.27 | 4.71, 0.11 | 10.5 33.0 13.6 | 178 |
| 240 | 3.99, 0.03 | 13.32, 0.11 | 4.75, 0.04 | 11.1 32.5 13.8 | 33.1 |
| 280 | 4.50, 0.27 | 13.97, 0.27 | 4.91, 0.17 | 13.0 33.4 14.3 | 161 |
| 320 | 3.32, 0.41 | 14.35, 0.34 | 4.74, 0.05 | 8.7 33.9 13.7 | 225 |
| 360 | 3.71, 0.09 | 16.41, 2.75 | 5.00, 0.05 | 10.0 36.9 14.6 | 559 |
| 400 | 3.88, 0.09 | 14.07, 0.42 | 5.16, 0.23 | 10.7 33.5 15.1 | 215 |
| 440 | 4.18, 0.08 | 15.89, 0.40 | 5.68, 0.37 | 11.8 35.9 16.8 | 273 |
| 480 | 4.09, 0.56 | 17.66, 2.26 | 5.51, 1.26 | 11.7 38.1 16.9 | 1354 |
| 520 | 3.78, 0.77 | 16.49, 5.66 | 5.39, 0.36 | 10.8 38.2 15.9 | 2097 |
| 560 | 3.74, 0.15 | 12.46, 5.95 | 6.04, 0.67 | 10.2 34.3 18.0 | 2337 |
| 600 | 4.45, 0.30 | 14.88, 4.98 | 3.87, 5.80 | 12.8 36.2 26.2 | 4906 |
| 640 | 2.97, 1.31 | 11.58, 17.18 | 2.41, 1.40 | 9.3 46.0 8.0 | 7897 |
| 680 | 3.13, 0.21 | 1.29, 3.04 | 4.20, 0.39 | 7.8 17.4 12.0 | 3299 |
| 720 | 3.59, 0.76 | 6.87, 1.86 | 5.56, 4.01 | 10.1 21.1 22.4 | 4089 |
| 760 | 3.34, 0.08 | 7.57, 0.40 | 2.36, 0.61 | 8.6 21.8 5.2 | 931 |
| 800 | 3.55, 0.04 | 8.81, 0.20 | 3.57, 0.19 | 9.4 24.6 9.5 | 316 |
| 840 | 3.72, 0.11 | 9.66, 0.40 | 4.47, 0.78 | 10.1 26.4 13.2 | 974 |
| 880 | 3.63, 0.09 | 9.65, 0.34 | 3.52, 0.61 | 9.7 26.3 9.7 | 882 |
| 920 | 3.72, 0.03 | 10.06, 0.11 | 3.90, 0.14 | 10.1 27.1 10.8 | 232 |
| 960 | 3.83, 0.03 | 10.48, 0.11 | 4.37, 0.15 | 10.5 27.9 12.5 | 244 |
| 1000 | 3.95, 0.05 | 10.98, 0.21 | 5.10, 0.41 | 10.9 28.8 15.0 | 567 |
| 1040 | 4.02, 0.21 | 10.60, 1.26 | 3.54, 3.08 | 11.2 28.3 16.8 | 4377 |
| 1080 | 4.28, 0.19 | 11.03, 0.38 | 3.56, 0.48 | 12.2 28.9 9.7 | 1047 |
| 1120 | 4.37, 1.39 | 11.82, 1.77 | 4.53, 0.54 | 13.8 30.5 13.2 | 3340 |
| 1160 | 3.08, 0.39 | 10.08, 0.78 | 5.39, 0.81 | 7.7 27.2 16.2 | 1972 |
| 1200 | 3.57, 0.15 | 10.91, 1.92 | 5.55, 7.02 | 9.5 29.1 29.8 | 8217 |
| 1240 | 3.79, 0.13 | 10.37, 0.70 | 1.22, 1.45 | 10.4 27.8 7.4 | 3740 |
| 1280 | 4.11, 0.25 | 11.46, 0.95 | 2.36, 0.43 | 11.6 29.7 4.9 | 1831 |
| 1320 | 3.79, 0.76 | 9.87, 2.76 | 2.77, 0.54 | 10.8 27.9 6.7 | 4376 |
| 1360 | 3.60, 0.19 | 8.95, 0.54 | 2.93, 0.18 | 9.6 24.9 6.9 | 1095 |
| 1400 | 3.90, 0.11 | 9.67, 0.17 | 3.32, 0.14 | 10.8 26.4 8.5 | 555 |
| 1440 | 4.17, 0.13 | 10.04, 0.12 | 3.75, 0.26 | 11.7 27.1 10.2 | 714 |
| 1480 | 4.52, 0.22 | 10.26, 0.34 | 4.04, 1.46 | 13.0 27.5 12.9 | 2866 |
| 1520 | 5.10, 0.52 | 10.09, 0.28 | 2.56, 1.19 | 15.1 27.2 7.6 | 3317 |
| 1560 | 6.18, 2.25 | 10.19, 0.17 | 2.56, 0.60 | 20.0 27.4 5.9 | 4289 |
| 1600 | 3.71, 4.43 | 10.26, 0.14 | 2.80, 0.26 | 21.7 27.5 6.5 | 7492 |
| 1640 | 2.21, 1.79 | 10.31, 0.05 | 2.97, 0.13 | 9.5 27.6 7.1 | 4172 |
| 1680 | 1.72, 0.92 | 10.40, 0.03 | 3.05, 0.08 | 4.3 27.7 7.4 | 2571 |
| 1720 | 2.71, 0.54 | 10.46, 0.02 | 3.18, 0.06 | 6.4 27.8 7.9 | 1303 |
| 1760 | 2.51, 1.66 | 10.51, 0.02 | 3.21, 0.13 | 9.3 27.9 8.1 | 3961 |
| 1800 | 1.99, 0.40 | 10.55, 0.01 | 3.22, 0.04 | 3.3 28.0 8.1 | 1155 |
| 1840 | 2.40, 0.14 | 10.58, 0.01 | 3.28, 0.02 | 4.7 28.1 8.3 | 403 |
| 1880 | 2.61, 0.08 | 10.61, 0.01 | 3.33, 0.01 | 5.6 28.1 8.5 | 228 |
| 1920 | 2.74, 0.05 | 10.64, 0.01 | 3.36, 0.01 | 6.1 28.2 8.7 | 156 |
| 1960 | 2.84, 0.04 | 10.67, 0.01 | 3.39, 0.01 | 6.5 28.2 8.8 | 117 |
| 2000 | 2.91, 0.03 | 10.69, 0.01 | 3.41, 0.01 | 6.8 28.3 8.9 | 93.0 |
| 2040 | 2.96, 0.02 | 10.71, 0.01 | 3.44, 0.01 | 7.0 28.3 8.9 | 76.7 |
| 2080 | 3.00, 0.02 | 10.72, 0.00 | 3.45, 0.01 | 7.2 28.3 9.0 | 64.9 |
| 2120 | 3.04, 0.01 | 10.74, 0.00 | 3.47, 0.01 | 7.3 28.3 9.1 | 56.1 |
| 2160 | 3.07, 0.01 | 10.76, 0.00 | 3.49, 0.00 | 7.5 28.4 9.1 | 49.2 |
| 2200 | 3.10, 0.01 | 10.77, 0.00 | 3.50, 0.00 | 7.6 28.4 9.2 | 43.7 |
| 2240 | 3.12, 0.01 | 10.78, 0.00 | 3.51, 0.00 | 7.7 28.4 9.2 | 39.2 |
| 2280 | 3.14, 0.01 | 10.80, 0.00 | 3.52, 0.00 | 7.8 28.4 9.3 | 35.4 |
| 2320 | 3.16, 0.01 | 10.81, 0.00 | 3.53, 0.00 | 7.8 28.5 9.3 | 32.3 |
| 2360 | 3.17, 0.01 | 10.82, 0.00 | 3.54, 0.00 | 7.9 28.5 9.4 | 29.6 |
| 2400 | 3.19, 0.01 | 10.83, 0.00 | 3.55, 0.00 | 8.0 28.5 9.4 | 27.3 |
| 2440 | 3.20, 0.01 | 10.84, 0.00 | 3.56, 0.00 | 8.0 28.5 9.4 | 25.2 |
| 2480 | 3.21, 0.00 | 10.84, 0.00 | 3.57, 0.00 | 8.0 28.5 9.5 | 23.5 |
| 2520 | 3.22, 0.00 | 10.85, 0.00 | 3.57, 0.00 | 8.1 28.5 9.5 | 21.9 |
| 2560 | 3.23, 0.00 | 10.86, 0.00 | 3.58, 0.00 | 8.1 28.6 9.5 | 20.5 |
| 2600 | 3.24, 0.00 | 10.87, 0.00 | 3.59, 0.00 | 8.2 28.6 9.5 | 19.2 |
| 2640 | 3.25, 0.00 | 10.87, 0.00 | 3.59, 0.00 | 8.2 28.6 9.6 | 18.1 |
| 2680 | 3.26, 0.00 | 10.88, 0.00 | 3.60, 0.00 | 8.2 28.6 9.6 | 17.1 |
| 2720 | 3.26, 0.00 | 10.89, 0.00 | 3.60, 0.00 | 8.3 28.6 9.6 | 16.2 |
| 2760 | 3.27, 0.00 | 10.89, 0.00 | 3.61, 0.00 | 8.3 28.6 9.6 | 15.3 |
| 2800 | 3.27, 0.00 | 10.90, 0.00 | 3.61, 0.00 | 8.3 28.6 9.6 | 14.6 |
| 2840 | 3.28, 0.00 | 10.90, 0.00 | 3.62, 0.00 | 8.3 28.6 9.7 | 13.9 |
| 2880 | 3.29, 0.00 | 10.91, 0.00 | 3.62, 0.00 | 8.3 28.6 9.7 | 13.2 |
| 2920 | 3.29, 0.00 | 10.91, 0.00 | 3.62, 0.00 | 8.4 28.6 9.7 | 12.6 |
| 2960 | 3.29, 0.00 | 10.92, 0.00 | 3.63, 0.00 | 8.4 28.7 9.7 | 12.1 |
| 3000 | 3.30, 0.00 | 10.92, 0.00 | 3.63, 0.00 | 8.4 28.7 9.7 | 11.6 |
| 3040 | 3.30, 0.00 | 10.93, 0.00 | 3.63, 0.00 | 8.4 28.7 9.7 | 11.1 |
| 3080 | 3.31, 0.00 | 10.93, 0.00 | 3.64, 0.00 | 8.4 28.7 9.7 | 10.6 |
| 3120 | 3.31, 0.00 | 10.93, 0.00 | 3.64, 0.00 | 8.4 28.7 9.7 | 10.2 |
| 3160 | 3.31, 0.00 | 10.94, 0.00 | 3.64, 0.00 | 8.5 28.7 9.8 | 9.83 |
| 3200 | 3.32, 0.00 | 10.94, 0.00 | 3.65, 0.00 | 8.5 28.7 9.8 | 9.47 |
| 3240 | 3.32, 0.00 | 10.94, 0.00 | 3.65, 0.00 | 8.5 28.7 9.8 | 9.13 |
| 3280 | 3.32, 0.00 | 10.95, 0.00 | 3.65, 0.00 | 8.5 28.7 9.8 | 8.81 |
| 3320 | 3.33, 0.00 | 10.95, 0.00 | 3.65, 0.00 | 8.5 28.7 9.8 | 8.51 |
| 3360 | 3.33, 0.00 | 10.95, 0.00 | 3.65, 0.00 | 8.5 28.7 9.8 | 8.23 |
| 3400 | 3.33, 0.00 | 10.96, 0.00 | 3.66, 0.00 | 8.5 28.7 9.8 | 7.97 |
| 3440 | 3.33, 0.00 | 10.96, 0.00 | 3.66, 0.00 | 8.5 28.7 9.8 | 7.72 |
| 3480 | 3.34, 0.00 | 10.96, 0.00 | 3.66, 0.00 | 8.5 28.7 9.8 | 7.49 |
| 3520 | 3.34, 0.00 | 10.96, 0.00 | 3.66, 0.00 | 8.6 28.7 9.8 | 7.27 |
| 3560 | 3.34, 0.00 | 10.97, 0.00 | 3.66, 0.00 | 8.6 28.7 9.8 | 7.07 |
| 3600 | 3.34, 0.00 | 10.97, 0.00 | 3.67, 0.00 | 8.6 28.7 9.9 | 6.88 |
| 3640 | 3.34, 0.00 | 10.97, 0.00 | 3.67, 0.00 | 8.6 28.7 9.9 | 6.70 |
| 3680 | 3.35, 0.00 | 10.97, 0.00 | 3.67, 0.00 | 8.6 28.8 9.9 | 6.54 |
| 3720 | 3.35, 0.00 | 10.97, 0.00 | 3.67, 0.00 | 8.6 28.8 9.9 | 6.39 |
| 3760 | 3.35, 0.00 | 10.98, 0.00 | 3.67, 0.00 | 8.6 28.8 9.9 | 6.26 |
| 3800 | 3.35, 0.00 | 10.98, 0.00 | 3.67, 0.00 | 8.6 28.8 9.9 | 6.15 |
| 3840 | 3.35, 0.00 | 10.98, 0.00 | 3.68, 0.00 | 8.6 28.8 9.9 | 6.07 |
| 3880 | 3.35, 0.00 | 10.98, 0.00 | 3.68, 0.00 | 8.6 28.8 9.9 | 6.01 |
| 3920 | 3.36, 0.00 | 10.98, 0.00 | 3.68, 0.00 | 8.6 28.8 9.9 | 5.99 |
| 3960 | 3.36, 0.00 | 10.99, 0.00 | 3.68, 0.00 | 8.6 28.8 9.9 | 6.03 |
| 4000 | 3.36, 0.00 | 10.99, 0.00 | 3.68, 0.00 | 8.6 28.8 9.9 | 6.17 |
| 4040 | 3.36, 0.00 | 10.99, 0.00 | 3.68, 0.00 | 8.6 28.8 9.9 | 6.45 |
| 4080 | 3.36, 0.00 | 10.99, 0.00 | 3.68, 0.00 | 8.7 28.8 9.9 | 7.00 |
| 4120 | 3.36, 0.00 | 10.99, 0.00 | 3.68, 0.00 | 8.7 28.8 9.9 | 8.12 |
| 4160 | 3.36, 0.00 | 10.99, 0.00 | 3.69, 0.00 | 8.7 28.8 9.9 | 10.6 |
| 4200 | 3.37, 0.00 | 11.00, 0.00 | 3.69, 0.00 | 8.7 28.8 9.9 | 16.8 |
| 4240 | 3.37, 0.00 | 11.00, 0.00 | 3.69, 0.00 | 8.7 28.8 9.9 | 33.9 |
| 4280 | 3.37, 0.00 | 11.00, 0.01 | 3.69, 0.00 | 8.7 28.8 9.9 | 45.9 |
| 4320 | 3.37, 0.00 | 11.00, 0.00 | 3.69, 0.00 | 8.7 28.8 9.9 | 26.1 |
| 4360 | 3.37, 0.00 | 11.00, 0.00 | 3.69, 0.00 | 8.7 28.8 9.9 | 13.8 |
| 4400 | 3.37, 0.00 | 11.00, 0.00 | 3.69, 0.00 | 8.7 28.8 9.9 | 9.11 |
| 4440 | 3.37, 0.00 | 11.00, 0.00 | 3.69, 0.00 | 8.7 28.8 9.9 | 7.02 |
| 4480 | 3.37, 0.00 | 11.00, 0.00 | 3.69, 0.00 | 8.7 28.8 9.9 | 5.91 |
| 4520 | 3.37, 0.00 | 11.00, 0.00 | 3.69, 0.00 | 8.7 28.8 10.0 | 5.23 |
| 4560 | 3.37, 0.00 | 11.00, 0.00 | 3.69, 0.00 | 8.7 28.8 10.0 | 4.79 |
| 4600 | 3.37, 0.00 | 11.00, 0.00 | 3.69, 0.00 | 8.7 28.8 10.0 | 4.46 |
| 4640 | 3.37, 0.00 | 11.01, 0.00 | 3.70, 0.00 | 8.7 28.8 10.0 | 4.22 |
| 4680 | 3.37, 0.00 | 11.01, 0.00 | 3.70, 0.00 | 8.7 28.8 10.0 | 4.02 |
| 4720 | 3.38, 0.00 | 11.01, 0.00 | 3.70, 0.00 | 8.7 28.8 10.0 | 3.86 |
| 4760 | 3.38, 0.00 | 11.01, 0.00 | 3.70, 0.00 | 8.7 28.8 10.0 | 3.72 |
| 4800 | 3.38, 0.00 | 11.01, 0.00 | 3.70, 0.00 | 8.7 28.8 10.0 | 3.60 |
| 4840 | 3.38, 0.00 | 11.01, 0.00 | 3.70, 0.00 | 8.7 28.8 10.0 | 3.49 |
| 4880 | 3.38, 0.00 | 11.01, 0.00 | 3.70, 0.00 | 8.7 28.8 10.0 | 3.39 |
| 4920 | 3.38, 0.00 | 11.01, 0.00 | 3.70, 0.00 | 8.7 28.8 10.0 | 3.30 |
| 4960 | 3.38, 0.00 | 11.01, 0.00 | 3.70, 0.00 | 8.7 28.8 10.0 | 3.22 |

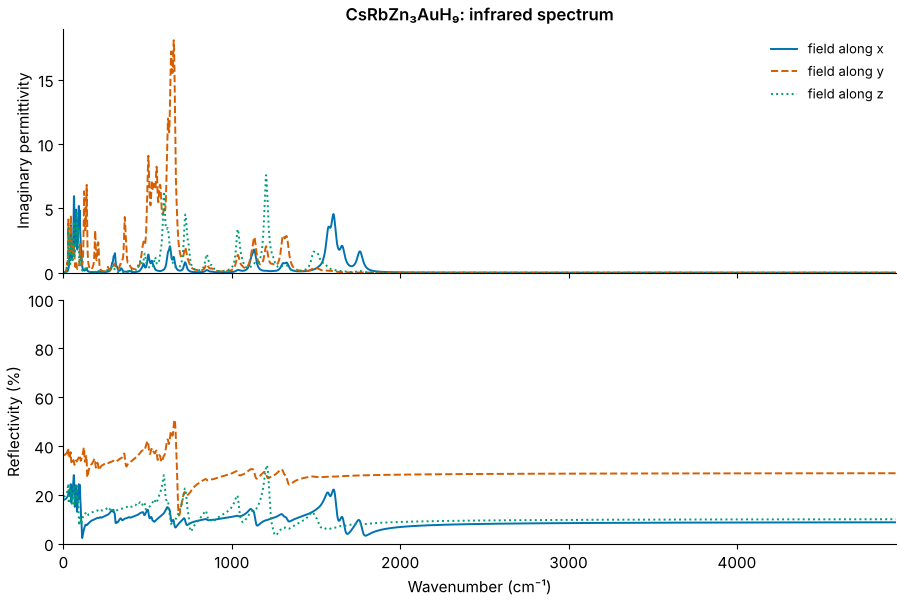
The imaginary permittivity (top) and the reflectivity at normal incidence (bottom) of polymorph S15 of CsRbZn3AuH9, for light polarised along each Cartesian axis. Each line has an assumed width of 3 cm⁻¹ plus 2% of its frequency.

Without damping, the widest bands of negative permittivity are 1605–1623 cm⁻¹ along x; 659–670 cm⁻¹ along y; 1204–1223 cm⁻¹ along z.

### Error bars

The whole strength is 13168 ± 2965 km/mol per formula unit. Worked out again, it changes by 2964.3 with the Born charges raised by the program's estimate of their error.

The error bars are numerical, and rounded up. They leave out the functional's own error, which is usually the larger, and all effects of temperature.

### Limits

Widths are assumed. Overtones, combinations, free carriers and the shifts that a powder's grains cause are left out.

